# Simulated properties of Co12PbO19, polymorph S6 (part 1 of 2)

The nominal charges in Co12PbO19 are Co +3, Pb +2 and O -2. A structure search gave the polymorphs and their orderings their names. “The learned potential” is the interatomic potential of that search. Our DFT code, like VASP, is a plane-wave DFT code. These logs supplement a report on the compound, whose other calculations supply the inputs that aren't derived here.

S6, an ordered state, as partly relaxed in r²SCAN+rVV10 with no U, in fractional coordinates:
P1; a 5.603, b 5.640, c 22.084, α 95.0, β 90.0, γ 119.8
Co 0.107 0.884 0.914
Co 0.885 0.440 0.401
Co 0.670 0.509 0.187
Co 0.228 0.623 0.702
Co 0.153 0.473 0.107
Co 0.670 0.009 0.187
Co 0.226 0.121 0.702
Co 0.743 0.654 0.781
Co 0.170 0.010 0.187
Co 0.726 0.121 0.702
Co 0.867 0.903 0.320
Co 0.090 0.349 0.835
Co 0.387 0.440 0.401
Co 0.607 0.884 0.914
Co 0.607 0.384 0.914
Co 0.528 0.225 0.294
Co 0.126 0.421 0.993
Co 0.366 0.899 0.565
Co 0.189 0.548 0.267
Co 0.416 0.002 0.808
Co 0.900 0.968 0.481
Co 0.042 0.250 0.600
Co 0.474 0.113 0.051
Co 0.388 0.945 0.402
Pb 0.695 0.556 0.581
Pb 0.805 0.779 0.050
O 0.559 0.787 0.443
O 0.451 0.072 0.959
O 0.066 0.301 0.442
O 0.851 0.305 0.050
O 0.942 0.054 0.957
O 0.690 0.103 0.350
O 0.763 0.695 0.868
O 0.564 0.296 0.444
O 0.735 0.072 0.546
O 0.284 0.736 0.050
O 0.071 0.310 0.748
O 0.366 0.348 0.238
O 0.984 0.138 0.143
O 0.901 0.969 0.652
O 0.279 0.175 0.863
O 0.690 0.547 0.349
O 0.060 0.787 0.442
O 0.467 0.579 0.957
O 0.280 0.730 0.863
O 0.244 0.102 0.350
O 0.189 0.546 0.557
O 0.286 0.305 0.050
O 0.553 0.275 0.753
O 0.847 0.863 0.233
O 0.813 0.348 0.238
O 0.555 0.829 0.753
O 0.367 0.903 0.238
O 0.105 0.828 0.753
O 0.385 0.938 0.657
O 0.896 0.416 0.654
O 0.986 0.666 0.144
O 0.493 0.156 0.141
O 0.352 0.416 0.654
O 0.511 0.666 0.144
O 0.211 0.590 0.355
O 0.727 0.176 0.863
O 0.168 0.071 0.546
O 0.942 0.579 0.957
Co has 4 to 6 O at 1.72–2.02 Å; Pb has 3 or 12 O at 2.37–2.85 Å (uncounted ones from 2.85).
By those neighbours, the Co polyhedra share corners, edges and faces with one another and form a three-dimensional network; the Pb polyhedra share corners with one another and form isolated groups and sheets. All the bonds between cations and anions together form a three-dimensional network.

A calculation below may use another cell or other axes, or relax the structure again.

## Magnetism of Co12PbO19, polymorph S6

These runs look for the magnetic ground state. They fix a Hubbard U, try several fillings of the open shells, and go on to compare spin orders where there are any to compare.

Starting structure, polymorph S6, from a relaxation in r²SCAN+rVV10 that didn't meet its tolerances
atoms  volume (Å³ an atom)
64     9.416

Our DFT code, linear response in r²SCAN+U, polymorph S6, in a first state, with U in = Co 4.0 eV, cell repeated 1×1×1
Crystal: 64 atoms, lattice volume = 602.600 Å³
Co (atom 38 and its equivalents): n₀ = 6.8429, χ₀ = -0.2267 eV⁻¹, χ = -0.1003 eV⁻¹, U = 5.550 eV
Co (atom 39 and its equivalents): n₀ = 6.8450, χ₀ = -0.2685 eV⁻¹, χ = -0.1037 eV⁻¹, U = 5.905 eV
Co (atom 40 and its equivalents): n₀ = 6.8450, χ₀ = -0.2330 eV⁻¹, χ = -0.1010 eV⁻¹, U = 5.600 eV
Co (atom 41 and its equivalents): n₀ = 6.8329, χ₀ = -0.1858 eV⁻¹, χ = -0.0978 eV⁻¹, U = 4.833 eV
Co (atom 42 and its equivalents): n₀ = 7.0547, χ₀ = -0.3032 eV⁻¹, χ = -0.0932 eV⁻¹, U = 7.413 eV
Co (atom 43 and its equivalents): n₀ = 6.8485, χ₀ = -0.2389 eV⁻¹, χ = -0.1014 eV⁻¹, U = 5.659 eV
Co (atom 44 and its equivalents): n₀ = 6.8344, χ₀ = -0.1854 eV⁻¹, χ = -0.0976 eV⁻¹, U = 4.838 eV
Co (atom 45 and its equivalents): n₀ = 7.1997, χ₀ = -0.0882 eV⁻¹, χ = -0.0581 eV⁻¹, U = 5.831 eV
(the other sites' lines are left out, though they count in each element's mean)

Our DFT code, linear response in r²SCAN+U, polymorph S6, in the lowest state of an earlier search, with U in = Co 5.82 eV, cell repeated 1×1×1
Crystal: 64 atoms, lattice volume = 602.600 Å³
Co (atom 38 and its equivalents): n₀ = 7.2009, χ₀ = -0.2587 eV⁻¹, χ = -0.0924 eV⁻¹, U = 6.957 eV
Co (atom 39 and its equivalents): n₀ = 7.1934, χ₀ = -0.2950 eV⁻¹, χ = -0.0967 eV⁻¹, U = 6.952 eV
Co (atom 40 and its equivalents): n₀ = 7.2042, χ₀ = -0.2563 eV⁻¹, χ = -0.0957 eV⁻¹, U = 6.544 eV
Co (atom 41 and its equivalents): n₀ = 7.2000, χ₀ = -0.2353 eV⁻¹, χ = -0.0931 eV⁻¹, U = 6.490 eV
Co (atom 42 and its equivalents): n₀ = 7.0370, χ₀ = -0.2419 eV⁻¹, χ = -0.0832 eV⁻¹, U = 7.873 eV
Co (atom 43 and its equivalents): n₀ = 7.2050, χ₀ = -0.2558 eV⁻¹, χ = -0.0956 eV⁻¹, U = 6.549 eV
Co (atom 44 and its equivalents): n₀ = 7.2064, χ₀ = -0.2349 eV⁻¹, χ = -0.0921 eV⁻¹, U = 6.594 eV
Co (atom 45 and its equivalents): n₀ = 7.1835, χ₀ = -0.0605 eV⁻¹, χ = -0.0451 eV⁻¹, U = 5.632 eV
(the other sites' lines are left out, though they count in each element's mean)

Our DFT code, linear response in r²SCAN+U, polymorph S6, in the lowest state of the search below, with U in = Co 6.73 eV, cell repeated 1×1×1
Crystal: 64 atoms, lattice volume = 602.600 Å³
Co (atom 38 and its equivalents): n₀ = 7.1769, χ₀ = -0.2430 eV⁻¹, χ = -0.0950 eV⁻¹, U = 6.404 eV
Co (atom 39 and its equivalents): n₀ = 7.1730, χ₀ = -0.2675 eV⁻¹, χ = -0.0965 eV⁻¹, U = 6.622 eV
Co (atom 40 and its equivalents): n₀ = 7.1732, χ₀ = -0.2421 eV⁻¹, χ = -0.0956 eV⁻¹, U = 6.325 eV
Co (atom 41 and its equivalents): n₀ = 7.1587, χ₀ = -0.2265 eV⁻¹, χ = -0.0966 eV⁻¹, U = 5.932 eV
Co (atom 42 and its equivalents): n₀ = 7.0302, χ₀ = -0.2107 eV⁻¹, χ = -0.0810 eV⁻¹, U = 7.589 eV
Co (atom 43 and its equivalents): n₀ = 7.1781, χ₀ = -0.2420 eV⁻¹, χ = -0.0952 eV⁻¹, U = 6.372 eV
Co (atom 44 and its equivalents): n₀ = 7.1731, χ₀ = -0.2261 eV⁻¹, χ = -0.0952 eV⁻¹, U = 6.080 eV
Co (atom 45 and its equivalents): n₀ = 7.1710, χ₀ = -0.0523 eV⁻¹, χ = -0.0407 eV⁻¹, U = 5.379 eV
(the other sites' lines are left out, though they count in each element's mean)



Occupation-matrix control in r²SCAN+U, polymorph S6, Co with 6 electrons on many of the cell's many Co ions, over which the whole cell's energy is shared, while the others start as they last ended: 9 of 9 starts converged (the shell has 5 high-spin fillings), and the lowest 9 are listed. Heights are counted from the state that the search began with, which lies below them all
start                         above lowest (eV an ion)  gap (eV)  moments (μB)
↑ z2 yz xy, ↓ z2 yz xy        0.0053                    0.00      O |m| 0.00 to 0.35 Co |m| 0.00 to 2.53
↑ xz yz xy, ↓ xz yz xy        0.0328                    0.00      O |m| 0.00 to 0.54 Co |m| 0.03 to 2.53
↑ z2 xz yz xy, ↓ yz xy        0.1953                    0.00      O |m| 0.13 to 0.47 Co |m| 1.74 to 2.49
↑ z2 xz yz xy, ↓ xz xy        0.1961                    0.00      O |m| 0.12 to 0.47 Co |m| 1.74 to 2.49
↑ z2 xz yz x2-y2 xy, ↓ xy     0.5634                    0.00      O |m| 0.05 to 0.75 Co |m| 2.00 to 3.08
↑ z2 xz yz x2-y2 xy, ↓ yz     0.5653                    0.00      O |m| 0.03 to 0.38 Co |m| 2.00 to 3.08
↑ z2 xz yz x2-y2 xy, ↓ xz     0.5661                    0.00      O |m| 0.03 to 0.38 Co |m| 2.00 to 3.09
↑ z2 xz yz x2-y2 xy, ↓ z2     0.5726                    0.00      O |m| 0.06 to 0.56 Co |m| 2.00 to 3.08
↑ z2 xz yz x2-y2 xy, ↓ x2-y2  0.5726                    0.00      O |m| 0.05 to 0.56 Co |m| 2.00 to 3.08

Occupation-matrix control in r²SCAN+U, polymorph S6, Co with 7 electrons on seven of the cell's many Co ions, over which the whole cell's energy is shared, while the others start as they last ended: 12 of 12 starts converged (the shell has 10 high-spin fillings), and the lowest 10 are listed
start                            above lowest (eV an ion)  gap (eV)  moments (μB)
↑ z2 xz yz x2-y2 xy, ↓ xz yz     0.0000                    0.00      O |m| 0.00 to 0.60 Co |m| 0.03 to 2.52
↑ z2 xz yz x2-y2 xy, ↓ xz xy     0.0000                    0.00      O |m| 0.00 to 0.60 Co |m| 0.03 to 2.52
↑ z2 xz yz x2-y2 xy, ↓ yz xy     0.0002                    0.00      O |m| 0.00 to 0.60 Co |m| 0.03 to 2.52
↑ z2 xz yz x2-y2 xy, ↓ xz x2-y2  0.0449                    0.00      O |m| 0.00 to 0.63 Co |m| 0.03 to 2.91
↑ z2 xz yz x2-y2 xy, ↓ yz x2-y2  0.0454                    0.00      O |m| 0.00 to 0.63 Co |m| 0.03 to 2.91
↑ z2 xz yz x2-y2 xy, ↓ x2-y2 xy  0.0562                    0.00      O |m| 0.00 to 0.63 Co |m| 0.03 to 3.05
↑ z2 xz yz x2-y2 xy, ↓ z2 yz     0.0562                    0.00      O |m| 0.00 to 0.63 Co |m| 0.03 to 3.05
↑ z2 xz yz x2-y2 xy, ↓ z2 xz     0.0562                    0.00      O |m| 0.00 to 0.63 Co |m| 0.03 to 3.06
↑ z2 xz yz x2-y2 xy, ↓ z2 xy     0.0565                    0.00      O |m| 0.00 to 0.63 Co |m| 0.03 to 3.05
↑ z2 xz yz x2-y2 xy, ↓ z2 x2-y2  0.0844                    0.00      O |m| 0.00 to 0.60 Co |m| 0.03 to 3.05

The routes to the ground state at that U, polymorph S6. Each is named for its start, which the run is free to leave. The fillings tried have the nominal charge's count of electrons, or one within an electron of it. Where none of them beat the state that the search began with, an element's lowest filling is that state's
route                          E (eV)         gap (eV)  moments (μB)
lowest of all                  -168518.03755  0.0       O |m| 0.00 to 0.60 Co |m| 0.03 to 2.52
each element's lowest filling  -168518.01464  0.0       O |m| 0.00 to 0.60 Co |m| 0.03 to 2.52
Our code's search              -168517.46499  0.0       O |m| 0.00 to 0.62 Co |m| 0.03 to 3.05
U-ramping                      not converged            none

Unlike fillings after relaxation of the cell and atoms in r²SCAN+U+D4, polymorph S6. The spin orders are calculated on filling 2
state      atoms  volume (Å³ an atom)  space group  E (eV)         gap (eV)  moments (μB)
filling 1  64     9.993                P1           -168526.73835  0.093     O |m| 0.00 to 0.68 Co |m| 0.02 to 2.57
filling 2  64     9.983                P1           -168526.8989   0.064     O |m| 0.00 to 0.58 Co |m| 0.02 to 2.57
filling 3  64     10.005               P1           -168526.34451  0.023     O |m| 0.00 to 0.75 Co |m| 0.03 to 2.99

The same in HSE06+D4, polymorph S6
state      E (eV)         gap (eV)  moments (μB)
filling 2  -168350.51975  0.352     O |m| 0.00 to 0.42 Co |m| 0.00 to 2.51
filling 1  -168350.68002  0.0       O |m| 0.00 to 0.55 Co |m| 0.00 to 2.50
filling 3  -168351.74979  0.435     O |m| 0.00 to 0.72 Co |m| 0.01 to 3.02

The primitive cell to which the supercells and wavevectors below refer, and its spins, polymorph S6
a =   5.7174  -0.0034   0.0062  (Å; length 5.717)
b =  -2.8615   5.0451  -0.0072  (Å; length 5.800)
c =   0.0220  -2.3212  22.1593  (Å; length 22.281)
element  fractional position   moment (μB)
Co       0.1523 0.4732 0.1099  +2.21
Co       0.7448 0.6534 0.7792  +2.57
Co       0.8656 0.9103 0.3218  +2.55
Co       0.0925 0.3496 0.8348  +2.57
Co       0.3887 0.4506 0.4020  +2.05
Co       0.3683 0.8937 0.5643  +2.46
Co       0.1905 0.5526 0.2677  +2.57
Co       0.0418 0.2447 0.5980  +1.89
Co       0.4650 0.0979 0.0466  +2.36
smaller moments, which no order below turns over: Co +0.15, Co +0.18, Co +0.10

Collinear spin orders in r²SCAN+U, polymorph S6: the lowest 14 of 33, each against parallel spins in its own supercell (rows of the matrix on the primitive cell)
supercell    spins               above parallel (meV a primitive cell)  gap (eV)
100/010/001  ududuuuuu           7.092                                  0.04
100/010/002  uuuuuuuuuduuuuuuud  18.254                                 0.03
100/010/002  uuuuuuuuududuuudud  46.886                                 0.03
101/010/002  dddudddddduddddddd  86.658                                 0.02
100/010/001  uddduuduu           87.895                                 0.08
100/010/001  uuduududu           170.695                                0.09
100/010/001  udddddddu           172.807                                0.03
100/010/001  ududuuudu           174.214                                0.05
100/010/001  uduuuuddu           179.370                                0.06
100/010/001  udududduu           204.987                                0.03
100/010/001  uuduuduuu           226.486                                0.03
100/010/001  udddduddu           242.287                                0.02
200/010/001  uduuuuuuududdddudd  246.432                                0.08
100/010/001  uddduuddu           251.138                                0.08

The order that is called the lowest from here on, polymorph S6
uuuuuuuuu in 100/010/001

Orders of polymorph S6 that are left out of that ranking and of the fit
supercell    spins      above parallel (meV a primitive cell)  why
100/010/001  udduuuudd  414.340                                A shell's filling changed, in it or in its cell's parallel start.

Heisenberg fit, E = −Σ J s·s′ over pairs of unit spins within 7.0 Å, polymorph S6: 33 orders, rms energy 316.319 meV, rms miss of an order that is left out 74.039 meV
pair   distance (Å)  pairs a cell  J (meV)         error (meV)
Co–Co  3.38–3.57     12            5.822           2.855
Co–Co  3.58–3.63     4             28.932          4.164
Co–Co  4.27–4.27     1             27.354          12.426
Co–Co  4.80–4.80     1             not determined
Co–Co  5.03–5.19     3             4.366           5.703
Co–Co  5.25–5.35     6             1.501           3.852
Co–Co  5.72–5.89     38            1.168           1.033
Co–Co  5.93–6.09     5             not determined
Co–Co  6.16–6.32     3             not determined
Co–Co  6.40–6.40     1             not determined
Co–Co  6.65–6.84     25            1.067           1.117
Co–Co  6.85–6.94     6             not determined

Classical Monte Carlo on the fitted couplings, without anisotropy, polymorph S6. Those that aren't determined keep the damped fit's own values. The order parameter m is the root of the spins' share in their strongest wavevector, and the other columns are the largest cell's. χ is from the net moment's mean square with nothing subtracted, so in a cell with a net moment it grows with the cell
T (K)  m, 648 spins  m, 1152 spins  m, 2592 spins  C (k_B a spin)  χ (μB/T a spin)  net moment / saturation  wavevector
64.9   0.883         0.882          0.878          1.23            38.3             0.877                    0 0 0
80.2   0.853         0.849          0.845          1.27            28.6             0.842                    0 0 0
106    0.791         0.788          0.781          1.12            18.4             0.778                    0 0 0
141    0.694         0.685          0.676          1.46            10.2             0.670                    0 0 0
175    0.563         0.554          0.540          1.57            5.12             0.526                    0 0 0
232    0.292         0.243          0.181          0.97            0.267            0.132                    0 0 0
300    0.223         0.176          0.129          0.38            0.0247           0.044                    0 0.083 0
380    0.210         0.164          0.115          0.20            0.0109           0.033                    0.083 0 0.5
505    0.204         0.157          0.108          0.11            0.00479          0.025                    0.083 0.917 0.5

Peaks in that Monte Carlo, polymorph S6
spins  peak of m's variance (K)  maximum of smoothed C (K)  its height (k_B a spin)
648    203.63                    188                        1.83
1152   212.61                    188                        1.58
2592   214.06                    201                        1.67
peak of m's variance for 8 sets of couplings drawn from the fit's errors, each cooled through half as many temperatures, 648 spins (K): 235.18, 203.85, 156.25, 198.03, 97.42, 198.97, 194.61, 200.01
their standard deviation (K): 41.49
m at the lowest temperature (2 K), from the smallest cell to the largest: 0.997, 0.997, 0.997
the largest cell's strongest wavevector at the 52 temperatures below the peak: 0 0 0 at 52
its highest m there: 0.997

The lowest order after its own relaxation in r²SCAN+U+D4, polymorph S6
state         atoms  volume (Å³ an atom)  space group  E (eV)         gap (eV)  moments (μB)
lowest order  64     9.983                P1           -168526.89889  0.064     O |m| 0.00 to 0.58 Co |m| 0.02 to 2.57



Our DFT code, the lowest of the runs with spin–orbit coupling, polymorph S6. Fully relativistic potentials give this energy a zero of its own.
r²SCAN+U gives a shell that isn't half full too little orbital moment, in an f shell by several times, so its orbital and total moments here are unreliable
Magnetization: |M| = 25.8045 μB,  M = (-0.0555, +25.8040, -0.1594) μB
E sigma→0 (E₀):  -168418.015893 eV
--- Hubbard shell moments (per corrected site; Tr N in electrons; μ in μ_B) ---
  shell 0 (Co): Tr N=7.1331  μ_S=(+0.0015, +0.0334, -0.0226)  μ_L=(+0.0005, -0.0005, -0.0020)  μ=(+0.0020, +0.0329, -0.0246)
  shell 1 (Co): Tr N=7.1137  μ_S=(-0.0049, +0.1406, -0.0167)  μ_L=(+0.0029, +0.0038, -0.0012)  μ=(-0.0020, +0.1444, -0.0179)
  shell 2 (Co): Tr N=7.1304  μ_S=(+0.0160, +0.0670, +0.0017)  μ_L=(+0.0030, +0.0044, -0.0011)  μ=(+0.0190, +0.0715, +0.0006)
  shell 3 (Co): Tr N=7.1147  μ_S=(-0.0103, +0.0409, +0.0033)  μ_L=(-0.0010, +0.0005, +0.0017)  μ=(-0.0113, +0.0414, +0.0050)
  shell 4 (Co): Tr N=6.7442  μ_S=(-0.0001, +3.2039, -0.0005)  μ_L=(+0.0011, +0.0769, +0.0050)  μ=(+0.0010, +3.2808, +0.0045)
  (the other shells' lines are left out)

Our DFT code, HSE06+D4, polymorph S6: the lowest order once more, with slower mixing, since none of the final hybrid runs ended in it. It is on the structure that r²SCAN+U+D4 relaxed, at 500 eV and on a 3×2×1 k-mesh
Crystal: 64 atoms, lattice volume = 638.917 Å³
Magnetization: 20.0000 μB (342.0000 up, 322.0000 down)
Absolute magnetization: 26.1806 μB (∫|ρ↑−ρ↓|, with the PAW one-centre terms)
E sigma→0 (E₀):  -168350.519451 eV
gap on that mesh (eV): 0.353
element  moment in r²SCAN+U (μB)  in HSE06 (μB)
O        -0.51                    -0.35
O        -0.34                    -0.14
O        -0.58                    -0.42
Co       +2.21                    +1.73
Co       +2.57                    +2.51
Co       +2.55                    +2.49
Co       +2.57                    +2.51
Co       +2.05                    +1.37
Co       +2.46                    +2.37
Co       +2.57                    +2.50
Co       +1.89                    +1.16
Co       +2.36                    +2.18

### Limits

An order is the lowest only among the collinear ones that were tried, and on the one state of the open shells that they started from. Any temperature is for classical spins with fitted couplings. For an open f shell that isn't half filled, those leave out the shell's large anisotropy, and the temperature is no prediction.

## The Hubbard U of Co12PbO19, polymorph S6

Semilocal functionals spread the electrons of a partly filled d or f shell too far, because each electron partly repels itself. DFT+U adds a penalty on fractional occupations of that shell, and its strength U has to come from somewhere. Here it is calculated in VASP 6.6.1 with r²SCAN.

The structure is polymorph S6. These are its lattice vectors in Å, and its atoms with their fractional coordinates:

```
   5.6035    0.0000    0.0000
  -2.8016    4.8949    0.0000
  -0.0037   -2.2351   21.9701
1 O 0.5587 0.7874 0.4426
2 O 0.4510 0.0719 0.9594
3 O 0.0656 0.3007 0.4416
4 O 0.8507 0.3053 0.0501
5 O 0.9415 0.0535 0.9572
6 O 0.6902 0.1027 0.3496
7 O 0.7627 0.6954 0.8679
8 O 0.5640 0.2957 0.4444
9 O 0.7347 0.0717 0.5462
10 O 0.2836 0.7359 0.0500
11 O 0.0711 0.3103 0.7478
12 O 0.3656 0.3477 0.2381
13 O 0.9838 0.1380 0.1429
14 O 0.9008 0.9693 0.6524
15 O 0.2790 0.1754 0.8632
16 O 0.6897 0.5466 0.3490
17 O 0.0598 0.7867 0.4423
18 O 0.4675 0.5794 0.9567
19 O 0.2797 0.7297 0.8629
20 O 0.2442 0.1024 0.3496
21 O 0.1892 0.5457 0.5573
22 O 0.2859 0.3045 0.0501
23 O 0.5533 0.2746 0.7532
24 O 0.8472 0.8631 0.2329
25 O 0.8133 0.3478 0.2381
26 O 0.5550 0.8285 0.7527
27 O 0.3668 0.9027 0.2384
28 O 0.1048 0.8281 0.7526
29 O 0.3850 0.9379 0.6568
30 O 0.8960 0.4155 0.6544
31 O 0.9856 0.6655 0.1437
32 O 0.4934 0.1557 0.1413
33 O 0.3521 0.4157 0.6545
34 O 0.5111 0.6655 0.1436
35 O 0.2109 0.5899 0.3549
36 O 0.7267 0.1756 0.8632
37 O 0.1683 0.0705 0.5461
38 O 0.9421 0.5795 0.9568
39 Co 0.1068 0.8841 0.9140
40 Co 0.8854 0.4403 0.4012
41 Co 0.6703 0.5094 0.1867
42 Co 0.2275 0.6229 0.7025
43 Co 0.1526 0.4734 0.1067
44 Co 0.6703 0.0094 0.1866
45 Co 0.2264 0.1206 0.7023
46 Co 0.7427 0.6540 0.7805
47 Co 0.1701 0.0095 0.1866
48 Co 0.7262 0.1207 0.7023
49 Co 0.8675 0.9030 0.3203
50 Co 0.0897 0.3490 0.8351
51 Co 0.3872 0.4404 0.4011
52 Co 0.6070 0.8841 0.9140
53 Co 0.6071 0.3841 0.9140
54 Co 0.5281 0.2248 0.2937
55 Co 0.1263 0.4213 0.9933
56 Co 0.3661 0.8993 0.5650
57 Co 0.1895 0.5480 0.2675
58 Co 0.4162 0.0017 0.8080
59 Co 0.9000 0.9684 0.4813
60 Co 0.0415 0.2505 0.5995
61 Co 0.4738 0.1129 0.0506
62 Co 0.3884 0.9447 0.4017
63 Pb 0.6946 0.5557 0.5813
64 Pb 0.8055 0.7795 0.0502
```

### The U that matches a hybrid functional

A hybrid functional removes part of the same self-interaction error as a U does, with no parameter for each element. So one way to fix U is to ask at which value r²SCAN+U leaves the same moment on the open shell as HSE06 does. That moment measures how far the shell's electrons are shared with its neighbours. All these runs have the cell of 64 atoms, a 2×2×1 k-mesh and a cutoff of 500 eV, so that they can be compared directly. The U has Dudarev's form, in which it stands for U − J. The runs at U = 6 eV start from free atoms, like that at 4, as not every step away from it settled. Any other run, and HSE06, goes on from its orbitals. The inputs shown are excerpts, and the cycles shown are the last start's last. HSE06 has PRECFOCK = Fast. In the tables of moments, ion 39 is Co, ion 40 is Co, ion 41 is Co, ion 42 is Co, ion 43 is Co, ion 44 is Co, ion 45 is Co, ion 46 is Co, ion 47 is Co, ion 48 is Co, ion 49 is Co, ion 50 is Co, ion 51 is Co, ion 52 is Co, ion 53 is Co, ion 54 is Co, ion 55 is Co, ion 56 is Co, ion 57 is Co, ion 58 is Co, ion 59 is Co, ion 60 is Co, ion 61 is Co, ion 62 is Co.

#### r²SCAN+U at U = 0 eV

```
DAV:  21    -0.767958407134E+03   -0.85139E-04   -0.19437E-04  5136   0.176E-01    0.424E-02
DAV:  22    -0.767958446188E+03   -0.39054E-04   -0.60520E-05  3824   0.158E-01
   1 F= -.76795845E+03 E0= -.76792938E+03  d E =-.581269E-01  mag=    23.9724

 magnetization (x)
# of ion       s       p       d       f       tot
   39        0.001   0.003   0.036   0.000   0.041
   40        0.002   0.004   0.326   0.001   0.333
   41        0.001   0.003   0.034   0.000   0.039
   42        0.001   0.003   0.051   0.000   0.056
   43        0.002   0.006   0.118   0.001   0.127
   44        0.001   0.003   0.036   0.000   0.040
   45        0.001   0.003   0.061   0.000   0.066
   46        0.009   0.043   2.520  -0.000   2.572
   47        0.001   0.003   0.035   0.000   0.040
   48        0.001   0.003   0.061   0.000   0.066
   49        0.008   0.041   2.492  -0.000   2.541
   50        0.008   0.043   2.498  -0.000   2.549
   51        0.002   0.004   0.312   0.001   0.319
   52        0.001   0.003   0.039   0.000   0.043
   53        0.001   0.003   0.035   0.000   0.040
   54        0.002   0.004   0.064   0.000   0.070
   55        0.002   0.006   0.121   0.001   0.130
   56        0.012   0.033   2.698   0.000   2.744
   57        0.009   0.041   2.498  -0.000   2.549
   58        0.002   0.005   0.060   0.001   0.067
   59        0.009   0.020   1.916   0.000   1.945
   60        0.001   0.006   0.280   0.001   0.288
   61        0.007   0.018   2.796  -0.000   2.821
   62        0.001   0.005   0.154   0.001   0.161
```

| Spin | Highest filled level (eV) | Lowest empty level (eV) |
| --- | --- | --- |
| 1 | 6.2002 | 6.4602 |
| 2 | 6.3107 | 6.3905 |

The number of filled bands differs between k-points. A band crosses the Fermi level on this mesh, so there is no gap.

#### r²SCAN+U at U = 2 eV

```
DAV:  46    -0.737229752157E+03   -0.54689E-04   -0.27976E-04  8168   0.111E-01    0.903E-03
DAV:  47    -0.737229753502E+03   -0.13456E-05   -0.26701E-05  5456   0.107E-01
   1 F= -.73722975E+03 E0= -.73720484E+03  d E =-.498232E-01  mag=    23.9108

 magnetization (x)
# of ion       s       p       d       f       tot
   39        0.001   0.003   0.033   0.000   0.038
   40        0.001   0.003   0.270   0.001   0.275
   41        0.001   0.003   0.034   0.000   0.038
   42        0.001   0.003   0.028   0.000   0.032
   43        0.002   0.006   0.092   0.001   0.101
   44        0.001   0.002   0.023   0.000   0.026
   45        0.001   0.003   0.031   0.000   0.035
   46        0.010   0.041   2.629   0.000   2.681
   47        0.001   0.003   0.017   0.000   0.021
   48        0.001   0.003   0.035   0.000   0.039
   49        0.009   0.038   2.581   0.000   2.629
   50        0.009   0.040   2.586   0.000   2.636
   51        0.001   0.003   0.295   0.001   0.301
   52        0.001   0.002   0.025   0.000   0.028
   53        0.001   0.002   0.017   0.000   0.020
   54        0.001   0.004   0.046   0.000   0.051
   55        0.002   0.006   0.095   0.001   0.103
   56        0.012   0.034   2.859   0.000   2.906
   57        0.010   0.040   2.578   0.000   2.628
   58        0.001   0.004   0.047   0.001   0.053
   59        0.010   0.021   2.162   0.000   2.194
   60        0.001   0.005   0.147   0.001   0.154
   61        0.007   0.019   3.005  -0.000   3.031
   62        0.001   0.003   0.082   0.000   0.087
```

| Spin | Highest filled level (eV) | Lowest empty level (eV) |
| --- | --- | --- |
| 1 | 5.8541 | 6.0382 |
| 2 | 5.9254 | 5.9919 |

The number of filled bands differs between k-points. A band crosses the Fermi level on this mesh, so there is no gap.

#### r²SCAN+U at U = 4 eV

```
ENCUT = 500
LASPH = True
LMAXMIX = 6
EDIFF = 6.4e-05
ISMEAR = 0
SIGMA = 0.1
ISPIN = 2
LDAU = True
LDAUTYPE = 2
LDAUL = -1 2 -1
LDAUU = 0 4 0
LDAUJ = 0 0 0
METAGGA = R2SCAN
ISTART = 0
ICHARG = 2
```

```
DAV:  73    -0.709479419860E+03   -0.22346E-03   -0.99077E-04  7816   0.233E-01    0.114E-01
DAV:  74    -0.709479412052E+03    0.78072E-05   -0.42007E-05  3752   0.930E-02
   1 F= -.70947941E+03 E0= -.70945267E+03  d E =-.534916E-01  mag=    24.2992

 magnetization (x)
# of ion       s       p       d       f       tot
   39        0.001   0.003   0.032   0.000   0.037
   40        0.001   0.003   0.258   0.001   0.264
   41        0.001   0.003   0.042   0.000   0.047
   42        0.001   0.002   0.017   0.000   0.020
   43        0.002   0.007   0.079   0.001   0.089
   44        0.001   0.002   0.012   0.000   0.015
   45        0.001   0.002   0.015   0.000   0.018
   46        0.011   0.039   2.690   0.000   2.740
   47        0.001   0.002  -0.001   0.000   0.001
   48        0.001   0.002   0.015   0.000   0.018
   49        0.009   0.033   2.640   0.000   2.683
   50        0.010   0.038   2.649   0.000   2.697
   51        0.001   0.003   0.150   0.001   0.154
   52        0.001   0.001   0.006   0.000   0.008
   53        0.001   0.002   0.011   0.000   0.014
   54        0.001   0.004   0.045   0.000   0.051
   55        0.002   0.007   0.083   0.001   0.093
   56        0.015   0.037   2.994   0.000   3.046
   57        0.012   0.039   2.645   0.000   2.697
   58        0.001   0.004   0.041   0.000   0.047
   59        0.011   0.020   2.944   0.000   2.975
   60        0.001   0.006   0.033   0.001   0.041
   61        0.007   0.019   3.122  -0.000   3.148
   62        0.002   0.002   0.041   0.000   0.045
```

| Spin | Highest filled level (eV) | Lowest empty level (eV) |
| --- | --- | --- |
| 1 | 5.5392 | 5.6249 |
| 2 | 5.5888 | 5.6645 |

The gap is 5.6249 − (5.5888) = 0.0361 eV.

#### r²SCAN+U at U = 6 eV

```
DAV:  82    -0.684679973639E+03    0.11133E-02   -0.65700E-05  4328   0.621E-01    0.163E-01
DAV:  83    -0.684680011914E+03   -0.38275E-04   -0.10301E-04  4120   0.110E-01
   1 F= -.68468001E+03 E0= -.68466011E+03  d E =-.398041E-01  mag=    23.9307

 magnetization (x)
# of ion       s       p       d       f       tot
   39        0.001   0.003   0.034   0.000   0.039
   40        0.001   0.002   0.120   0.001   0.124
   41        0.001   0.002   0.016   0.000   0.019
   42        0.001   0.002   0.012   0.000   0.015
   43        0.003   0.007   0.073   0.001   0.084
   44        0.001   0.002   0.024   0.000   0.028
   45        0.001   0.001   0.015   0.000   0.017
   46        0.011   0.036   2.665   0.000   2.712
   47        0.001   0.002   0.005   0.000   0.007
   48        0.001   0.001   0.013   0.000   0.016
   49        0.009   0.030   2.689   0.000   2.728
   50        0.011   0.036   2.670   0.000   2.717
   51        0.001   0.002   0.090   0.001   0.094
   52        0.000   0.000  -0.009   0.000  -0.008
   53        0.001   0.002   0.016   0.000   0.019
   54        0.001   0.004   0.045   0.000   0.050
   55        0.003   0.008   0.075   0.001   0.086
   56        0.016   0.038   3.125   0.000   3.179
   57        0.013   0.039   2.681   0.000   2.733
   58        0.002   0.003   0.044   0.000   0.049
   59        0.012   0.019   3.133   0.000   3.164
   60        0.001   0.006   0.036   0.001   0.044
   61        0.008   0.020   3.221  -0.000   3.249
   62        0.002   0.002   0.027  -0.000   0.031
```

| Spin | Highest filled level (eV) | Lowest empty level (eV) |
| --- | --- | --- |
| 1 | 5.3660 | 5.4615 |
| 2 | 5.2738 | 5.4491 |

The gap is 5.4491 − (5.3660) = 0.0831 eV.

#### HSE06

```
ENCUT = 500
LASPH = True
LMAXMIX = 6
EDIFF = 0.000256
ISMEAR = 0
SIGMA = 0.1
ISPIN = 2
GGA = PE
LHFCALC = True
HFSCREEN = 0.20787
PRECFOCK = Fast
ISTART = 1
ICHARG = 0
```

```
DAV:  30    -0.574043353174E+03    0.32900E-03   -0.39295E-03  9252   0.855E-01    0.267E-01
DAV:  31    -0.574043316547E+03    0.36627E-04   -0.21552E-03  7836   0.670E-01
   1 F= -.57404332E+03 E0= -.57403726E+03  d E =-.121214E-01  mag=    24.0002

 magnetization (x)
# of ion       s       p       d       f       tot
   39        0.001   0.002   0.018   0.000   0.022
   40        0.001   0.002   0.256   0.001   0.260
   41        0.001   0.002   0.017   0.000   0.021
   42        0.001   0.002   0.026   0.000   0.029
   43        0.001   0.006   0.059   0.001   0.066
   44        0.001   0.002   0.017   0.000   0.020
   45        0.001   0.002   0.024   0.000   0.028
   46        0.008   0.039   2.688   0.000   2.735
   47        0.001   0.003   0.019   0.000   0.022
   48        0.001   0.003   0.019   0.000   0.023
   49        0.008   0.037   2.581   0.000   2.625
   50        0.008   0.039   2.584   0.000   2.631
   51        0.001   0.002   0.217   0.001   0.221
   52        0.001   0.002   0.016   0.000   0.020
   53        0.001   0.003   0.018   0.000   0.022
   54        0.001   0.003   0.033   0.000   0.037
   55        0.001   0.006   0.060   0.001   0.068
   56        0.010   0.034   2.929   0.001   2.974
   57        0.008   0.038   2.576   0.000   2.622
   58        0.001   0.004   0.030   0.001   0.035
   59        0.009   0.019   2.175   0.000   2.203
   60        0.001   0.004   0.100   0.001   0.106
   61        0.005   0.018   3.084   0.000   3.107
   62        0.001   0.003   0.057   0.000   0.061
```

| Spin | Highest filled level (eV) | Lowest empty level (eV) |
| --- | --- | --- |
| 1 | 5.0521 | 5.6289 |
| 2 | 5.3440 | 5.4450 |

The number of filled bands differs between k-points. A band crosses the Fermi level on this mesh, so there is no gap.

#### The start of HSE06

HSE06 ran beside the scan, and went on from a run at U = 4 eV of its own, which had the same input and ended as follows.

```
DAV:  30    -0.709280810175E+03   -0.67843E-03   -0.48069E-04  8010   0.228E-01    0.234E-01
DAV:  31    -0.709280793908E+03    0.16267E-04   -0.10039E-04  4065   0.154E-01
   1 F= -.70928079E+03 E0= -.70925238E+03  d E =-.568330E-01  mag=    24.4673

 magnetization (x)
# of ion       s       p       d       f       tot
   39        0.001   0.003   0.025   0.000   0.029
   40        0.002   0.003   0.262   0.001   0.268
   41        0.001   0.002   0.022   0.000   0.026
   42        0.001   0.003   0.024   0.000   0.028
   43        0.002   0.006   0.071   0.001   0.079
   44        0.001   0.002   0.020   0.000   0.023
   45        0.001   0.002   0.026   0.000   0.029
   46        0.011   0.039   2.681   0.000   2.730
   47        0.001   0.003   0.027   0.000   0.030
   48        0.001   0.002   0.026   0.000   0.030
   49        0.010   0.035   2.628   0.000   2.673
   50        0.010   0.038   2.646   0.000   2.694
   51        0.001   0.003   0.176   0.001   0.181
   52        0.001   0.002   0.021   0.000   0.024
   53        0.001   0.002   0.023   0.000   0.027
   54        0.001   0.003   0.042   0.000   0.047
   55        0.002   0.006   0.073   0.001   0.081
   56        0.015   0.037   2.992   0.000   3.044
   57        0.011   0.038   2.637   0.000   2.686
   58        0.001   0.004   0.041   0.000   0.047
   59        0.012   0.021   2.884   0.000   2.917
   60        0.001   0.005   0.085   0.001   0.092
   61        0.008   0.020   3.127  -0.000   3.155
   62        0.002   0.002   0.046   0.000   0.050
```

Its energy differs from the scan's at that U by 0.20 eV per cell, so the two may fill their orbitals differently.

#### Matching

At U = 4 eV the cell's net moment isn't HSE06's 24 μB, so those runs are in another spin state, and are left out of the match.

HSE06's gap is 0.0000 eV, and the scan's gaps run from 0.0000 to 0.0831 eV. No two neighbouring runs with a gap and HSE06's spin state lie on either side of it, so the gap fixes no U.

Co's mean moment changes by only 0.0099 μB per eV where it meets HSE06's, at U = 1.5 eV, but the spin moves between its atoms, so they are matched one by one, on straight lines between the runs. Their root-mean-square difference from HSE06's moments is least at U = 2.3 eV, where it's 0.031 μB, against 0.209 at worst.

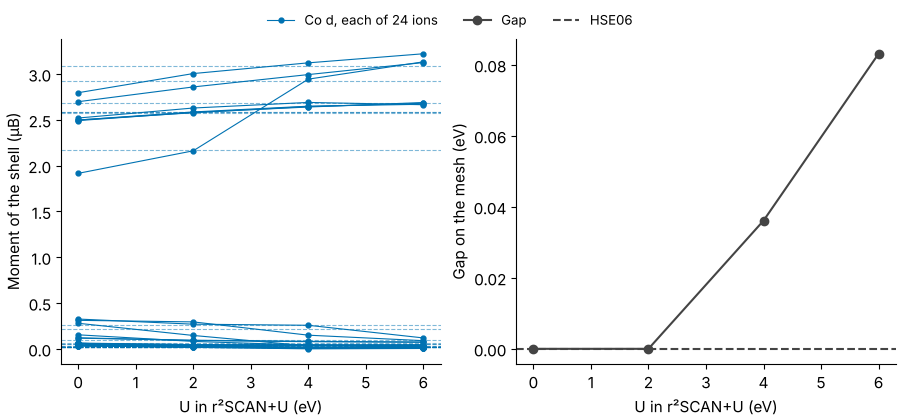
The open shell's moment (left) and the gap (right) in r²SCAN+U against U. The dashed lines are HSE06's values on the same cell and k-mesh. Each Co ion has lines of its own, in the colour of its element, and those of like ions overlap.

### The U that is adopted

All of this crystal's polymorphs share one U for each element, so that their results can be compared. It was fixed on polymorph S2, and is rounded to 0.1 eV. Co takes the U that matches HSE06's moment, since a d shell's sharing of electrons with its neighbours sets bond lengths and magnetic couplings.

| Element | U (eV) | Fixed by |
| --- | --- | --- |
| Co | 2.3 | HSE06's moment |

That U was fixed without the runs above, on the structure of polymorph S2, which gave this scan.

| Functional | Co d, mean (μB) | Gap (eV) |
| --- | --- | --- |
| r²SCAN+U, U = 0 eV | 0.795 | 0.000 |
| r²SCAN+U, U = 2 eV | 0.792 | 0.046 |
| r²SCAN+U, U = 4 eV | 0.761 | 0.088 |
| r²SCAN+U, U = 6 eV | 0.737 | 0.092 |
| r²SCAN+U, U = 8 eV | 0.723 | 0.000 |
| r²SCAN+U, U = 10 eV | 0.717 | 0.000 |
| HSE06 | 0.787 | 0.811 |

#### Matching, in the structure of polymorph S2

At U = 8, 10 eV the cell's net moment isn't HSE06's 12 μB, so those runs are in another spin state, and are left out of the match.

HSE06's gap is 0.8111 eV, and the scan's gaps run from 0.0000 to 0.0916 eV. No two neighbouring runs with a gap and HSE06's spin state lie on either side of it, so the gap fixes no U.

Co's mean moment is 0.7869 μB in HSE06, and 0.7916 and 0.7610 at U = 2 and 4 eV. So U = 2 + 2 × (0.7869 − 0.7916) / (0.7610 − 0.7916) = 2.31 eV. Atom by atom the same working gives 4.10, 4.24, 4.24, 3.24, 4.24, 4.10, none, 0.82, 4.10, 4.64, 6.00, none, and those that match have a standard deviation of 1.24 eV. The moment changes by 0.0153 μB per eV there, so its last printed digit is worth 0.07 eV. In quadrature these give ± 1.24 eV (54%), which is numerical only.

Warnings on polymorph S2's scan
2 of the 12 Co atoms never reach HSE06's moment, and the error of that match leaves them out. A first try of this comparison gave no result, so the runs shown have a looser tolerance, and their wall times leave that try out. Polymorph S2's match leaves out U = 8, 10 eV, where the cell's net moment isn't HSE06's. In polymorph S2 the density may not have wholly settled when the energy had: its last printed residual, rms(c), is 0.029 in HSE06 and up to 0.014 in the scan. The errors leave out what that does to the moments and gaps.


```
```

### Limits

Unless they name another polymorph or the adopted U, these notes are on polymorph S6's runs. The open shells' moments start parallel. That need not be the lowest spin order, so gaps in another order or on another k-mesh will differ. There is no spin–orbit coupling, and the atoms are held where r²SCAN+rVV10 put them. The runs leave out rVV10. A U belongs to the projectors on which it acts, here those of VASP's Co_sv_GW, and doesn't carry over to another code or another PAW file. Plain r²SCAN makes this state a metal. On so few k-points a small gap may be only a spacing of levels. Co's mean moment changes by only 0.0099 μB per eV where it meets HSE06's, at U = 1.5 eV, but the spin moves between its atoms, so they are matched one by one, on straight lines between the runs. Their root-mean-square difference from HSE06's moments is least at U = 2.3 eV, where it's 0.031 μB, against 0.209 at worst. No error was calculated for the match atom by atom. Polymorph S6's match leaves out U = 4 eV, where the cell's net moment isn't HSE06's. In polymorph S6 the density may not have wholly settled when the energy had: its last printed residual, rms(c), is 0.027 in HSE06 and up to 0.016 in the scan. The errors leave out what that does to the moments and gaps. HSE06 started from a second run at U = 4 eV, which didn't end at the scan's energy, so the match may compare two fillings of the orbitals. The linear response of Co (atom 56) in 64 atoms has no result, as its runs didn't finish. The linear response of Co (atom 52) in 64 atoms has no result, as its runs didn't finish. The adopted U was fixed earlier, on the structure of polymorph S2, and can differ from this state's.

## Charges and bonding of Co12PbO19 in polymorph S6

It is one ordered structure, in space group P1.

Bader's analysis divides space at the surfaces across which the electron density has no gradient, so that each nucleus has a basin. The basins were found in the density of all electrons, rebuilt from the projector-augmented waves, with the weights of Yu and Trinkle in critic2. The smooth valence density was then added up in them, since a grid can't resolve the cusps at the nuclei.

The cell has 64 atoms, and these vectors in Å, which fix the axes x, y and z and all fractional coordinates: a₁ = (5.6035, 0.0000, 0.0000); a₂ = (-2.8016, 4.8949, 0.0000); a₃ = (-0.0037, -2.2351, 21.9701). The density is that of r²SCAN+rVV10 in VASP at 600 eV, on a 7×7×2 mesh of k-points, and is tabulated on a grid of 96×96×384 points. A Hubbard U − J of 2.3 eV on the d shell of Co is added, as calculated in VASP for this composition, chosen within the range tried to match HSE06's moment, and the structure is kept as it was relaxed, without a U and with the relaxation's own spins. That relaxation ended with no gap. The spins were started in the lowest collinear order that a search with its own U found for this cell, but didn't keep to that. In μB, within spheres, the atoms that began with a moment ended with these: O +0.38; Co +0.45, +2.40, +2.37, +2.36, +0.26, +2.68, +2.36, +1.82, +0.07, +2.81. No other start was run here, so this need not be the lowest state.

```
       N       E                     dE             d eps       ncg     rms          rms(c)
DAV:   1     0.268693264376E+05    0.26869E+05   -0.24060E+05104025   0.511E+03
DAV:   2     0.103275190809E+05   -0.16542E+05   -0.15330E+05100200   0.213E+03
DAV:   3     0.246448344863E+04   -0.78630E+04   -0.73916E+04123735   0.125E+03
DAV:   4     0.695532785793E+02   -0.23949E+04   -0.22048E+04153315   0.965E+02
DAV:   5    -0.644716836547E+03   -0.71427E+03   -0.60973E+03159060   0.665E+02
DAV:   6    -0.950810765697E+03   -0.30609E+03   -0.26796E+03155145   0.427E+02    0.942E+01
DAV:   7    -0.681154698532E+03    0.26966E+03   -0.12050E+03148875   0.439E+02    0.611E+01
DAV:   8    -0.721659303177E+03   -0.40505E+02   -0.37432E+02160965   0.286E+02    0.812E+01
DAV:   9    -0.705969462080E+03    0.15690E+02   -0.21819E+02153885   0.192E+02    0.489E+01
DAV:  10    -0.700473863632E+03    0.54956E+01   -0.46180E+01152340   0.117E+02    0.249E+01
DAV:  11    -0.704675393006E+03   -0.42015E+01   -0.12773E+01145695   0.654E+01    0.210E+01
DAV:  12    -0.708357053645E+03   -0.36817E+01   -0.63682E+00136725   0.441E+01    0.193E+01
DAV:  13    -0.712633644404E+03   -0.42766E+01   -0.10961E+01155535   0.520E+01    0.180E+01
DAV:  14    -0.714087058616E+03   -0.14534E+01   -0.67905E+00156015   0.370E+01    0.990E+00
DAV:  15    -0.714530316715E+03   -0.44326E+00   -0.14320E+00152070   0.243E+01    0.770E+00
DAV:  16    -0.714996515320E+03   -0.46620E+00   -0.10060E+00157845   0.218E+01    0.442E+00
DAV:  17    -0.715330007186E+03   -0.33349E+00   -0.62243E-01160830   0.166E+01    0.304E+00
DAV:  18    -0.715409144157E+03   -0.79137E-01   -0.29159E-01160770   0.902E+00    0.193E+00
DAV:  19    -0.715434967671E+03   -0.25824E-01   -0.87139E-02156360   0.645E+00    0.123E+00
DAV:  20    -0.715448846021E+03   -0.13878E-01   -0.51927E-02160245   0.399E+00    0.805E-01
DAV:  21    -0.715457279833E+03   -0.84338E-02   -0.24583E-02151005   0.274E+00    0.524E-01
DAV:  22    -0.715463782274E+03   -0.65024E-02   -0.13964E-02144555   0.212E+00    0.355E-01
DAV:  23    -0.715466806802E+03   -0.30245E-02   -0.59756E-03161250   0.115E+00    0.269E-01
DAV:  24    -0.715469557055E+03   -0.27503E-02   -0.28361E-03159915   0.981E-01    0.221E-01
DAV:  25    -0.715471561322E+03   -0.20043E-02   -0.21535E-03161400   0.954E-01    0.177E-01
DAV:  26    -0.715473550918E+03   -0.19896E-02   -0.18386E-03157860   0.958E-01    0.149E-01
DAV:  27    -0.715475028784E+03   -0.14779E-02   -0.13245E-03159840   0.780E-01    0.126E-01
DAV:  28    -0.715476695961E+03   -0.16672E-02   -0.12232E-03141720   0.878E-01    0.113E-01
DAV:  29    -0.715478562014E+03   -0.18661E-02   -0.19364E-03153840   0.112E+00    0.977E-02
DAV:  30    -0.715480312823E+03   -0.17508E-02   -0.18785E-03152805   0.112E+00    0.907E-02
DAV:  31    -0.715482167956E+03   -0.18551E-02   -0.21913E-03155235   0.132E+00    0.857E-02
DAV:  32    -0.715483545008E+03   -0.13771E-02   -0.16435E-03154950   0.103E+00    0.808E-02
DAV:  33    -0.715484968860E+03   -0.14239E-02   -0.17216E-03149025   0.121E+00    0.779E-02
DAV:  34    -0.715486743819E+03   -0.17750E-02   -0.42071E-03156780   0.193E+00    0.756E-02
DAV:  35    -0.715487940247E+03   -0.11964E-02   -0.27961E-03156345   0.131E+00    0.655E-02
DAV:  36    -0.715488786158E+03   -0.84591E-03   -0.21079E-03153075   0.135E+00    0.605E-02
DAV:  37    -0.715489343211E+03   -0.55705E-03   -0.14476E-03158460   0.802E-01    0.481E-02
DAV:  38    -0.715489726055E+03   -0.38284E-03   -0.10635E-03137055   0.890E-01    0.415E-02
DAV:  39    -0.715489933867E+03   -0.20781E-03   -0.25106E-03152235   0.140E+00    0.464E-02
DAV:  40    -0.715490184624E+03   -0.25076E-03   -0.74142E-04141105   0.287E-01    0.347E-02
DAV:  41    -0.715490221147E+03   -0.36523E-04   -0.64817E-05 72870   0.917E-02    0.328E-02
DAV:  42    -0.715490311342E+03   -0.90196E-04   -0.54646E-05 63150   0.200E-01    0.295E-02
DAV:  43    -0.715490370346E+03   -0.59004E-04   -0.14204E-04 96420   0.405E-01    0.291E-02
DAV:  44    -0.715490402933E+03   -0.32587E-04   -0.13582E-05 46845   0.125E-01    0.277E-02
DAV:  45    -0.715490428786E+03   -0.25852E-04   -0.20776E-04 98595   0.542E-01    0.323E-02
DAV:  46    -0.715490550810E+03   -0.12202E-03   -0.76067E-05 75135   0.288E-01    0.294E-02
DAV:  47    -0.715490641853E+03   -0.91043E-04   -0.69085E-05 76335   0.239E-01    0.282E-02
DAV:  48    -0.715490787555E+03   -0.14570E-03   -0.28032E-04 95415   0.410E-01    0.313E-02
DAV:  49    -0.715491094065E+03   -0.30651E-03   -0.95567E-04133470   0.654E-01    0.368E-02
DAV:  50    -0.715491027585E+03    0.66480E-04   -0.23882E-04102105   0.382E-01    0.338E-02
DAV:  51    -0.715491166992E+03   -0.13941E-03   -0.84409E-05 70920   0.284E-01    0.322E-02
DAV:  52    -0.715491407122E+03   -0.24013E-03   -0.43666E-04113505   0.533E-01    0.346E-02
DAV:  53    -0.715490884525E+03    0.52260E-03   -0.81755E-04126210   0.893E-01    0.388E-02
DAV:  54    -0.715491265360E+03   -0.38083E-03   -0.27636E-04 91545   0.585E-01    0.342E-02
DAV:  55    -0.715491664587E+03   -0.39923E-03   -0.11343E-03136875   0.910E-01    0.425E-02
DAV:  56    -0.715491675193E+03   -0.10606E-04   -0.98493E-05 87375   0.181E-01
   1 F= -.71549168E+03 E0= -.71546424E+03  d E =-.548761E-01  mag=    23.5812
```

This is critic2's table, with the atoms in order of atomic number. Volumes are in bohr³, each of 0.14818 Å³. The last column has the valence electrons in each basin, and the columns cp, ncp and mult, which label the sites, aren't used. Nor are Pop and Lap, the sums of the whole density and its Laplacian, which the cusps spoil.

```
* Integrated atomic properties
# Integrable properties 1 to 4
# Id   cp   ncp   Name  Z   mult     Volume            Pop             Lap          electrons
  1    1    1      O    8   --   7.29026742E+01  8.95713849E+00  1.12974422E-02  6.94992645E+00
  2    2    2      O    8   --   6.52736100E+01  9.03889905E+00  3.22302589E-01  7.05692686E+00
  3    3    3      O    8   --   7.27867750E+01  8.85980681E+00  7.90648034E-02  6.88007706E+00
  4    4    4      O    8   --   6.64849164E+01  9.03811577E+00 -2.62731648E+00  7.05242714E+00
  5    5    5      O    8   --   6.48948440E+01  8.97251796E+00 -1.80625796E-01  6.99065509E+00
  6    6    6      O    8   --   6.55889660E+01  9.06306650E+00  4.65570768E-01  7.06927118E+00
  7    7    7      O    8   --   6.72996388E+01  9.07124384E+00 -3.24214766E-01  7.08294110E+00
  8    8    8      O    8   --   7.69088427E+01  8.94381772E+00  2.48485226E-01  6.95802459E+00
  9    9    9      O    8   --   7.37669806E+01  9.06097854E+00  3.61997192E-01  7.07141223E+00
  10   10   10     O    8   --   6.65070875E+01  9.03853506E+00 -1.73576688E+00  7.05058409E+00
  11   11   11     O    8   --   6.74904701E+01  9.13158548E+00  3.99012144E-01  7.10261288E+00
  12   12   12     O    8   --   6.63702667E+01  9.06987635E+00  6.67314615E-02  7.08627967E+00
  13   13   13     O    8   --   6.56423268E+01  8.99859352E+00 -8.29924039E-02  6.99756944E+00
  14   14   14     O    8   --   7.00912016E+01  9.02646006E+00  2.54161379E-02  7.04908917E+00
  15   15   15     O    8   --   6.55160846E+01  9.07510127E+00 -1.02570814E+00  7.08377958E+00
  16   16   16     O    8   --   6.54581123E+01  9.07474462E+00 -3.71093333E-01  7.07168806E+00
  17   17   17     O    8   --   7.29074534E+01  8.95112837E+00 -2.81827582E-01  6.95189183E+00
  18   18   18     O    8   --   6.48794592E+01  8.97823716E+00 -6.72499992E-02  6.99319360E+00
  19   19   19     O    8   --   6.53730774E+01  9.08501596E+00 -2.19804925E-01  7.08336166E+00
  20   20   20     O    8   --   6.56492152E+01  9.06209461E+00 -2.91016245E-01  7.07633229E+00
  21   21   21     O    8   --   8.03682757E+01  8.98185919E+00  3.77983615E+00  6.96706237E+00
  22   22   22     O    8   --   6.65073962E+01  9.04190359E+00  1.21548989E-01  7.04689591E+00
  23   23   23     O    8   --   6.64736884E+01  9.09606595E+00  3.63476331E-01  7.09445653E+00
  24   24   24     O    8   --   6.76029452E+01  9.06529299E+00  3.71226824E-01  7.08675273E+00
  25   25   25     O    8   --   6.62974826E+01  9.06988321E+00 -5.63436690E-02  7.08688175E+00
  26   26   26     O    8   --   6.70381810E+01  9.09387324E+00  3.18544400E-01  7.09586564E+00
  27   27   27     O    8   --   6.61922675E+01  9.06270168E+00 -1.67045207E-01  7.08684185E+00
  28   28   28     O    8   --   6.70369164E+01  9.09656790E+00 -2.77103292E-01  7.09605203E+00
  29   29   29     O    8   --   6.80372268E+01  9.12449207E+00 -4.17383831E-01  7.07453374E+00
  30   30   30     O    8   --   6.86900273E+01  9.06517173E+00  2.97256738E-02  7.05016120E+00
  31   31   31     O    8   --   6.52257057E+01  8.99980666E+00  3.27668013E-02  6.99514868E+00
  32   32   32     O    8   --   6.52512922E+01  9.04902102E+00  4.52840270E-02  7.05891111E+00
  33   33   33     O    8   --   6.87887919E+01  9.05614160E+00  1.74881632E-01  7.05026953E+00
  34   34   34     O    8   --   6.51906370E+01  9.03347278E+00 -1.43401911E-02  6.99260770E+00
  35   35   35     O    8   --   6.81305520E+01  9.07828317E+00  2.21441511E-01  7.09615356E+00
  36   36   36     O    8   --   6.54903549E+01  9.07452997E+00  9.47195794E-02  7.08409388E+00
  37   37   37     O    8   --   7.40114762E+01  9.06790069E+00  7.34362486E+00  7.07460571E+00
  38   38   38     O    8   --   6.49412659E+01  8.97360794E+00  2.10224653E-01  6.99593657E+00
  39   39   39     Co   27  --   4.64334767E+01  2.60103204E+01  3.81177523E-02  1.54668458E+01
  40   40   40     Co   27  --   4.63166816E+01  2.69168163E+01  1.61797444E-01  1.54095092E+01
  41   41   41     Co   27  --   4.67808426E+01  2.48272871E+01  2.22606126E-02  1.54664111E+01
  42   42   42     Co   27  --   4.70459015E+01  2.65473108E+01  4.82243607E-01  1.54710552E+01
  43   43   43     Co   27  --   4.81217606E+01  2.50402813E+01 -1.57569518E-01  1.54485712E+01
  44   44   44     Co   27  --   4.65543688E+01  2.47437386E+01  1.90577758E-03  1.54672766E+01
  45   45   45     Co   27  --   4.70032987E+01  2.49877912E+01  3.08627297E-02  1.54798753E+01
  46   46   46     Co   27  --   6.75382696E+01  2.48549615E+01 -2.99744994E-01  1.55678879E+01
  47   47   47     Co   27  --   4.65966077E+01  2.47567801E+01  5.73838094E-02  1.54656945E+01
  48   48   48     Co   27  --   4.70332656E+01  2.49885512E+01 -5.72945808E-02  1.54796757E+01
  49   49   49     Co   27  --   6.75251661E+01  2.51100424E+01 -4.20863054E-01  1.55889116E+01
  50   50   50     Co   27  --   6.68817328E+01  2.48407466E+01  9.57699506E-01  1.55878939E+01
  51   51   51     Co   27  --   4.67116907E+01  2.73541855E+01  1.37985317E-01  1.54364009E+01
  52   52   52     Co   27  --   4.64209457E+01  2.58336952E+01 -2.86734711E-01  1.54682240E+01
  53   53   53     Co   27  --   4.64298388E+01  2.57251958E+01  1.09279298E-01  1.54645728E+01
  54   54   54     Co   27  --   4.73995225E+01  2.52092750E+01  2.37599456E-01  1.54917811E+01
  55   55   55     Co   27  --   4.79997819E+01  2.45778282E+01 -1.70202892E-01  1.54484415E+01
  56   56   56     Co   27  --   6.16918457E+01  2.63238547E+01 -6.93796784E+00  1.54098602E+01
  57   57   57     Co   27  --   6.78423168E+01  2.47866194E+01  3.11283714E-01  1.55954943E+01
  58   58   58     Co   27  --   4.69422513E+01  2.61940159E+01 -2.32528274E-01  1.54915183E+01
  59   59   59     Co   27  --   5.46983726E+01  2.50813877E+01 -4.60204745E-02  1.54093419E+01
  60   60   60     Co   27  --   4.43116844E+01  2.78649261E+01 -5.08813887E-01  1.54622422E+01
  61   61   61     Co   27  --   5.32549406E+01  2.43246071E+01 -1.88918335E-01  1.53058519E+01
  62   62   62     Co   27  --   4.75277300E+01  2.47000304E+01  2.83789207E-01  1.54579633E+01
  63   63   63     Pb   82  --   1.34064808E+02  7.69796294E+01 -4.99401236E+00  1.45669648E+01
  64   64   64     Pb   82  --   1.14352919E+02  7.69109188E+01  4.52111625E+00  1.44004647E+01
------------------------------------------------------------------------------------------------
  Sum                            4.06654651E+03  1.10901833E+03 -1.91517913E-11  6.68000004E+02
```

critic2 took 7.6 s, reading the grids included, with 16 threads (AMD EPYC).

The basins hold 668.000 of the cell's 668 valence electrons, and fill 602.60 of its 602.60 Å³. An atom's charge is the valence count that the calculation gives it, less the electrons N in its basin. Its radius is that of a sphere of the basin's volume.

The moments are sums of VASP's spin density in soft-edged spheres round the atoms, as large as can be without overlapping (radii O 0.78 Å, Co 0.78 Å). They miss the spin between the spheres, so they can lie below VASP's projected moments.

| Site | Atoms | Fractional position | Valence | N | Charge (e) | Volume (Å³) | Radius (Å) | Moment in a sphere (μB) |
| --- | --- | --- | --- | --- | --- | --- | --- | --- |
| Co1 | 1 | 0.107 0.884 0.914 | 17 | 15.467 | +1.533 | 6.88 | 1.18 | +0.02 |
| Co2 | 1 | 0.885 0.440 0.401 | 17 | 15.409 | +1.591 | 6.86 | 1.18 | +0.45 |
| Co3 | 1 | 0.670 0.509 0.187 | 17 | 15.466 | +1.534 | 6.93 | 1.18 | +0.02 |
| Co4 | 1 | 0.228 0.623 0.702 | 17 | 15.471 | +1.529 | 6.97 | 1.19 | +0.02 |
| Co5 | 1 | 0.153 0.473 0.107 | 17 | 15.449 | +1.551 | 7.13 | 1.19 | +0.08 |
| Co6 | 1 | 0.670 0.009 0.187 | 17 | 15.467 | +1.533 | 6.90 | 1.18 | +0.02 |
| Co7 | 1 | 0.226 0.121 0.702 | 17 | 15.480 | +1.520 | 6.97 | 1.18 | +0.02 |
| Co8 | 1 | 0.743 0.654 0.781 | 17 | 15.568 | +1.432 | 10.01 | 1.34 | +2.40 |
| Co9 | 1 | 0.170 0.010 0.187 | 17 | 15.466 | +1.534 | 6.90 | 1.18 | +0.02 |
| Co10 | 1 | 0.726 0.121 0.702 | 17 | 15.480 | +1.520 | 6.97 | 1.18 | +0.02 |
| Co11 | 1 | 0.868 0.903 0.320 | 17 | 15.589 | +1.411 | 10.01 | 1.34 | +2.37 |
| Co12 | 1 | 0.090 0.349 0.835 | 17 | 15.588 | +1.412 | 9.91 | 1.33 | +2.36 |
| Co13 | 1 | 0.387 0.440 0.401 | 17 | 15.436 | +1.564 | 6.92 | 1.18 | +0.26 |
| Co14 | 1 | 0.607 0.884 0.914 | 17 | 15.468 | +1.532 | 6.88 | 1.18 | +0.02 |
| Co15 | 1 | 0.607 0.384 0.914 | 17 | 15.465 | +1.535 | 6.88 | 1.18 | +0.02 |
| Co16 | 1 | 0.528 0.225 0.294 | 17 | 15.492 | +1.508 | 7.02 | 1.19 | +0.04 |
| Co17 | 1 | 0.126 0.421 0.993 | 17 | 15.448 | +1.552 | 7.11 | 1.19 | +0.08 |
| Co18 | 1 | 0.366 0.899 0.565 | 17 | 15.410 | +1.590 | 9.14 | 1.30 | +2.68 |
| Co19 | 1 | 0.189 0.548 0.267 | 17 | 15.595 | +1.405 | 10.05 | 1.34 | +2.36 |
| Co20 | 1 | 0.416 0.002 0.808 | 17 | 15.492 | +1.508 | 6.96 | 1.18 | +0.04 |
| Co21 | 1 | 0.900 0.968 0.481 | 17 | 15.409 | +1.591 | 8.11 | 1.25 | +1.82 |
| Co22 | 1 | 0.042 0.250 0.600 | 17 | 15.462 | +1.538 | 6.57 | 1.16 | +0.07 |
| Co23 | 1 | 0.474 0.113 0.051 | 17 | 15.306 | +1.694 | 7.89 | 1.24 | +2.81 |
| Co24 | 1 | 0.388 0.945 0.402 | 17 | 15.458 | +1.542 | 7.04 | 1.19 | +0.08 |
| Pb1 | 1 | 0.695 0.556 0.581 | 16 | 14.567 | +1.433 | 19.87 | 1.68 | 0.00 |
| Pb2 | 1 | 0.805 0.779 0.050 | 16 | 14.400 | +1.600 | 16.95 | 1.59 | 0.00 |
| O1 | 1 | 0.559 0.787 0.443 | 6 | 6.950 | -0.950 | 10.80 | 1.37 | +0.16 |
| O2 | 1 | 0.451 0.072 0.959 | 6 | 7.057 | -1.057 | 9.67 | 1.32 | +0.08 |
| O3 | 1 | 0.066 0.301 0.442 | 6 | 6.880 | -0.880 | 10.79 | 1.37 | +0.35 |
| O4 | 1 | 0.851 0.305 0.050 | 6 | 7.052 | -1.052 | 9.85 | 1.33 | +0.18 |
| O5 | 1 | 0.942 0.054 0.957 | 6 | 6.991 | -0.991 | 9.62 | 1.32 | 0.00 |
| O6 | 1 | 0.690 0.103 0.350 | 6 | 7.069 | -1.069 | 9.72 | 1.32 | +0.04 |
| O7 | 1 | 0.763 0.695 0.868 | 6 | 7.083 | -1.083 | 9.97 | 1.34 | +0.04 |
| O8 | 1 | 0.564 0.296 0.444 | 6 | 6.958 | -0.958 | 11.40 | 1.40 | -0.03 |
| O9 | 1 | 0.735 0.072 0.546 | 6 | 7.071 | -1.071 | 10.93 | 1.38 | +0.09 |
| O10 | 1 | 0.284 0.736 0.050 | 6 | 7.051 | -1.051 | 9.86 | 1.33 | +0.16 |
| O11 | 1 | 0.071 0.310 0.748 | 6 | 7.103 | -1.103 | 10.00 | 1.34 | +0.05 |
| O12 | 1 | 0.366 0.348 0.238 | 6 | 7.086 | -1.086 | 9.84 | 1.33 | +0.04 |
| O13 | 1 | 0.984 0.138 0.143 | 6 | 6.998 | -0.998 | 9.73 | 1.32 | 0.00 |
| O14 | 1 | 0.901 0.969 0.652 | 6 | 7.049 | -1.049 | 10.39 | 1.35 | +0.01 |
| O15 | 1 | 0.279 0.175 0.863 | 6 | 7.084 | -1.084 | 9.71 | 1.32 | +0.04 |
| O16 | 1 | 0.690 0.547 0.349 | 6 | 7.072 | -1.072 | 9.70 | 1.32 | +0.05 |
| O17 | 1 | 0.060 0.787 0.442 | 6 | 6.952 | -0.952 | 10.80 | 1.37 | +0.16 |
| O18 | 1 | 0.467 0.579 0.957 | 6 | 6.993 | -0.993 | 9.61 | 1.32 | 0.00 |
| O19 | 1 | 0.280 0.730 0.863 | 6 | 7.083 | -1.083 | 9.69 | 1.32 | +0.04 |
| O20 | 1 | 0.244 0.102 0.350 | 6 | 7.076 | -1.076 | 9.73 | 1.32 | +0.05 |
| O21 | 1 | 0.189 0.546 0.557 | 6 | 6.967 | -0.967 | 11.91 | 1.42 | +0.38 |
| O22 | 1 | 0.286 0.305 0.050 | 6 | 7.047 | -1.047 | 9.86 | 1.33 | +0.14 |
| O23 | 1 | 0.553 0.275 0.753 | 6 | 7.095 | -1.095 | 9.85 | 1.33 | +0.05 |
| O24 | 1 | 0.847 0.863 0.233 | 6 | 7.087 | -1.087 | 10.02 | 1.34 | +0.04 |
| O25 | 1 | 0.813 0.348 0.238 | 6 | 7.087 | -1.087 | 9.82 | 1.33 | +0.04 |
| O26 | 1 | 0.555 0.829 0.753 | 6 | 7.096 | -1.096 | 9.93 | 1.33 | +0.05 |
| O27 | 1 | 0.367 0.903 0.238 | 6 | 7.087 | -1.087 | 9.81 | 1.33 | +0.04 |
| O28 | 1 | 0.105 0.828 0.753 | 6 | 7.096 | -1.096 | 9.93 | 1.33 | +0.05 |
| O29 | 1 | 0.385 0.938 0.657 | 6 | 7.074 | -1.074 | 10.08 | 1.34 | +0.08 |
| O30 | 1 | 0.896 0.416 0.654 | 6 | 7.050 | -1.050 | 10.18 | 1.34 | 0.00 |
| O31 | 1 | 0.986 0.666 0.144 | 6 | 6.995 | -0.995 | 9.67 | 1.32 | 0.00 |
| O32 | 1 | 0.493 0.156 0.141 | 6 | 7.059 | -1.059 | 9.67 | 1.32 | +0.08 |
| O33 | 1 | 0.352 0.416 0.654 | 6 | 7.050 | -1.050 | 10.19 | 1.35 | 0.00 |
| O34 | 1 | 0.511 0.665 0.144 | 6 | 6.993 | -0.993 | 9.66 | 1.32 | 0.00 |
| O35 | 1 | 0.211 0.590 0.355 | 6 | 7.096 | -1.096 | 10.10 | 1.34 | +0.02 |
| O36 | 1 | 0.727 0.176 0.863 | 6 | 7.084 | -1.084 | 9.70 | 1.32 | +0.04 |
| O37 | 1 | 0.168 0.071 0.546 | 6 | 7.075 | -1.075 | 10.97 | 1.38 | +0.09 |
| O38 | 1 | 0.942 0.579 0.957 | 6 | 6.996 | -0.996 | 9.62 | 1.32 | 0.00 |

For an error bar the charges were found again in r²SCAN+U with lighter settings: 500 eV, a 2×2×1 mesh, a grid of 80×80×320 points and no rVV10.

```
* Integrated atomic properties
# Integrable properties 1 to 4
# Id   cp   ncp   Name  Z   mult     Volume            Pop             Lap          electrons
  1    1    1      O    8   --   7.32224372E+01  8.94573691E+00  8.43622441E-02  6.96841263E+00
  2    2    2      O    8   --   6.52464390E+01  9.09840472E+00  3.30291823E-02  7.05363734E+00
  3    3    3      O    8   --   7.25912942E+01  8.87112702E+00  1.64996313E-01  6.86421441E+00
  4    4    4      O    8   --   6.60714576E+01  9.05175583E+00 -2.06296486E+01  7.04154921E+00
  5    5    5      O    8   --   6.48406602E+01  8.98294577E+00 -1.67135305E-01  6.98598456E+00
  6    6    6      O    8   --   6.55711270E+01  9.13459912E+00 -4.08198948E-01  7.06667537E+00
  7    7    7      O    8   --   6.72926760E+01  9.06742122E+00 -2.90291427E-01  7.08076760E+00
  8    8    8      O    8   --   7.69453855E+01  8.94526539E+00 -4.84986013E-01  6.95875196E+00
  9    9    9      O    8   --   7.34815907E+01  9.08925730E+00 -7.78051171E+00  7.05779188E+00
  10   10   10     O    8   --   6.65600803E+01  9.10723617E+00 -2.06746098E+01  7.04832073E+00
  11   11   11     O    8   --   6.74123529E+01  9.09183316E+00 -2.19560137E-01  7.09855062E+00
  12   12   12     O    8   --   6.63516246E+01  9.07903507E+00  1.50493640E+00  7.08311202E+00
  13   13   13     O    8   --   6.55869917E+01  8.98301994E+00  3.18298095E-02  6.99177646E+00
  14   14   14     O    8   --   7.00804992E+01  9.02354312E+00  2.41760046E-01  7.04638047E+00
  15   15   15     O    8   --   6.55030605E+01  9.09238068E+00  3.05059751E+00  7.08098196E+00
  16   16   16     O    8   --   6.54233109E+01  9.04278008E+00 -2.52932864E-01  7.06906891E+00
  17   17   17     O    8   --   7.27975576E+01  8.92336664E+00  9.60098051E-02  6.93926104E+00
  18   18   18     O    8   --   6.48350926E+01  8.99877121E+00  2.82691228E-02  6.99228168E+00
  19   19   19     O    8   --   6.53443116E+01  9.08904992E+00 -3.86661520E-01  7.08048389E+00
  20   20   20     O    8   --   6.55954922E+01  9.06251178E+00 -8.96652074E-02  7.07192494E+00
  21   21   21     O    8   --   8.02366946E+01  8.92675974E+00  1.62724272E+01  6.96080255E+00
  22   22   22     O    8   --   6.66401015E+01  9.04770857E+00 -1.01460524E+01  7.04626516E+00
  23   23   23     O    8   --   6.64184860E+01  9.14346510E+00 -7.95689162E-01  7.09006892E+00
  24   24   24     O    8   --   6.75118289E+01  9.05670996E+00 -8.70817377E-02  7.08185117E+00
  25   25   25     O    8   --   6.62479278E+01  9.12519456E+00 -3.11274128E-01  7.08270731E+00
  26   26   26     O    8   --   6.70024473E+01  9.10298499E+00 -1.50991791E-01  7.09225247E+00
  27   27   27     O    8   --   6.61441748E+01  9.08127958E+00 -3.42033524E-01  7.08316952E+00
  28   28   28     O    8   --   6.69706392E+01  9.10240811E+00 -2.22781952E-01  7.09213737E+00
  29   29   29     O    8   --   6.80022523E+01  9.12678491E+00  2.68669585E-01  7.07122281E+00
  30   30   30     O    8   --   6.86990565E+01  9.00427870E+00  1.03162174E+00  7.04861473E+00
  31   31   31     O    8   --   6.51800673E+01  9.01474335E+00  1.74802501E+00  6.98912838E+00
  32   32   32     O    8   --   6.52293974E+01  9.03808730E+00  1.10430155E+00  7.05608421E+00
  33   33   33     O    8   --   6.87610791E+01  9.03119579E+00 -3.26210752E-01  7.04726508E+00
  34   34   34     O    8   --   6.51342034E+01  9.02816204E+00 -3.04351565E-01  6.99057050E+00
  35   35   35     O    8   --   6.81300756E+01  9.07139381E+00  2.05300679E-01  7.09594539E+00
  36   36   36     O    8   --   6.54560895E+01  9.15143473E+00 -6.25539423E-01  7.08113488E+00
  37   37   37     O    8   --   7.40314250E+01  9.04860813E+00 -9.74364865E-01  7.07281047E+00
  38   38   38     O    8   --   6.49114051E+01  8.99723488E+00  1.05656830E+00  6.99119130E+00
  39   39   39     Co   27  --   4.65495747E+01  2.42462520E+01  6.54134503E-02  1.54760880E+01
  40   40   40     Co   27  --   4.65575399E+01  2.45133125E+01 -1.02305129E-01  1.54277254E+01
  41   41   41     Co   27  --   4.68857698E+01  2.52344024E+01  1.91863960E-01  1.54738133E+01
  42   42   42     Co   27  --   4.71557005E+01  2.55164293E+01 -3.95185615E-02  1.54793106E+01
  43   43   43     Co   27  --   4.81529664E+01  2.61331580E+01 -1.54712841E+00  1.54552416E+01
  44   44   44     Co   27  --   4.66696358E+01  2.50226911E+01  2.12686708E-01  1.54740927E+01
  45   45   45     Co   27  --   4.71451194E+01  2.47106717E+01  1.09216880E-01  1.54874274E+01
  46   46   46     Co   27  --   6.74073503E+01  2.48845250E+01  7.88786580E-01  1.55632143E+01
  47   47   47     Co   27  --   4.67201303E+01  2.48940133E+01  1.73574577E-01  1.54751899E+01
  48   48   48     Co   27  --   4.71469146E+01  2.47605527E+01  8.36947411E-02  1.54877429E+01
  49   49   49     Co   27  --   6.75334451E+01  2.44451803E+01 -9.58117216E-01  1.55931913E+01
  50   50   50     Co   27  --   6.68568448E+01  2.61322203E+01 -2.47174037E+00  1.55877698E+01
  51   51   51     Co   27  --   4.69025545E+01  2.51385783E+01  3.16777965E-01  1.54527178E+01
  52   52   52     Co   27  --   4.65348493E+01  2.42655911E+01  9.40773065E-02  1.54755888E+01
  53   53   53     Co   27  --   4.65297537E+01  2.42690247E+01  1.45642961E-02  1.54723620E+01
  54   54   54     Co   27  --   4.74984534E+01  2.78141134E+01  1.94488934E-02  1.54980837E+01
  55   55   55     Co   27  --   4.80349680E+01  2.54640930E+01 -9.56943658E-01  1.54554452E+01
  56   56   56     Co   27  --   6.17417316E+01  2.53736812E+01  2.27230927E+00  1.54187862E+01
  57   57   57     Co   27  --   6.77659677E+01  2.47935334E+01  4.58024060E-02  1.55932172E+01
  58   58   58     Co   27  --   4.70295378E+01  2.45965134E+01  8.35960709E-01  1.54986338E+01
  59   59   59     Co   27  --   5.46528039E+01  2.48728312E+01 -7.67863556E-02  1.53980610E+01
  60   60   60     Co   27  --   4.43845106E+01  2.59634496E+01 -2.82581290E+00  1.54726214E+01
  61   61   61     Co   27  --   5.33525425E+01  2.85922103E+01  6.84909453E+00  1.53152222E+01
  62   62   62     Co   27  --   4.76171847E+01  2.41979794E+01  4.46785633E-02  1.54636206E+01
  63   63   63     Pb   82  --   1.33887848E+02  7.75421017E+01 -7.82586645E+00  1.45587704E+01
  64   64   64     Pb   82  --   1.14372016E+02  7.93222918E+01  4.34341364E+01  1.43929172E+01
------------------------------------------------------------------------------------------------
  Sum                            4.06654651E+03  1.10647788E+03 -4.19220214E-12  6.68000004E+02
```

critic2 took 8.4 s, reading the grids included, with 16 threads (AMD EPYC).

The error bar is the size of the change in each element's mean. It covers the settings, but neither the functional nor the choice of how to divide space.

| Element | First run (e) | Lighter settings (e) | ± |
| --- | --- | --- | --- |
| Co | +1.527 | +1.521 | 0.006 |
| Pb | +1.516 | +1.524 | 0.008 |
| O | -1.045 | -1.041 | 0.004 |

Hirshfeld's rule divides space otherwise. It shares the density at each point among the atoms in proportion to their free, neutral densities, and usually gives smaller charges. Here it was applied to the smooth valence density of the first run.

```
* Integrated atomic properties
# Integrable properties 1 to 4
# Id   cp   ncp   Name  Z   mult     Volume            Pop             Lap          electrons
  1    1    1      O    8   --   4.92475636E+01  8.19680843E+00 -1.84166585E+00  6.19834130E+00
  2    2    2      O    8   --   4.43238729E+01  8.18369469E+00 -2.09295527E+00  6.21030076E+00
  3    3    3      O    8   --   5.06680290E+01  8.14448373E+00 -1.75152090E+00  6.17302836E+00
  4    4    4      O    8   --   4.53762397E+01  8.21533116E+00 -2.00681335E+00  6.23749192E+00
  5    5    5      O    8   --   4.50680819E+01  8.18133395E+00 -1.95617723E+00  6.20715217E+00
  6    6    6      O    8   --   4.39045111E+01  8.19199692E+00 -2.09051561E+00  6.20735688E+00
  7    7    7      O    8   --   4.43807655E+01  8.19204301E+00 -2.11442017E+00  6.21267049E+00
  8    8    8      O    8   --   5.28235721E+01  8.20421255E+00 -1.79613401E+00  6.22625449E+00
  9    9    9      O    8   --   4.91613675E+01  8.23540201E+00 -1.99230571E+00  6.25351843E+00
  10   10   10     O    8   --   4.54770967E+01  8.21888061E+00 -2.00713544E+00  6.23854100E+00
  11   11   11     O    8   --   4.42727179E+01  8.23853201E+00 -2.13717539E+00  6.21862981E+00
  12   12   12     O    8   --   4.40542852E+01  8.18874024E+00 -2.11000233E+00  6.21428627E+00
  13   13   13     O    8   --   4.52671413E+01  8.20182680E+00 -1.96654407E+00  6.20833741E+00
  14   14   14     O    8   --   4.73255493E+01  8.20377261E+00 -2.06248122E+00  6.23276606E+00
  15   15   15     O    8   --   4.36283488E+01  8.19416861E+00 -2.09313361E+00  6.21225552E+00
  16   16   16     O    8   --   4.38630285E+01  8.20221556E+00 -2.09335263E+00  6.20831869E+00
  17   17   17     O    8   --   4.92252803E+01  8.19019476E+00 -1.84414854E+00  6.19972912E+00
  18   18   18     O    8   --   4.48896475E+01  8.18366605E+00 -1.95019862E+00  6.20643095E+00
  19   19   19     O    8   --   4.36141906E+01  8.20480144E+00 -2.09393815E+00  6.21255726E+00
  20   20   20     O    8   --   4.38906214E+01  8.18833785E+00 -2.09301437E+00  6.21182728E+00
  21   21   21     O    8   --   5.41594372E+01  8.25216181E+00 -1.71457866E+00  6.24520061E+00
  22   22   22     O    8   --   4.55689983E+01  8.22886503E+00 -1.97761524E+00  6.24157005E+00
  23   23   23     O    8   --   4.39610980E+01  8.20982968E+00 -2.09914757E+00  6.21774059E+00
  24   24   24     O    8   --   4.45296912E+01  8.18395622E+00 -2.12100824E+00  6.21430574E+00
  25   25   25     O    8   --   4.40208104E+01  8.18858610E+00 -2.10900407E+00  6.21475898E+00
  26   26   26     O    8   --   4.41219879E+01  8.20594295E+00 -2.10021012E+00  6.21744589E+00
  27   27   27     O    8   --   4.39871889E+01  8.18105087E+00 -2.10936469E+00  6.21436883E+00
  28   28   28     O    8   --   4.41241815E+01  8.20856894E+00 -2.10153460E+00  6.21756418E+00
  29   29   29     O    8   --   4.53415561E+01  8.25641014E+00 -2.11803719E+00  6.21495578E+00
  30   30   30     O    8   --   4.65131694E+01  8.23792758E+00 -2.05908530E+00  6.22912544E+00
  31   31   31     O    8   --   4.51523503E+01  8.20654773E+00 -1.96303762E+00  6.20953502E+00
  32   32   32     O    8   --   4.42667120E+01  8.19169273E+00 -2.09696246E+00  6.21025643E+00
  33   33   33     O    8   --   4.65656366E+01  8.22905373E+00 -2.05806874E+00  6.22940991E+00
  34   34   34     O    8   --   4.51331775E+01  8.24077055E+00 -1.96118334E+00  6.20757238E+00
  35   35   35     O    8   --   4.48264379E+01  8.19794776E+00 -2.12158655E+00  6.22449440E+00
  36   36   36     O    8   --   4.36208767E+01  8.19349858E+00 -2.09317115E+00  6.21247567E+00
  37   37   37     O    8   --   4.92230787E+01  8.24022772E+00 -1.99791515E+00  6.25461890E+00
  38   38   38     O    8   --   4.49235918E+01  8.17817291E+00 -1.95344003E+00  6.20824658E+00
  39   39   39     Co   27  --   7.62146625E+01  2.73050529E+01  2.98771642E+00  1.67457314E+01
  40   40   40     Co   27  --   8.08464516E+01  2.82372140E+01  3.06647534E+00  1.67144711E+01
  41   41   41     Co   27  --   7.68799589E+01  2.61212835E+01  3.00843431E+00  1.67448116E+01
  42   42   42     Co   27  --   7.82378265E+01  2.78312598E+01  2.99755267E+00  1.67404325E+01
  43   43   43     Co   27  --   7.96662088E+01  2.63519605E+01  3.09116091E+00  1.67429663E+01
  44   44   44     Co   27  --   7.66630365E+01  2.60392952E+01  3.00850298E+00  1.67471942E+01
  45   45   45     Co   27  --   7.79774803E+01  2.62726971E+01  2.99409655E+00  1.67499576E+01
  46   46   46     Co   27  --   1.01948326E+02  2.59031192E+01  2.64186133E+00  1.66062542E+01
  47   47   47     Co   27  --   7.67369797E+01  2.60521687E+01  3.01001860E+00  1.67454813E+01
  48   48   48     Co   27  --   7.80121242E+01  2.62732424E+01  2.99491288E+00  1.67495568E+01
  49   49   49     Co   27  --   1.00555429E+02  2.61509716E+01  2.65705729E+00  1.66205813E+01
  50   50   50     Co   27  --   9.95316639E+01  2.58840059E+01  2.63841998E+00  1.66215585E+01
  51   51   51     Co   27  --   8.10273708E+01  2.86672480E+01  3.06683648E+00  1.67342966E+01
  52   52   52     Co   27  --   7.61721863E+01  2.71282511E+01  2.98848277E+00  1.67469299E+01
  53   53   53     Co   27  --   7.64015669E+01  2.70209305E+01  2.99027483E+00  1.67445154E+01
  54   54   54     Co   27  --   7.74586976E+01  2.64878637E+01  2.97144432E+00  1.67560572E+01
  55   55   55     Co   27  --   7.92880226E+01  2.58884051E+01  3.09278618E+00  1.67416935E+01
  56   56   56     Co   27  --   1.02890310E+02  2.75048037E+01  2.71336635E+00  1.65747384E+01
  57   57   57     Co   27  --   1.00878470E+02  2.58251560E+01  2.63842730E+00  1.66247525E+01
  58   58   58     Co   27  --   7.66084972E+01  2.74709938E+01  2.94771863E+00  1.67540334E+01
  59   59   59     Co   27  --   9.44951321E+01  2.63225615E+01  2.98774788E+00  1.66353445E+01
  60   60   60     Co   27  --   7.66582565E+01  2.92122345E+01  2.96611257E+00  1.67892056E+01
  61   61   61     Co   27  --   8.99301348E+01  2.55988917E+01  3.02131085E+00  1.65633911E+01
  62   62   62     Co   27  --   8.06151547E+01  2.59980446E+01  3.08418965E+00  1.67414214E+01
  63   63   63     Pb   82  --   1.66998678E+02  7.78102114E+01  2.93566067E+00  1.54139146E+01
  64   64   64     Pb   82  --   1.43351990E+02  7.78688088E+01  3.34801543E+00  1.53772737E+01
------------------------------------------------------------------------------------------------
  Sum                            4.06654651E+03  1.10901833E+03  8.89625706E-10  6.68000004E+02
```

critic2 took 16.8 s, reading the grids included, with 16 threads (AMD EPYC).

| Element | Valence | Mean N | Hirshfeld charge (e) | Bader charge (e) |
| --- | --- | --- | --- | --- |
| Co | 17 | 16.706 | +0.294 | +1.527 |
| Pb | 16 | 15.396 | +0.604 | +1.516 |
| O | 6 | 6.218 | -0.218 | -1.045 |

The nominal charges are oxidation states that were assumed with the composition, and not calculated, so they need not be this structure's. Against them the mean Bader charges are Co +1.53 for +3 (51%), Pb +1.52 for +2 (76%) and O -1.04 for -2 (52%).

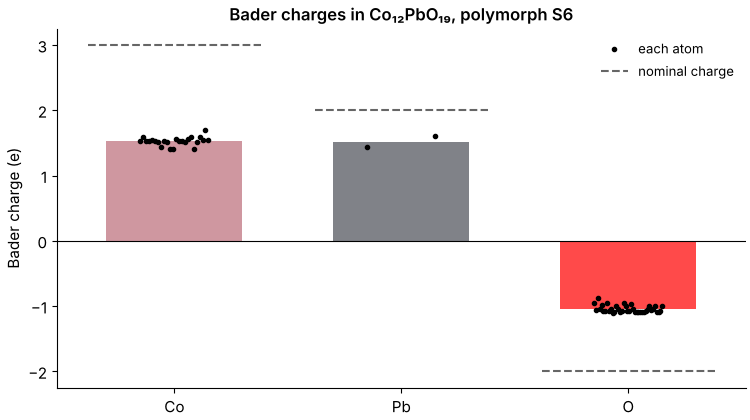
The Bader charge of each atom (dots) and each element's mean (bars), with the assumed nominal charges (dashed).

Neighbours are pairs with no third atom in the sphere that they span, and within 1.2 times either atom's nearest distance, with each distance scaled by the two covalent radii. A contact with under a fifth of the density of the densest one between the same elements is left out, as is one whose line dips twice. Along each pair's straight line the density of all electrons was interpolated, and its least value found. That lies close to the bond critical point of an unbent bond. It is low where closed shells touch, and higher where electrons are shared. Its place divides the distance into two radii.

| Pair | Distance (Å) | In the cell | Least density (e/Å³) | First radius (Å) | Second radius (Å) |
| --- | --- | --- | --- | --- | --- |
| Co18–O21 | 1.722 | 1 | 1.153 | 0.86 | 0.86 |
| Co22–O21 | 1.798 | 1 | 0.872 | 0.86 | 0.93 |
| Co21–O1 | 1.827 | 1 | 0.863 | 0.90 | 0.93 |
| Co2–O3 | 1.829 | 1 | 0.866 | 0.88 | 0.95 |
| Co21–O17 | 1.830 | 1 | 0.854 | 0.90 | 0.93 |
| Co23–O4 | 1.834 | 1 | 0.870 | 0.92 | 0.92 |
| Co13–O3 | 1.839 | 1 | 0.828 | 0.88 | 0.96 |
| Co2–O17 | 1.841 | 1 | 0.827 | 0.88 | 0.96 |
| Co15–O18 | 1.841 | 1 | 0.810 | 0.88 | 0.96 |
| Co14–O5 | 1.842 | 1 | 0.806 | 0.88 | 0.96 |
| Co15–O38 | 1.842 | 1 | 0.808 | 0.88 | 0.96 |
| Co1–O5 | 1.843 | 1 | 0.805 | 0.88 | 0.96 |
| Co23–O10 | 1.844 | 1 | 0.833 | 0.92 | 0.92 |
| Co1–O38 | 1.845 | 1 | 0.801 | 0.89 | 0.96 |
| Co3–O34 | 1.845 | 1 | 0.801 | 0.89 | 0.96 |
| Co3–O31 | 1.845 | 1 | 0.802 | 0.89 | 0.96 |
| Co6–O13 | 1.845 | 1 | 0.801 | 0.89 | 0.96 |
| Co14–O18 | 1.845 | 1 | 0.801 | 0.89 | 0.96 |
| Co13–O1 | 1.847 | 1 | 0.801 | 0.89 | 0.96 |
| Co23–O22 | 1.847 | 1 | 0.810 | 0.91 | 0.94 |
| Co9–O31 | 1.848 | 1 | 0.795 | 0.89 | 0.96 |
| Co6–O34 | 1.849 | 1 | 0.793 | 0.89 | 0.96 |
| Co9–O13 | 1.850 | 1 | 0.792 | 0.89 | 0.96 |
| Co22–O9 | 1.852 | 1 | 0.778 | 0.89 | 0.96 |
| Co22–O37 | 1.853 | 1 | 0.775 | 0.89 | 0.96 |
| Co18–O9 | 1.860 | 1 | 0.802 | 0.91 | 0.95 |
| Co18–O37 | 1.862 | 1 | 0.796 | 0.91 | 0.95 |
| Co2–O8 | 1.870 | 1 | 0.798 | 0.90 | 0.97 |
| Co24–O1 | 1.870 | 1 | 0.740 | 0.90 | 0.97 |
| Co13–O8 | 1.871 | 1 | 0.785 | 0.90 | 0.97 |
| Co24–O17 | 1.871 | 1 | 0.736 | 0.90 | 0.97 |
| Co24–O8 | 1.874 | 1 | 0.771 | 0.90 | 0.97 |
| Co5–O4 | 1.876 | 1 | 0.729 | 0.90 | 0.98 |
| Co5–O22 | 1.878 | 1 | 0.744 | 0.90 | 0.98 |
| Co7–O33 | 1.878 | 1 | 0.734 | 0.90 | 0.98 |
| Co10–O30 | 1.878 | 1 | 0.734 | 0.90 | 0.98 |
| Co17–O4 | 1.878 | 1 | 0.726 | 0.90 | 0.98 |
| Co17–O22 | 1.880 | 1 | 0.739 | 0.90 | 0.98 |
| Co17–O18 | 1.881 | 1 | 0.724 | 0.90 | 0.98 |
| Co5–O10 | 1.882 | 1 | 0.727 | 0.90 | 0.98 |
| Co17–O38 | 1.885 | 1 | 0.716 | 0.90 | 0.98 |
| Co17–O10 | 1.885 | 1 | 0.721 | 0.90 | 0.98 |
| Co5–O34 | 1.886 | 1 | 0.713 | 0.91 | 0.98 |
| Co22–O30 | 1.886 | 1 | 0.731 | 0.91 | 0.98 |
| Co22–O33 | 1.886 | 1 | 0.731 | 0.91 | 0.98 |
| Co7–O14 | 1.888 | 1 | 0.719 | 0.91 | 0.98 |
| Co4–O30 | 1.889 | 1 | 0.712 | 0.91 | 0.98 |
| Co4–O33 | 1.889 | 1 | 0.712 | 0.91 | 0.98 |
| Co5–O31 | 1.889 | 1 | 0.707 | 0.91 | 0.98 |
| Co10–O14 | 1.889 | 1 | 0.716 | 0.91 | 0.98 |
| Co20–O36 | 1.889 | 1 | 0.706 | 0.89 | 1.00 |
| Co20–O19 | 1.889 | 1 | 0.704 | 0.89 | 1.00 |
| Co20–O15 | 1.890 | 1 | 0.703 | 0.89 | 1.00 |
| Co20–O23 | 1.891 | 1 | 0.705 | 0.89 | 1.00 |
| Co22–O14 | 1.892 | 1 | 0.725 | 0.91 | 0.98 |
| Co8–O23 | 1.893 | 1 | 0.712 | 0.93 | 0.97 |
| Co16–O16 | 1.893 | 1 | 0.698 | 0.89 | 1.00 |
| Co8–O28 | 1.894 | 1 | 0.710 | 0.93 | 0.97 |
| Co8–O26 | 1.894 | 1 | 0.711 | 0.93 | 0.97 |
| Co16–O27 | 1.894 | 1 | 0.699 | 0.89 | 1.00 |
| Co17–O5 | 1.894 | 1 | 0.699 | 0.91 | 0.98 |
| Co7–O29 | 1.895 | 1 | 0.699 | 0.89 | 1.00 |
| Co10–O29 | 1.895 | 1 | 0.700 | 0.89 | 1.00 |
| Co16–O12 | 1.895 | 1 | 0.698 | 0.89 | 1.00 |
| Co16–O25 | 1.895 | 1 | 0.699 | 0.89 | 1.00 |
| Co20–O28 | 1.895 | 1 | 0.698 | 0.89 | 1.00 |
| Co16–O20 | 1.896 | 1 | 0.697 | 0.89 | 1.00 |
| Co20–O26 | 1.896 | 1 | 0.696 | 0.89 | 1.00 |
| Co5–O13 | 1.897 | 1 | 0.693 | 0.91 | 0.99 |
| Co16–O6 | 1.897 | 1 | 0.693 | 0.89 | 1.01 |
| Co4–O26 | 1.898 | 1 | 0.690 | 0.89 | 1.01 |
| Co4–O28 | 1.899 | 1 | 0.689 | 0.89 | 1.01 |
| Co12–O36 | 1.899 | 1 | 0.698 | 0.93 | 0.97 |
| Co12–O15 | 1.899 | 1 | 0.699 | 0.93 | 0.97 |
| Co12–O19 | 1.902 | 1 | 0.694 | 0.93 | 0.97 |
| Co6–O32 | 1.903 | 1 | 0.692 | 0.89 | 1.01 |
| Co7–O23 | 1.903 | 1 | 0.679 | 0.89 | 1.01 |
| Co9–O32 | 1.903 | 1 | 0.686 | 0.89 | 1.01 |
| Co10–O23 | 1.903 | 1 | 0.678 | 0.89 | 1.01 |
| Co7–O28 | 1.904 | 1 | 0.674 | 0.89 | 1.01 |
| Co10–O26 | 1.904 | 1 | 0.674 | 0.89 | 1.01 |
| Co14–O2 | 1.904 | 1 | 0.692 | 0.89 | 1.01 |
| Co1–O2 | 1.905 | 1 | 0.684 | 0.90 | 1.01 |
| Co21–O37 | 1.906 | 1 | 0.723 | 0.93 | 0.97 |
| Co14–O19 | 1.907 | 1 | 0.681 | 0.90 | 1.01 |
| Co21–O9 | 1.907 | 1 | 0.719 | 0.93 | 0.97 |
| Co1–O19 | 1.908 | 1 | 0.680 | 0.90 | 1.01 |
| Co14–O36 | 1.908 | 1 | 0.678 | 0.90 | 1.01 |
| Co1–O15 | 1.909 | 1 | 0.679 | 0.90 | 1.01 |
| Co10–O11 | 1.909 | 1 | 0.670 | 0.90 | 1.01 |
| Co15–O15 | 1.909 | 1 | 0.678 | 0.90 | 1.01 |
| Co15–O36 | 1.909 | 1 | 0.679 | 0.90 | 1.01 |
| Co19–O25 | 1.909 | 1 | 0.681 | 0.94 | 0.97 |
| Co7–O11 | 1.910 | 1 | 0.669 | 0.90 | 1.01 |
| Co3–O32 | 1.911 | 1 | 0.675 | 0.90 | 1.01 |
| Co11–O20 | 1.911 | 1 | 0.680 | 0.94 | 0.97 |
| Co15–O2 | 1.911 | 1 | 0.677 | 0.90 | 1.01 |
| Co19–O12 | 1.911 | 1 | 0.679 | 0.94 | 0.97 |
| Co19–O27 | 1.911 | 1 | 0.678 | 0.94 | 0.97 |
| Co4–O11 | 1.912 | 1 | 0.671 | 0.90 | 1.01 |
| Co24–O6 | 1.912 | 1 | 0.668 | 0.90 | 1.01 |
| Co1–O7 | 1.913 | 1 | 0.669 | 0.90 | 1.01 |
| Co11–O6 | 1.913 | 1 | 0.676 | 0.94 | 0.98 |
| Co24–O20 | 1.913 | 1 | 0.668 | 0.90 | 1.01 |
| Co3–O25 | 1.914 | 1 | 0.669 | 0.90 | 1.01 |
| Co6–O27 | 1.914 | 1 | 0.668 | 0.90 | 1.01 |
| Co9–O24 | 1.914 | 1 | 0.665 | 0.90 | 1.01 |
| Co14–O7 | 1.914 | 1 | 0.666 | 0.90 | 1.01 |
| Co2–O6 | 1.915 | 1 | 0.687 | 0.92 | 1.00 |
| Co2–O16 | 1.915 | 1 | 0.685 | 0.92 | 1.00 |
| Co3–O12 | 1.915 | 1 | 0.667 | 0.90 | 1.01 |
| Co6–O24 | 1.915 | 1 | 0.662 | 0.90 | 1.01 |
| Co9–O27 | 1.915 | 1 | 0.668 | 0.90 | 1.01 |
| Co11–O16 | 1.915 | 1 | 0.672 | 0.94 | 0.98 |
| Co13–O16 | 1.915 | 1 | 0.671 | 0.92 | 1.00 |
| Co13–O20 | 1.915 | 1 | 0.674 | 0.92 | 1.00 |
| Co6–O25 | 1.917 | 1 | 0.664 | 0.90 | 1.02 |
| Co9–O12 | 1.917 | 1 | 0.664 | 0.90 | 1.02 |
| Co15–O7 | 1.917 | 1 | 0.662 | 0.90 | 1.02 |
| Co3–O24 | 1.918 | 1 | 0.659 | 0.90 | 1.02 |
| Co12–O11 | 1.918 | 1 | 0.671 | 0.94 | 0.98 |
| Co8–O7 | 1.920 | 1 | 0.664 | 0.94 | 0.98 |
| Co11–O24 | 1.921 | 1 | 0.661 | 0.94 | 0.98 |
| Co19–O35 | 1.922 | 1 | 0.660 | 0.94 | 0.98 |
| Co13–O35 | 1.924 | 1 | 0.653 | 0.90 | 1.02 |
| Co2–O35 | 1.925 | 1 | 0.659 | 0.90 | 1.02 |
| Co21–O3 | 1.925 | 1 | 0.669 | 0.94 | 0.98 |
| Co4–O29 | 1.927 | 1 | 0.641 | 0.91 | 1.02 |
| Co24–O35 | 1.928 | 1 | 0.638 | 0.91 | 1.02 |
| Co23–O32 | 1.993 | 1 | 0.585 | 0.98 | 1.02 |
| Co23–O2 | 2.004 | 1 | 0.569 | 0.98 | 1.02 |
| Co18–O29 | 2.017 | 1 | 0.551 | 0.99 | 1.03 |
| Co17–Co5 | 2.491 | 1 | 0.287 | 1.25 | 1.25 |
| Pb1–O30 | 2.370 | 1 | 0.393 | 1.26 | 1.11 |
| Pb1–O33 | 2.375 | 1 | 0.389 | 1.26 | 1.12 |
| Pb1–O14 | 2.433 | 1 | 0.344 | 1.29 | 1.14 |
| Pb2–O13 | 2.558 | 1 | 0.280 | 1.36 | 1.20 |
| Pb2–O38 | 2.562 | 1 | 0.278 | 1.36 | 1.20 |
| Pb2–O31 | 2.564 | 1 | 0.277 | 1.36 | 1.21 |
| Pb2–O34 | 2.564 | 1 | 0.276 | 1.36 | 1.21 |
| Pb2–O5 | 2.564 | 1 | 0.277 | 1.36 | 1.21 |
| Pb2–O18 | 2.567 | 1 | 0.275 | 1.36 | 1.21 |
| Pb2–O4 | 2.809 | 1 | 0.161 | 1.49 | 1.32 |
| Pb2–O10 | 2.809 | 1 | 0.162 | 1.49 | 1.32 |
| Pb2–O10 | 2.810 | 1 | 0.162 | 1.49 | 1.32 |
| Pb2–O22 | 2.811 | 1 | 0.161 | 1.49 | 1.32 |
| Pb2–O22 | 2.846 | 1 | 0.151 | 1.51 | 1.34 |
| Pb2–O4 | 2.848 | 1 | 0.150 | 1.51 | 1.34 |
| Co21–Pb1 | 3.139 | 1 | 0.113 | 1.41 | 1.73 |
| Co18–Pb1 | 3.197 | 1 | 0.098 | 1.47 | 1.73 |
| Co23–Pb2 | 3.234 | 1 | 0.100 | 1.52 | 1.71 |
| Co23–Pb2 | 3.250 | 1 | 0.102 | 1.56 | 1.69 |
| Co23–Pb2 | 3.264 | 1 | 0.100 | 1.57 | 1.70 |
| Co18–Pb1 | 3.305 | 1 | 0.093 | 1.59 | 1.72 |
| Co18–Pb1 | 3.307 | 1 | 0.093 | 1.59 | 1.72 |

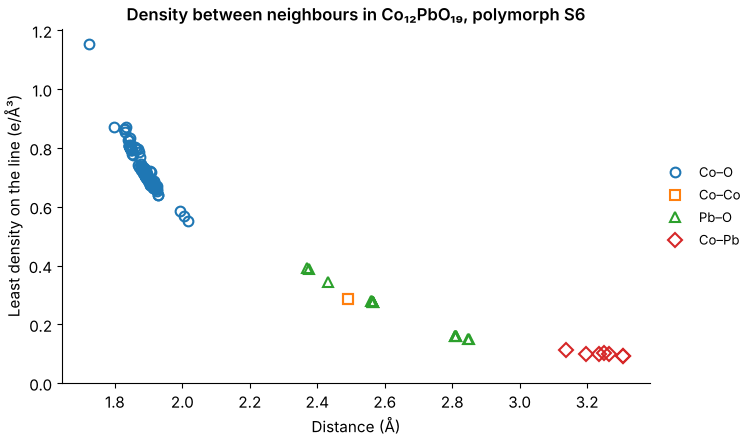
The least electron density on the straight line between each pair of neighbours, against their distance.

This is the density in e/Å³ along the densest contact of each pair of elements, against the share of the way from the first atom to the second.

| Share | Co–O, 1.72 Å | Co–Co, 2.49 Å | Pb–O, 2.37 Å | Co–Pb, 3.14 Å |
| --- | --- | --- | --- | --- |
| 0.15 | 34.5 | 22.5 | 37.7 | 9.53 |
| 0.20 | 23.1 | 9.23 | 16.3 | 2.79 |
| 0.25 | 13 | 3.58 | 7.8 | 0.904 |
| 0.30 | 6.66 | 1.5 | 3.61 | 0.365 |
| 0.35 | 3.42 | 0.728 | 1.73 | 0.192 |
| 0.40 | 1.93 | 0.429 | 0.907 | 0.131 |
| 0.45 | 1.32 | 0.316 | 0.549 | 0.113 |
| 0.50 | 1.15 | 0.287 | 0.411 | 0.126 |
| 0.55 | 1.26 | 0.315 | 0.403 | 0.173 |
| 0.60 | 1.6 | 0.428 | 0.503 | 0.278 |
| 0.65 | 2.15 | 0.724 | 0.741 | 0.497 |
| 0.70 | 3 | 1.49 | 1.21 | 0.996 |
| 0.75 | 4.16 | 3.57 | 2.04 | 2.32 |
| 0.80 | 5.61 | 9.22 | 3.44 | 6.17 |
| 0.85 | 7.62 | 22.5 | 5.5 | 16.6 |

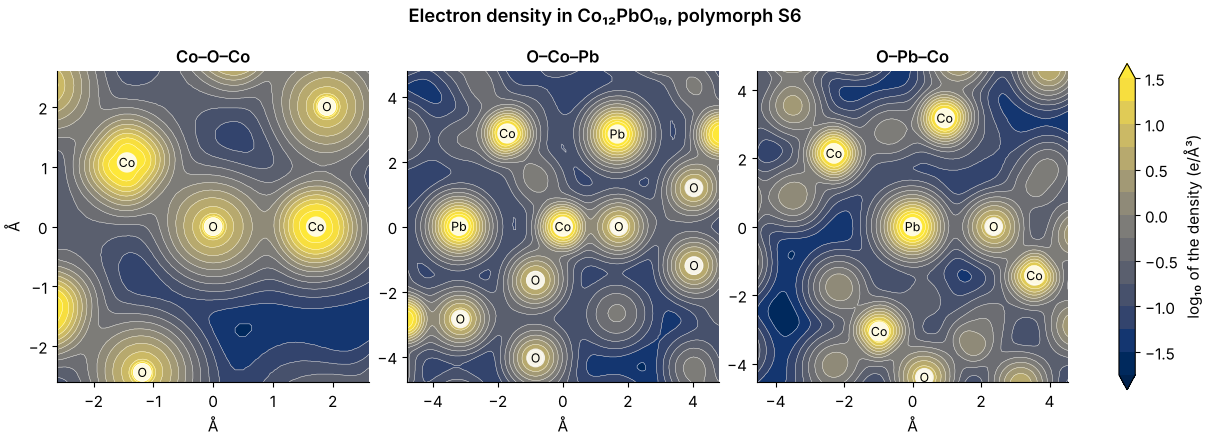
The density of all electrons in planes through Co–O–Co, O–Co–Pb and O–Pb–Co, with contours a quarter of a decade apart. Atoms within 0.35 Å of a plane are labelled.

The electron localisation function, ELF, is near 1 where electrons pair, 0.5 in a uniform gas, and near 0 between closed shells. It was found from the smooth valence orbitals, as the mean of the two spins', on a grid of 36×36×140 points, so it is only qualitative near a nucleus, and means nothing inside the cores. These are its values along the same lines.

| Share | Co–O | Co–Co | Pb–O | Co–Pb |
| --- | --- | --- | --- | --- |
| 0.25 | 0.60 | 0.52 | 0.15 | 0.20 |
| 0.30 | 0.49 | 0.38 | 0.19 | 0.13 |
| 0.35 | 0.35 | 0.22 | 0.30 | 0.10 |
| 0.40 | 0.23 | 0.12 | 0.34 | 0.09 |
| 0.45 | 0.18 | 0.08 | 0.26 | 0.09 |
| 0.50 | 0.24 | 0.07 | 0.17 | 0.16 |
| 0.55 | 0.44 | 0.08 | 0.22 | 0.29 |
| 0.60 | 0.65 | 0.12 | 0.44 | 0.41 |
| 0.65 | 0.78 | 0.22 | 0.70 | 0.48 |
| 0.70 | 0.82 | 0.38 | 0.83 | 0.47 |
| 0.75 | 0.78 | 0.52 | 0.86 | 0.32 |

| Pair | Mean ELF where the density is least |
| --- | --- |
| Co–O | 0.16 |
| Co–Co | 0.07 |
| Pb–O | 0.14 |
| Co–Pb | 0.08 |

Its maxima above 0.6 that lie over 0.45 Å from every nucleus mark bonding pairs, lone pairs, or the closed outer shell of an anion or a cation. One this close to a heavy atom can lie inside its core. In a void with almost no density the function is unreliable. Those over 0.5 Å beyond the nearest atom's covalent radius aren't listed. This is the highest beside each site.

| Nearest site | ELF | Fractional position | Distance (Å) | Next nearest | Its distance (Å) |
| --- | --- | --- | --- | --- | --- |
| O8 | 0.90 | 0.583 0.306 0.471 | 0.60 | Co2 | 2.19 |
| O30 | 0.87 | 0.833 0.472 0.650 | 0.59 | Pb1 | 1.90 |
| O33 | 0.87 | 0.472 0.472 0.650 | 0.60 | Pb1 | 1.90 |
| O14 | 0.87 | 0.861 0.861 0.643 | 0.56 | Pb1 | 1.92 |
| O2 | 0.87 | 0.444 0.083 0.986 | 0.58 | Co23 | 1.43 |
| O32 | 0.87 | 0.472 0.139 0.114 | 0.60 | Co23 | 1.40 |
| O27 | 0.87 | 0.417 0.000 0.257 | 0.60 | Co16 | 1.30 |
| O19 | 0.87 | 0.222 0.611 0.857 | 0.58 | Co12 | 1.33 |
| O15 | 0.87 | 0.306 0.111 0.843 | 0.62 | Co20 | 1.29 |
| O6 | 0.87 | 0.639 0.139 0.329 | 0.64 | Co16 | 1.26 |
| O16 | 0.86 | 0.639 0.444 0.329 | 0.64 | Co16 | 1.26 |
| O25 | 0.86 | 0.722 0.306 0.257 | 0.63 | Co16 | 1.27 |
| O36 | 0.86 | 0.639 0.111 0.843 | 0.61 | Co20 | 1.30 |
| O13 | 0.86 | 0.944 0.056 0.121 | 0.59 | Pb2 | 1.97 |
| O31 | 0.86 | 0.944 0.694 0.121 | 0.61 | Pb2 | 1.95 |
| O34 | 0.86 | 0.583 0.694 0.121 | 0.62 | Pb2 | 1.95 |
| O12 | 0.86 | 0.417 0.306 0.257 | 0.63 | Co16 | 1.26 |
| O26 | 0.86 | 0.611 0.778 0.764 | 0.59 | Co8 | 1.31 |
| O7 | 0.86 | 0.694 0.750 0.879 | 0.63 | Co14 | 1.30 |
| O28 | 0.86 | 0.000 0.778 0.764 | 0.58 | Co8 | 1.32 |
| O29 | 0.86 | 0.500 0.000 0.664 | 0.58 | Co10 | 1.35 |
| O23 | 0.86 | 0.611 0.389 0.764 | 0.59 | Co8 | 1.31 |
| O5 | 0.86 | 0.917 0.000 0.979 | 0.56 | Pb2 | 2.00 |
| O20 | 0.86 | 0.333 0.139 0.329 | 0.65 | Co16 | 1.25 |
| O38 | 0.86 | 0.000 0.528 0.964 | 0.57 | Co17 | 1.33 |
| O3 | 0.86 | 0.000 0.194 0.450 | 0.57 | Co21 | 1.37 |
| O24 | 0.86 | 0.806 0.750 0.221 | 0.59 | Co3 | 1.34 |
| O18 | 0.86 | 0.528 0.611 0.979 | 0.55 | Co17 | 2.00 |
| O11 | 0.86 | 0.111 0.417 0.736 | 0.61 | Co4 | 1.31 |
| O17 | 0.86 | 0.083 0.750 0.464 | 0.58 | Co2 | 1.97 |
| O37 | 0.86 | 0.250 0.139 0.529 | 0.60 | Co21 | 1.95 |
| O9 | 0.86 | 0.722 0.139 0.529 | 0.59 | Co21 | 1.94 |
| O35 | 0.86 | 0.194 0.583 0.329 | 0.58 | Co19 | 1.34 |
| O22 | 0.86 | 0.250 0.333 0.029 | 0.58 | Co17 | 1.32 |
| O10 | 0.86 | 0.250 0.667 0.071 | 0.61 | Co5 | 1.28 |
| O1 | 0.86 | 0.528 0.861 0.436 | 0.56 | Co24 | 1.35 |
| O4 | 0.86 | 0.917 0.333 0.029 | 0.59 | Co17 | 1.31 |
| O21 | 0.85 | 0.250 0.528 0.536 | 0.62 | Co18 | 1.91 |

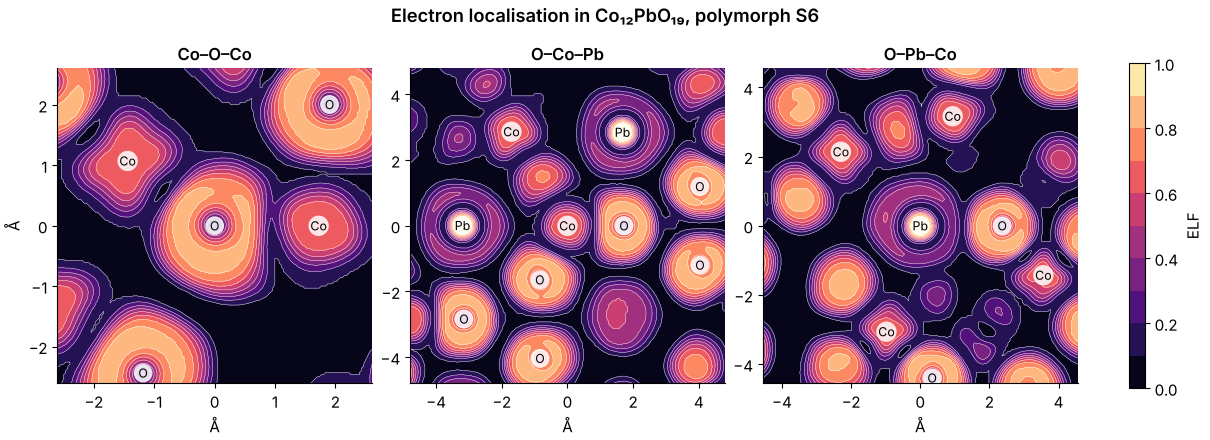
The electron localisation function of the valence electrons in planes through Co–O–Co, O–Co–Pb and O–Pb–Co. Atoms within 0.35 Å of a plane are labelled, and values inside their cores mean nothing. Any specks or ragged edges where the density is low are numerical noise.

VASP averages an electron's electrostatic energy in the smooth density over a small sphere round each nucleus. Between atoms of one element, a lower energy tends to bind the core electrons more tightly. It isn't a core level, which also feels exchange and correlation, and the true shape of the atom's own shells inside its sphere. So calculated core levels can split by more or less. These are VASP's values in eV, with the atoms in order of atomic number.

```
 average (electrostatic) potential at core
       1-118.1015       2-118.0927       3-118.0796       4-118.1514       5-118.2016
       6-118.2256       7-118.1228       8-117.4907       9-117.7927      10-118.0866
      11-117.9274      12-118.1177      13-118.1802      14-117.6040      15-118.1281
      16-118.2304      17-118.1172      18-118.2116      19-118.1277      20-118.1186
      21-117.5967      22-117.9734      23-117.9734      24-118.1445      25-118.1147
      26-117.9901      27-118.1193      28-117.9888      29-117.9070      30-117.7117
      31-118.1755      32-118.1357      33-117.7049      34-118.1883      35-117.9312
      36-118.1246      37-117.7879      38-118.1995      39 -90.1231      40 -90.6164
      41 -90.1359      42 -89.7924      43 -90.3099      44 -90.1211      45 -89.7140
      46 -89.5578      47 -90.1345      48 -89.7167      49 -89.5444      50 -89.4431
      51 -90.2563      52 -90.1115      53 -90.1268      54 -89.8596      55 -90.3267
      56 -91.2918      57 -89.4572      58 -89.7707      59 -90.9419      60 -89.8089
      61 -91.9624      62 -89.9944      63 -54.3997      64 -54.8834
```

| Site | Energy at the core (eV) | Below the element's mean (eV) | Madelung potential of the Bader charges (V) | Of the nominal charges (V) |
| --- | --- | --- | --- | --- |
| Co1 | -90.123 | -0.01 | -19.40 | -34.18 |
| Co2 | -90.616 | +0.49 | -19.06 | -40.45 |
| Co3 | -90.136 | +0.01 | -18.70 | -37.70 |
| Co4 | -89.792 | -0.34 | -20.03 | -30.96 |
| Co5 | -90.310 | +0.18 | -19.69 | -44.35 |
| Co6 | -90.121 | -0.01 | -18.69 | -37.69 |
| Co7 | -89.714 | -0.42 | -20.01 | -30.99 |
| Co8 | -89.558 | -0.57 | -17.61 | -24.23 |
| Co9 | -90.135 | 0.00 | -18.70 | -37.68 |
| Co10 | -89.717 | -0.41 | -20.01 | -30.99 |
| Co11 | -89.544 | -0.59 | -15.68 | -30.83 |
| Co12 | -89.443 | -0.69 | -17.06 | -24.54 |
| Co13 | -90.256 | +0.13 | -18.82 | -40.33 |
| Co14 | -90.112 | -0.02 | -19.39 | -34.17 |
| Co15 | -90.127 | 0.00 | -19.43 | -34.18 |
| Co16 | -89.860 | -0.27 | -18.15 | -33.15 |
| Co17 | -90.327 | +0.20 | -19.97 | -42.85 |
| Co18 | -91.292 | +1.16 | -18.57 | -39.79 |
| Co19 | -89.457 | -0.67 | -15.79 | -30.12 |
| Co20 | -89.771 | -0.36 | -19.55 | -26.61 |
| Co21 | -90.942 | +0.81 | -18.90 | -43.33 |
| Co22 | -89.809 | -0.32 | -20.31 | -41.31 |
| Co23 | -91.962 | +1.83 | -19.59 | -42.61 |
| Co24 | -89.994 | -0.14 | -18.66 | -39.97 |
| Pb1 | -54.400 | -0.24 | -13.06 | -23.39 |
| Pb2 | -54.883 | +0.24 | -13.94 | -26.66 |
| O1 | -118.102 | +0.08 | +12.50 | +19.58 |
| O2 | -118.093 | +0.07 | +13.54 | +24.64 |
| O3 | -118.080 | +0.06 | +11.08 | +17.71 |
| O4 | -118.151 | +0.13 | +13.35 | +17.71 |
| O5 | -118.202 | +0.18 | +12.56 | +23.58 |
| O6 | -118.226 | +0.20 | +14.80 | +28.17 |
| O7 | -118.123 | +0.10 | +13.69 | +33.83 |
| O8 | -117.491 | -0.53 | +12.16 | +18.49 |
| O9 | -117.793 | -0.23 | +13.36 | +19.39 |
| O10 | -118.087 | +0.06 | +13.31 | +17.61 |
| O11 | -117.927 | -0.10 | +13.50 | +36.11 |
| O12 | -118.118 | +0.09 | +14.73 | +29.74 |
| O13 | -118.180 | +0.16 | +13.04 | +21.02 |
| O14 | -117.604 | -0.42 | +12.13 | +26.02 |
| O15 | -118.128 | +0.11 | +13.81 | +34.85 |
| O16 | -118.230 | +0.21 | +14.88 | +28.31 |
| O17 | -118.117 | +0.09 | +12.55 | +19.57 |
| O18 | -118.212 | +0.19 | +12.62 | +23.68 |
| O19 | -118.128 | +0.10 | +13.82 | +34.89 |
| O20 | -118.119 | +0.10 | +14.82 | +28.20 |
| O21 | -117.597 | -0.43 | +11.28 | +17.38 |
| O22 | -117.973 | -0.05 | +13.24 | +17.57 |
| O23 | -117.973 | -0.05 | +13.44 | +36.31 |
| O24 | -118.144 | +0.12 | +14.67 | +29.09 |
| O25 | -118.115 | +0.09 | +14.74 | +29.75 |
| O26 | -117.990 | -0.03 | +13.50 | +36.33 |
| O27 | -118.119 | +0.10 | +14.74 | +29.77 |
| O28 | -117.989 | -0.03 | +13.50 | +36.32 |
| O29 | -117.907 | -0.12 | +13.01 | +28.15 |
| O30 | -117.712 | -0.31 | +12.16 | +26.04 |
| O31 | -118.175 | +0.15 | +13.03 | +21.11 |
| O32 | -118.136 | +0.11 | +14.10 | +22.43 |
| O33 | -117.705 | -0.32 | +12.16 | +26.04 |
| O34 | -118.188 | +0.17 | +13.03 | +21.13 |
| O35 | -117.931 | -0.09 | +14.85 | +27.35 |
| O36 | -118.125 | +0.10 | +13.81 | +34.85 |
| O37 | -117.788 | -0.24 | +13.38 | +19.39 |
| O38 | -118.200 | +0.18 | +12.62 | +23.64 |

The Madelung potentials are Ewald sums over point charges at the other nuclei. A higher one binds electrons more tightly, but it leaves out the atom's own charge and the shapes of its neighbours, so it need not follow small shifts. Their energy, E = ½ Σ qV, is -9.87 eV per atom with the Bader charges and -36.18 with the nominal ones.

## Vibrations at the zone centre, in DFT: polymorph S6 of Co12PbO19

### The relaxed cell

A calculation with spin can converge on a state that isn't the lowest. With a U, here 6.73 eV on Co, several fillings of a partly filled shell can each be self-consistent too. So a single point in r²SCAN+rVV10+U came before the relaxation, on a coarse k-mesh and with scf.lower_state_search set to standard. At that setting our DFT code can try other magnetic orders of the same cell and keep a lower one. It doesn't always try any, and no setting proves that a state is the lowest.

That run ended at an energy of -168480.8476 eV, with a net moment of 27.90 μB in its cell. It left the order that it started from, going from opposed moments (9 Co up, 2 O down) to opposed moments (2 O and 9 Co up, 1 O down, not counting 1 O just under 0.3 μB). The relaxed cell has a net moment of 28.00 μB, with opposed moments (9 Co up, 1 O down, not counting 3 O just under 0.3 μB). The sizes of its atoms' moments differ from the single point's by up to 0.48 μB. The table has each atom that was given a starting moment or ended either run with at least 0.3 μB. These moments needn't add up to the cell's.

| Atom | Start (μB) | After the single point (μB) | Relaxed (μB) |
|---|---:|---:|---:|
| O1 | -0.02 | -0.29 | -0.14 |
| O2 | -0.02 | 0.08 | 0.07 |
| O3 | -0.54 | 0.22 | -0.24 |
| O4 | -0.02 | 0.18 | 0.17 |
| O5 | -0.02 | -0.09 | -0.07 |
| O6 | -0.02 | -0.02 | -0.02 |
| O7 | -0.02 | 0.01 | 0.00 |
| O8 | -0.02 | -0.34 | -0.33 |
| O9 | -0.02 | -0.09 | 0.24 |
| O10 | -0.02 | 0.31 | 0.30 |
| O11 | -0.02 | 0.00 | 0.00 |
| O12 | -0.02 | 0.00 | 0.00 |
| O13 | -0.02 | 0.12 | 0.16 |
| O14 | -0.02 | 0.10 | 0.07 |
| O15 | -0.02 | 0.00 | 0.00 |
| O16 | -0.02 | -0.17 | -0.10 |
| O17 | -0.02 | -0.21 | 0.03 |
| O18 | -0.02 | 0.02 | 0.02 |
| O19 | -0.02 | 0.01 | 0.01 |
| O20 | -0.02 | -0.10 | -0.12 |
| O21 | -0.54 | 0.57 | 0.09 |
| O22 | -0.02 | 0.19 | 0.16 |
| O23 | -0.02 | 0.00 | 0.01 |
| O24 | -0.02 | 0.00 | 0.01 |
| O25 | -0.02 | 0.00 | 0.00 |
| O26 | -0.02 | 0.00 | 0.01 |
| O27 | -0.02 | 0.00 | 0.01 |
| O28 | -0.02 | 0.01 | 0.00 |
| O29 | -0.02 | 0.01 | -0.03 |
| O30 | -0.02 | -0.02 | 0.08 |
| O31 | -0.02 | 0.09 | 0.10 |
| O32 | -0.02 | 0.05 | 0.05 |
| O33 | -0.02 | 0.03 | 0.13 |
| O34 | -0.02 | 0.09 | 0.09 |
| O35 | -0.02 | -0.10 | -0.08 |
| O36 | -0.02 | -0.01 | 0.00 |
| O37 | -0.02 | -0.13 | 0.06 |
| O38 | -0.02 | 0.00 | 0.00 |
| Co5 | 2.19 | 3.10 | 3.04 |
| Co8 | 2.56 | 2.57 | 2.55 |
| Co11 | 2.56 | 2.55 | 2.54 |
| Co12 | 2.56 | 2.57 | 2.57 |
| Co13 | 2.19 | 2.07 | 2.04 |
| Co18 | 2.19 | 2.54 | 2.66 |
| Co19 | 2.56 | 2.57 | 2.56 |
| Co22 | 2.19 | 2.82 | 3.00 |
| Co23 | 2.19 | 3.02 | 2.96 |

Frequencies are curvatures of the energy at its minimum, and a low one moves a lot with a small error in the structure. So the cell and the atoms were relaxed again with the settings that give the forces: r²SCAN+rVV10 with a Hubbard U of 6.73 eV on Co in our DFT code, with projector-augmented waves up to 500 eV and a mesh of 7×7×2 k-points through Γ. All the runs here are without spin–orbit coupling. Our DFT code's steps follow, between which the energy can also shift slightly as the basis follows the cell. The aim was forces under 0.004 eV/Å and stresses under 0.01 GPa.

| Step | Energy above the lowest (meV/atom) | Largest force component (eV/Å) | Pressure (GPa) |
| --- | --- | --- | --- |
| 1 | 32.630 | 2.1153 | -0.125 |
| 2 | 27.708 | 0.5917 | 0.041 |
| 3 | 26.037 | 0.4848 | 0.204 |
| 4 | 24.360 | 0.1545 | 0.068 |
| 5 | 23.940 | 1.1615 | 0.017 |
| 6 | 21.372 | 0.6496 | -0.485 |
| 7 | 17.644 | 0.6735 | -0.427 |
| 8 | 14.573 | 0.8745 | -0.034 |
| 9 | 12.671 | 0.8510 | -0.021 |
| 10 | 11.505 | 0.8248 | 0.385 |
| 11 | 9.425 | 0.3106 | 0.119 |
| 12 | 8.629 | 0.0827 | -0.187 |
| 13 | 8.624 | 0.1613 | 0.070 |
| 14 | 8.126 | 0.9597 | -0.024 |
| 15 | 6.323 | 0.6992 | -0.062 |
| 16 | 6.091 | 0.8273 | 1.098 |
| 17 | 3.898 | 0.5281 | -0.001 |
| 18 | 3.062 | 0.2764 | 0.097 |
| 19 | 2.716 | 0.1443 | -0.107 |
| 20 | 2.583 | 0.1759 | 0.330 |
| 21 | 1.922 | 0.1839 | -0.087 |
| 22 | 1.628 | 0.1233 | 0.017 |
| 23 | 1.452 | 0.0781 | 0.026 |
| 24 | 1.351 | 0.0745 | -0.025 |
| 25 | 1.319 | 0.0744 | -0.016 |
| 26 | 1.246 | 0.0912 | 0.000 |
| 27 | 1.080 | 0.2185 | 0.028 |
| 28 | 0.797 | 0.3158 | 0.061 |
| 29 | 0.410 | 0.1690 | -0.017 |
| 30 | 0.231 | 0.0990 | -0.008 |
| 31 | 0.084 | 0.0627 | -0.077 |
| 32 | 0.030 | 0.1048 | 0.010 |
| 33 | 0.001 | 0.0105 | 0.003 |
| 34 | 0.000 | 0.0028 | 0.005 |

The volume went from 9.983 to 9.990 Å³ per atom. The total energy at rest is -2632.5457 eV per atom, which compares only with runs of the same build and settings and the same U. The space group is P1 and the point group 1. The gap on this mesh is 0.15 eV. The primitive cell that it returned, averaged over that symmetry, has these vectors, as rows in Å. They fix the Cartesian axes x, y and z of every tensor below:

```
 5.6737  -0.0031   0.0390
-2.8338   4.9878  -0.0174
 0.1055  -2.3033  22.6005
```

| Atom | Fractional coordinates in the primitive cell | Moment (μB) |
| --- | --- | --- |
| O1 | 0.76652 0.20277 0.55618 | -0.14 |
| O2 | 0.37677 0.93460 0.04101 | 0.07 |
| O3 | 0.76721 0.68667 0.55775 | -0.24 |
| O4 | 0.51345 0.67680 0.95055 | 0.17 |
| O5 | 0.89063 0.95637 0.03688 | -0.07 |
| O6 | 0.58674 0.88077 0.65417 | -0.02 |
| O7 | 0.05906 0.30704 0.12797 | 0.00 |
| O8 | 0.28225 0.70015 0.55991 | -0.33 |
| O9 | 0.63083 0.86849 0.46278 | 0.24 |
| O10 | 0.53049 0.26025 0.95055 | 0.30 |
| O11 | 0.74135 0.68755 0.25184 | 0.00 |
| O12 | 0.01765 0.64027 0.76360 | 0.00 |
| O13 | 0.84863 0.86395 0.85966 | 0.16 |
| O14 | 0.90845 0.03455 0.34201 | 0.07 |
| O15 | 0.09656 0.82895 0.13417 | 0.00 |
| O16 | 0.14633 0.44093 0.65354 | -0.10 |
| O17 | 0.28769 0.19075 0.55710 | 0.03 |
| O18 | 0.88376 0.42185 0.04048 | 0.02 |
| O19 | 0.53878 0.26870 0.13467 | 0.01 |
| O20 | 0.14512 0.88446 0.65394 | -0.12 |
| O21 | 0.85466 0.49555 0.44902 | 0.09 |
| O22 | 0.98904 0.66706 0.95033 | 0.16 |
| O23 | 0.26578 0.72811 0.24317 | 0.01 |
| O24 | 0.98222 0.12400 0.76867 | 0.01 |
| O25 | 0.46304 0.64141 0.76393 | 0.00 |
| O26 | 0.70770 0.16792 0.24379 | 0.01 |
| O27 | 0.46043 0.08174 0.76293 | 0.01 |
| O28 | 0.26402 0.17142 0.24449 | 0.00 |
| O29 | 0.43024 0.06474 0.33648 | -0.03 |
| O30 | 0.46407 0.57639 0.34861 | 0.08 |
| O31 | 0.30318 0.31808 0.85785 | 0.10 |
| O32 | 0.33192 0.83411 0.85762 | 0.05 |
| O33 | 0.93356 0.58805 0.33988 | 0.13 |
| O34 | 0.84241 0.31370 0.85783 | 0.09 |
| O35 | 0.61534 0.39423 0.64626 | -0.08 |
| O36 | 0.54405 0.83041 0.13386 | 0.00 |
| O37 | 0.14884 1.11231 0.44867 | 0.06 |
| O38 | 0.35869 0.42704 0.04103 | 0.00 |
| Co1 | 0.21779 0.11979 0.08434 | 0.03 |
| Co2 | 0.44817 0.54725 0.60217 | 0.08 |
| Co3 | 0.15551 0.47692 0.81264 | 0.06 |
| Co4 | 0.58696 0.37150 0.29455 | 0.04 |
| Co5 | 0.68068 0.52807 0.88842 | 3.04 |
| Co6 | 0.65621 0.97738 0.81299 | 0.05 |
| Co7 | 0.09354 0.88146 0.29295 | 0.03 |
| Co8 | 0.07430 0.34485 0.21499 | 2.55 |
| Co9 | 0.15656 0.97791 0.81291 | 0.05 |
| Co10 | 0.58279 0.87861 0.29446 | 0.04 |
| Co11 | 0.96374 0.08446 0.68155 | 2.54 |
| Co12 | 0.72921 0.65210 0.16419 | 2.57 |
| Co13 | 0.95126 0.55113 0.60172 | 2.04 |
| Co14 | 0.71757 0.11945 0.08413 | 0.03 |
| Co15 | 0.21856 0.62302 0.08538 | 0.06 |
| Co16 | 0.30341 0.76104 0.70868 | 0.07 |
| Co17 | 0.70226 0.58122 0.00391 | 0.08 |
| Co18 | 0.52610 0.18661 0.48307 | 2.66 |
| Co19 | 0.63988 0.43831 0.73338 | 2.56 |
| Co20 | 0.40325 0.99981 0.18898 | 0.06 |
| Co21 | 0.93722 0.01118 0.51884 | -0.07 |
| Co22 | 0.81357 0.76836 0.40394 | 3.00 |
| Co23 | 0.36581 0.90427 0.94998 | 2.96 |
| Co24 | 0.44922 0.04245 0.60408 | 0.04 |
| Pb1 | 0.10997 0.40870 0.39753 | 0.00 |
| Pb2 | 0.06815 0.29227 0.95189 | 0.00 |

In the relaxation for these runs 2 O–Co distances in the cell grew from 1.90 to 2.16 Å on average, 3 O–Pb distances in the cell shrank from 2.55 to 2.11 Å on average and one Co atom moved by 1.11 Å, the most of any, so the results are of another bonding state than the one that they started from.

The spins are collinear and parallel, but for moments under 0.5 μB, with 28.0 μB in the cell: opposed moments (9 Co up, 1 O down, not counting 3 O just under 0.3 μB), sizes up to 0.85 μB from the start's; started from the lowest order of the magnetic calculations.

The U is the same as in the magnetic calculations, where it is calculated by linear response. A U belongs to its program's projectors, so this one is our DFT code's alone.

On the 7×7×2 k-mesh, r²SCAN+rVV10+U gives this structure a gap of only 0.15 eV, and the bands may come closer or overlap between the mesh's points. The levels are filled with a Gaussian smearing of 0.05 eV, which can leave those at the gap's edges partly filled, so the frequencies can depend on that width. The response to an electric field wasn't calculated, as that is done here only for gaps above 0.3 eV.

### Displaced cells and force constants

Each atom that symmetry doesn't relate to an earlier one was moved by 0.015 Å, in as many directions as its site's symmetry needs, and in both senses unless symmetry turns one into the other. That takes 384 cells, where there would be 384 without symmetry. Our DFT code returned these energies in eV (at zero smearing) and forces along x, y and z in eV/Å, with the shifts in Å:

```
at rest; energy -168482.926776
O1 -0.00139 -0.00022 -0.00076
O2 -0.00046 0.00038 -0.00044
O3 -0.00067 0.00029 -0.00103
O4 -0.00037 0.00031 -0.00048
O5 0.00160 -0.00075 -0.00010
O6 -0.00038 -0.00007 -0.00029
O7 0.00053 0.00073 0.00029
O8 0.00121 0.00045 -0.00212
O9 -0.00135 0.00159 -0.00027
O10 -0.00043 -0.00019 0.00042
O11 0.00090 -0.00022 -0.00079
O12 -0.00038 -0.00049 -0.00032
O13 -0.00010 0.00058 0.00125
O14 0.00006 0.00038 0.00051
O15 0.00082 -0.00016 0.00060
O16 -0.00007 -0.00011 0.00015
O17 0.00094 -0.00019 -0.00100
O18 0.00169 -0.00073 0.00050
O19 0.00056 -0.00134 -0.00018
O20 0.00010 0.00025 0.00069
O21 0.00125 -0.00128 -0.00062
O22 0.00186 0.00055 -0.00033
O23 -0.00065 0.00017 -0.00077
O24 0.00042 0.00106 -0.00048
O25 0.00082 -0.00103 0.00098
O26 -0.00051 -0.00023 0.00013
O27 -0.00014 0.00054 0.00090
O28 -0.00012 0.00042 -0.00066
O29 0.00020 0.00069 -0.00049
O30 0.00024 0.00083 0.00022
O31 -0.00130 0.00030 0.00235
O32 0.00106 -0.00031 -0.00003
O33 0.00011 0.00018 -0.00153
O34 -0.00070 -0.00028 0.00125
O35 0.00000 -0.00074 0.00022
O36 -0.00098 0.00025 -0.00011
O37 -0.00175 0.00021 0.00041
O38 0.00045 0.00017 0.00246
Co1 -0.00157 0.00059 -0.00266
Co2 -0.00017 0.00027 0.00138
Co3 0.00090 -0.00033 -0.00073
Co4 0.00070 0.00025 0.00009
Co5 0.00273 0.00100 -0.00044
Co6 -0.00068 -0.00001 -0.00170
Co7 -0.00001 -0.00058 -0.00020
Co8 0.00039 0.00038 -0.00042
Co9 0.00045 -0.00070 -0.00074
Co10 0.00066 -0.00040 0.00165
Co11 0.00025 0.00015 -0.00080
Co12 0.00051 -0.00027 -0.00018
Co13 -0.00107 -0.00165 0.00101
Co14 -0.00055 0.00021 0.00195
Co15 -0.00027 0.00036 -0.00029
Co16 0.00018 0.00028 -0.00043
Co17 -0.00204 0.00065 0.00115
Co18 0.00129 -0.00084 -0.00005
Co19 0.00009 0.00006 -0.00068
Co20 0.00028 0.00032 0.00053
Co21 0.00086 -0.00068 0.00221
Co22 -0.00134 -0.00062 0.00171
Co23 -0.00235 -0.00123 -0.00096
Co24 -0.00043 0.00212 -0.00026
Pb1 -0.00061 -0.00167 0.00113
Pb2 -0.00119 0.00034 -0.00282

O1 moved by 0.01500 -0.00001 0.00010; energy -168482.925184
O1 -0.21112 0.02325 0.04851
O2 -0.00044 0.00039 -0.00073
O3 0.00408 -0.02222 0.00636
O4 -0.00040 0.00034 -0.00069
O5 0.00159 -0.00095 -0.00026
O6 -0.00654 -0.00125 -0.00145
O7 0.00053 0.00072 -0.00029
O8 0.00166 0.01097 0.00062
O9 -0.00742 0.00367 0.00351
O10 -0.00043 -0.00016 0.00022
O11 0.00104 -0.00028 -0.00147
O12 -0.00025 -0.00024 -0.00127
O13 -0.00004 0.00064 0.00097
O14 -0.00076 -0.00025 -0.00045
O15 0.00080 -0.00016 0.00003
O16 0.00576 0.00899 0.00698
O17 0.04054 0.00147 0.00210
O18 0.00152 -0.00063 0.00034
O19 0.00055 -0.00131 -0.00074
O20 -0.01227 0.00373 0.00211
O21 -0.00316 -0.00204 0.00136
O22 0.00187 0.00057 -0.00055
O23 -0.00068 0.00013 -0.00147
O24 0.00020 0.00094 -0.00105
O25 0.00069 -0.00074 0.00030
O26 -0.00058 -0.00017 -0.00057
O27 -0.00026 0.00093 0.00042
O28 -0.00015 0.00038 -0.00134
O29 0.00065 0.00062 -0.00106
O30 0.00051 0.00169 -0.00053
O31 -0.00146 0.00024 0.00210
O32 0.00107 -0.00033 -0.00040
O33 0.00032 0.00011 -0.00115
O34 -0.00061 -0.00039 0.00101
O35 0.00656 -0.00664 -0.01363
O36 -0.00095 0.00024 -0.00066
O37 0.00392 0.00496 -0.00655
O38 0.00062 0.00025 0.00231
Co1 -0.00146 0.00056 -0.00229
Co2 -0.00312 -0.00121 0.00220
Co3 0.00099 -0.00047 -0.00031
Co4 0.00060 0.00025 0.00075
Co5 0.00274 0.00101 0.00001
Co6 -0.00057 0.00016 -0.00122
Co7 -0.00016 -0.00047 0.00056
Co8 0.00037 0.00040 0.00039
Co9 0.00037 -0.00056 -0.00032
Co10 0.00108 -0.00041 0.00249
Co11 0.00033 0.00267 -0.00159
Co12 0.00051 -0.00027 0.00067
Co13 0.03902 -0.00201 -0.00497
Co14 -0.00066 0.00017 0.00231
Co15 -0.00028 0.00047 0.00007
Co16 0.00039 -0.00257 0.00112
Co17 -0.00205 0.00059 0.00150
Co18 0.02071 -0.00176 0.00973
Co19 0.00061 -0.00060 0.00113
Co20 0.00028 0.00031 0.00186
Co21 0.06395 -0.02901 -0.03568
Co22 -0.00079 0.00070 0.00221
Co23 -0.00233 -0.00124 -0.00044
Co24 0.05146 0.01109 -0.02487
Pb1 0.00232 -0.00561 0.00401
Pb2 -0.00120 0.00032 -0.00223

O1 moved by -0.01500 0.00001 -0.00010; energy -168482.925224
O1 0.20868 -0.01911 -0.04876
O2 -0.00047 0.00036 -0.00015
O3 -0.00612 0.02322 -0.00911
O4 -0.00035 0.00029 -0.00027
O5 0.00161 -0.00055 0.00008
O6 0.00554 0.00170 0.00008
O7 0.00053 0.00074 0.00090
O8 0.00128 -0.01171 -0.00624
O9 0.00478 -0.00008 -0.00360
O10 -0.00044 -0.00022 0.00062
O11 0.00078 -0.00016 -0.00010
O12 -0.00046 -0.00075 0.00071
O13 -0.00016 0.00050 0.00153
O14 0.00087 0.00099 0.00145
O15 0.00083 -0.00015 0.00118
O16 -0.00581 -0.00923 -0.00634
O17 -0.03897 -0.00266 -0.00435
O18 0.00186 -0.00083 0.00067
O19 0.00057 -0.00137 0.00040
O20 0.01224 -0.00272 0.00047
O21 0.00564 -0.00070 -0.00254
O22 0.00185 0.00053 -0.00011
O23 -0.00063 0.00020 -0.00004
O24 0.00063 0.00116 0.00001
O25 0.00092 -0.00125 0.00168
O26 -0.00043 -0.00029 0.00085
O27 -0.00002 0.00008 0.00135
O28 -0.00008 0.00046 0.00004
O29 -0.00028 0.00077 0.00010
O30 0.00000 -0.00007 0.00089
O31 -0.00115 0.00036 0.00258
O32 0.00106 -0.00028 0.00035
O33 -0.00013 0.00027 -0.00179
O34 -0.00079 -0.00018 0.00148
O35 -0.00685 0.00647 0.01492
O36 -0.00101 0.00026 0.00045
O37 -0.00749 -0.00480 0.00763
O38 0.00029 0.00009 0.00262
Co1 -0.00169 0.00061 -0.00305
Co2 0.00317 0.00205 0.00069
Co3 0.00080 -0.00015 -0.00115
Co4 0.00075 0.00024 -0.00062
Co5 0.00272 0.00099 -0.00088
Co6 -0.00081 -0.00019 -0.00217
Co7 0.00016 -0.00066 -0.00100
Co8 0.00040 0.00036 -0.00125
Co9 0.00055 -0.00088 -0.00116
Co10 0.00026 -0.00041 0.00083
Co11 0.00043 -0.00238 0.00012
Co12 0.00051 -0.00027 -0.00104
Co13 -0.04087 -0.00131 0.00670
Co14 -0.00045 0.00025 0.00158
Co15 -0.00027 0.00025 -0.00066
Co16 -0.00029 0.00302 -0.00183
Co17 -0.00204 0.00071 0.00081
Co18 -0.01915 0.00005 -0.01154
Co19 -0.00034 0.00073 -0.00264
Co20 0.00028 0.00033 -0.00083
Co21 -0.05610 0.02494 0.03703
Co22 -0.00221 -0.00201 0.00124
Co23 -0.00236 -0.00123 -0.00149
Co24 -0.05710 -0.00914 0.02777
Pb1 -0.00341 0.00235 -0.00166
Pb2 -0.00119 0.00035 -0.00342

O1 moved by -0.00741 0.01304 -0.00005; energy -168482.925129
O1 0.11911 -0.18620 -0.07046
O2 -0.00046 0.00037 -0.00030
O3 -0.00783 0.02956 -0.00008
O4 -0.00036 0.00030 -0.00037
O5 0.00160 -0.00066 -0.00004
O6 0.00524 0.00390 -0.00590
O7 0.00053 0.00073 0.00054
O8 0.00522 0.00200 -0.00417
O9 -0.00506 0.00838 0.01197
O10 -0.00044 -0.00021 0.00052
O11 0.00077 -0.00019 -0.00052
O12 -0.00011 -0.00072 -0.00015
O13 -0.00010 0.00049 0.00138
O14 0.00063 0.00061 0.00107
O15 0.00083 -0.00015 0.00085
O16 -0.00541 -0.00227 -0.00511
O17 -0.01373 -0.00849 0.00007
O18 0.00177 -0.00078 0.00056
O19 0.00057 -0.00135 0.00006
O20 0.00886 -0.01872 -0.00647
O21 0.00161 0.00443 -0.00679
O22 0.00186 0.00054 -0.00021
O23 -0.00056 0.00020 -0.00046
O24 0.00015 0.00139 -0.00012
O25 0.00118 -0.00147 0.00100
O26 -0.00052 -0.00023 0.00044
O27 0.00020 0.00057 0.00130
O28 -0.00008 0.00044 -0.00036
O29 -0.00005 0.00067 0.00017
O30 0.00001 0.00072 0.00100
O31 -0.00122 0.00033 0.00248
O32 0.00109 -0.00031 0.00009
O33 -0.00025 0.00055 -0.00234
O34 -0.00075 -0.00017 0.00144
O35 -0.00607 0.00339 0.01160
O36 -0.00099 0.00025 0.00012
O37 -0.00620 -0.00161 0.00503
O38 0.00038 0.00013 0.00252
Co1 -0.00162 0.00060 -0.00282
Co2 -0.00150 -0.00076 0.00304
Co3 0.00072 -0.00051 -0.00077
Co4 0.00092 0.00040 -0.00007
Co5 0.00274 0.00097 -0.00065
Co6 -0.00069 0.00029 -0.00189
Co7 -0.00018 -0.00089 -0.00043
Co8 0.00041 0.00038 -0.00075
Co9 0.00045 -0.00067 -0.00100
Co10 0.00044 -0.00053 0.00124
Co11 0.00220 -0.00115 0.00129
Co12 0.00050 -0.00027 -0.00054
Co13 -0.01775 0.07947 0.03881
Co14 -0.00052 0.00023 0.00180
Co15 -0.00027 0.00032 -0.00044
Co16 -0.00292 0.00266 -0.00041
Co17 -0.00204 0.00067 0.00099
Co18 -0.01002 0.00600 -0.00928
Co19 -0.00003 0.00017 -0.00063
Co20 0.00027 0.00033 -0.00004
Co21 -0.04757 0.03898 0.03841
Co22 0.00119 -0.00300 0.00054
Co23 -0.00235 -0.00124 -0.00121
Co24 -0.01880 0.04041 -0.00328
Pb1 -0.00372 0.00028 0.00090
Pb2 -0.00119 0.00038 -0.00313

O1 moved by 0.00741 -0.01304 0.00005; energy -168482.925108
O1 -0.12563 0.18370 0.06946
O2 -0.00045 0.00038 -0.00056
O3 0.00675 -0.02902 -0.00149
O4 -0.00038 0.00033 -0.00058
O5 0.00160 -0.00083 -0.00014
O6 -0.00609 -0.00410 0.00518
O7 0.00053 0.00073 0.00008
O8 -0.00285 -0.00125 -0.00018
O9 0.00174 -0.00523 -0.01305
O10 -0.00042 -0.00017 0.00033
O11 0.00103 -0.00025 -0.00102
O12 -0.00066 -0.00028 -0.00044
O13 -0.00010 0.00064 0.00114
O14 -0.00051 0.00016 -0.00002
O15 0.00081 -0.00016 0.00038
O16 0.00517 0.00196 0.00526
O17 0.01628 0.00830 -0.00168
O18 0.00162 -0.00068 0.00045
O19 0.00055 -0.00133 -0.00039
O20 -0.00827 0.01948 0.00820
O21 0.00087 -0.00711 0.00561
O22 0.00186 0.00056 -0.00044
O23 -0.00072 0.00014 -0.00103
O24 0.00067 0.00073 -0.00080
O25 0.00046 -0.00059 0.00099
O26 -0.00050 -0.00024 -0.00015
O27 -0.00045 0.00052 0.00055
O28 -0.00016 0.00041 -0.00091
O29 0.00045 0.00071 -0.00112
O30 0.00045 0.00097 -0.00050
O31 -0.00138 0.00027 0.00222
O32 0.00104 -0.00031 -0.00013
O33 0.00050 -0.00021 -0.00071
O34 -0.00066 -0.00039 0.00107
O35 0.00620 -0.00482 -0.01122
O36 -0.00097 0.00025 -0.00031
O37 0.00286 0.00214 -0.00455
O38 0.00053 0.00021 0.00241
Co1 -0.00153 0.00058 -0.00252
Co2 0.00108 0.00128 -0.00013
Co3 0.00107 -0.00014 -0.00071
Co4 0.00051 0.00008 0.00021
Co5 0.00272 0.00102 -0.00025
Co6 -0.00068 -0.00031 -0.00153
Co7 0.00018 -0.00027 0.00000
Co8 0.00037 0.00038 -0.00013
Co9 0.00046 -0.00074 -0.00050
Co10 0.00085 -0.00026 0.00202
Co11 -0.00153 0.00139 -0.00284
Co12 0.00051 -0.00026 0.00013
Co13 0.01506 -0.07811 -0.03399
Co14 -0.00059 0.00020 0.00209
Co15 -0.00028 0.00040 -0.00015
Co16 0.00310 -0.00200 -0.00056
Co17 -0.00205 0.00063 0.00131
Co18 0.01212 -0.00764 0.00849
Co19 0.00023 -0.00008 -0.00071
Co20 0.00030 0.00031 0.00102
Co21 0.05395 -0.04299 -0.03723
Co22 -0.00369 0.00183 0.00281
Co23 -0.00234 -0.00123 -0.00074
Co24 0.01720 -0.03634 0.00329
Pb1 0.00250 -0.00369 0.00126
Pb2 -0.00119 0.00029 -0.00256

O1 moved by 0.00007 -0.00152 0.01492; energy -168482.925435
O1 0.04762 -0.03182 -0.18437
O2 -0.00049 0.00034 0.00015
O3 0.00474 -0.00277 -0.00741
O4 -0.00030 0.00025 0.00000
O5 0.00162 -0.00033 0.00017
O6 -0.00515 -0.00737 0.00824
O7 0.00054 0.00075 0.00143
O8 0.00165 -0.00948 -0.00708
O9 -0.01418 0.01883 0.01229
O10 -0.00047 -0.00027 0.00087
O11 0.00085 -0.00019 0.00056
O12 -0.00076 -0.00069 0.00124
O13 -0.00013 0.00038 0.00194
O14 0.00056 0.00099 0.00192
O15 0.00084 -0.00014 0.00171
O16 -0.00008 0.00942 0.00647
O17 0.00669 -0.00043 -0.01711
O18 0.00207 -0.00097 0.00076
O19 0.00058 -0.00139 0.00092
O20 -0.00425 -0.01044 -0.01370
O21 0.00189 -0.01110 0.00856
O22 0.00183 0.00048 0.00015
O23 -0.00062 0.00021 0.00058
O24 0.00080 0.00130 0.00083
O25 0.00098 -0.00152 0.00277
O26 -0.00045 -0.00023 0.00149
O27 -0.00044 0.00087 0.00213
O28 -0.00010 0.00039 0.00064
O29 -0.00007 0.00074 0.00042
O30 -0.00052 -0.00002 0.00140
O31 -0.00101 0.00052 0.00304
O32 0.00104 -0.00025 0.00076
O33 0.00097 -0.00090 -0.00057
O34 -0.00096 -0.00008 0.00191
O35 -0.01355 0.00931 0.01632
O36 -0.00104 0.00027 0.00097
O37 -0.00677 -0.00364 0.00556
O38 0.00009 -0.00001 0.00272
Co1 -0.00180 0.00063 -0.00339
Co2 -0.00163 0.00423 0.00432
Co3 0.00094 0.00006 -0.00178
Co4 0.00072 -0.00026 -0.00122
Co5 0.00270 0.00094 -0.00145
Co6 -0.00095 -0.00032 -0.00282
Co7 0.00045 -0.00030 -0.00139
Co8 0.00040 0.00037 -0.00200
Co9 0.00077 -0.00097 -0.00172
Co10 0.00003 -0.00031 0.00020
Co11 -0.00383 -0.00036 -0.00595
Co12 0.00051 -0.00027 -0.00183
Co13 -0.00166 0.03016 0.05021
Co14 -0.00037 0.00030 0.00126
Co15 -0.00026 0.00015 -0.00099
Co16 0.00425 -0.00005 -0.00432
Co17 -0.00204 0.00077 0.00039
Co18 0.01933 -0.00469 0.02991
Co19 -0.00004 0.00069 -0.00296
Co20 0.00027 0.00034 -0.00205
Co21 -0.01124 0.02036 0.04088
Co22 -0.00236 0.00070 0.00005
Co23 -0.00236 -0.00122 -0.00209
Co24 -0.02400 -0.01246 0.05814
Pb1 -0.00066 -0.00007 -0.00392
Pb2 -0.00116 0.00048 -0.00415

O1 moved by -0.00007 0.00152 -0.01492; energy -168482.925432
O1 -0.04531 0.03219 0.18200
O2 -0.00043 0.00041 -0.00100
O3 -0.00611 0.00345 0.00529
O4 -0.00045 0.00038 -0.00095
O5 0.00159 -0.00116 -0.00033
O6 0.00409 0.00719 -0.00909
O7 0.00052 0.00071 -0.00076
O8 0.00119 0.00951 0.00206
O9 0.01146 -0.01593 -0.01318
O10 -0.00039 -0.00012 -0.00002
O11 0.00095 -0.00026 -0.00206
O12 0.00000 -0.00030 -0.00184
O13 -0.00007 0.00075 0.00056
O14 -0.00045 -0.00024 -0.00083
O15 0.00079 -0.00017 -0.00044
O16 0.00003 -0.00933 -0.00607
O17 -0.00422 0.00012 0.01511
O18 0.00132 -0.00049 0.00027
O19 0.00053 -0.00129 -0.00120
O20 0.00437 0.01124 0.01534
O21 0.00047 0.00868 -0.00997
O22 0.00190 0.00062 -0.00080
O23 -0.00067 0.00011 -0.00202
O24 0.00003 0.00082 -0.00183
O25 0.00067 -0.00054 -0.00080
O26 -0.00057 -0.00023 -0.00114
O27 0.00018 0.00021 -0.00034
O28 -0.00014 0.00046 -0.00186
O29 0.00046 0.00064 -0.00135
O30 0.00101 0.00174 -0.00085
O31 -0.00159 0.00008 0.00164
O32 0.00109 -0.00036 -0.00081
O33 -0.00076 0.00128 -0.00240
O34 -0.00045 -0.00048 0.00058
O35 0.01306 -0.01002 -0.01544
O36 -0.00092 0.00023 -0.00112
O37 0.00333 0.00428 -0.00485
O38 0.00082 0.00034 0.00224
Co1 -0.00137 0.00055 -0.00199
Co2 0.00129 -0.00346 -0.00133
Co3 0.00086 -0.00071 0.00033
Co4 0.00069 0.00071 0.00129
Co5 0.00276 0.00106 0.00056
Co6 -0.00043 0.00030 -0.00057
Co7 -0.00044 -0.00083 0.00089
Co8 0.00037 0.00038 0.00104
Co9 0.00013 -0.00045 0.00024
Co10 0.00127 -0.00047 0.00302
Co11 0.00448 0.00060 0.00439
Co12 0.00050 -0.00026 0.00136
Co13 -0.00100 -0.03209 -0.04735
Co14 -0.00073 0.00014 0.00260
Co15 -0.00029 0.00055 0.00036
Co16 -0.00402 0.00063 0.00344
Co17 -0.00204 0.00053 0.00189
Co18 -0.01904 0.00311 -0.03237
Co19 0.00027 -0.00058 0.00161
Co20 0.00029 0.00030 0.00293
Co21 0.01385 -0.02306 -0.03660
Co22 -0.00018 -0.00201 0.00318
Co23 -0.00233 -0.00125 0.00014
Co24 0.01957 0.01488 -0.05539
Pb1 -0.00054 -0.00332 0.00613
Pb2 -0.00123 0.00017 -0.00153

O2 moved by 0.01500 -0.00001 0.00010; energy -168482.924913
O1 -0.00137 -0.00022 -0.00078
O2 -0.24777 -0.00197 -0.00819
O3 -0.00065 0.00031 -0.00105
O4 -0.00285 -0.00162 -0.01275
O5 0.02672 -0.00080 0.00301
O6 -0.00038 -0.00007 -0.00033
O7 -0.00616 0.00072 0.00064
O8 0.00120 0.00044 -0.00212
O9 -0.00135 0.00158 -0.00033
O10 -0.00423 -0.00111 0.00094
O11 0.00135 -0.00030 -0.00063
O12 -0.00035 -0.00057 -0.00044
O13 0.00000 0.00075 0.00122
O14 -0.00001 0.00036 0.00045
O15 0.00317 0.00814 -0.01570
O16 -0.00008 -0.00011 0.00009
O17 0.00092 -0.00020 -0.00104
O18 0.00178 0.01306 -0.00510
O19 -0.01162 -0.00166 -0.00154
O20 0.00009 0.00024 0.00064
O21 0.00126 -0.00128 -0.00063
O22 0.00039 0.00399 0.01098
O23 -0.00124 0.00052 -0.00116
O24 0.00044 0.00120 -0.00049
O25 0.00080 -0.00108 0.00090
O26 -0.00035 0.00027 0.00020
O27 -0.00019 0.00052 0.00092
O28 -0.00017 0.00019 -0.00101
O29 0.00019 0.00067 -0.00051
O30 0.00025 0.00082 0.00013
O31 -0.00135 0.00006 0.00196
O32 -0.00125 -0.00042 -0.00003
O33 0.00014 0.00018 -0.00153
O34 -0.00063 0.00034 0.00136
O35 0.00000 -0.00074 0.00017
O36 0.00068 -0.00933 0.01678
O37 -0.00175 0.00023 0.00036
O38 0.00060 -0.01208 0.00930
Co1 0.08001 -0.01846 -0.03344
Co2 -0.00018 0.00029 0.00142
Co3 0.00038 -0.00042 -0.00073
Co4 0.00092 0.00030 0.00016
Co5 0.00199 0.00074 -0.00057
Co6 -0.00081 -0.00008 -0.00121
Co7 0.00001 -0.00070 -0.00006
Co8 0.00052 0.00032 -0.00040
Co9 0.00024 -0.00088 -0.00103
Co10 0.00083 -0.00035 0.00166
Co11 0.00025 0.00015 -0.00076
Co12 -0.00268 0.00006 -0.00085
Co13 -0.00106 -0.00164 0.00104
Co14 0.08464 0.02334 0.03780
Co15 0.04183 -0.00042 -0.00064
Co16 0.00016 0.00026 -0.00030
Co17 -0.00021 -0.00079 0.00081
Co18 0.00129 -0.00084 0.00001
Co19 0.00010 0.00008 -0.00062
Co20 0.00419 -0.00038 0.00072
Co21 0.00085 -0.00070 0.00229
Co22 -0.00134 -0.00061 0.00178
Co23 0.03618 -0.00152 0.00056
Co24 -0.00042 0.00210 -0.00022
Pb1 -0.00064 -0.00167 0.00121
Pb2 -0.00322 0.00073 -0.00327

O2 moved by -0.01500 0.00001 -0.00010; energy -168482.924927
O1 -0.00140 -0.00022 -0.00073
O2 0.24712 -0.00461 -0.00187
O3 -0.00068 0.00028 -0.00101
O4 0.00201 0.00208 0.01159
O5 -0.02430 -0.00075 -0.00320
O6 -0.00039 -0.00008 -0.00024
O7 0.00708 0.00212 0.00175
O8 0.00123 0.00045 -0.00212
O9 -0.00135 0.00160 -0.00022
O10 0.00336 0.00092 -0.00014
O11 0.00046 -0.00014 -0.00100
O12 -0.00041 -0.00041 -0.00018
O13 -0.00021 0.00044 0.00128
O14 0.00013 0.00040 0.00056
O15 -0.00170 -0.00772 0.01638
O16 -0.00007 -0.00010 0.00021
O17 0.00096 -0.00017 -0.00096
O18 0.00157 -0.01399 0.00555
O19 0.01360 -0.00122 0.00096
O20 0.00011 0.00025 0.00074
O21 0.00125 -0.00129 -0.00060
O22 0.00329 -0.00297 -0.01186
O23 -0.00009 -0.00012 -0.00037
O24 0.00040 0.00092 -0.00048
O25 0.00085 -0.00098 0.00107
O26 -0.00075 -0.00082 0.00005
O27 -0.00008 0.00055 0.00088
O28 -0.00005 0.00064 -0.00028
O29 0.00021 0.00071 -0.00046
O30 0.00023 0.00084 0.00031
O31 -0.00127 0.00051 0.00271
O32 0.00338 -0.00029 -0.00002
O33 0.00008 0.00018 -0.00152
O34 -0.00076 -0.00091 0.00111
O35 -0.00001 -0.00074 0.00027
O36 -0.00277 0.00935 -0.01660
O37 -0.00176 0.00019 0.00046
O38 0.00059 0.01151 -0.00408
Co1 -0.08902 0.02287 0.03193
Co2 -0.00016 0.00025 0.00135
Co3 0.00141 -0.00024 -0.00071
Co4 0.00050 0.00017 0.00000
Co5 0.00348 0.00118 -0.00035
Co6 -0.00052 0.00006 -0.00218
Co7 0.00000 -0.00045 -0.00034
Co8 0.00021 0.00056 -0.00066
Co9 0.00064 -0.00051 -0.00044
Co10 0.00047 -0.00044 0.00165
Co11 0.00024 0.00014 -0.00085
Co12 0.00360 -0.00063 0.00051
Co13 -0.00108 -0.00166 0.00097
Co14 -0.08003 -0.02016 -0.02985
Co15 -0.04236 0.00148 0.00015
Co16 0.00020 0.00031 -0.00056
Co17 -0.00385 0.00220 0.00163
Co18 0.00128 -0.00084 -0.00010
Co19 0.00007 0.00004 -0.00075
Co20 -0.00343 0.00103 0.00060
Co21 0.00086 -0.00067 0.00213
Co22 -0.00135 -0.00064 0.00163
Co23 -0.04069 -0.00093 -0.00193
Co24 -0.00044 0.00214 -0.00029
Pb1 -0.00058 -0.00166 0.00105
Pb2 0.00076 -0.00007 -0.00252

O2 moved by -0.00741 0.01304 -0.00005; energy -168482.925032
O1 -0.00138 -0.00022 -0.00078
O2 0.12613 -0.19688 -0.01394
O3 -0.00065 0.00030 -0.00105
O4 -0.00412 0.00230 0.01308
O5 -0.01267 -0.00778 -0.00875
O6 -0.00038 -0.00007 -0.00034
O7 0.00213 -0.00774 0.00367
O8 0.00121 0.00044 -0.00212
O9 -0.00136 0.00157 -0.00033
O10 0.00076 0.01589 -0.01281
O11 0.00076 0.00026 -0.00116
O12 -0.00042 -0.00046 -0.00030
O13 -0.00006 0.00077 0.00094
O14 0.00011 0.00038 0.00051
O15 0.00494 -0.00845 0.00128
O16 -0.00008 -0.00011 0.00011
O17 0.00093 -0.00020 -0.00103
O18 0.01165 0.00581 0.00567
O19 0.00890 0.00522 0.01709
O20 0.00010 0.00024 0.00066
O21 0.00127 -0.00128 -0.00065
O22 0.00944 0.00130 0.00107
O23 -0.00049 0.00069 -0.00100
O24 0.00027 0.00099 -0.00059
O25 0.00088 -0.00108 0.00085
O26 -0.00054 -0.00094 0.00040
O27 -0.00012 0.00055 0.00075
O28 -0.00057 0.00038 -0.00029
O29 0.00022 0.00063 -0.00051
O30 0.00026 0.00085 0.00015
O31 -0.00163 0.00081 0.00220
O32 0.00222 -0.00015 -0.00072
O33 0.00009 0.00013 -0.00166
O34 -0.00027 -0.00032 0.00087
O35 0.00000 -0.00073 0.00019
O36 -0.00983 -0.00118 -0.01660
O37 -0.00175 0.00023 0.00037
O38 -0.00803 0.01572 0.00080
Co1 -0.06528 0.06394 0.03301
Co2 -0.00018 0.00028 0.00141
Co3 0.00119 -0.00033 -0.00056
Co4 0.00065 0.00019 0.00001
Co5 0.00261 -0.00244 -0.00063
Co6 -0.00064 0.00019 -0.00183
Co7 -0.00009 -0.00036 -0.00008
Co8 0.00093 0.00029 -0.00085
Co9 0.00059 -0.00051 -0.00042
Co10 0.00062 -0.00021 0.00179
Co11 0.00022 0.00015 -0.00073
Co12 0.00218 -0.00349 0.00086
Co13 -0.00106 -0.00164 0.00103
Co14 -0.02172 0.04094 0.00087
Co15 -0.02026 0.06574 -0.02246
Co16 0.00020 0.00030 -0.00034
Co17 -0.00388 -0.00107 0.00041
Co18 0.00129 -0.00084 0.00000
Co19 0.00008 0.00004 -0.00065
Co20 -0.00139 0.00423 0.00140
Co21 0.00085 -0.00069 0.00228
Co22 -0.00137 -0.00059 0.00180
Co23 -0.02268 0.01115 0.00108
Co24 -0.00042 0.00211 -0.00023
Pb1 -0.00060 -0.00171 0.00121
Pb2 0.00029 -0.00359 -0.00441

O2 moved by 0.00741 -0.01304 0.00005; energy -168482.925021
O1 -0.00139 -0.00022 -0.00074
O2 -0.12059 0.19966 0.00495
O3 -0.00068 0.00028 -0.00101
O4 0.00320 -0.00157 -0.01437
O5 0.01568 0.00589 0.00825
O6 -0.00039 -0.00007 -0.00024
O7 -0.00246 0.00916 -0.00165
O8 0.00123 0.00045 -0.00212
O9 -0.00135 0.00161 -0.00021
O10 -0.00156 -0.01612 0.01333
O11 0.00104 -0.00069 -0.00044
O12 -0.00034 -0.00051 -0.00032
O13 -0.00014 0.00044 0.00155
O14 0.00001 0.00038 0.00051
O15 -0.00340 0.00915 -0.00081
O16 -0.00006 -0.00010 0.00019
O17 0.00096 -0.00018 -0.00097
O18 -0.00810 -0.00706 -0.00467
O19 -0.00742 -0.00771 -0.01697
O20 0.00010 0.00026 0.00073
O21 0.00124 -0.00129 -0.00058
O22 -0.00587 -0.00024 -0.00169
O23 -0.00082 -0.00034 -0.00055
O24 0.00057 0.00113 -0.00038
O25 0.00076 -0.00097 0.00112
O26 -0.00054 0.00040 -0.00014
O27 -0.00015 0.00052 0.00105
O28 0.00037 0.00045 -0.00100
O29 0.00017 0.00075 -0.00046
O30 0.00022 0.00081 0.00029
O31 -0.00098 -0.00024 0.00247
O32 0.00000 -0.00048 0.00073
O33 0.00013 0.00023 -0.00139
O34 -0.00110 -0.00024 0.00158
O35 -0.00001 -0.00075 0.00026
O36 0.00771 0.00155 0.01635
O37 -0.00175 0.00019 0.00045
O38 0.00919 -0.01631 0.00447
Co1 0.05670 -0.05897 -0.03460
Co2 -0.00016 0.00025 0.00135
Co3 0.00060 -0.00034 -0.00088
Co4 0.00076 0.00028 0.00014
Co5 0.00287 0.00437 -0.00030
Co6 -0.00070 -0.00022 -0.00155
Co7 0.00009 -0.00079 -0.00033
Co8 -0.00023 0.00051 -0.00019
Co9 0.00026 -0.00088 -0.00105
Co10 0.00070 -0.00058 0.00152
Co11 0.00027 0.00015 -0.00088
Co12 -0.00119 0.00292 -0.00125
Co13 -0.00108 -0.00165 0.00098
Co14 0.02013 -0.04072 0.00302
Co15 0.02022 -0.07055 0.02519
Co16 0.00016 0.00027 -0.00052
Co17 -0.00012 0.00239 0.00204
Co18 0.00129 -0.00083 -0.00010
Co19 0.00009 0.00008 -0.00071
Co20 0.00204 -0.00350 -0.00014
Co21 0.00085 -0.00068 0.00214
Co22 -0.00131 -0.00066 0.00160
Co23 0.01815 -0.01385 -0.00244
Co24 -0.00045 0.00213 -0.00028
Pb1 -0.00062 -0.00163 0.00104
Pb2 -0.00273 0.00425 -0.00134

O2 moved by 0.00007 -0.00152 0.01492; energy -168482.924490
O1 -0.00168 -0.00025 -0.00019
O2 -0.00272 0.01134 -0.30405
O3 -0.00103 -0.00001 -0.00048
O4 -0.01537 0.01230 0.00907
O5 -0.00077 -0.01183 -0.01046
O6 -0.00044 -0.00013 0.00084
O7 0.00132 0.00521 -0.02780
O8 0.00151 0.00056 -0.00213
O9 -0.00132 0.00198 0.00127
O10 0.00124 -0.02935 0.01389
O11 0.00086 -0.00031 0.00136
O12 -0.00045 0.00017 0.00135
O13 -0.00078 -0.00241 0.00218
O14 0.00020 0.00061 0.00211
O15 -0.01090 -0.00544 0.02013
O16 0.00012 -0.00003 0.00136
O17 0.00142 0.00009 -0.00004
O18 -0.00907 0.00716 -0.01065
O19 0.00231 0.01075 0.01592
O20 0.00030 0.00042 0.00190
O21 0.00092 -0.00142 0.00020
O22 0.01555 0.01414 0.00987
O23 -0.00063 0.00016 0.00128
O24 0.00042 0.00088 0.00061
O25 0.00034 -0.00152 0.00265
O26 -0.00028 0.00003 0.00200
O27 0.00023 0.00049 0.00255
O28 0.00004 0.00049 0.00099
O29 0.00007 0.00069 0.00020
O30 0.00013 0.00085 0.00176
O31 -0.00006 0.00047 0.00433
O32 0.00090 0.00104 0.00760
O33 0.00005 0.00020 0.00037
O34 -0.00147 0.00140 0.00308
O35 -0.00019 -0.00083 0.00124
O36 0.01045 -0.00851 0.02036
O37 -0.00172 -0.00028 0.00183
O38 0.01211 0.00519 -0.00907
Co1 -0.02795 0.01221 0.07525
Co2 0.00009 -0.00012 0.00057
Co3 0.00096 -0.00184 -0.00290
Co4 0.00060 -0.00039 -0.00181
Co5 0.00346 0.00538 -0.00645
Co6 0.00001 0.00055 -0.00411
Co7 0.00055 -0.00020 -0.00207
Co8 0.00043 0.00008 -0.00354
Co9 -0.00024 -0.00018 -0.00332
Co10 0.00011 -0.00019 -0.00031
Co11 0.00045 0.00023 -0.00246
Co12 0.00061 0.00011 0.00029
Co13 -0.00135 -0.00187 0.00027
Co14 0.02849 0.00974 0.07983
Co15 -0.00199 -0.03171 0.07169
Co16 0.00006 0.00030 -0.00340
Co17 0.00033 0.00220 0.01040
Co18 0.00125 -0.00080 -0.00142
Co19 0.00004 0.00000 -0.00219
Co20 0.00002 -0.00053 -0.00547
Co21 0.00099 -0.00051 0.00019
Co22 -0.00095 -0.00106 -0.00086
Co23 -0.00339 -0.00071 0.03614
Co24 -0.00074 0.00253 -0.00105
Pb1 -0.00063 -0.00153 -0.00136
Pb2 -0.00274 -0.00607 0.00069

O2 moved by -0.00007 0.00152 -0.01492; energy -168482.924513
O1 -0.00108 -0.00020 -0.00135
O2 0.00190 -0.00989 0.30350
O3 -0.00028 0.00061 -0.00161
O4 0.01502 -0.01204 -0.01019
O5 0.00361 0.01000 0.01006
O6 -0.00032 -0.00001 -0.00146
O7 -0.00045 -0.00343 0.02847
O8 0.00091 0.00033 -0.00210
O9 -0.00139 0.00119 -0.00187
O10 -0.00215 0.02997 -0.01340
O11 0.00094 -0.00013 -0.00300
O12 -0.00032 -0.00115 -0.00204
O13 0.00059 0.00363 0.00027
O14 -0.00008 0.00014 -0.00116
O15 0.01182 0.00551 -0.01866
O16 -0.00028 -0.00018 -0.00111
O17 0.00044 -0.00047 -0.00199
O18 0.01244 -0.00842 0.01160
O19 -0.00083 -0.01283 -0.01560
O20 -0.00011 0.00007 -0.00056
O21 0.00159 -0.00114 -0.00146
O22 -0.01217 -0.01334 -0.01072
O23 -0.00068 0.00018 -0.00288
O24 0.00042 0.00124 -0.00162
O25 0.00131 -0.00053 -0.00074
O26 -0.00077 -0.00055 -0.00181
O27 -0.00050 0.00059 -0.00081
O28 -0.00025 0.00034 -0.00235
O29 0.00032 0.00070 -0.00120
O30 0.00036 0.00082 -0.00138
O31 -0.00255 0.00013 0.00026
O32 0.00122 -0.00170 -0.00788
O33 0.00018 0.00016 -0.00349
O34 0.00008 -0.00199 -0.00068
O35 0.00019 -0.00065 -0.00083
O36 -0.01203 0.00862 -0.02006
O37 -0.00179 0.00071 -0.00107
O38 -0.01082 -0.00536 0.01407
Co1 0.02324 -0.01015 -0.07887
Co2 -0.00044 0.00068 0.00222
Co3 0.00085 0.00119 0.00152
Co4 0.00081 0.00090 0.00204
Co5 0.00197 -0.00352 0.00565
Co6 -0.00136 -0.00058 0.00080
Co7 -0.00058 -0.00097 0.00173
Co8 0.00032 0.00071 0.00263
Co9 0.00113 -0.00123 0.00193
Co10 0.00123 -0.00062 0.00368
Co11 0.00003 0.00006 0.00091
Co12 0.00038 -0.00069 -0.00059
Co13 -0.00078 -0.00142 0.00177
Co14 -0.02791 -0.00839 -0.07420
Co15 0.00133 0.02947 -0.06938
Co16 0.00031 0.00027 0.00266
Co17 -0.00445 -0.00094 -0.00841
Co18 0.00132 -0.00088 0.00138
Co19 0.00013 0.00013 0.00089
Co20 0.00060 0.00123 0.00679
Co21 0.00071 -0.00086 0.00431
Co22 -0.00175 -0.00017 0.00437
Co23 -0.00122 -0.00186 -0.04458
Co24 -0.00011 0.00169 0.00056
Pb1 -0.00059 -0.00181 0.00371
Pb2 0.00040 0.00683 -0.00664

O3 moved by 0.01500 -0.00001 0.00010; energy -168482.925246
O1 0.00367 -0.00564 0.00403
O2 -0.00044 0.00040 -0.00080
O3 -0.20339 -0.00435 0.00755
O4 -0.00039 0.00033 -0.00075
O5 0.00159 -0.00100 -0.00031
O6 0.00435 -0.00216 -0.00848
O7 0.00053 0.00071 -0.00045
O8 0.01890 -0.00340 0.00235
O9 -0.00055 -0.00536 0.00597
O10 -0.00042 -0.00014 0.00017
O11 0.00088 -0.00026 -0.00167
O12 -0.00033 -0.00045 -0.00124
O13 -0.00007 0.00076 0.00088
O14 -0.00003 -0.00023 -0.00043
O15 0.00080 -0.00017 -0.00013
O16 -0.01689 0.00593 -0.01030
O17 0.00325 0.01579 0.00309
O18 0.00147 -0.00061 0.00029
O19 0.00056 -0.00130 -0.00090
O20 0.00844 -0.00428 0.00412
O21 0.00360 -0.00478 -0.00772
O22 0.00188 0.00057 -0.00060
O23 -0.00059 0.00016 -0.00164
O24 0.00033 0.00099 -0.00131
O25 0.00083 -0.00114 0.00006
O26 -0.00057 -0.00022 -0.00074
O27 0.00010 0.00039 -0.00010
O28 -0.00010 0.00042 -0.00154
O29 0.00023 0.00063 -0.00079
O30 0.00040 0.00083 -0.00036
O31 -0.00146 0.00017 0.00204
O32 0.00109 -0.00032 -0.00047
O33 -0.00047 0.00110 -0.00273
O34 -0.00058 -0.00037 0.00095
O35 -0.00572 0.00149 -0.00260
O36 -0.00093 0.00023 -0.00082
O37 -0.00224 0.00143 -0.00348
O38 0.00065 0.00027 0.00226
Co1 -0.00142 0.00056 -0.00219
Co2 0.08399 0.01645 -0.04143
Co3 0.00090 -0.00055 -0.00019
Co4 0.00075 0.00063 0.00100
Co5 0.00274 0.00100 0.00012
Co6 -0.00039 0.00011 -0.00108
Co7 -0.00048 -0.00091 0.00064
Co8 0.00039 0.00039 0.00062
Co9 0.00014 -0.00060 -0.00011
Co10 0.00100 -0.00053 0.00255
Co11 0.00268 -0.00189 0.00058
Co12 0.00050 -0.00026 0.00089
Co13 0.07776 -0.01440 0.03820
Co14 -0.00069 0.00016 0.00241
Co15 -0.00028 0.00050 0.00017
Co16 -0.00222 0.00107 0.00192
Co17 -0.00205 0.00058 0.00158
Co18 0.00200 -0.00075 -0.00380
Co19 -0.00018 0.00031 0.00106
Co20 0.00027 0.00032 0.00223
Co21 0.02783 0.00416 0.01075
Co22 0.00056 -0.00095 0.00247
Co23 -0.00234 -0.00125 -0.00033
Co24 -0.00731 0.00096 -0.00116
Pb1 -0.00123 -0.00190 0.00181
Pb2 -0.00120 0.00033 -0.00209

O3 moved by -0.01500 0.00001 -0.00010; energy -168482.925259
O1 -0.00656 0.00533 -0.00563
O2 -0.00047 0.00035 -0.00006
O3 0.20297 0.01015 -0.01754
O4 -0.00035 0.00029 -0.00019
O5 0.00161 -0.00049 0.00013
O6 -0.00494 0.00196 0.00758
O7 0.00053 0.00075 0.00110
O8 -0.01660 0.00416 -0.00627
O9 -0.00205 0.00843 -0.00665
O10 -0.00044 -0.00024 0.00069
O11 0.00093 -0.00018 0.00014
O12 -0.00046 -0.00052 0.00066
O13 -0.00014 0.00038 0.00165
O14 0.00016 0.00100 0.00150
O15 0.00084 -0.00014 0.00137
O16 0.01684 -0.00670 0.01150
O17 -0.00146 -0.01577 -0.00530
O18 0.00191 -0.00086 0.00072
O19 0.00056 -0.00138 0.00059
O20 -0.00813 0.00466 -0.00286
O21 -0.00124 0.00220 0.00643
O22 0.00185 0.00053 -0.00004
O23 -0.00070 0.00017 0.00017
O24 0.00050 0.00109 0.00044
O25 0.00082 -0.00088 0.00194
O26 -0.00044 -0.00025 0.00106
O27 -0.00034 0.00069 0.00192
O28 -0.00013 0.00043 0.00029
O29 0.00015 0.00075 -0.00015
O30 0.00007 0.00082 0.00082
O31 -0.00113 0.00043 0.00267
O32 0.00104 -0.00030 0.00044
O33 0.00071 -0.00075 -0.00026
O34 -0.00083 -0.00018 0.00156
O35 0.00591 -0.00280 0.00274
O36 -0.00103 0.00027 0.00064
O37 -0.00119 -0.00124 0.00451
O38 0.00024 0.00006 0.00268
Co1 -0.00173 0.00062 -0.00317
Co2 -0.09007 -0.01876 0.04842
Co3 0.00090 -0.00010 -0.00131
Co4 0.00065 -0.00016 -0.00089
Co5 0.00272 0.00099 -0.00102
Co6 -0.00096 -0.00015 -0.00234
Co7 0.00049 -0.00023 -0.00110
Co8 0.00039 0.00037 -0.00154
Co9 0.00075 -0.00083 -0.00139
Co10 0.00029 -0.00026 0.00069
Co11 -0.00211 0.00250 -0.00207
Co12 0.00052 -0.00027 -0.00132
Co13 -0.07532 0.00914 -0.03325
Co14 -0.00041 0.00027 0.00146
Co15 -0.00027 0.00021 -0.00078
Co16 0.00250 -0.00081 -0.00290
Co17 -0.00204 0.00073 0.00070
Co18 0.00066 -0.00107 0.00375
Co19 0.00033 -0.00017 -0.00244
Co20 0.00030 0.00033 -0.00127
Co21 -0.02628 -0.00512 -0.00594
Co22 -0.00327 -0.00036 0.00082
Co23 -0.00235 -0.00122 -0.00163
Co24 0.00659 0.00311 0.00078
Pb1 -0.00001 -0.00138 0.00041
Pb2 -0.00119 0.00035 -0.00361

O3 moved by -0.00741 0.01304 -0.00005; energy -168482.925348
O1 -0.02360 0.02072 -0.00383
O2 -0.00045 0.00038 -0.00051
O3 0.09047 -0.16690 0.07380
O4 -0.00038 0.00034 -0.00055
O5 0.00160 -0.00080 -0.00010
O6 -0.00914 -0.00388 0.00796
O7 0.00053 0.00073 0.00020
O8 -0.00117 -0.00477 0.00028
O9 -0.00485 0.00357 -0.00707
O10 -0.00042 -0.00018 0.00035
O11 0.00108 -0.00025 -0.00091
O12 -0.00025 -0.00061 -0.00074
O13 -0.00005 0.00061 0.00109
O14 -0.00059 0.00014 -0.00010
O15 0.00082 -0.00016 0.00049
O16 0.01578 -0.01785 0.01238
O17 0.01339 0.00962 -0.00137
O18 0.00164 -0.00069 0.00049
O19 0.00055 -0.00134 -0.00028
O20 0.00020 0.00443 0.00434
O21 -0.00312 -0.00110 0.00561
O22 0.00187 0.00057 -0.00040
O23 -0.00077 0.00014 -0.00088
O24 0.00026 0.00109 -0.00061
O25 0.00101 -0.00116 0.00119
O26 -0.00050 -0.00019 0.00001
O27 -0.00019 0.00058 0.00078
O28 -0.00013 0.00040 -0.00078
O29 0.00038 0.00064 -0.00075
O30 0.00048 0.00123 -0.00075
O31 -0.00136 0.00028 0.00223
O32 0.00104 -0.00033 -0.00014
O33 0.00037 -0.00018 -0.00010
O34 -0.00067 -0.00033 0.00114
O35 -0.00111 0.00849 -0.01056
O36 -0.00098 0.00025 -0.00021
O37 -0.00071 0.00750 -0.00324
O38 0.00051 0.00020 0.00245
Co1 -0.00156 0.00059 -0.00260
Co2 -0.02763 0.03131 -0.00408
Co3 0.00102 -0.00031 -0.00058
Co4 0.00033 0.00006 0.00010
Co5 0.00273 0.00099 -0.00029
Co6 -0.00073 -0.00001 -0.00154
Co7 0.00018 -0.00012 -0.00016
Co8 0.00037 0.00037 -0.00030
Co9 0.00056 -0.00061 -0.00061
Co10 0.00092 -0.00055 0.00203
Co11 -0.00019 0.00037 -0.00294
Co12 0.00051 -0.00026 -0.00002
Co13 -0.05331 0.04710 -0.03592
Co14 -0.00056 0.00020 0.00202
Co15 -0.00028 0.00038 -0.00023
Co16 0.00080 0.00126 -0.00067
Co17 -0.00205 0.00064 0.00126
Co18 0.00122 -0.00577 -0.00364
Co19 -0.00010 0.00034 -0.00016
Co20 0.00029 0.00032 0.00076
Co21 -0.00254 0.06290 -0.03469
Co22 -0.00363 0.00073 0.00365
Co23 -0.00235 -0.00123 -0.00079
Co24 0.00337 0.00343 -0.00169
Pb1 0.00237 -0.00362 0.00279
Pb2 -0.00120 0.00028 -0.00264

O3 moved by 0.00741 -0.01304 0.00005; energy -168482.925338
O1 0.02085 -0.02085 0.00254
O2 -0.00046 0.00037 -0.00035
O3 -0.09636 0.16596 -0.07603
O4 -0.00036 0.00029 -0.00039
O5 0.00160 -0.00069 -0.00008
O6 0.00837 0.00372 -0.00867
O7 0.00053 0.00073 0.00043
O8 0.00371 0.00532 -0.00456
O9 0.00131 -0.00080 0.00577
O10 -0.00045 -0.00020 0.00050
O11 0.00072 -0.00019 -0.00063
O12 -0.00052 -0.00037 0.00015
O13 -0.00016 0.00054 0.00143
O14 0.00070 0.00064 0.00115
O15 0.00082 -0.00015 0.00074
O16 -0.01561 0.01787 -0.01163
O17 -0.01054 -0.00967 0.00003
O18 0.00175 -0.00077 0.00052
O19 0.00057 -0.00134 -0.00004
O20 -0.00025 -0.00386 -0.00320
O21 0.00550 -0.00144 -0.00686
O22 0.00185 0.00053 -0.00025
O23 -0.00051 0.00020 -0.00060
O24 0.00057 0.00101 -0.00030
O25 0.00065 -0.00087 0.00083
O26 -0.00052 -0.00027 0.00029
O27 -0.00007 0.00051 0.00102
O28 -0.00012 0.00045 -0.00049
O29 0.00002 0.00074 -0.00022
O30 -0.00004 0.00048 0.00128
O31 -0.00124 0.00033 0.00247
O32 0.00109 -0.00029 0.00010
O33 -0.00008 0.00047 -0.00294
O34 -0.00074 -0.00023 0.00136
O35 0.00100 -0.00965 0.01085
O36 -0.00098 0.00025 0.00002
O37 -0.00273 -0.00676 0.00344
O38 0.00039 0.00014 0.00248
Co1 -0.00160 0.00059 -0.00275
Co2 0.02728 -0.03166 0.00712
Co3 0.00079 -0.00034 -0.00091
Co4 0.00111 0.00041 0.00005
Co5 0.00273 0.00100 -0.00061
Co6 -0.00062 -0.00002 -0.00188
Co7 -0.00017 -0.00103 -0.00027
Co8 0.00040 0.00038 -0.00060
Co9 0.00033 -0.00081 -0.00089
Co10 0.00037 -0.00025 0.00122
Co11 0.00077 0.00015 0.00148
Co12 0.00050 -0.00027 -0.00039
Co13 0.05506 -0.05338 0.04098
Co14 -0.00054 0.00022 0.00187
Co15 -0.00027 0.00034 -0.00038
Co16 -0.00047 -0.00092 -0.00030
Co17 -0.00204 0.00067 0.00103
Co18 0.00137 0.00393 0.00355
Co19 0.00027 -0.00022 -0.00115
Co20 0.00028 0.00032 0.00022
Co21 0.00478 -0.05961 0.03631
Co22 0.00130 -0.00186 -0.00034
Co23 -0.00234 -0.00124 -0.00116
Co24 -0.00465 0.00088 0.00132
Pb1 -0.00361 0.00013 -0.00062
Pb2 -0.00118 0.00039 -0.00305

O3 moved by 0.00007 -0.00152 0.01492; energy -168482.925398
O1 0.00832 0.00296 -0.00644
O2 -0.00048 0.00034 0.00017
O3 0.01330 0.11387 -0.17353
O4 -0.00032 0.00026 0.00000
O5 0.00162 -0.00033 0.00022
O6 -0.01192 0.00177 0.01010
O7 0.00053 0.00076 0.00151
O8 -0.00611 0.00652 -0.00903
O9 0.00030 -0.00503 0.00168
O10 -0.00046 -0.00027 0.00087
O11 0.00086 -0.00017 0.00069
O12 -0.00083 -0.00088 0.00143
O13 -0.00016 0.00029 0.00197
O14 0.00024 0.00168 0.00222
O15 0.00084 -0.00014 0.00178
O16 -0.01838 0.00365 -0.01434
O17 0.00395 -0.00134 -0.01073
O18 0.00206 -0.00096 0.00081
O19 0.00057 -0.00139 0.00099
O20 0.01024 -0.00497 0.00574
O21 -0.00742 0.00314 0.01091
O22 0.00184 0.00049 0.00014
O23 -0.00058 0.00024 0.00064
O24 0.00089 0.00126 0.00048
O25 0.00079 -0.00129 0.00210
O26 -0.00050 -0.00024 0.00151
O27 -0.00056 0.00104 0.00266
O28 -0.00022 0.00038 0.00069
O29 0.00004 0.00082 0.00023
O30 -0.00056 0.00068 0.00133
O31 -0.00104 0.00054 0.00293
O32 0.00112 -0.00030 0.00072
O33 0.00184 -0.00183 -0.00053
O34 -0.00098 -0.00019 0.00184
O35 0.00274 -0.01729 0.01569
O36 -0.00104 0.00028 0.00104
O37 -0.00564 -0.00416 0.00330
O38 0.00010 -0.00001 0.00276
Co1 -0.00181 0.00064 -0.00344
Co2 -0.02645 -0.02504 0.06614
Co3 0.00087 0.00009 -0.00159
Co4 0.00102 -0.00045 -0.00114
Co5 0.00271 0.00096 -0.00143
Co6 -0.00110 -0.00018 -0.00275
Co7 0.00081 -0.00022 -0.00136
Co8 0.00039 0.00037 -0.00207
Co9 0.00091 -0.00093 -0.00180
Co10 -0.00014 -0.00009 0.00007
Co11 -0.00221 -0.00357 -0.00524
Co12 0.00052 -0.00028 -0.00195
Co13 0.03415 -0.02567 0.05612
Co14 -0.00034 0.00030 0.00121
Co15 -0.00026 0.00013 -0.00103
Co16 0.00199 0.00363 -0.00387
Co17 -0.00204 0.00077 0.00040
Co18 0.00042 -0.00375 0.00221
Co19 0.00091 -0.00041 -0.00268
Co20 0.00030 0.00034 -0.00220
Co21 0.00259 -0.04152 0.04441
Co22 -0.00092 -0.00041 0.00031
Co23 -0.00235 -0.00121 -0.00207
Co24 -0.00260 -0.00335 0.00474
Pb1 -0.00111 -0.00079 -0.00138
Pb2 -0.00117 0.00042 -0.00413

O3 moved by -0.00007 0.00152 -0.01492; energy -168482.925429
O1 -0.01174 -0.00308 0.00504
O2 -0.00043 0.00041 -0.00102
O3 -0.01367 -0.11148 0.16882
O4 -0.00042 0.00037 -0.00094
O5 0.00158 -0.00116 -0.00039
O6 0.01101 -0.00184 -0.01077
O7 0.00053 0.00070 -0.00085
O8 0.00855 -0.00536 0.00452
O9 -0.00371 0.00795 -0.00296
O10 -0.00040 -0.00011 -0.00001
O11 0.00094 -0.00028 -0.00220
O12 0.00003 -0.00011 -0.00201
O13 -0.00005 0.00085 0.00055
O14 -0.00012 -0.00094 -0.00117
O15 0.00080 -0.00017 -0.00052
O16 0.01823 -0.00387 0.01493
O17 -0.00102 0.00124 0.00900
O18 0.00133 -0.00051 0.00022
O19 0.00055 -0.00129 -0.00129
O20 -0.00973 0.00535 -0.00417
O21 0.01004 -0.00587 -0.01244
O22 0.00188 0.00061 -0.00079
O23 -0.00071 0.00009 -0.00209
O24 -0.00006 0.00084 -0.00138
O25 0.00088 -0.00077 -0.00012
O26 -0.00051 -0.00022 -0.00118
O27 0.00031 0.00007 -0.00084
O28 -0.00002 0.00046 -0.00192
O29 0.00035 0.00055 -0.00116
O30 0.00104 0.00102 -0.00082
O31 -0.00155 0.00006 0.00177
O32 0.00101 -0.00032 -0.00076
O33 -0.00164 0.00221 -0.00245
O34 -0.00043 -0.00036 0.00066
O35 -0.00269 0.01541 -0.01492
O36 -0.00092 0.00023 -0.00121
O37 0.00234 0.00484 -0.00302
O38 0.00080 0.00034 0.00218
Co1 -0.00135 0.00054 -0.00193
Co2 0.02270 0.02302 -0.06069
Co3 0.00093 -0.00074 0.00011
Co4 0.00039 0.00092 0.00123
Co5 0.00275 0.00103 0.00053
Co6 -0.00025 0.00015 -0.00067
Co7 -0.00081 -0.00092 0.00089
Co8 0.00038 0.00038 0.00114
Co9 -0.00002 -0.00049 0.00030
Co10 0.00145 -0.00071 0.00316
Co11 0.00275 0.00400 0.00365
Co12 0.00049 -0.00026 0.00150
Co13 -0.03430 0.02025 -0.05235
Co14 -0.00075 0.00013 0.00266
Co15 -0.00028 0.00057 0.00042
Co16 -0.00169 -0.00319 0.00286
Co17 -0.00205 0.00053 0.00188
Co18 0.00214 0.00184 -0.00228
Co19 -0.00075 0.00056 0.00135
Co20 0.00027 0.00031 0.00311
Co21 -0.00087 0.04300 -0.04092
Co22 -0.00152 -0.00079 0.00288
Co23 -0.00235 -0.00125 0.00010
Co24 0.00174 0.00761 -0.00524
Pb1 -0.00006 -0.00265 0.00359
Pb2 -0.00121 0.00024 -0.00157

O4 moved by 0.01500 -0.00001 0.00010; energy -168482.925178
O1 -0.00141 -0.00022 -0.00068
O2 -0.00275 -0.00516 -0.01566
O3 -0.00069 0.00027 -0.00098
O4 -0.21412 0.10824 -0.00975
O5 0.00877 0.00385 0.00935
O6 -0.00044 -0.00005 -0.00009
O7 0.00147 0.00004 0.00158
O8 0.00124 0.00047 -0.00212
O9 -0.00137 0.00160 -0.00017
O10 0.02056 -0.04074 0.00689
O11 0.00087 -0.00021 -0.00088
O12 0.00042 -0.00064 -0.00095
O13 0.00251 0.01153 -0.01336
O14 0.00008 0.00038 0.00058
O15 0.00211 -0.00111 0.00152
O16 -0.00005 -0.00006 0.00022
O17 0.00100 -0.00016 -0.00089
O18 0.00478 -0.00159 0.01341
O19 0.00030 -0.00164 -0.00106
O20 0.00013 0.00028 0.00085
O21 0.00125 -0.00129 -0.00058
O22 0.09833 0.03217 -0.00494
O23 -0.00055 0.00027 -0.00063
O24 0.00012 0.00094 -0.00132
O25 0.00012 -0.00150 0.00107
O26 -0.00044 -0.00019 0.00025
O27 -0.00040 0.00030 0.00241
O28 0.00002 0.00039 -0.00056
O29 0.00020 0.00069 -0.00046
O30 0.00024 0.00084 0.00029
O31 -0.00557 0.00810 0.00491
O32 0.00368 -0.00804 0.01629
O33 0.00011 0.00018 -0.00146
O34 -0.00196 -0.00441 0.00042
O35 -0.00002 -0.00079 0.00042
O36 -0.00177 0.00178 -0.00115
O37 -0.00177 0.00019 0.00048
O38 -0.00796 0.00699 -0.00646
Co1 -0.00700 -0.00156 -0.00480
Co2 -0.00016 0.00020 0.00130
Co3 0.00076 -0.00365 -0.00249
Co4 0.00067 0.00017 0.00001
Co5 0.02402 0.00013 -0.02344
Co6 0.00675 0.00289 -0.00126
Co7 0.00005 -0.00051 -0.00029
Co8 0.00046 0.00028 -0.00070
Co9 -0.00544 -0.00419 0.00077
Co10 0.00057 -0.00038 0.00157
Co11 0.00036 0.00014 -0.00091
Co12 0.00099 -0.00019 -0.00065
Co13 -0.00108 -0.00168 0.00092
Co14 0.00619 0.00186 0.00025
Co15 -0.00153 -0.00562 -0.00080
Co16 -0.00004 -0.00018 -0.00103
Co17 0.03592 -0.01502 0.02861
Co18 0.00128 -0.00084 -0.00016
Co19 0.00024 0.00040 -0.00056
Co20 -0.00053 0.00008 0.00059
Co21 0.00088 -0.00066 0.00206
Co22 -0.00131 -0.00064 0.00158
Co23 0.01995 -0.07559 0.00241
Co24 -0.00048 0.00218 -0.00039
Pb1 -0.00061 -0.00167 0.00101
Pb2 0.01211 -0.00769 -0.00038

O4 moved by -0.01500 0.00001 -0.00010; energy -168482.925202
O1 -0.00136 -0.00022 -0.00084
O2 0.00192 0.00589 0.01590
O3 -0.00064 0.00032 -0.00108
O4 0.20896 -0.10681 0.00734
O5 -0.00609 -0.00606 -0.01016
O6 -0.00032 -0.00009 -0.00048
O7 -0.00038 0.00128 -0.00102
O8 0.00119 0.00042 -0.00212
O9 -0.00134 0.00158 -0.00037
O10 -0.02258 0.05149 -0.00563
O11 0.00094 -0.00023 -0.00069
O12 -0.00120 -0.00029 0.00039
O13 -0.00307 -0.00986 0.01561
O14 0.00004 0.00038 0.00044
O15 -0.00051 0.00084 -0.00030
O16 -0.00010 -0.00014 0.00009
O17 0.00089 -0.00021 -0.00110
O18 -0.00105 -0.00080 -0.01181
O19 0.00076 -0.00101 0.00074
O20 0.00006 0.00022 0.00055
O21 0.00126 -0.00128 -0.00065
O22 -0.09669 -0.03080 0.00457
O23 -0.00074 0.00007 -0.00090
O24 0.00078 0.00116 0.00034
O25 0.00154 -0.00059 0.00086
O26 -0.00057 -0.00026 0.00003
O27 0.00011 0.00075 -0.00060
O28 -0.00026 0.00046 -0.00075
O29 0.00020 0.00069 -0.00052
O30 0.00024 0.00083 0.00015
O31 0.00307 -0.00668 0.00039
O32 -0.00143 0.00743 -0.01741
O33 0.00012 0.00018 -0.00159
O34 0.00028 0.00402 0.00243
O35 0.00002 -0.00069 0.00003
O36 -0.00018 -0.00119 0.00091
O37 -0.00174 0.00023 0.00034
O38 0.00860 -0.00603 0.01071
Co1 0.00404 0.00280 -0.00024
Co2 -0.00017 0.00034 0.00147
Co3 0.00082 0.00332 0.00111
Co4 0.00073 0.00032 0.00015
Co5 -0.01487 -0.00165 0.01992
Co6 -0.00816 -0.00273 -0.00215
Co7 -0.00006 -0.00064 -0.00012
Co8 0.00032 0.00046 -0.00014
Co9 0.00630 0.00282 -0.00234
Co10 0.00074 -0.00043 0.00173
Co11 0.00013 0.00016 -0.00070
Co12 0.00003 -0.00035 0.00028
Co13 -0.00106 -0.00162 0.00109
Co14 -0.00734 -0.00108 0.00382
Co15 0.00093 0.00647 0.00008
Co16 0.00043 0.00074 0.00016
Co17 -0.03285 0.01348 -0.02311
Co18 0.00129 -0.00084 0.00007
Co19 -0.00009 -0.00027 -0.00082
Co20 0.00109 0.00056 0.00045
Co21 0.00083 -0.00071 0.00235
Co22 -0.00138 -0.00061 0.00182
Co23 -0.02552 0.06631 -0.00457
Co24 -0.00039 0.00206 -0.00012
Pb1 -0.00061 -0.00167 0.00124
Pb2 -0.01586 0.00773 -0.00519

O4 moved by -0.00741 0.01304 -0.00005; energy -168482.924688
O1 -0.00135 -0.00023 -0.00086
O2 -0.00089 0.00405 0.01882
O3 -0.00064 0.00034 -0.00110
O4 0.19693 -0.20746 0.01366
O5 0.01026 -0.00042 0.00771
O6 -0.00031 -0.00006 -0.00050
O7 0.00017 0.00209 -0.00048
O8 0.00118 0.00043 -0.00212
O9 -0.00133 0.00158 -0.00040
O10 -0.04487 0.07695 -0.00658
O11 0.00093 -0.00023 -0.00070
O12 -0.00043 -0.00035 -0.00065
O13 0.00919 -0.00001 -0.00167
O14 0.00004 0.00038 0.00044
O15 0.00071 0.00074 0.00080
O16 -0.00010 -0.00012 -0.00003
O17 0.00087 -0.00022 -0.00113
O18 -0.00618 -0.00620 -0.00832
O19 0.00057 0.00015 0.00079
O20 0.00003 0.00023 0.00043
O21 0.00125 -0.00128 -0.00066
O22 -0.07775 -0.03422 0.00535
O23 -0.00071 0.00011 -0.00078
O24 0.00158 0.00185 0.00038
O25 0.00139 -0.00111 0.00066
O26 -0.00052 -0.00021 0.00005
O27 -0.00015 0.00170 -0.00062
O28 -0.00021 0.00044 -0.00073
O29 0.00019 0.00070 -0.00051
O30 0.00025 0.00083 0.00015
O31 0.00065 0.01058 0.01784
O32 -0.00279 0.00515 -0.01925
O33 0.00012 0.00018 -0.00159
O34 -0.00110 0.00322 -0.00088
O35 0.00003 -0.00070 0.00000
O36 -0.00024 -0.00173 0.00122
O37 -0.00172 0.00023 0.00032
O38 0.00254 0.01346 -0.01287
Co1 -0.00058 -0.00554 -0.00324
Co2 -0.00017 0.00035 0.00150
Co3 -0.00160 0.00454 0.00064
Co4 0.00073 0.00033 0.00016
Co5 -0.00758 0.00882 0.02462
Co6 -0.00663 -0.00366 0.00112
Co7 -0.00005 -0.00064 -0.00014
Co8 0.00035 0.00044 -0.00033
Co9 0.00198 -0.00604 -0.00073
Co10 0.00073 -0.00044 0.00171
Co11 0.00022 0.00013 -0.00059
Co12 0.00024 -0.00019 0.00025
Co13 -0.00105 -0.00160 0.00113
Co14 -0.00598 -0.00156 -0.00014
Co15 -0.00224 0.00792 -0.00013
Co16 0.00019 0.00038 0.00037
Co17 -0.01649 0.04619 -0.02923
Co18 0.00129 -0.00084 0.00010
Co19 0.00008 -0.00007 -0.00073
Co20 0.00074 0.00018 0.00032
Co21 0.00082 -0.00072 0.00240
Co22 -0.00139 -0.00060 0.00184
Co23 -0.03520 0.07526 -0.00269
Co24 -0.00039 0.00204 -0.00009
Pb1 -0.00060 -0.00167 0.00126
Pb2 -0.01494 0.00613 -0.00555

O4 moved by 0.00741 -0.01304 0.00005; energy -168482.924678
O1 -0.00142 -0.00022 -0.00066
O2 0.00020 -0.00343 -0.01826
O3 -0.00069 0.00025 -0.00096
O4 -0.19844 0.20981 -0.01606
O5 -0.00750 -0.00147 -0.00853
O6 -0.00046 -0.00009 -0.00008
O7 0.00093 -0.00074 0.00106
O8 0.00125 0.00046 -0.00212
O9 -0.00138 0.00160 -0.00015
O10 0.04339 -0.06753 0.00769
O11 0.00087 -0.00021 -0.00087
O12 -0.00036 -0.00057 0.00008
O13 -0.00938 0.00123 0.00424
O14 0.00008 0.00038 0.00058
O15 0.00088 -0.00102 0.00044
O16 -0.00006 -0.00009 0.00033
O17 0.00102 -0.00015 -0.00086
O18 0.01002 0.00434 0.00979
O19 0.00046 -0.00283 -0.00116
O20 0.00017 0.00027 0.00095
O21 0.00125 -0.00129 -0.00057
O22 0.07716 0.03420 -0.00574
O23 -0.00058 0.00022 -0.00074
O24 -0.00065 0.00028 -0.00136
O25 0.00029 -0.00095 0.00125
O26 -0.00049 -0.00024 0.00022
O27 -0.00016 -0.00063 0.00239
O28 -0.00003 0.00041 -0.00058
O29 0.00020 0.00068 -0.00046
O30 0.00023 0.00084 0.00030
O31 -0.00341 -0.00933 -0.01279
O32 0.00507 -0.00584 0.01777
O33 0.00011 0.00018 -0.00145
O34 -0.00037 -0.00368 0.00345
O35 -0.00003 -0.00078 0.00044
O36 -0.00168 0.00226 -0.00140
O37 -0.00178 0.00019 0.00050
O38 -0.00169 -0.01252 0.01755
Co1 -0.00242 0.00676 -0.00184
Co2 -0.00016 0.00019 0.00127
Co3 0.00319 -0.00489 -0.00198
Co4 0.00068 0.00016 0.00000
Co5 0.01631 -0.00966 -0.02778
Co6 0.00500 0.00378 -0.00441
Co7 0.00004 -0.00051 -0.00027
Co8 0.00043 0.00030 -0.00052
Co9 -0.00112 0.00466 -0.00086
Co10 0.00058 -0.00036 0.00159
Co11 0.00028 0.00016 -0.00101
Co12 0.00077 -0.00032 -0.00063
Co13 -0.00110 -0.00170 0.00088
Co14 0.00468 0.00228 0.00410
Co15 0.00158 -0.00693 -0.00054
Co16 0.00019 0.00018 -0.00122
Co17 0.01818 -0.04844 0.03457
Co18 0.00128 -0.00084 -0.00020
Co19 0.00008 0.00020 -0.00065
Co20 -0.00017 0.00044 0.00071
Co21 0.00089 -0.00064 0.00202
Co22 -0.00130 -0.00064 0.00156
Co23 0.02943 -0.08260 0.00044
Co24 -0.00047 0.00219 -0.00041
Pb1 -0.00062 -0.00167 0.00099
Pb2 0.01080 -0.00611 -0.00004

O4 moved by 0.00007 -0.00152 0.01492; energy -168482.925211
O1 -0.00160 -0.00023 -0.00028
O2 -0.01260 0.00919 0.00891
O3 -0.00094 0.00004 -0.00058
O4 -0.02310 0.03350 -0.20652
O5 0.01179 0.00417 0.00871
O6 -0.00050 -0.00013 0.00070
O7 -0.00042 0.00049 0.00230
O8 0.00145 0.00052 -0.00215
O9 -0.00136 0.00186 0.00089
O10 0.00139 0.00117 -0.01088
O11 0.00086 -0.00020 0.00027
O12 -0.00091 0.00072 0.00186
O13 -0.01209 -0.01125 0.01460
O14 0.00015 0.00053 0.00166
O15 0.00108 -0.00136 0.00235
O16 0.00006 -0.00001 0.00123
O17 0.00135 0.00004 -0.00020
O18 0.00473 0.00309 -0.00193
O19 0.00137 -0.00199 0.00172
O20 0.00029 0.00035 0.00172
O21 0.00103 -0.00138 -0.00002
O22 0.01148 0.00674 -0.01461
O23 -0.00064 0.00016 0.00052
O24 0.00102 0.00060 0.00072
O25 0.00088 -0.00116 0.00225
O26 -0.00047 -0.00025 0.00144
O27 -0.00132 0.00051 0.00333
O28 -0.00013 0.00044 0.00062
O29 0.00014 0.00068 -0.00001
O30 0.00017 0.00085 0.00132
O31 -0.00332 0.02026 0.02263
O32 0.01340 -0.00721 0.01358
O33 0.00004 0.00021 -0.00019
O34 -0.00027 -0.00177 -0.00185
O35 -0.00013 -0.00081 0.00111
O36 -0.00103 0.00084 0.00103
O37 -0.00176 -0.00013 0.00145
O38 0.00242 -0.02950 0.03271
Co1 -0.00071 0.00530 -0.00624
Co2 0.00004 -0.00007 0.00071
Co3 -0.00032 -0.00079 -0.00503
Co4 0.00064 -0.00036 -0.00125
Co5 -0.01237 0.01141 0.04201
Co6 -0.00138 0.00123 -0.00667
Co7 0.00048 -0.00021 -0.00147
Co8 0.00041 0.00034 -0.00221
Co9 0.00183 -0.00204 -0.00548
Co10 0.00019 -0.00014 0.00035
Co11 0.00042 0.00022 -0.00226
Co12 0.00076 -0.00044 -0.00186
Co13 -0.00131 -0.00183 0.00036
Co14 -0.00084 -0.00010 -0.00224
Co15 0.00108 -0.00187 -0.00660
Co16 0.00028 0.00020 -0.00321
Co17 0.02037 -0.02799 0.07832
Co18 0.00126 -0.00081 -0.00112
Co19 -0.00011 0.00012 -0.00242
Co20 0.00005 0.00055 -0.00212
Co21 0.00097 -0.00054 0.00066
Co22 -0.00103 -0.00094 -0.00017
Co23 0.00000 -0.01159 0.02070
Co24 -0.00070 0.00247 -0.00093
Pb1 -0.00064 -0.00158 -0.00069
Pb2 -0.00181 -0.00013 0.01849

O4 moved by -0.00007 0.00152 -0.01492; energy -168482.925235
O1 -0.00117 -0.00022 -0.00124
O2 0.01138 -0.00818 -0.00961
O3 -0.00038 0.00054 -0.00148
O4 0.01475 -0.02834 0.20326
O5 -0.00857 -0.00577 -0.00893
O6 -0.00026 -0.00002 -0.00128
O7 0.00148 0.00094 -0.00173
O8 0.00098 0.00037 -0.00209
O9 -0.00135 0.00132 -0.00143
O10 -0.00249 -0.00127 0.01183
O11 0.00095 -0.00024 -0.00185
O12 0.00017 -0.00174 -0.00251
O13 0.01207 0.01285 -0.01252
O14 -0.00003 0.00023 -0.00064
O15 0.00055 0.00102 -0.00113
O16 -0.00021 -0.00020 -0.00093
O17 0.00053 -0.00041 -0.00180
O18 -0.00088 -0.00483 0.00301
O19 -0.00024 -0.00068 -0.00205
O20 -0.00009 0.00015 -0.00033
O21 0.00147 -0.00119 -0.00121
O22 -0.00763 -0.00535 0.01383
O23 -0.00066 0.00017 -0.00205
O24 -0.00020 0.00151 -0.00166
O25 0.00078 -0.00092 -0.00029
O26 -0.00054 -0.00022 -0.00117
O27 0.00108 0.00056 -0.00157
O28 -0.00012 0.00041 -0.00193
O29 0.00026 0.00071 -0.00096
O30 0.00031 0.00081 -0.00088
O31 0.00065 -0.02011 -0.01845
O32 -0.01166 0.00685 -0.01401
O33 0.00019 0.00015 -0.00286
O34 -0.00124 0.00136 0.00449
O35 0.00013 -0.00067 -0.00067
O36 -0.00093 -0.00031 -0.00125
O37 -0.00175 0.00055 -0.00063
O38 -0.00143 0.02906 -0.02687
Co1 -0.00236 -0.00406 0.00100
Co2 -0.00037 0.00061 0.00206
Co3 0.00211 0.00015 0.00359
Co4 0.00077 0.00085 0.00142
Co5 0.02005 -0.01075 -0.04471
Co6 0.00004 -0.00124 0.00331
Co7 -0.00049 -0.00095 0.00106
Co8 0.00037 0.00041 0.00137
Co9 -0.00094 0.00064 0.00408
Co10 0.00113 -0.00066 0.00296
Co11 0.00007 0.00007 0.00064
Co12 0.00026 -0.00010 0.00150
Co13 -0.00084 -0.00147 0.00165
Co14 -0.00020 0.00061 0.00615
Co15 -0.00163 0.00248 0.00600
Co16 0.00007 0.00036 0.00237
Co17 -0.02030 0.02734 -0.07214
Co18 0.00131 -0.00087 0.00103
Co19 0.00029 0.00000 0.00107
Co20 0.00051 0.00010 0.00317
Co21 0.00073 -0.00083 0.00377
Co22 -0.00166 -0.00030 0.00358
Co23 -0.00345 0.00801 -0.02247
Co24 -0.00016 0.00177 0.00042
Pb1 -0.00058 -0.00176 0.00295
Pb2 -0.00055 0.00064 -0.02418

O5 moved by 0.01500 -0.00001 0.00010; energy -168482.925029
O1 -0.00139 -0.00022 -0.00074
O2 0.02516 -0.00147 -0.00299
O3 -0.00067 0.00029 -0.00102
O4 0.00695 0.01480 0.01116
O5 -0.23452 -0.00663 -0.01354
O6 -0.00039 -0.00007 -0.00026
O7 -0.01123 0.00251 0.00193
O8 0.00122 0.00045 -0.00212
O9 -0.00135 0.00160 -0.00023
O10 -0.00732 0.00088 0.00104
O11 0.00076 -0.00022 -0.00065
O12 -0.00042 -0.00045 -0.00023
O13 0.00050 0.00056 0.00127
O14 0.00006 0.00038 0.00055
O15 0.00468 -0.00170 0.00324
O16 -0.00007 -0.00010 0.00018
O17 0.00095 -0.00018 -0.00097
O18 0.00321 -0.00993 -0.00607
O19 -0.00238 0.00128 0.00385
O20 0.00011 0.00025 0.00073
O21 0.00124 -0.00129 -0.00059
O22 0.00882 -0.01349 -0.01066
O23 -0.00057 0.00030 -0.00087
O24 0.00051 0.00108 -0.00046
O25 0.00079 -0.00094 0.00107
O26 -0.00019 -0.00020 0.00051
O27 -0.00026 0.00051 0.00102
O28 0.00009 0.00034 -0.00102
O29 0.00014 0.00067 -0.00047
O30 0.00024 0.00083 0.00023
O31 -0.00151 0.00155 0.00328
O32 0.00129 -0.00036 0.00015
O33 0.00011 0.00018 -0.00146
O34 -0.00076 -0.00148 0.00010
O35 0.00000 -0.00074 0.00026
O36 0.00206 0.00097 -0.00359
O37 -0.00175 0.00020 0.00045
O38 0.00035 0.00926 0.00907
Co1 0.08528 0.02509 0.02749
Co2 -0.00016 0.00026 0.00136
Co3 0.00099 -0.00039 -0.00082
Co4 0.00079 0.00025 0.00001
Co5 0.00472 0.00088 -0.00077
Co6 -0.00059 0.00024 -0.00178
Co7 -0.00002 -0.00060 -0.00023
Co8 0.00031 0.00031 -0.00051
Co9 0.00045 -0.00103 -0.00087
Co10 0.00073 -0.00034 0.00164
Co11 0.00025 0.00015 -0.00084
Co12 0.00212 -0.00102 -0.00025
Co13 -0.00108 -0.00165 0.00098
Co14 0.06909 -0.01897 -0.01966
Co15 -0.00094 0.00053 0.00041
Co16 0.00021 0.00029 -0.00051
Co17 0.04614 -0.00099 0.00123
Co18 0.00129 -0.00084 -0.00008
Co19 0.00006 0.00006 -0.00074
Co20 -0.00112 0.00054 0.00083
Co21 0.00085 -0.00068 0.00216
Co22 -0.00133 -0.00063 0.00164
Co23 -0.00645 -0.00091 -0.00068
Co24 -0.00044 0.00213 -0.00027
Pb1 -0.00062 -0.00167 0.00106
Pb2 0.00508 -0.00047 -0.00293

O5 moved by -0.01500 0.00001 -0.00010; energy -168482.924986
O1 -0.00137 -0.00022 -0.00078
O2 -0.02595 0.00225 0.00213
O3 -0.00065 0.00030 -0.00105
O4 -0.00789 -0.01428 -0.01232
O5 0.23693 -0.00001 0.00525
O6 -0.00037 -0.00007 -0.00033
O7 0.01223 -0.00123 -0.00154
O8 0.00120 0.00044 -0.00212
O9 -0.00135 0.00157 -0.00033
O10 0.00649 -0.00129 -0.00034
O11 0.00104 -0.00019 -0.00093
O12 -0.00034 -0.00053 -0.00041
O13 -0.00071 0.00054 0.00121
O14 0.00006 0.00038 0.00044
O15 -0.00324 0.00180 -0.00253
O16 -0.00008 -0.00012 0.00010
O17 0.00093 -0.00020 -0.00103
O18 0.00013 0.00844 0.00716
O19 0.00416 -0.00335 -0.00272
O20 0.00009 0.00025 0.00065
O21 0.00127 -0.00128 -0.00065
O22 -0.00501 0.01455 0.00981
O23 -0.00074 0.00002 -0.00073
O24 0.00033 0.00104 -0.00052
O25 0.00086 -0.00111 0.00089
O26 -0.00085 -0.00033 -0.00028
O27 -0.00002 0.00056 0.00077
O28 -0.00035 0.00049 -0.00029
O29 0.00025 0.00071 -0.00051
O30 0.00024 0.00084 0.00019
O31 -0.00106 -0.00094 0.00139
O32 0.00084 -0.00027 -0.00015
O33 0.00011 0.00017 -0.00162
O34 -0.00068 0.00094 0.00236
O35 0.00000 -0.00074 0.00018
O36 -0.00394 -0.00057 0.00331
O37 -0.00176 0.00023 0.00035
O38 0.00069 -0.00955 -0.00376
Co1 -0.08296 -0.02093 -0.02910
Co2 -0.00018 0.00028 0.00141
Co3 0.00081 -0.00029 -0.00064
Co4 0.00061 0.00026 0.00016
Co5 0.00076 0.00108 -0.00029
Co6 -0.00076 -0.00025 -0.00162
Co7 -0.00001 -0.00055 -0.00014
Co8 0.00044 0.00047 -0.00028
Co9 0.00044 -0.00036 -0.00062
Co10 0.00061 -0.00046 0.00169
Co11 0.00024 0.00015 -0.00075
Co12 -0.00117 0.00026 -0.00003
Co13 -0.00106 -0.00164 0.00103
Co14 -0.07544 0.02196 0.02686
Co15 0.00042 0.00025 -0.00086
Co16 0.00015 0.00028 -0.00032
Co17 -0.05036 0.00197 0.00178
Co18 0.00129 -0.00084 0.00000
Co19 0.00012 0.00006 -0.00060
Co20 0.00180 0.00041 0.00033
Co21 0.00085 -0.00069 0.00229
Co22 -0.00136 -0.00061 0.00180
Co23 0.00189 -0.00150 -0.00135
Co24 -0.00042 0.00211 -0.00023
Pb1 -0.00060 -0.00167 0.00122
Pb2 -0.00752 0.00097 -0.00300

O5 moved by -0.00741 0.01304 -0.00005; energy -168482.925042
O1 -0.00156 -0.00024 -0.00040
O2 -0.01305 -0.00557 -0.00946
O3 -0.00088 0.00011 -0.00070
O4 0.00026 -0.00379 -0.00157
O5 0.11756 -0.19763 -0.08428
O6 -0.00044 -0.00011 0.00041
O7 0.00621 0.00931 0.01237
O8 0.00139 0.00051 -0.00213
O9 -0.00135 0.00181 0.00062
O10 0.00233 -0.00137 -0.00401
O11 0.00091 -0.00021 -0.00048
O12 -0.00036 -0.00044 0.00065
O13 -0.00037 0.00112 0.00261
O14 0.00016 0.00047 0.00138
O15 -0.00709 -0.00389 -0.00431
O16 0.00005 -0.00005 0.00089
O17 0.00123 -0.00002 -0.00042
O18 -0.01836 0.02269 0.00120
O19 0.00347 -0.01893 -0.00102
O20 0.00022 0.00035 0.00143
O21 0.00108 -0.00136 -0.00016
O22 -0.00474 0.00998 0.00835
O23 -0.00073 0.00036 0.00055
O24 0.00041 0.00113 0.00030
O25 0.00080 -0.00097 0.00209
O26 -0.00067 -0.00045 0.00116
O27 0.00003 0.00065 0.00206
O28 0.00014 0.00017 0.00055
O29 0.00016 0.00070 -0.00011
O30 0.00019 0.00086 0.00107
O31 -0.00209 -0.00085 0.00397
O32 0.00094 -0.00075 0.00052
O33 0.00003 0.00019 -0.00049
O34 0.00024 -0.00007 0.00368
O35 -0.00011 -0.00080 0.00086
O36 0.00365 -0.00338 -0.00261
O37 -0.00175 -0.00006 0.00122
O38 0.01916 0.01507 -0.00339
Co1 -0.02990 0.04877 -0.00207
Co2 -0.00002 0.00002 0.00090
Co3 0.00077 -0.00014 -0.00198
Co4 0.00065 -0.00036 -0.00095
Co5 0.00185 0.00118 -0.00249
Co6 -0.00080 -0.00062 -0.00297
Co7 0.00050 -0.00018 -0.00117
Co8 0.00019 0.00056 -0.00260
Co9 0.00058 -0.00089 -0.00196
Co10 0.00014 -0.00012 0.00059
Co11 0.00036 0.00020 -0.00175
Co12 -0.00022 -0.00185 0.00098
Co13 -0.00124 -0.00178 0.00055
Co14 -0.05010 0.06702 0.02792
Co15 -0.00013 -0.00016 0.00298
Co16 0.00010 0.00025 -0.00221
Co17 -0.02619 0.06483 0.04272
Co18 0.00127 -0.00082 -0.00086
Co19 0.00008 0.00010 -0.00182
Co20 0.00105 0.00214 -0.00040
Co21 0.00094 -0.00057 0.00103
Co22 -0.00111 -0.00087 0.00025
Co23 -0.00001 -0.00022 0.00266
Co24 -0.00062 0.00238 -0.00074
Pb1 -0.00063 -0.00160 -0.00030
Pb2 -0.00455 -0.00185 0.01129

O5 moved by 0.00741 -0.01304 0.00005; energy -168482.925084
O1 -0.00121 -0.00021 -0.00112
O2 0.01210 0.00630 0.00848
O3 -0.00044 0.00048 -0.00137
O4 -0.00096 0.00461 0.00078
O5 -0.11059 0.19873 0.08379
O6 -0.00033 -0.00003 -0.00100
O7 -0.00489 -0.00787 -0.01156
O8 0.00104 0.00038 -0.00211
O9 -0.00136 0.00137 -0.00118
O10 -0.00338 0.00071 0.00460
O11 0.00089 -0.00023 -0.00114
O12 -0.00040 -0.00053 -0.00130
O13 0.00016 -0.00001 -0.00014
O14 -0.00004 0.00029 -0.00039
O15 0.00869 0.00371 0.00561
O16 -0.00020 -0.00016 -0.00061
O17 0.00064 -0.00035 -0.00159
O18 0.02097 -0.02314 -0.00029
O19 -0.00244 0.01607 0.00104
O20 -0.00003 0.00014 -0.00006
O21 0.00143 -0.00121 -0.00109
O22 0.00850 -0.00886 -0.00921
O23 -0.00057 -0.00003 -0.00210
O24 0.00043 0.00099 -0.00127
O25 0.00084 -0.00110 -0.00014
O26 -0.00035 -0.00002 -0.00094
O27 -0.00030 0.00042 -0.00028
O28 -0.00038 0.00067 -0.00186
O29 0.00024 0.00068 -0.00088
O30 0.00029 0.00080 -0.00066
O31 -0.00050 0.00149 0.00068
O32 0.00118 0.00012 -0.00056
O33 0.00020 0.00017 -0.00259
O34 -0.00166 -0.00046 -0.00121
O35 0.00011 -0.00068 -0.00043
O36 -0.00539 0.00342 0.00251
O37 -0.00176 0.00049 -0.00042
O38 -0.01797 -0.01473 0.00844
Co1 0.02706 -0.04763 -0.00316
Co2 -0.00032 0.00052 0.00188
Co3 0.00104 -0.00052 0.00054
Co4 0.00075 0.00087 0.00114
Co5 0.00362 0.00077 0.00156
Co6 -0.00055 0.00060 -0.00042
Co7 -0.00051 -0.00098 0.00078
Co8 0.00057 0.00021 0.00182
Co9 0.00031 -0.00052 0.00049
Co10 0.00118 -0.00070 0.00274
Co11 0.00012 0.00010 0.00016
Co12 0.00118 0.00129 -0.00128
Co13 -0.00090 -0.00151 0.00147
Co14 0.04494 -0.06372 -0.02146
Co15 -0.00055 0.00095 -0.00354
Co16 0.00026 0.00032 0.00138
Co17 0.02265 -0.06981 -0.04270
Co18 0.00131 -0.00086 0.00078
Co19 0.00009 0.00002 0.00047
Co20 -0.00051 -0.00148 0.00153
Co21 0.00077 -0.00079 0.00342
Co22 -0.00158 -0.00037 0.00320
Co23 -0.00461 -0.00213 -0.00477
Co24 -0.00024 0.00185 0.00024
Pb1 -0.00059 -0.00174 0.00259
Pb2 0.00202 0.00277 -0.01730

O5 moved by 0.00007 -0.00152 0.01492; energy -168482.925507
O1 -0.00153 -0.00026 -0.00058
O2 0.00286 -0.00687 -0.01041
O3 -0.00086 0.00019 -0.00080
O4 0.00865 0.01467 0.00927
O5 -0.00766 -0.07976 -0.17634
O6 -0.00039 -0.00007 0.00003
O7 -0.00283 0.01636 0.01384
O8 0.00135 0.00050 -0.00212
O9 -0.00129 0.00183 0.00054
O10 0.00066 0.00853 -0.00133
O11 0.00087 -0.00021 -0.00022
O12 -0.00035 -0.00056 -0.00022
O13 -0.00009 -0.00071 -0.00133
O14 0.00014 0.00049 0.00146
O15 0.01001 0.00204 0.00667
O16 0.00003 -0.00011 0.00051
O17 0.00112 -0.00007 -0.00063
O18 -0.00081 -0.00578 -0.00614
O19 0.00212 0.00448 -0.00945
O20 0.00015 0.00035 0.00106
O21 0.00104 -0.00137 -0.00015
O22 -0.00593 0.01503 0.00759
O23 -0.00072 0.00019 0.00075
O24 0.00047 0.00099 -0.00006
O25 0.00089 -0.00089 0.00104
O26 -0.00025 -0.00017 0.00124
O27 -0.00011 0.00053 0.00100
O28 -0.00019 0.00048 0.00032
O29 0.00013 0.00072 -0.00010
O30 0.00020 0.00086 0.00113
O31 -0.00031 0.00217 0.00152
O32 0.00105 -0.00049 0.00030
O33 0.00003 0.00021 -0.00037
O34 -0.00186 0.00145 0.00029
O35 -0.00009 -0.00080 0.00058
O36 -0.01002 0.00076 0.00730
O37 -0.00166 -0.00008 0.00121
O38 0.00176 -0.00739 -0.00267
Co1 0.02331 0.01311 0.06659
Co2 -0.00005 0.00017 0.00109
Co3 0.00091 -0.00053 -0.00067
Co4 0.00069 -0.00034 -0.00104
Co5 0.00311 0.00074 -0.00273
Co6 -0.00030 -0.00002 -0.00124
Co7 0.00053 -0.00026 -0.00131
Co8 0.00004 0.00065 -0.00203
Co9 0.00004 -0.00060 -0.00025
Co10 0.00017 -0.00015 0.00050
Co11 0.00032 0.00018 -0.00127
Co12 0.00047 -0.00037 -0.00227
Co13 -0.00117 -0.00171 0.00077
Co14 -0.01971 0.00855 0.06320
Co15 -0.00043 0.00218 0.00199
Co16 0.00014 0.00026 -0.00117
Co17 -0.00116 0.00770 0.04875
Co18 0.00126 -0.00081 -0.00067
Co19 0.00007 0.00007 -0.00106
Co20 0.00072 -0.00041 -0.00295
Co21 0.00087 -0.00065 0.00121
Co22 -0.00117 -0.00088 0.00022
Co23 -0.00202 0.00016 -0.00029
Co24 -0.00053 0.00223 -0.00049
Pb1 -0.00060 -0.00158 -0.00035
Pb2 -0.00205 0.00503 -0.00923

O5 moved by -0.00007 0.00152 -0.01492; energy -168482.925553
O1 -0.00123 -0.00019 -0.00098
O2 -0.00371 0.00749 0.00940
O3 -0.00046 0.00042 -0.00130
O4 -0.00971 -0.01441 -0.01032
O5 0.01023 0.07643 0.17321
O6 -0.00037 -0.00007 -0.00069
O7 0.00376 -0.01459 -0.01285
O8 0.00106 0.00038 -0.00211
O9 -0.00141 0.00134 -0.00114
O10 -0.00152 -0.00936 0.00211
O11 0.00094 -0.00022 -0.00139
O12 -0.00041 -0.00042 -0.00048
O13 -0.00011 0.00177 0.00381
O14 -0.00002 0.00027 -0.00048
O15 -0.00826 -0.00206 -0.00553
O16 -0.00018 -0.00011 -0.00030
O17 0.00073 -0.00032 -0.00142
O18 0.00442 0.00424 0.00730
O19 -0.00078 -0.00691 0.00940
O20 0.00004 0.00014 0.00025
O21 0.00147 -0.00119 -0.00110
O22 0.00989 -0.01424 -0.00831
O23 -0.00058 0.00012 -0.00235
O24 0.00037 0.00113 -0.00100
O25 0.00075 -0.00117 0.00084
O26 -0.00077 -0.00033 -0.00102
O27 -0.00017 0.00055 0.00071
O28 -0.00008 0.00037 -0.00165
O29 0.00027 0.00066 -0.00089
O30 0.00029 0.00081 -0.00073
O31 -0.00225 -0.00156 0.00313
O32 0.00108 -0.00013 -0.00028
O33 0.00020 0.00014 -0.00272
O34 0.00043 -0.00199 0.00216
O35 0.00009 -0.00068 -0.00021
O36 0.00788 -0.00036 -0.00728
O37 -0.00184 0.00051 -0.00043
O38 -0.00108 0.00723 0.00797
Co1 -0.02439 -0.01010 -0.06984
Co2 -0.00030 0.00040 0.00173
Co3 0.00089 -0.00016 -0.00076
Co4 0.00071 0.00085 0.00124
Co5 0.00236 0.00126 0.00162
Co6 -0.00104 0.00001 -0.00215
Co7 -0.00056 -0.00090 0.00094
Co8 0.00072 0.00012 0.00129
Co9 0.00084 -0.00079 -0.00121
Co10 0.00116 -0.00066 0.00285
Co11 0.00016 0.00011 -0.00024
Co12 0.00050 -0.00025 0.00191
Co13 -0.00096 -0.00157 0.00129
Co14 0.01706 -0.00654 -0.05742
Co15 -0.00010 -0.00150 -0.00257
Co16 0.00022 0.00031 0.00051
Co17 -0.00286 -0.00692 -0.04719
Co18 0.00131 -0.00086 0.00064
Co19 0.00010 0.00005 -0.00019
Co20 -0.00009 0.00121 0.00407
Co21 0.00082 -0.00073 0.00329
Co22 -0.00154 -0.00036 0.00326
Co23 -0.00261 -0.00255 -0.00190
Co24 -0.00032 0.00197 0.00004
Pb1 -0.00062 -0.00176 0.00267
Pb2 -0.00036 -0.00439 0.00278

O6 moved by 0.01500 -0.00001 0.00010; energy -168482.924257
O1 -0.00722 0.00280 -0.00499
O2 -0.00045 0.00038 -0.00049
O3 0.00402 -0.00712 -0.01336
O4 -0.00043 0.00036 -0.00059
O5 0.00159 -0.00081 -0.00010
O6 -0.33455 -0.07840 -0.03751
O7 0.00053 0.00072 0.00020
O8 0.00307 0.00789 0.00913
O9 -0.00115 0.00151 -0.00061
O10 -0.00039 -0.00018 0.00037
O11 0.00090 -0.00022 -0.00089
O12 -0.00809 0.00047 -0.00498
O13 0.00010 0.00011 0.00121
O14 0.00015 0.00036 0.00046
O15 0.00081 -0.00016 0.00052
O16 0.00882 0.02370 0.00249
O17 -0.00900 -0.00820 0.00320
O18 0.00164 -0.00071 0.00051
O19 0.00056 -0.00134 -0.00026
O20 0.05099 -0.00164 0.00178
O21 0.00162 -0.00130 -0.00071
O22 0.00185 0.00053 -0.00042
O23 -0.00064 0.00017 -0.00087
O24 0.00303 0.00389 0.00978
O25 -0.00859 -0.00265 0.00327
O26 -0.00051 -0.00024 0.00003
O27 0.00040 -0.00390 -0.00277
O28 -0.00012 0.00043 -0.00076
O29 0.00019 0.00069 -0.00050
O30 0.00033 0.00078 0.00005
O31 -0.00104 0.00011 0.00237
O32 0.00116 0.00027 -0.00028
O33 0.00001 0.00027 -0.00171
O34 -0.00091 -0.00008 0.00075
O35 0.00392 -0.01372 -0.00562
O36 -0.00098 0.00024 -0.00019
O37 -0.00111 0.00043 0.00139
O38 0.00051 0.00021 0.00246
Co1 -0.00156 0.00059 -0.00261
Co2 0.03831 0.00550 0.00637
Co3 0.00232 -0.00330 -0.00125
Co4 0.00069 0.00034 0.00019
Co5 0.00275 0.00112 -0.00007
Co6 0.00176 0.00091 -0.00181
Co7 -0.00006 -0.00063 -0.00012
Co8 0.00039 0.00038 -0.00030
Co9 -0.00294 0.00085 -0.00020
Co10 0.00069 -0.00045 0.00177
Co11 0.09344 0.05761 0.03493
Co12 0.00050 -0.00026 -0.00005
Co13 -0.00439 -0.00219 0.00092
Co14 -0.00057 0.00022 0.00201
Co15 -0.00027 0.00037 -0.00023
Co16 0.09010 0.02693 -0.03138
Co17 -0.00201 0.00064 0.00123
Co18 0.00237 -0.00012 -0.00061
Co19 -0.00197 0.00261 -0.00371
Co20 0.00028 0.00032 0.00073
Co21 -0.00103 -0.00460 0.00401
Co22 -0.00176 -0.00074 0.00203
Co23 -0.00229 -0.00120 -0.00084
Co24 0.07613 -0.00949 0.02811
Pb1 -0.00069 -0.00140 0.00110
Pb2 -0.00116 0.00031 -0.00258

O6 moved by -0.01500 0.00001 -0.00010; energy -168482.924256
O1 0.00483 -0.00326 0.00348
O2 -0.00046 0.00037 -0.00038
O3 -0.00532 0.00767 0.01109
O4 -0.00032 0.00026 -0.00037
O5 0.00161 -0.00069 -0.00008
O6 0.33710 0.07386 0.03299
O7 0.00053 0.00074 0.00041
O8 -0.00043 -0.00797 -0.01417
O9 -0.00165 0.00166 0.00006
O10 -0.00048 -0.00020 0.00048
O11 0.00090 -0.00022 -0.00067
O12 0.00694 -0.00198 0.00522
O13 -0.00032 0.00106 0.00130
O14 -0.00003 0.00040 0.00057
O15 0.00082 -0.00015 0.00070
O16 -0.00894 -0.02386 -0.00195
O17 0.01103 0.00810 -0.00537
O18 0.00174 -0.00075 0.00050
O19 0.00056 -0.00134 -0.00008
O20 -0.05165 0.00222 -0.00022
O21 0.00086 -0.00126 -0.00050
O22 0.00187 0.00057 -0.00024
O23 -0.00065 0.00016 -0.00064
O24 -0.00219 -0.00175 -0.01079
O25 0.01042 0.00072 -0.00137
O26 -0.00051 -0.00022 0.00025
O27 -0.00062 0.00491 0.00442
O28 -0.00012 0.00042 -0.00052
O29 0.00021 0.00069 -0.00046
O30 0.00015 0.00089 0.00042
O31 -0.00155 0.00049 0.00232
O32 0.00100 -0.00086 0.00023
O33 0.00021 0.00009 -0.00131
O34 -0.00048 -0.00052 0.00175
O35 -0.00405 0.01275 0.00623
O36 -0.00098 0.00026 -0.00001
O37 -0.00240 0.00005 -0.00064
O38 0.00039 0.00013 0.00247
Co1 -0.00159 0.00059 -0.00273
Co2 -0.03809 -0.00469 -0.00345
Co3 -0.00067 0.00268 -0.00020
Co4 0.00072 0.00015 -0.00004
Co5 0.00272 0.00088 -0.00083
Co6 -0.00306 -0.00093 -0.00150
Co7 0.00006 -0.00052 -0.00031
Co8 0.00038 0.00038 -0.00058
Co9 0.00379 -0.00242 -0.00129
Co10 0.00062 -0.00035 0.00151
Co11 -0.08718 -0.05264 -0.03341
Co12 0.00051 -0.00027 -0.00033
Co13 0.00215 -0.00105 0.00092
Co14 -0.00054 0.00021 0.00189
Co15 -0.00027 0.00035 -0.00035
Co16 -0.09461 -0.02838 0.03367
Co17 -0.00208 0.00067 0.00107
Co18 0.00017 -0.00147 0.00042
Co19 0.00232 -0.00235 0.00233
Co20 0.00028 0.00032 0.00029
Co21 0.00276 0.00304 0.00032
Co22 -0.00086 -0.00051 0.00132
Co23 -0.00239 -0.00127 -0.00110
Co24 -0.08139 0.01572 -0.03072
Pb1 -0.00052 -0.00197 0.00111
Pb2 -0.00122 0.00036 -0.00308

O6 moved by -0.00741 0.01304 -0.00005; energy -168482.925330
O1 0.00040 0.00154 -0.00462
O2 -0.00045 0.00038 -0.00047
O3 -0.00481 -0.00082 0.00619
O4 -0.00033 0.00031 -0.00047
O5 0.00161 -0.00076 -0.00009
O6 0.10202 -0.16399 0.01305
O7 0.00052 0.00073 0.00027
O8 0.00760 -0.00876 -0.00157
O9 -0.00152 0.00140 -0.00045
O10 -0.00044 -0.00022 0.00037
O11 0.00091 -0.00021 -0.00082
O12 0.00461 -0.00805 -0.00127
O13 -0.00007 0.00037 0.00111
O14 0.00001 0.00042 0.00043
O15 0.00082 -0.00015 0.00056
O16 0.01547 0.02128 -0.00422
O17 -0.00275 -0.00147 -0.00458
O18 0.00167 -0.00072 0.00049
O19 0.00056 -0.00134 -0.00021
O20 -0.02465 -0.00330 0.00424
O21 0.00087 -0.00091 -0.00058
O22 0.00189 0.00057 -0.00034
O23 -0.00065 0.00017 -0.00081
O24 0.00176 -0.00087 -0.00018
O25 0.00656 0.00324 -0.00550
O26 -0.00051 -0.00023 0.00008
O27 -0.00726 -0.00274 0.00768
O28 -0.00012 0.00043 -0.00070
O29 0.00020 0.00070 -0.00053
O30 0.00020 0.00079 0.00015
O31 -0.00151 0.00060 0.00219
O32 0.00134 -0.00090 -0.00004
O33 0.00020 0.00009 -0.00152
O34 -0.00046 -0.00029 0.00118
O35 -0.01229 0.02152 0.00025
O36 -0.00097 0.00025 -0.00014
O37 -0.00187 -0.00051 -0.00012
O38 0.00046 0.00016 0.00247
Co1 -0.00157 0.00059 -0.00264
Co2 -0.01220 0.05283 0.01588
Co3 -0.00069 -0.00143 0.00035
Co4 0.00069 0.00025 0.00014
Co5 0.00269 0.00105 -0.00029
Co6 -0.00122 0.00107 -0.00188
Co7 0.00000 -0.00057 -0.00014
Co8 0.00038 0.00038 -0.00037
Co9 0.00209 0.00065 -0.00153
Co10 0.00067 -0.00040 0.00170
Co11 0.00151 0.00249 0.00066
Co12 0.00051 -0.00027 -0.00013
Co13 0.00033 -0.00414 0.00077
Co14 -0.00055 0.00021 0.00197
Co15 -0.00027 0.00036 -0.00027
Co16 -0.02157 0.04086 -0.00064
Co17 -0.00207 0.00066 0.00117
Co18 0.00197 -0.00157 0.00094
Co19 0.00341 -0.00634 -0.00057
Co20 0.00028 0.00032 0.00061
Co21 0.00101 0.00559 0.00186
Co22 -0.00140 -0.00048 0.00176
Co23 -0.00236 -0.00126 -0.00089
Co24 -0.05889 0.05183 -0.02844
Pb1 -0.00051 -0.00174 0.00128
Pb2 -0.00119 0.00033 -0.00276

O6 moved by 0.00741 -0.01304 0.00005; energy -168482.925333
O1 -0.00305 -0.00199 0.00323
O2 -0.00046 0.00038 -0.00042
O3 0.00340 0.00151 -0.00810
O4 -0.00042 0.00032 -0.00049
O5 0.00159 -0.00075 -0.00010
O6 -0.09739 0.16585 -0.00521
O7 0.00054 0.00073 0.00031
O8 -0.00502 0.00939 -0.00271
O9 -0.00132 0.00172 -0.00017
O10 -0.00042 -0.00015 0.00046
O11 0.00089 -0.00023 -0.00078
O12 -0.00546 0.00702 0.00085
O13 -0.00012 0.00078 0.00138
O14 0.00011 0.00033 0.00056
O15 0.00082 -0.00016 0.00062
O16 -0.01567 -0.02148 0.00454
O17 0.00429 0.00107 0.00193
O18 0.00170 -0.00074 0.00051
O19 0.00057 -0.00134 -0.00016
O20 0.02494 0.00389 -0.00286
O21 0.00163 -0.00165 -0.00065
O22 0.00184 0.00053 -0.00033
O23 -0.00064 0.00017 -0.00074
O24 -0.00101 0.00292 -0.00100
O25 -0.00504 -0.00528 0.00761
O26 -0.00051 -0.00023 0.00016
O27 0.00693 0.00372 -0.00575
O28 -0.00012 0.00042 -0.00063
O29 0.00019 0.00068 -0.00045
O30 0.00029 0.00089 0.00028
O31 -0.00110 0.00000 0.00248
O32 0.00079 0.00028 -0.00003
O33 0.00003 0.00027 -0.00155
O34 -0.00094 -0.00029 0.00130
O35 0.01225 -0.02285 0.00015
O36 -0.00098 0.00025 -0.00009
O37 -0.00167 0.00099 0.00084
O38 0.00045 0.00018 0.00246
Co1 -0.00158 0.00058 -0.00268
Co2 0.01252 -0.05716 -0.01604
Co3 0.00248 0.00083 -0.00178
Co4 0.00072 0.00025 0.00005
Co5 0.00277 0.00094 -0.00057
Co6 -0.00017 -0.00110 -0.00144
Co7 -0.00001 -0.00059 -0.00025
Co8 0.00039 0.00038 -0.00045
Co9 -0.00116 -0.00211 0.00008
Co10 0.00065 -0.00041 0.00162
Co11 -0.00192 -0.00284 -0.00292
Co12 0.00051 -0.00027 -0.00021
Co13 -0.00252 0.00084 0.00104
Co14 -0.00056 0.00022 0.00194
Co15 -0.00028 0.00036 -0.00030
Co16 0.02229 -0.04013 -0.00088
Co17 -0.00202 0.00064 0.00115
Co18 0.00051 -0.00006 -0.00104
Co19 -0.00318 0.00646 -0.00103
Co20 0.00028 0.00032 0.00048
Co21 0.00092 -0.00699 0.00254
Co22 -0.00124 -0.00075 0.00167
Co23 -0.00233 -0.00121 -0.00101
Co24 0.05297 -0.04410 0.02444
Pb1 -0.00070 -0.00163 0.00101
Pb2 -0.00120 0.00033 -0.00287

O6 moved by 0.00007 -0.00152 0.01492; energy -168482.925086
O1 -0.00171 -0.00709 0.00762
O2 -0.00051 0.00030 0.00072
O3 -0.00840 0.00579 0.00974
O4 -0.00020 0.00019 0.00050
O5 0.00163 0.00008 0.00038
O6 -0.02392 0.01506 -0.22787
O7 0.00054 0.00078 0.00244
O8 0.01335 0.00846 0.01860
O9 -0.00019 0.00307 0.00200
O10 -0.00047 -0.00036 0.00138
O11 0.00088 -0.00018 0.00160
O12 -0.00670 -0.00366 -0.00438
O13 -0.00054 0.00015 0.00244
O14 0.00031 0.00087 0.00303
O15 0.00087 -0.00012 0.00268
O16 0.00028 -0.00507 -0.01582
O17 -0.00192 -0.00756 -0.00867
O18 0.00243 -0.00118 0.00096
O19 0.00060 -0.00145 0.00186
O20 -0.00107 0.00294 -0.01663
O21 0.00096 -0.00178 0.00134
O22 0.00181 0.00041 0.00059
O23 -0.00071 0.00009 0.00181
O24 0.00592 0.00462 0.00598
O25 -0.00225 -0.00756 0.00814
O26 -0.00038 -0.00017 0.00271
O27 -0.00616 0.00221 0.00680
O28 -0.00012 0.00046 0.00189
O29 0.00004 0.00067 0.00055
O30 0.00000 0.00064 0.00237
O31 -0.00054 0.00066 0.00405
O32 0.00078 -0.00049 0.00158
O33 0.00012 0.00006 0.00135
O34 -0.00116 0.00004 0.00241
O35 -0.00254 -0.00684 -0.01623
O36 -0.00111 0.00030 0.00191
O37 -0.00111 -0.00077 0.00363
O38 -0.00025 -0.00018 0.00294
Co1 -0.00197 0.00067 -0.00403
Co2 0.00487 0.02064 0.04815
Co3 0.00237 -0.00029 -0.00252
Co4 0.00048 -0.00099 -0.00272
Co5 0.00254 0.00083 -0.00236
Co6 -0.00106 -0.00058 -0.00607
Co7 0.00104 0.00019 -0.00284
Co8 0.00043 0.00035 -0.00347
Co9 0.00103 0.00056 -0.00256
Co10 -0.00032 0.00012 -0.00107
Co11 0.02647 0.01676 0.02468
Co12 0.00053 -0.00028 -0.00320
Co13 0.00040 -0.00068 0.00938
Co14 -0.00021 0.00035 0.00065
Co15 -0.00024 -0.00001 -0.00160
Co16 -0.03954 -0.02657 0.09161
Co17 -0.00207 0.00083 -0.00031
Co18 0.00237 -0.00147 -0.00445
Co19 -0.00018 0.00108 0.00881
Co20 0.00029 0.00034 -0.00433
Co21 0.00081 -0.00025 -0.00508
Co22 -0.00190 -0.00125 -0.00201
Co23 -0.00243 -0.00117 -0.00325
Co24 0.03948 -0.01224 0.06103
Pb1 -0.00060 -0.00107 -0.00331
Pb2 -0.00106 0.00068 -0.00550

O6 moved by -0.00007 0.00152 -0.01492; energy -168482.925041
O1 -0.00031 0.00716 -0.00971
O2 -0.00040 0.00046 -0.00157
O3 0.00723 -0.00523 -0.01189
O4 -0.00056 0.00046 -0.00146
O5 0.00157 -0.00157 -0.00050
O6 0.03068 -0.01264 0.22700
O7 0.00052 0.00068 -0.00173
O8 -0.01114 -0.01011 -0.02507
O9 -0.00270 0.00009 -0.00261
O10 -0.00038 -0.00002 -0.00054
O11 0.00092 -0.00026 -0.00307
O12 0.00506 0.00223 0.00421
O13 0.00034 0.00101 -0.00002
O14 -0.00018 -0.00011 -0.00190
O15 0.00077 -0.00019 -0.00138
O16 -0.00030 0.00521 0.01631
O17 0.00467 0.00730 0.00755
O18 0.00094 -0.00027 0.00010
O19 0.00051 -0.00124 -0.00211
O20 0.00141 -0.00227 0.01842
O21 0.00148 -0.00078 -0.00254
O22 0.00192 0.00071 -0.00126
O23 -0.00058 0.00024 -0.00321
O24 -0.00497 -0.00246 -0.00719
O25 0.00363 0.00547 -0.00609
O26 -0.00064 -0.00029 -0.00232
O27 0.00573 -0.00135 -0.00510
O28 -0.00012 0.00039 -0.00308
O29 0.00035 0.00070 -0.00148
O30 0.00049 0.00106 -0.00181
O31 -0.00206 -0.00006 0.00056
O32 0.00139 -0.00010 -0.00167
O33 0.00010 0.00031 -0.00428
O34 -0.00023 -0.00066 -0.00001
O35 0.00252 0.00723 0.01762
O36 -0.00086 0.00021 -0.00202
O37 -0.00232 0.00136 -0.00286
O38 0.00117 0.00051 0.00205
Co1 -0.00120 0.00052 -0.00137
Co2 -0.00518 -0.02144 -0.04707
Co3 -0.00066 -0.00030 0.00112
Co4 0.00093 0.00143 0.00276
Co5 0.00293 0.00118 0.00150
Co6 -0.00027 0.00058 0.00284
Co7 -0.00101 -0.00131 0.00231
Co8 0.00035 0.00040 0.00247
Co9 -0.00016 -0.00209 0.00116
Co10 0.00159 -0.00090 0.00425
Co11 -0.02594 -0.01643 -0.02626
Co12 0.00049 -0.00026 0.00269
Co13 -0.00256 -0.00241 -0.00779
Co14 -0.00086 0.00008 0.00318
Co15 -0.00031 0.00070 0.00095
Co16 0.03573 0.02450 -0.08754
Co17 -0.00202 0.00047 0.00262
Co18 0.00018 -0.00002 0.00420
Co19 0.00061 -0.00083 -0.01010
Co20 0.00028 0.00030 0.00515
Co21 0.00073 -0.00156 0.00932
Co22 -0.00065 -0.00004 0.00523
Co23 -0.00225 -0.00130 0.00134
Co24 -0.04438 0.01790 -0.06355
Pb1 -0.00061 -0.00232 0.00542
Pb2 -0.00134 -0.00008 -0.00014

O7 moved by 0.01500 -0.00001 0.00010; energy -168482.925152
O1 -0.00139 -0.00022 -0.00075
O2 -0.00699 -0.00142 -0.00074
O3 -0.00067 0.00029 -0.00102
O4 0.00055 0.00034 -0.00142
O5 -0.01049 -0.00092 -0.00320
O6 -0.00038 -0.00008 -0.00027
O7 -0.21733 0.00337 0.00346
O8 0.00122 0.00045 -0.00212
O9 -0.00134 0.00159 -0.00024
O10 0.00034 0.00015 0.00019
O11 0.00067 -0.00018 -0.00098
O12 -0.00042 -0.00052 -0.00031
O13 0.00002 0.00045 0.00121
O14 -0.00017 0.00035 0.00047
O15 0.00443 -0.01202 0.00858
O16 -0.00007 -0.00010 0.00018
O17 0.00095 -0.00018 -0.00098
O18 0.00909 -0.01165 0.01683
O19 0.03047 -0.00044 0.00229
O20 0.00010 0.00025 0.00072
O21 0.00125 -0.00129 -0.00059
O22 0.00148 -0.00051 0.00050
O23 -0.00293 0.00006 -0.00057
O24 0.00041 0.00108 -0.00047
O25 0.00080 -0.00105 0.00100
O26 0.00228 0.00271 -0.00495
O27 -0.00002 0.00053 0.00086
O28 0.00284 -0.00240 0.00451
O29 0.00071 0.00079 -0.00040
O30 0.00011 0.00091 0.00043
O31 -0.00121 0.00020 0.00239
O32 0.00112 -0.00028 0.00006
O33 0.00004 -0.00002 -0.00158
O34 -0.00059 -0.00031 0.00142
O35 -0.00001 -0.00074 0.00024
O36 0.00319 0.01460 -0.00920
O37 -0.00176 0.00021 0.00039
O38 0.00803 0.00965 -0.01531
Co1 0.07369 -0.01637 -0.03855
Co2 -0.00016 0.00026 0.00137
Co3 0.00102 -0.00036 -0.00076
Co4 -0.00098 0.00011 -0.00003
Co5 0.00237 0.00110 -0.00020
Co6 -0.00080 0.00001 -0.00171
Co7 0.00072 0.00074 -0.00079
Co8 0.00848 0.00007 -0.00070
Co9 0.00050 -0.00051 -0.00076
Co10 0.00121 -0.00178 0.00229
Co11 0.00025 0.00015 -0.00083
Co12 -0.00338 -0.00072 0.00043
Co13 -0.00108 -0.00166 0.00099
Co14 0.06787 0.01519 0.03757
Co15 0.03972 -0.00057 -0.00088
Co16 0.00018 0.00028 -0.00048
Co17 -0.00750 0.00194 0.00124
Co18 0.00129 -0.00083 -0.00007
Co19 0.00009 0.00005 -0.00070
Co20 -0.00531 0.00090 0.00046
Co21 0.00084 -0.00068 0.00219
Co22 -0.00134 -0.00066 0.00165
Co23 -0.00141 -0.00097 -0.00055
Co24 -0.00044 0.00213 -0.00027
Pb1 -0.00058 -0.00160 0.00108
Pb2 0.00046 0.00007 -0.00262

O7 moved by -0.01500 0.00001 -0.00010; energy -168482.925136
O1 -0.00138 -0.00022 -0.00078
O2 0.00626 0.00080 -0.00195
O3 -0.00066 0.00030 -0.00104
O4 -0.00131 0.00015 0.00045
O5 0.01290 -0.00053 0.00317
O6 -0.00039 -0.00007 -0.00032
O7 0.21801 0.00524 0.00701
O8 0.00121 0.00044 -0.00212
O9 -0.00137 0.00158 -0.00032
O10 -0.00122 -0.00047 0.00063
O11 0.00114 -0.00025 -0.00060
O12 -0.00034 -0.00046 -0.00033
O13 -0.00024 0.00071 0.00129
O14 0.00028 0.00041 0.00053
O15 -0.00309 0.01265 -0.00796
O16 -0.00008 -0.00011 0.00011
O17 0.00093 -0.00019 -0.00102
O18 -0.00562 0.01069 -0.01631
O19 -0.02846 -0.00227 -0.00253
O20 0.00010 0.00024 0.00066
O21 0.00126 -0.00128 -0.00065
O22 0.00210 0.00156 -0.00123
O23 0.00159 0.00024 -0.00111
O24 0.00043 0.00104 -0.00050
O25 0.00084 -0.00100 0.00095
O26 -0.00333 -0.00324 0.00526
O27 -0.00025 0.00054 0.00092
O28 -0.00310 0.00325 -0.00576
O29 -0.00031 0.00058 -0.00058
O30 0.00037 0.00076 -0.00001
O31 -0.00140 0.00039 0.00227
O32 0.00100 -0.00035 -0.00015
O33 0.00019 0.00038 -0.00149
O34 -0.00081 -0.00025 0.00104
O35 0.00000 -0.00074 0.00019
O36 -0.00516 -0.01445 0.00943
O37 -0.00174 0.00022 0.00041
O38 -0.00707 -0.01028 0.02058
Co1 -0.07119 0.01518 0.02976
Co2 -0.00018 0.00028 0.00140
Co3 0.00078 -0.00029 -0.00068
Co4 0.00239 0.00039 0.00021
Co5 0.00311 0.00087 -0.00066
Co6 -0.00056 -0.00003 -0.00167
Co7 -0.00076 -0.00190 0.00041
Co8 -0.00771 0.00039 -0.00130
Co9 0.00040 -0.00090 -0.00070
Co10 0.00015 0.00098 0.00102
Co11 0.00024 0.00014 -0.00077
Co12 0.00428 0.00010 -0.00077
Co13 -0.00106 -0.00164 0.00103
Co14 -0.07436 -0.01757 -0.03729
Co15 -0.04026 0.00098 0.00020
Co16 0.00017 0.00028 -0.00035
Co17 0.00346 -0.00051 0.00109
Co18 0.00128 -0.00084 -0.00001
Co19 0.00008 0.00007 -0.00065
Co20 0.00610 -0.00018 0.00074
Co21 0.00086 -0.00069 0.00225
Co22 -0.00135 -0.00058 0.00179
Co23 -0.00310 -0.00159 -0.00102
Co24 -0.00043 0.00210 -0.00023
Pb1 -0.00064 -0.00173 0.00120
Pb2 -0.00292 0.00062 -0.00315

O7 moved by -0.00741 0.01304 -0.00005; energy -168482.925235
O1 -0.00139 -0.00022 -0.00075
O2 0.00286 -0.00789 0.00138
O3 -0.00067 0.00029 -0.00102
O4 -0.00142 0.00133 -0.00012
O5 0.00865 0.00863 0.01572
O6 -0.00039 -0.00007 -0.00026
O7 0.10394 -0.17747 0.00617
O8 0.00122 0.00045 -0.00212
O9 -0.00137 0.00160 -0.00024
O10 -0.00062 -0.00037 -0.00038
O11 0.00102 -0.00056 -0.00036
O12 -0.00041 -0.00045 -0.00029
O13 -0.00005 0.00091 0.00130
O14 0.00019 0.00044 0.00053
O15 -0.01188 0.02242 -0.00013
O16 -0.00007 -0.00010 0.00017
O17 0.00095 -0.00018 -0.00098
O18 -0.00943 0.00072 -0.01508
O19 -0.01672 -0.00568 -0.01052
O20 0.00011 0.00025 0.00072
O21 0.00125 -0.00129 -0.00058
O22 0.00174 0.00167 -0.00028
O23 0.00040 0.00406 0.00455
O24 0.00042 0.00110 -0.00047
O25 0.00087 -0.00089 0.00104
O26 0.00070 -0.00187 -0.00034
O27 -0.00017 0.00052 0.00103
O28 -0.00403 0.00133 -0.00581
O29 -0.00021 0.00115 -0.00050
O30 0.00041 0.00059 0.00017
O31 -0.00148 0.00027 0.00242
O32 0.00088 -0.00044 -0.00027
O33 0.00004 0.00009 -0.00135
O34 -0.00052 -0.00030 0.00125
O35 -0.00001 -0.00075 0.00025
O36 0.00800 0.00973 0.00693
O37 -0.00174 0.00019 0.00046
O38 0.00396 -0.00648 0.00407
Co1 -0.04925 0.05014 0.03127
Co2 -0.00016 0.00026 0.00137
Co3 0.00085 -0.00029 -0.00070
Co4 0.00162 0.00167 0.00078
Co5 0.00271 0.00064 -0.00026
Co6 -0.00062 -0.00012 -0.00168
Co7 0.00086 -0.00205 -0.00035
Co8 -0.00353 0.00788 -0.00159
Co9 0.00050 -0.00081 -0.00071
Co10 -0.00070 -0.00062 0.00097
Co11 0.00025 0.00015 -0.00083
Co12 0.00233 -0.00265 -0.00128
Co13 -0.00108 -0.00165 0.00099
Co14 -0.01872 0.03763 0.00112
Co15 -0.02062 0.06688 -0.03752
Co16 0.00018 0.00028 -0.00049
Co17 0.00132 -0.00426 0.00178
Co18 0.00128 -0.00083 -0.00008
Co19 0.00008 0.00008 -0.00074
Co20 0.00303 -0.00512 0.00023
Co21 0.00086 -0.00068 0.00215
Co22 -0.00130 -0.00059 0.00164
Co23 -0.00191 -0.00130 -0.00094
Co24 -0.00044 0.00212 -0.00027
Pb1 -0.00065 -0.00171 0.00108
Pb2 -0.00187 0.00217 -0.00228

O7 moved by 0.00741 -0.01304 0.00005; energy -168482.925221
O1 -0.00137 -0.00022 -0.00078
O2 -0.00242 0.00861 -0.00376
O3 -0.00065 0.00030 -0.00105
O4 0.00058 -0.00080 -0.00089
O5 -0.00595 -0.01057 -0.01638
O6 -0.00037 -0.00007 -0.00033
O7 -0.10929 0.17630 0.00347
O8 0.00120 0.00044 -0.00212
O9 -0.00134 0.00158 -0.00032
O10 -0.00023 0.00005 0.00117
O11 0.00077 0.00012 -0.00120
O12 -0.00036 -0.00053 -0.00036
O13 -0.00015 0.00025 0.00120
O14 -0.00008 0.00032 0.00046
O15 0.01324 -0.02168 0.00084
O16 -0.00008 -0.00011 0.00011
O17 0.00093 -0.00020 -0.00103
O18 0.01305 -0.00210 0.01611
O19 0.01814 0.00324 0.01065
O20 0.00009 0.00024 0.00066
O21 0.00126 -0.00128 -0.00066
O22 0.00189 -0.00063 -0.00037
O23 -0.00170 -0.00374 -0.00605
O24 0.00042 0.00102 -0.00051
O25 0.00078 -0.00116 0.00091
O26 -0.00167 0.00141 0.00044
O27 -0.00010 0.00056 0.00076
O28 0.00381 -0.00047 0.00457
O29 0.00061 0.00023 -0.00047
O30 0.00007 0.00107 0.00025
O31 -0.00113 0.00032 0.00223
O32 0.00124 -0.00020 0.00018
O33 0.00018 0.00026 -0.00173
O34 -0.00088 -0.00026 0.00121
O35 0.00000 -0.00073 0.00018
O36 -0.01017 -0.00953 -0.00708
O37 -0.00177 0.00024 0.00033
O38 -0.00301 0.00560 0.00162
Co1 0.05139 -0.05211 -0.04003
Co2 -0.00018 0.00028 0.00141
Co3 0.00095 -0.00037 -0.00074
Co4 -0.00023 -0.00114 -0.00060
Co5 0.00274 0.00131 -0.00062
Co6 -0.00074 0.00009 -0.00170
Co7 -0.00089 0.00088 -0.00004
Co8 0.00453 -0.00692 -0.00033
Co9 0.00040 -0.00060 -0.00075
Co10 0.00205 -0.00022 0.00236
Co11 0.00024 0.00015 -0.00076
Co12 -0.00127 0.00209 0.00089
Co13 -0.00106 -0.00164 0.00103
Co14 0.01806 -0.03690 0.00274
Co15 0.01932 -0.06023 0.03339
Co16 0.00018 0.00029 -0.00034
Co17 -0.00535 0.00564 0.00057
Co18 0.00129 -0.00084 0.00000
Co19 0.00009 0.00005 -0.00061
Co20 -0.00241 0.00582 0.00092
Co21 0.00084 -0.00069 0.00229
Co22 -0.00139 -0.00065 0.00180
Co23 -0.00251 -0.00120 -0.00066
Co24 -0.00042 0.00211 -0.00023
Pb1 -0.00057 -0.00163 0.00120
Pb2 -0.00053 -0.00151 -0.00347

O7 moved by 0.00007 -0.00152 0.01492; energy -168482.924047
O1 -0.00199 -0.00031 0.00031
O2 -0.00079 0.00402 -0.02862
O3 -0.00145 -0.00027 0.00008
O4 0.00095 0.00005 0.00153
O5 0.00291 0.01258 0.01288
O6 -0.00050 -0.00016 0.00175
O7 0.00040 0.02146 -0.36096
O8 0.00183 0.00068 -0.00217
O9 -0.00122 0.00246 0.00300
O10 -0.00065 0.00027 0.00150
O11 0.00087 0.00002 -0.00457
O12 -0.00039 -0.00052 0.00199
O13 -0.00013 -0.00009 0.00227
O14 0.00062 0.00049 0.00369
O15 0.00821 -0.00003 -0.01823
O16 0.00036 0.00002 0.00238
O17 0.00189 0.00038 0.00089
O18 0.01750 -0.01141 0.01806
O19 -0.00167 -0.00819 -0.01925
O20 0.00047 0.00060 0.00295
O21 0.00055 -0.00159 0.00115
O22 0.00179 0.00011 0.00092
O23 -0.00099 0.01122 0.00638
O24 0.00033 0.00100 0.00209
O25 0.00088 -0.00088 0.00341
O26 -0.01083 -0.00639 0.00766
O27 -0.00009 0.00060 0.00342
O28 0.00994 -0.00533 0.00743
O29 0.00019 0.00054 0.00132
O30 0.00012 0.00129 0.00338
O31 -0.00063 0.00091 0.00314
O32 0.00108 -0.00033 0.00134
O33 -0.00062 0.00013 0.00231
O34 -0.00140 0.00013 0.00204
O35 -0.00040 -0.00096 0.00223
O36 -0.00707 0.00462 -0.01991
O37 -0.00161 -0.00083 0.00349
O38 -0.01530 -0.00989 0.01976
Co1 -0.02288 0.01037 0.07408
Co2 0.00036 -0.00045 -0.00017
Co3 0.00089 0.00007 -0.00243
Co4 0.00053 -0.00513 -0.00405
Co5 0.00294 0.00095 -0.00310
Co6 -0.00095 -0.00040 -0.00354
Co7 0.00424 0.00254 -0.00397
Co8 -0.00022 -0.00069 0.12433
Co9 0.00078 -0.00102 -0.00254
Co10 -0.00360 0.00214 -0.00211
Co11 0.00061 0.00033 -0.00370
Co12 0.00040 -0.00022 0.00706
Co13 -0.00160 -0.00204 -0.00040
Co14 0.02386 0.00689 0.08125
Co15 -0.00170 -0.03015 0.08249
Co16 -0.00006 0.00025 -0.00558
Co17 -0.00398 0.00201 0.00193
Co18 0.00121 -0.00076 -0.00287
Co19 0.00003 0.00002 -0.00377
Co20 0.00022 0.00116 0.01873
Co21 0.00106 -0.00040 -0.00201
Co22 -0.00056 -0.00160 -0.00398
Co23 -0.00189 -0.00143 -0.00358
Co24 -0.00101 0.00288 -0.00170
Pb1 -0.00062 -0.00135 -0.00461
Pb2 -0.00115 -0.00044 -0.00678

O7 moved by -0.00007 0.00152 -0.01492; energy -168482.924111
O1 -0.00079 -0.00016 -0.00187
O2 -0.00013 -0.00351 0.02776
O3 0.00011 0.00087 -0.00216
O4 -0.00174 0.00059 -0.00247
O5 0.00009 -0.01456 -0.01339
O6 -0.00026 0.00002 -0.00239
O7 0.00082 -0.02132 0.35692
O8 0.00060 0.00022 -0.00207
O9 -0.00146 0.00076 -0.00350
O10 -0.00019 -0.00062 -0.00063
O11 0.00093 -0.00046 0.00302
O12 -0.00038 -0.00045 -0.00269
O13 -0.00008 0.00122 0.00017
O14 -0.00049 0.00028 -0.00257
O15 -0.00693 -0.00011 0.01952
O16 -0.00051 -0.00025 -0.00215
O17 -0.00003 -0.00075 -0.00292
O18 -0.01462 0.01041 -0.01758
O19 0.00302 0.00572 0.01898
O20 -0.00028 -0.00010 -0.00163
O21 0.00192 -0.00100 -0.00234
O22 0.00191 0.00100 -0.00158
O23 -0.00033 -0.01073 -0.00770
O24 0.00051 0.00112 -0.00314
O25 0.00076 -0.00118 -0.00153
O26 0.00963 0.00579 -0.00718
O27 -0.00018 0.00047 -0.00170
O28 -0.00998 0.00608 -0.00850
O29 0.00020 0.00084 -0.00224
O30 0.00036 0.00039 -0.00284
O31 -0.00195 -0.00031 0.00146
O32 0.00105 -0.00029 -0.00142
O33 0.00082 0.00023 -0.00523
O34 -0.00001 -0.00069 0.00036
O35 0.00039 -0.00053 -0.00183
O36 0.00526 -0.00437 0.01991
O37 -0.00186 0.00121 -0.00259
O38 0.01696 0.01018 -0.01520
Co1 0.02129 -0.00981 -0.08112
Co2 -0.00070 0.00102 0.00296
Co3 0.00092 -0.00076 0.00105
Co4 0.00087 0.00555 0.00407
Co5 0.00253 0.00106 0.00222
Co6 -0.00039 0.00040 0.00021
Co7 -0.00420 -0.00363 0.00342
Co8 0.00089 0.00163 -0.11406
Co9 0.00010 -0.00037 0.00112
Co10 0.00486 -0.00291 0.00528
Co11 -0.00013 -0.00004 0.00219
Co12 0.00060 -0.00029 -0.00730
Co13 -0.00053 -0.00124 0.00245
Co14 -0.02659 -0.00741 -0.07909
Co15 0.00110 0.03380 -0.08576
Co16 0.00042 0.00032 0.00489
Co17 -0.00011 -0.00070 0.00038
Co18 0.00136 -0.00091 0.00278
Co19 0.00014 0.00010 0.00250
Co20 0.00037 -0.00051 -0.01747
Co21 0.00063 -0.00098 0.00640
Co22 -0.00212 0.00032 0.00723
Co23 -0.00270 -0.00106 0.00173
Co24 0.00017 0.00132 0.00124
Pb1 -0.00059 -0.00197 0.00671
Pb2 -0.00126 0.00104 0.00093

O8 moved by 0.01500 -0.00001 0.00010; energy -168482.925265
O1 -0.00109 0.00451 -0.00017
O2 -0.00047 0.00036 -0.00013
O3 0.01716 0.00744 -0.00765
O4 -0.00035 0.00029 -0.00024
O5 0.00161 -0.00054 0.00008
O6 0.00133 0.00803 0.01273
O7 0.00053 0.00075 0.00093
O8 -0.20284 0.00850 -0.02119
O9 -0.00170 0.00194 -0.00233
O10 -0.00045 -0.00023 0.00064
O11 0.00091 -0.00020 -0.00011
O12 -0.00023 -0.00007 0.00061
O13 -0.00006 0.00042 0.00159
O14 -0.00006 0.00047 0.00112
O15 0.00084 -0.00014 0.00121
O16 -0.00541 -0.00064 0.00163
O17 0.00043 -0.01610 -0.00972
O18 0.00187 -0.00084 0.00067
O19 0.00057 -0.00137 0.00042
O20 0.00602 -0.00108 -0.01230
O21 0.00312 -0.00062 0.00211
O22 0.00185 0.00052 -0.00009
O23 -0.00066 0.00016 -0.00001
O24 0.00061 0.00100 0.00015
O25 0.00104 -0.00110 0.00210
O26 -0.00047 -0.00022 0.00088
O27 -0.00038 0.00065 0.00189
O28 -0.00014 0.00042 0.00009
O29 0.00023 0.00071 -0.00017
O30 0.00023 0.00090 0.00076
O31 -0.00120 0.00041 0.00262
O32 0.00110 -0.00034 0.00039
O33 0.00029 -0.00012 -0.00089
O34 -0.00087 -0.00022 0.00153
O35 -0.02659 -0.01369 0.00836
O36 -0.00102 0.00027 0.00048
O37 -0.00147 0.00009 -0.00039
O38 0.00028 0.00008 0.00263
Co1 -0.00170 0.00062 -0.00306
Co2 0.09248 -0.02462 0.05152
Co3 0.00109 -0.00016 -0.00124
Co4 0.00068 -0.00008 -0.00075
Co5 0.00271 0.00099 -0.00091
Co6 -0.00082 -0.00020 -0.00229
Co7 0.00029 -0.00035 -0.00094
Co8 0.00039 0.00037 -0.00131
Co9 0.00066 -0.00075 -0.00130
Co10 0.00042 -0.00032 0.00086
Co11 -0.00097 0.00087 -0.00104
Co12 0.00051 -0.00027 -0.00106
Co13 0.06716 0.01912 -0.03331
Co14 -0.00044 0.00026 0.00157
Co15 -0.00027 0.00024 -0.00068
Co16 0.00205 -0.00002 -0.00177
Co17 -0.00204 0.00071 0.00078
Co18 0.00049 0.00104 0.00099
Co19 0.00019 -0.00041 -0.00357
Co20 0.00029 0.00033 -0.00090
Co21 0.00085 -0.00118 0.00375
Co22 -0.00153 0.00004 0.00079
Co23 -0.00234 -0.00123 -0.00153
Co24 0.04614 0.00625 0.00928
Pb1 0.00040 -0.00203 -0.00060
Pb2 -0.00118 0.00037 -0.00348

O8 moved by -0.01500 0.00001 -0.00010; energy -168482.925231
O1 -0.00154 -0.00500 -0.00155
O2 -0.00044 0.00040 -0.00074
O3 -0.01849 -0.00719 0.00587
O4 -0.00039 0.00034 -0.00071
O5 0.00159 -0.00096 -0.00026
O6 -0.00216 -0.00857 -0.01380
O7 0.00053 0.00071 -0.00031
O8 0.20437 -0.00180 0.00905
O9 -0.00102 0.00121 0.00181
O10 -0.00042 -0.00015 0.00021
O11 0.00089 -0.00024 -0.00145
O12 -0.00048 -0.00088 -0.00122
O13 -0.00014 0.00073 0.00092
O14 0.00018 0.00028 -0.00008
O15 0.00080 -0.00017 0.00001
O16 0.00522 0.00073 -0.00175
O17 0.00157 0.01622 0.00780
O18 0.00151 -0.00062 0.00034
O19 0.00055 -0.00131 -0.00076
O20 -0.00564 0.00156 0.01372
O21 -0.00061 -0.00195 -0.00338
O22 0.00187 0.00058 -0.00056
O23 -0.00064 0.00017 -0.00149
O24 0.00021 0.00111 -0.00115
O25 0.00055 -0.00091 -0.00011
O26 -0.00054 -0.00025 -0.00060
O27 0.00013 0.00034 -0.00005
O28 -0.00009 0.00043 -0.00138
O29 0.00017 0.00067 -0.00080
O30 0.00026 0.00077 -0.00030
O31 -0.00141 0.00019 0.00208
O32 0.00102 -0.00027 -0.00043
O33 -0.00007 0.00048 -0.00213
O34 -0.00053 -0.00034 0.00097
O35 0.02685 0.01120 -0.00683
O36 -0.00094 0.00024 -0.00069
O37 -0.00201 0.00032 0.00120
O38 0.00063 0.00025 0.00231
Co1 -0.00145 0.00056 -0.00228
Co2 -0.08721 0.02234 -0.04444
Co3 0.00070 -0.00046 -0.00022
Co4 0.00072 0.00057 0.00089
Co5 0.00275 0.00100 0.00002
Co6 -0.00057 0.00016 -0.00112
Co7 -0.00029 -0.00080 0.00051
Co8 0.00038 0.00039 0.00044
Co9 0.00026 -0.00068 -0.00019
Co10 0.00089 -0.00048 0.00241
Co11 0.00160 -0.00053 -0.00050
Co12 0.00050 -0.00026 0.00067
Co13 -0.07407 -0.02435 0.03831
Co14 -0.00066 0.00017 0.00233
Co15 -0.00028 0.00047 0.00008
Co16 -0.00181 0.00056 0.00121
Co17 -0.00205 0.00059 0.00152
Co18 0.00216 -0.00259 -0.00110
Co19 -0.00001 0.00050 0.00197
Co20 0.00028 0.00032 0.00191
Co21 0.00066 -0.00014 0.00062
Co22 -0.00114 -0.00130 0.00257
Co23 -0.00235 -0.00124 -0.00042
Co24 -0.04746 -0.00215 -0.00956
Pb1 -0.00162 -0.00133 0.00281
Pb2 -0.00120 0.00031 -0.00219

O8 moved by -0.00741 0.01304 -0.00005; energy -168482.925165
O1 0.00950 0.00509 -0.00944
O2 -0.00045 0.00038 -0.00048
O3 -0.01281 -0.01000 0.00699
O4 -0.00036 0.00032 -0.00052
O5 0.00160 -0.00078 -0.00012
O6 0.00460 -0.00916 -0.00108
O7 0.00053 0.00073 0.00021
O8 0.10380 -0.18865 -0.00458
O9 0.00088 0.00082 -0.00067
O10 -0.00043 -0.00018 0.00038
O11 0.00091 -0.00022 -0.00088
O12 0.00001 -0.00095 -0.00056
O13 -0.00015 0.00064 0.00115
O14 0.00004 0.00050 0.00039
O15 0.00081 -0.00016 0.00052
O16 0.00650 0.00608 -0.01446
O17 -0.01164 0.02221 -0.00023
O18 0.00166 -0.00071 0.00048
O19 0.00056 -0.00134 -0.00026
O20 -0.00890 -0.00300 0.01531
O21 0.00094 -0.00195 -0.00124
O22 0.00187 0.00057 -0.00036
O23 -0.00065 0.00016 -0.00087
O24 0.00025 0.00135 -0.00048
O25 0.00046 -0.00107 0.00051
O26 -0.00051 -0.00024 0.00002
O27 0.00020 0.00072 0.00097
O28 -0.00011 0.00043 -0.00076
O29 0.00016 0.00069 -0.00054
O30 0.00017 0.00072 0.00007
O31 -0.00130 0.00027 0.00232
O32 0.00105 -0.00032 -0.00009
O33 0.00021 0.00011 -0.00174
O34 -0.00065 -0.00023 0.00122
O35 0.00457 0.00195 0.00623
O36 -0.00097 0.00025 -0.00019
O37 -0.00260 0.00059 0.00124
O38 0.00048 0.00018 0.00244
Co1 -0.00156 0.00058 -0.00261
Co2 -0.06176 0.05911 -0.04154
Co3 0.00079 -0.00033 -0.00059
Co4 0.00070 0.00029 0.00018
Co5 0.00273 0.00098 -0.00036
Co6 -0.00068 0.00008 -0.00161
Co7 -0.00003 -0.00059 -0.00010
Co8 0.00038 0.00038 -0.00030
Co9 0.00044 -0.00063 -0.00068
Co10 0.00070 -0.00042 0.00178
Co11 0.00098 -0.00208 -0.00107
Co12 0.00051 -0.00026 -0.00006
Co13 -0.01779 0.02907 0.00129
Co14 -0.00057 0.00021 0.00201
Co15 -0.00027 0.00038 -0.00024
Co16 -0.00129 0.00243 0.00045
Co17 -0.00204 0.00064 0.00122
Co18 0.00231 -0.00500 0.00165
Co19 -0.00056 0.00105 -0.00098
Co20 0.00028 0.00032 0.00073
Co21 0.00026 0.00061 0.00202
Co22 -0.00151 -0.00064 0.00224
Co23 -0.00237 -0.00124 -0.00087
Co24 -0.01737 0.09013 0.03918
Pb1 -0.00122 -0.00125 0.00009
Pb2 -0.00120 0.00034 -0.00273

O8 moved by 0.00741 -0.01304 0.00005; energy -168482.925203
O1 -0.01007 -0.00483 0.00631
O2 -0.00046 0.00037 -0.00038
O3 0.01134 0.01092 -0.00892
O4 -0.00038 0.00030 -0.00042
O5 0.00160 -0.00071 -0.00007
O6 -0.00758 0.00995 -0.00297
O7 0.00053 0.00073 0.00041
O8 -0.10639 0.18055 -0.01345
O9 -0.00385 0.00235 0.00013
O10 -0.00044 -0.00020 0.00047
O11 0.00089 -0.00022 -0.00068
O12 -0.00061 0.00002 0.00027
O13 -0.00004 0.00050 0.00137
O14 0.00007 0.00025 0.00067
O15 0.00082 -0.00015 0.00071
O16 -0.00641 -0.00597 0.01494
O17 0.01715 -0.02231 0.00034
O18 0.00173 -0.00076 0.00053
O19 0.00056 -0.00135 -0.00007
O20 0.00857 0.00386 -0.01290
O21 0.00153 -0.00055 0.00001
O22 0.00185 0.00053 -0.00029
O23 -0.00063 0.00017 -0.00063
O24 0.00058 0.00071 -0.00084
O25 0.00091 -0.00068 0.00164
O26 -0.00051 -0.00022 0.00027
O27 -0.00053 0.00004 0.00079
O28 -0.00013 0.00041 -0.00051
O29 0.00024 0.00069 -0.00041
O30 0.00030 0.00103 0.00048
O31 -0.00132 0.00035 0.00237
O32 0.00110 -0.00026 0.00007
O33 0.00004 0.00024 -0.00133
O34 -0.00078 -0.00040 0.00129
O35 -0.00476 0.00138 -0.00149
O36 -0.00099 0.00026 0.00000
O37 -0.00092 0.00030 -0.00058
O38 0.00042 0.00015 0.00249
Co1 -0.00160 0.00059 -0.00274
Co2 0.06754 -0.06285 0.04941
Co3 0.00099 -0.00014 -0.00092
Co4 0.00075 0.00019 -0.00004
Co5 0.00274 0.00102 -0.00055
Co6 -0.00080 -0.00018 -0.00178
Co7 0.00002 -0.00058 -0.00033
Co8 0.00039 0.00038 -0.00059
Co9 0.00056 -0.00092 -0.00083
Co10 0.00059 -0.00037 0.00148
Co11 0.00001 0.00246 -0.00013
Co12 0.00051 -0.00027 -0.00034
Co13 0.01547 -0.03183 0.00002
Co14 -0.00054 0.00022 0.00188
Co15 -0.00027 0.00034 -0.00036
Co16 0.00124 -0.00238 -0.00067
Co17 -0.00204 0.00066 0.00107
Co18 0.00036 0.00372 -0.00225
Co19 0.00114 -0.00089 -0.00121
Co20 0.00028 0.00032 0.00027
Co21 0.00066 -0.00325 0.00183
Co22 -0.00079 -0.00067 0.00097
Co23 -0.00231 -0.00123 -0.00108
Co24 0.01297 -0.07995 -0.03186
Pb1 -0.00005 -0.00226 0.00210
Pb2 -0.00119 0.00034 -0.00296

O8 moved by 0.00007 -0.00152 0.01492; energy -168482.925146
O1 0.00161 -0.00125 -0.00499
O2 -0.00045 0.00038 -0.00046
O3 0.00401 0.00658 -0.00791
O4 -0.00037 0.00032 -0.00051
O5 0.00160 -0.00077 -0.00011
O6 0.00989 0.00832 0.02080
O7 0.00053 0.00073 0.00024
O8 -0.01417 0.01761 -0.21599
O9 -0.00504 -0.00010 0.00004
O10 -0.00042 -0.00019 0.00039
O11 0.00092 -0.00021 -0.00082
O12 -0.00054 -0.00049 -0.00041
O13 -0.00016 0.00059 0.00120
O14 0.00021 0.00070 0.00047
O15 0.00081 -0.00016 0.00055
O16 -0.00347 -0.01258 0.01747
O17 -0.00667 -0.00975 -0.01185
O18 0.00167 -0.00072 0.00049
O19 0.00056 -0.00134 -0.00023
O20 -0.01198 0.00290 0.01648
O21 0.00484 -0.00058 0.00298
O22 0.00186 0.00056 -0.00036
O23 -0.00067 0.00018 -0.00084
O24 0.00068 0.00126 0.00035
O25 0.00137 -0.00165 0.00053
O26 -0.00052 -0.00024 0.00007
O27 -0.00028 0.00139 0.00071
O28 -0.00011 0.00040 -0.00074
O29 0.00022 0.00075 -0.00045
O30 0.00029 0.00057 -0.00032
O31 -0.00128 0.00027 0.00235
O32 0.00111 -0.00038 -0.00005
O33 0.00036 -0.00017 -0.00153
O34 -0.00066 -0.00020 0.00122
O35 0.01521 0.00907 -0.02569
O36 -0.00097 0.00025 -0.00016
O37 -0.00075 0.00055 0.00067
O38 0.00047 0.00018 0.00245
Co1 -0.00156 0.00059 -0.00263
Co2 0.03532 -0.02322 0.07968
Co3 0.00089 -0.00063 -0.00075
Co4 0.00064 0.00033 0.00011
Co5 0.00271 0.00098 -0.00036
Co6 -0.00039 0.00014 -0.00169
Co7 -0.00002 -0.00054 -0.00016
Co8 0.00038 0.00038 -0.00034
Co9 0.00026 -0.00053 -0.00085
Co10 0.00068 -0.00045 0.00177
Co11 -0.00225 -0.00052 -0.00106
Co12 0.00051 -0.00026 -0.00012
Co13 -0.03705 -0.02698 0.06267
Co14 -0.00056 0.00021 0.00199
Co15 -0.00027 0.00037 -0.00026
Co16 0.00142 0.00046 -0.00374
Co17 -0.00205 0.00065 0.00119
Co18 0.00171 0.00064 -0.00008
Co19 -0.00025 0.00036 0.00003
Co20 0.00028 0.00032 0.00066
Co21 -0.00016 0.00006 0.00280
Co22 -0.00330 0.00057 0.00230
Co23 -0.00235 -0.00124 -0.00091
Co24 0.00664 0.02751 0.06896
Pb1 0.00032 -0.00232 -0.00253
Pb2 -0.00119 0.00034 -0.00275

O8 moved by -0.00007 0.00152 -0.01492; energy -168482.925257
O1 -0.00309 0.00098 0.00256
O2 -0.00046 0.00038 -0.00040
O3 -0.00564 -0.00558 0.00559
O4 -0.00037 0.00031 -0.00044
O5 0.00160 -0.00072 -0.00008
O6 -0.01130 -0.00738 -0.02240
O7 0.00053 0.00073 0.00037
O8 0.01584 -0.01823 0.20255
O9 0.00238 0.00325 -0.00044
O10 -0.00044 -0.00019 0.00046
O11 0.00088 -0.00023 -0.00074
O12 -0.00010 -0.00044 -0.00012
O13 -0.00004 0.00055 0.00131
O14 -0.00010 0.00003 0.00057
O15 0.00082 -0.00015 0.00067
O16 0.00359 0.01198 -0.01671
O17 0.01005 0.00896 0.01062
O18 0.00171 -0.00075 0.00052
O19 0.00056 -0.00135 -0.00011
O20 0.01132 -0.00213 -0.01404
O21 -0.00245 -0.00196 -0.00437
O22 0.00186 0.00054 -0.00030
O23 -0.00062 0.00015 -0.00066
O24 0.00015 0.00083 -0.00143
O25 0.00017 -0.00028 0.00149
O26 -0.00050 -0.00022 0.00022
O27 0.00000 -0.00047 0.00109
O28 -0.00013 0.00045 -0.00054
O29 0.00018 0.00063 -0.00052
O30 0.00020 0.00112 0.00079
O31 -0.00133 0.00034 0.00234
O32 0.00103 -0.00023 0.00001
O33 -0.00017 0.00056 -0.00148
O34 -0.00075 -0.00037 0.00128
O35 -0.01555 -0.00871 0.02770
O36 -0.00098 0.00025 -0.00004
O37 -0.00280 -0.00002 0.00013
O38 0.00043 0.00015 0.00248
Co1 -0.00159 0.00059 -0.00271
Co2 -0.03252 0.02190 -0.07389
Co3 0.00089 0.00005 -0.00072
Co4 0.00077 0.00015 0.00003
Co5 0.00276 0.00102 -0.00054
Co6 -0.00102 -0.00020 -0.00171
Co7 0.00002 -0.00061 -0.00028
Co8 0.00039 0.00038 -0.00055
Co9 0.00068 -0.00093 -0.00064
Co10 0.00062 -0.00035 0.00151
Co11 0.00298 0.00090 -0.00039
Co12 0.00050 -0.00027 -0.00027
Co13 0.03296 0.02272 -0.05905
Co14 -0.00054 0.00022 0.00191
Co15 -0.00027 0.00035 -0.00034
Co16 -0.00137 -0.00011 0.00329
Co17 -0.00204 0.00066 0.00111
Co18 0.00097 -0.00220 -0.00011
Co19 0.00050 -0.00021 -0.00181
Co20 0.00029 0.00032 0.00035
Co21 0.00139 -0.00186 0.00150
Co22 0.00076 -0.00190 0.00100
Co23 -0.00234 -0.00123 -0.00103
Co24 -0.00845 -0.02151 -0.06649
Pb1 -0.00155 -0.00104 0.00487
Pb2 -0.00120 0.00034 -0.00292

O9 moved by 0.01500 -0.00001 0.00010; energy -168482.925386
O1 -0.00747 -0.00716 -0.01430
O2 -0.00046 0.00038 -0.00040
O3 0.00030 -0.00343 0.00122
O4 -0.00039 0.00033 -0.00048
O5 0.00160 -0.00074 -0.00003
O6 -0.00017 -0.00006 0.00079
O7 0.00054 0.00072 0.00044
O8 0.00093 0.00305 -0.00553
O9 -0.18452 0.00262 0.03156
O10 -0.00042 -0.00020 0.00042
O11 0.00037 -0.00056 -0.00027
O12 -0.00051 -0.00049 -0.00040
O13 -0.00014 0.00056 0.00121
O14 0.00011 0.00076 -0.00107
O15 0.00076 -0.00018 0.00074
O16 0.00203 -0.00116 0.00118
O17 0.00685 0.00326 0.00801
O18 0.00169 -0.00072 0.00056
O19 0.00053 -0.00131 -0.00004
O20 -0.00071 -0.00052 0.00011
O21 0.01020 -0.01556 0.00137
O22 0.00187 0.00057 -0.00033
O23 -0.00062 0.00043 -0.00084
O24 0.00046 0.00095 -0.00039
O25 0.00090 -0.00102 0.00085
O26 -0.00087 -0.00038 -0.00018
O27 -0.00019 0.00066 0.00070
O28 -0.00003 0.00053 -0.00036
O29 0.00147 -0.00008 0.00208
O30 -0.00510 0.00094 0.00493
O31 -0.00129 0.00028 0.00229
O32 0.00106 -0.00031 -0.00005
O33 -0.00433 0.00339 0.00251
O34 -0.00068 -0.00026 0.00117
O35 0.00253 0.00001 0.00117
O36 -0.00096 0.00026 0.00001
O37 0.03932 0.01708 0.00378
O38 0.00046 0.00017 0.00252
Co1 -0.00161 0.00060 -0.00275
Co2 0.00136 -0.00115 0.00036
Co3 0.00092 -0.00039 -0.00071
Co4 0.00364 -0.00012 -0.00105
Co5 0.00272 0.00102 -0.00043
Co6 -0.00057 -0.00003 -0.00162
Co7 -0.00030 -0.00142 -0.00116
Co8 0.00015 0.00049 -0.00030
Co9 0.00037 -0.00066 -0.00066
Co10 0.00082 0.00075 -0.00021
Co11 -0.00031 0.00076 -0.00128
Co12 0.00049 -0.00028 -0.00055
Co13 -0.00247 -0.00006 0.00112
Co14 -0.00052 0.00022 0.00188
Co15 -0.00028 0.00033 -0.00036
Co16 0.00070 -0.00029 -0.00040
Co17 -0.00204 0.00065 0.00115
Co18 0.00619 0.00051 0.00976
Co19 0.00005 0.00022 -0.00059
Co20 0.00053 0.00027 0.00041
Co21 0.06518 0.01975 0.02099
Co22 0.06851 -0.01173 -0.05410
Co23 -0.00235 -0.00123 -0.00097
Co24 -0.00020 0.00448 -0.00062
Pb1 -0.00481 -0.01577 -0.01004
Pb2 -0.00120 0.00027 -0.00283

O9 moved by -0.01500 0.00001 -0.00010; energy -168482.925494
O1 0.00428 0.00744 0.01281
O2 -0.00046 0.00038 -0.00048
O3 -0.00126 0.00267 -0.00207
O4 -0.00036 0.00030 -0.00048
O5 0.00160 -0.00076 -0.00016
O6 -0.00065 -0.00013 -0.00185
O7 0.00052 0.00074 0.00017
O8 0.00160 -0.00234 0.00124
O9 0.17210 -0.00289 -0.03334
O10 -0.00045 -0.00018 0.00042
O11 0.00138 0.00012 -0.00130
O12 -0.00026 -0.00051 -0.00019
O13 -0.00006 0.00059 0.00129
O14 0.00001 0.00011 0.00205
O15 0.00088 -0.00013 0.00047
O16 -0.00233 0.00113 -0.00084
O17 -0.00118 -0.00210 -0.00776
O18 0.00168 -0.00074 0.00044
O19 0.00059 -0.00137 -0.00031
O20 0.00105 0.00084 0.00154
O21 -0.00748 0.01209 -0.00221
O22 0.00186 0.00053 -0.00034
O23 -0.00064 -0.00007 -0.00070
O24 0.00038 0.00117 -0.00060
O25 0.00074 -0.00103 0.00110
O26 -0.00017 -0.00010 0.00042
O27 -0.00007 0.00044 0.00110
O28 -0.00022 0.00031 -0.00095
O29 -0.00104 0.00146 -0.00300
O30 0.00545 0.00074 -0.00432
O31 -0.00132 0.00033 0.00240
O32 0.00108 -0.00031 -0.00001
O33 0.00494 -0.00327 -0.00622
O34 -0.00072 -0.00031 0.00132
O35 -0.00255 -0.00133 -0.00099
O36 -0.00100 0.00024 -0.00023
O37 -0.04174 -0.01522 -0.00428
O38 0.00045 0.00017 0.00241
Co1 -0.00154 0.00058 -0.00259
Co2 -0.00196 0.00134 0.00266
Co3 0.00088 -0.00026 -0.00074
Co4 -0.00202 0.00068 0.00132
Co5 0.00273 0.00098 -0.00045
Co6 -0.00080 0.00002 -0.00177
Co7 0.00028 0.00013 0.00085
Co8 0.00062 0.00027 -0.00054
Co9 0.00054 -0.00076 -0.00082
Co10 0.00046 -0.00158 0.00347
Co11 0.00086 -0.00058 -0.00030
Co12 0.00052 -0.00025 0.00016
Co13 0.00003 -0.00307 0.00051
Co14 -0.00059 0.00021 0.00202
Co15 -0.00027 0.00039 -0.00023
Co16 -0.00043 0.00088 -0.00053
Co17 -0.00205 0.00065 0.00116
Co18 -0.00524 -0.00021 -0.00953
Co19 0.00015 -0.00010 -0.00070
Co20 0.00003 0.00037 0.00062
Co21 -0.05930 -0.02019 -0.01230
Co22 -0.06711 0.00981 0.05288
Co23 -0.00235 -0.00124 -0.00095
Co24 -0.00197 0.00000 0.00016
Pb1 0.00312 0.01249 0.01188
Pb2 -0.00118 0.00040 -0.00282

O9 moved by -0.00741 0.01304 -0.00005; energy -168482.925948
O1 0.00305 0.01101 0.02198
O2 -0.00047 0.00036 -0.00012
O3 -0.00705 0.00066 -0.00764
O4 -0.00035 0.00030 -0.00025
O5 0.00161 -0.00053 0.00011
O6 -0.00058 -0.00028 0.00034
O7 0.00052 0.00075 0.00097
O8 0.00173 -0.00141 -0.00195
O9 0.08982 -0.07863 -0.05022
O10 -0.00044 -0.00023 0.00064
O11 0.00116 -0.00030 -0.00027
O12 -0.00035 -0.00059 0.00024
O13 -0.00009 0.00042 0.00152
O14 0.00037 0.00054 -0.00134
O15 0.00087 -0.00011 0.00126
O16 -0.00274 0.00086 -0.00111
O17 0.00418 -0.00634 -0.00040
O18 0.00187 -0.00083 0.00070
O19 0.00059 -0.00141 0.00043
O20 0.00065 0.00201 0.00277
O21 -0.01431 0.02573 -0.00671
O22 0.00186 0.00054 -0.00009
O23 -0.00055 -0.00045 0.00007
O24 0.00029 0.00125 0.00019
O25 0.00097 -0.00133 0.00152
O26 -0.00031 0.00003 0.00107
O27 0.00000 0.00064 0.00166
O28 0.00005 0.00082 0.00026
O29 -0.00080 0.00115 -0.00316
O30 0.00433 0.00536 0.00730
O31 -0.00116 0.00040 0.00258
O32 0.00107 -0.00031 0.00030
O33 0.00265 -0.00333 -0.00395
O34 -0.00083 -0.00018 0.00150
O35 0.00080 -0.00012 0.00019
O36 -0.00105 0.00028 0.00053
O37 -0.00835 0.00124 -0.00410
O38 0.00028 0.00008 0.00266
Co1 -0.00171 0.00062 -0.00310
Co2 0.00025 -0.00008 0.00088
Co3 0.00086 -0.00027 -0.00106
Co4 0.00030 -0.00120 -0.00084
Co5 0.00273 0.00099 -0.00090
Co6 -0.00083 0.00006 -0.00215
Co7 -0.00061 0.00101 0.00067
Co8 0.00051 0.00034 -0.00170
Co9 0.00060 -0.00075 -0.00123
Co10 0.00069 0.00075 0.00214
Co11 0.00089 -0.00096 -0.00164
Co12 0.00052 -0.00029 -0.00099
Co13 0.00014 -0.00462 0.00044
Co14 -0.00043 0.00027 0.00153
Co15 -0.00027 0.00022 -0.00072
Co16 -0.00063 0.00166 -0.00186
Co17 -0.00204 0.00071 0.00078
Co18 -0.00644 0.00708 -0.00074
Co19 0.00022 -0.00004 -0.00127
Co20 0.00020 0.00039 -0.00112
Co21 -0.02206 0.02833 0.00055
Co22 -0.04064 0.01445 0.04091
Co23 -0.00235 -0.00122 -0.00151
Co24 -0.00118 0.00175 -0.00125
Pb1 -0.00679 -0.00759 0.00814
Pb2 -0.00119 0.00034 -0.00347

O9 moved by 0.00741 -0.01304 0.00005; energy -168482.925906
O1 -0.00592 -0.01163 -0.02332
O2 -0.00044 0.00040 -0.00077
O3 0.00565 -0.00003 0.00559
O4 -0.00039 0.00033 -0.00072
O5 0.00159 -0.00097 -0.00030
O6 -0.00019 0.00016 -0.00094
O7 0.00054 0.00071 -0.00038
O8 0.00075 0.00236 -0.00226
O9 -0.09160 0.07899 0.05095
O10 -0.00043 -0.00014 0.00020
O11 0.00063 -0.00013 -0.00131
O12 -0.00041 -0.00040 -0.00089
O13 -0.00012 0.00073 0.00097
O14 -0.00016 0.00008 0.00243
O15 0.00076 -0.00020 -0.00007
O16 0.00264 -0.00112 0.00142
O17 -0.00240 0.00601 -0.00172
O18 0.00150 -0.00062 0.00030
O19 0.00053 -0.00127 -0.00079
O20 -0.00046 -0.00144 -0.00135
O21 0.01697 -0.02826 0.00551
O22 0.00187 0.00056 -0.00058
O23 -0.00073 0.00079 -0.00161
O24 0.00055 0.00087 -0.00116
O25 0.00068 -0.00073 0.00042
O26 -0.00070 -0.00051 -0.00082
O27 -0.00027 0.00044 0.00012
O28 -0.00031 0.00002 -0.00159
O29 0.00120 0.00024 0.00219
O30 -0.00383 -0.00376 -0.00698
O31 -0.00145 0.00019 0.00211
O32 0.00105 -0.00031 -0.00037
O33 -0.00233 0.00363 0.00064
O34 -0.00057 -0.00038 0.00098
O35 -0.00079 -0.00137 0.00021
O36 -0.00091 0.00023 -0.00076
O37 0.00468 -0.00098 0.00492
O38 0.00063 0.00025 0.00227
Co1 -0.00144 0.00055 -0.00222
Co2 -0.00067 0.00065 0.00193
Co3 0.00094 -0.00039 -0.00038
Co4 0.00117 0.00175 0.00107
Co5 0.00273 0.00101 0.00004
Co6 -0.00052 -0.00008 -0.00124
Co7 0.00063 -0.00224 -0.00106
Co8 0.00026 0.00042 0.00086
Co9 0.00030 -0.00065 -0.00023
Co10 0.00058 -0.00159 0.00115
Co11 -0.00039 0.00127 0.00007
Co12 0.00049 -0.00024 0.00064
Co13 -0.00221 0.00136 0.00166
Co14 -0.00068 0.00016 0.00239
Co15 -0.00028 0.00050 0.00014
Co16 0.00097 -0.00110 0.00102
Co17 -0.00205 0.00059 0.00154
Co18 0.00669 -0.00618 0.00140
Co19 -0.00006 0.00017 -0.00006
Co20 0.00037 0.00026 0.00219
Co21 0.02394 -0.02965 0.00390
Co22 0.03927 -0.01518 -0.03952
Co23 -0.00234 -0.00125 -0.00041
Co24 0.00038 0.00239 0.00075
Pb1 0.00532 0.00437 -0.00599
Pb2 -0.00119 0.00033 -0.00217

O9 moved by 0.00007 -0.00152 0.01492; energy -168482.925556
O1 0.00188 0.01561 0.01187
O2 -0.00052 0.00028 0.00108
O3 0.00651 -0.00366 0.00195
O4 -0.00028 0.00023 0.00064
O5 0.00164 0.00027 0.00083
O6 -0.00074 -0.00044 0.00165
O7 0.00055 0.00080 0.00347
O8 -0.00084 -0.00115 -0.00192
O9 0.02637 -0.02917 -0.16527
O10 -0.00047 -0.00039 0.00147
O11 0.00095 -0.00056 0.00238
O12 -0.00037 -0.00050 0.00241
O13 -0.00015 -0.00009 0.00264
O14 -0.00740 -0.00016 0.00324
O15 0.00094 -0.00005 0.00367
O16 0.00153 -0.00010 0.00227
O17 0.00921 0.00231 -0.00267
O18 0.00257 -0.00124 0.00140
O19 0.00058 -0.00153 0.00279
O20 0.00062 0.00138 0.00293
O21 0.00161 -0.00231 -0.00440
O22 0.00182 0.00047 0.00081
O23 -0.00101 -0.00034 0.00307
O24 0.00024 0.00096 0.00277
O25 0.00087 -0.00096 0.00393
O26 -0.00044 0.00019 0.00379
O27 0.00005 0.00058 0.00395
O28 0.00018 0.00081 0.00362
O29 0.00144 -0.00014 0.00099
O30 -0.00285 0.01081 0.01640
O31 -0.00060 0.00076 0.00349
O32 0.00103 -0.00025 0.00165
O33 0.00461 -0.00298 -0.00814
O34 -0.00134 0.00017 0.00243
O35 -0.00097 -0.00152 0.00305
O36 -0.00120 0.00034 0.00288
O37 -0.01381 -0.00008 -0.01607
O38 -0.00037 -0.00025 0.00333
Co1 -0.00219 0.00074 -0.00469
Co2 0.00150 -0.00159 -0.00065
Co3 0.00088 0.00022 -0.00275
Co4 0.00149 -0.00217 -0.00410
Co5 0.00270 0.00096 -0.00268
Co6 -0.00116 -0.00037 -0.00389
Co7 0.00052 -0.00014 -0.00264
Co8 0.00040 0.00032 -0.00509
Co9 0.00093 -0.00106 -0.00283
Co10 0.00096 0.00117 -0.00294
Co11 0.00109 0.00054 -0.00430
Co12 0.00054 -0.00031 -0.00452
Co13 -0.00189 -0.00260 0.00295
Co14 0.00002 0.00044 0.00000
Co15 -0.00026 -0.00024 -0.00224
Co16 -0.00041 0.00016 -0.00655
Co17 -0.00202 0.00094 -0.00063
Co18 -0.00057 -0.00316 0.02050
Co19 -0.00004 -0.00005 -0.00472
Co20 0.00034 0.00038 -0.00680
Co21 0.01597 0.00915 0.06867
Co22 -0.04756 0.01656 0.06589
Co23 -0.00237 -0.00117 -0.00360
Co24 -0.00081 0.00427 -0.00179
Pb1 0.00136 -0.01154 0.01097
Pb2 -0.00119 0.00038 -0.00590

O9 moved by -0.00007 0.00152 -0.01492; energy -168482.925586
O1 -0.00469 -0.01510 -0.01299
O2 -0.00039 0.00047 -0.00195
O3 -0.00737 0.00358 -0.00309
O4 -0.00046 0.00040 -0.00160
O5 0.00156 -0.00178 -0.00100
O6 -0.00006 0.00021 -0.00266
O7 0.00051 0.00066 -0.00286
O8 0.00336 0.00185 -0.00247
O9 -0.03821 0.03181 0.16410
O10 -0.00039 0.00001 -0.00064
O11 0.00082 0.00011 -0.00395
O12 -0.00040 -0.00050 -0.00303
O13 -0.00005 0.00124 -0.00017
O14 0.00769 0.00123 -0.00248
O15 0.00069 -0.00026 -0.00247
O16 -0.00181 0.00003 -0.00198
O17 -0.00493 -0.00184 0.00171
O18 0.00080 -0.00022 -0.00039
O19 0.00054 -0.00115 -0.00314
O20 -0.00028 -0.00090 -0.00138
O21 0.00101 -0.00070 0.00368
O22 0.00191 0.00063 -0.00148
O23 -0.00025 0.00069 -0.00461
O24 0.00060 0.00117 -0.00380
O25 0.00077 -0.00109 -0.00199
O26 -0.00059 -0.00067 -0.00356
O27 -0.00033 0.00050 -0.00218
O28 -0.00043 0.00003 -0.00495
O29 -0.00105 0.00153 -0.00191
O30 0.00309 -0.00946 -0.01627
O31 -0.00201 -0.00016 0.00118
O32 0.00110 -0.00036 -0.00172
O33 -0.00398 0.00302 0.00454
O34 -0.00006 -0.00075 0.00004
O35 0.00090 0.00016 -0.00287
O36 -0.00075 0.00016 -0.00309
O37 0.01029 0.00090 0.01608
O38 0.00128 0.00059 0.00161
Co1 -0.00096 0.00044 -0.00065
Co2 -0.00200 0.00183 0.00367
Co3 0.00092 -0.00088 0.00132
Co4 0.00005 0.00270 0.00435
Co5 0.00276 0.00103 0.00182
Co6 -0.00021 0.00035 0.00052
Co7 -0.00059 -0.00108 0.00233
Co8 0.00037 0.00043 0.00426
Co9 -0.00003 -0.00035 0.00138
Co10 0.00034 -0.00195 0.00626
Co11 -0.00052 -0.00033 0.00278
Co12 0.00047 -0.00022 0.00415
Co13 -0.00045 -0.00055 -0.00113
Co14 -0.00112 -0.00002 0.00390
Co15 -0.00029 0.00095 0.00165
Co16 0.00070 0.00042 0.00569
Co17 -0.00207 0.00036 0.00295
Co18 0.00280 0.00191 -0.02049
Co19 0.00026 0.00015 0.00343
Co20 0.00023 0.00026 0.00786
Co21 -0.01111 -0.00972 -0.06049
Co22 0.04968 -0.01886 -0.06560
Co23 -0.00232 -0.00130 0.00169
Co24 -0.00112 0.00011 0.00157
Pb1 -0.00295 0.00795 -0.00974
Pb2 -0.00119 0.00027 0.00027

O10 moved by 0.01500 -0.00001 0.00010; energy -168482.926342
O1 -0.00138 -0.00023 -0.00079
O2 -0.00425 -0.00047 0.00123
O3 -0.00066 0.00031 -0.00106
O4 0.02127 -0.03787 -0.00267
O5 -0.00533 -0.00137 0.00087
O6 -0.00034 -0.00006 -0.00033
O7 0.00132 0.00093 0.00009
O8 0.00120 0.00044 -0.00211
O9 -0.00134 0.00159 -0.00031
O10 -0.05691 0.01172 0.00086
O11 0.00091 -0.00022 -0.00079
O12 0.00047 -0.00035 -0.00082
O13 0.00038 0.00060 0.00017
O14 0.00006 0.00038 0.00050
O15 0.00143 0.00049 0.00144
O16 -0.00008 -0.00009 0.00008
O17 0.00091 -0.00020 -0.00105
O18 0.01486 0.01085 0.01690
O19 -0.00010 -0.00130 0.00013
O20 0.00011 0.00025 0.00058
O21 0.00125 -0.00129 -0.00062
O22 0.02480 0.03229 0.00265
O23 -0.00065 0.00015 -0.00075
O24 0.00113 0.00101 -0.00071
O25 0.00136 -0.00164 0.00125
O26 -0.00049 -0.00023 0.00012
O27 -0.00055 0.00054 0.00059
O28 -0.00010 0.00042 -0.00058
O29 0.00021 0.00069 -0.00049
O30 0.00024 0.00083 0.00021
O31 0.01332 -0.00886 0.02063
O32 -0.00189 -0.00078 -0.00063
O33 0.00011 0.00018 -0.00153
O34 0.01400 0.00854 -0.01576
O35 0.00002 -0.00074 0.00015
O36 0.00007 -0.00030 -0.00036
O37 -0.00174 0.00021 0.00039
O38 0.01504 -0.01288 -0.01566
Co1 -0.00045 -0.00172 -0.00133
Co2 -0.00017 0.00030 0.00142
Co3 -0.00823 -0.00022 -0.00015
Co4 0.00069 0.00025 0.00007
Co5 0.01008 0.00044 0.00044
Co6 -0.00038 0.00201 0.00020
Co7 -0.00001 -0.00057 -0.00021
Co8 0.00048 0.00041 -0.00043
Co9 0.00050 -0.00244 -0.00101
Co10 0.00066 -0.00042 0.00166
Co11 0.00028 0.00010 -0.00064
Co12 0.00074 -0.00029 -0.00011
Co13 -0.00105 -0.00163 0.00105
Co14 0.00003 0.00258 -0.00097
Co15 -0.00977 0.00022 -0.00146
Co16 -0.00014 0.00027 -0.00022
Co17 0.02878 0.00073 0.00020
Co18 0.00129 -0.00084 0.00000
Co19 0.00025 0.00003 -0.00057
Co20 -0.00018 0.00039 0.00039
Co21 0.00084 -0.00070 0.00227
Co22 -0.00136 -0.00062 0.00173
Co23 -0.02448 -0.00388 -0.00158
Co24 -0.00041 0.00209 -0.00021
Pb1 -0.00061 -0.00167 0.00115
Pb2 -0.03589 0.00159 -0.00355

O10 moved by -0.01500 0.00001 -0.00010; energy -168482.926357
O1 -0.00139 -0.00022 -0.00072
O2 0.00335 0.00140 -0.00225
O3 -0.00067 0.00027 -0.00101
O4 -0.02199 0.03924 0.00165
O5 0.00849 -0.00002 -0.00122
O6 -0.00043 -0.00009 -0.00024
O7 -0.00024 0.00051 0.00050
O8 0.00123 0.00045 -0.00212
O9 -0.00137 0.00159 -0.00024
O10 0.05688 -0.01515 -0.00012
O11 0.00089 -0.00022 -0.00079
O12 -0.00125 -0.00060 0.00020
O13 -0.00057 0.00063 0.00239
O14 0.00006 0.00038 0.00051
O15 0.00019 -0.00078 -0.00024
O16 -0.00007 -0.00012 0.00022
O17 0.00098 -0.00017 -0.00095
O18 -0.01131 -0.01214 -0.01558
O19 0.00123 -0.00138 -0.00050
O20 0.00009 0.00024 0.00081
O21 0.00126 -0.00128 -0.00061
O22 -0.02120 -0.03055 -0.00332
O23 -0.00065 0.00018 -0.00079
O24 -0.00028 0.00110 -0.00024
O25 0.00029 -0.00041 0.00074
O26 -0.00053 -0.00023 0.00014
O27 0.00028 0.00053 0.00122
O28 -0.00014 0.00043 -0.00074
O29 0.00019 0.00069 -0.00049
O30 0.00024 0.00083 0.00022
O31 -0.01595 0.00953 -0.01626
O32 0.00404 0.00027 0.00063
O33 0.00011 0.00018 -0.00152
O34 -0.01530 -0.00901 0.01798
O35 -0.00002 -0.00074 0.00030
O36 -0.00202 0.00083 0.00011
O37 -0.00177 0.00021 0.00042
O38 -0.01422 0.01338 0.02097
Co1 -0.00271 0.00290 -0.00389
Co2 -0.00016 0.00023 0.00134
Co3 0.01003 -0.00045 -0.00139
Co4 0.00071 0.00025 0.00010
Co5 -0.00468 0.00145 -0.00123
Co6 -0.00101 -0.00206 -0.00367
Co7 0.00000 -0.00059 -0.00019
Co8 0.00029 0.00035 -0.00040
Co9 0.00042 0.00105 -0.00057
Co10 0.00065 -0.00039 0.00165
Co11 0.00021 0.00019 -0.00098
Co12 0.00027 -0.00024 -0.00025
Co13 -0.00109 -0.00167 0.00095
Co14 -0.00112 -0.00217 0.00497
Co15 0.00921 0.00045 0.00100
Co16 0.00050 0.00030 -0.00064
Co17 -0.03285 0.00034 0.00218
Co18 0.00129 -0.00084 -0.00010
Co19 -0.00007 0.00009 -0.00080
Co20 0.00075 0.00026 0.00068
Co21 0.00087 -0.00066 0.00215
Co22 -0.00133 -0.00062 0.00168
Co23 0.01963 0.00263 -0.00038
Co24 -0.00045 0.00215 -0.00031
Pb1 -0.00062 -0.00167 0.00111
Pb2 0.03294 -0.00109 -0.00204

O10 moved by -0.00741 0.01304 -0.00005; energy -168482.924030
O1 -0.00136 -0.00022 -0.00080
O2 0.00063 0.01623 -0.02523
O3 -0.00063 0.00032 -0.00109
O4 -0.05066 0.06899 0.00696
O5 0.00599 -0.00076 0.00736
O6 -0.00039 -0.00011 -0.00042
O7 0.00040 0.00058 0.00078
O8 0.00119 0.00043 -0.00212
O9 -0.00136 0.00154 -0.00044
O10 0.04004 -0.39713 -0.01448
O11 0.00090 -0.00022 -0.00101
O12 -0.00078 0.00015 0.00051
O13 0.00021 0.00477 -0.00406
O14 0.00005 0.00035 0.00032
O15 0.00128 -0.00078 -0.00035
O16 -0.00011 -0.00012 0.00006
O17 0.00091 -0.00021 -0.00108
O18 -0.00379 -0.00891 -0.00595
O19 0.00092 -0.00210 -0.00085
O20 0.00010 0.00019 0.00066
O21 0.00130 -0.00127 -0.00071
O22 0.02837 0.02705 0.00388
O23 -0.00063 0.00017 -0.00098
O24 -0.00068 0.00164 -0.00209
O25 0.00005 -0.00110 0.00056
O26 -0.00048 -0.00022 -0.00006
O27 0.00011 -0.00019 0.00091
O28 -0.00013 0.00042 -0.00094
O29 0.00020 0.00069 -0.00057
O30 0.00025 0.00083 0.00004
O31 -0.01433 0.00146 -0.01282
O32 0.00233 0.01367 0.02237
O33 0.00012 0.00018 -0.00174
O34 -0.00102 -0.00715 0.00458
O35 0.00002 -0.00070 0.00020
O36 -0.00232 0.00116 -0.00080
O37 -0.00177 0.00027 0.00025
O38 -0.00833 0.00591 0.01435
Co1 -0.00818 0.00517 -0.00289
Co2 -0.00021 0.00032 0.00146
Co3 0.00567 -0.00858 -0.00070
Co4 0.00073 0.00034 0.00031
Co5 -0.00131 0.01918 -0.02362
Co6 0.00645 0.00316 -0.00207
Co7 -0.00006 -0.00064 0.00001
Co8 0.00037 0.00034 -0.00008
Co9 -0.00661 0.00449 -0.00055
Co10 0.00071 -0.00043 0.00186
Co11 0.00017 0.00024 -0.00058
Co12 0.00042 -0.00033 -0.00079
Co13 -0.00104 -0.00163 0.00104
Co14 0.00501 0.00203 0.00382
Co15 0.00478 -0.00723 0.00042
Co16 0.00047 0.00053 -0.00061
Co17 -0.01843 0.05652 0.03167
Co18 0.00129 -0.00084 0.00009
Co19 -0.00007 -0.00011 -0.00055
Co20 0.00044 0.00034 0.00116
Co21 0.00084 -0.00069 0.00242
Co22 -0.00138 -0.00057 0.00200
Co23 -0.00116 0.20086 0.00396
Co24 -0.00039 0.00207 -0.00020
Pb1 -0.00061 -0.00169 0.00141
Pb2 0.01562 0.00127 -0.00414

O10 moved by 0.00741 -0.01304 0.00005; energy -168482.923976
O1 -0.00141 -0.00022 -0.00071
O2 -0.00171 -0.01572 0.02512
O3 -0.00070 0.00027 -0.00098
O4 0.05044 -0.06753 -0.00771
O5 -0.00262 -0.00040 -0.00712
O6 -0.00037 -0.00004 -0.00015
O7 0.00063 0.00090 -0.00020
O8 0.00124 0.00046 -0.00212
O9 -0.00134 0.00164 -0.00011
O10 -0.03918 0.40865 0.01449
O11 0.00090 -0.00022 -0.00057
O12 0.00001 -0.00115 -0.00115
O13 -0.00043 -0.00356 0.00670
O14 0.00007 0.00041 0.00069
O15 0.00036 0.00044 0.00157
O16 -0.00004 -0.00009 0.00024
O17 0.00098 -0.00016 -0.00091
O18 0.00675 0.00721 0.00656
O19 0.00018 -0.00058 0.00053
O20 0.00010 0.00031 0.00073
O21 0.00121 -0.00130 -0.00052
O22 -0.02486 -0.02614 -0.00455
O23 -0.00066 0.00016 -0.00054
O24 0.00151 0.00048 0.00115
O25 0.00159 -0.00099 0.00141
O26 -0.00053 -0.00025 0.00032
O27 -0.00039 0.00126 0.00089
O28 -0.00010 0.00043 -0.00037
O29 0.00019 0.00069 -0.00040
O30 0.00023 0.00084 0.00040
O31 0.01217 -0.00105 0.01768
O32 -0.00035 -0.01449 -0.02308
O33 0.00010 0.00018 -0.00131
O34 -0.00090 0.00656 -0.00177
O35 -0.00003 -0.00078 0.00024
O36 0.00036 -0.00069 0.00059
O37 -0.00174 0.00015 0.00057
O38 0.00960 -0.00574 -0.00962
Co1 0.00508 -0.00405 -0.00241
Co2 -0.00013 0.00021 0.00131
Co3 -0.00388 0.00819 -0.00086
Co4 0.00068 0.00016 -0.00015
Co5 0.00711 -0.01470 0.02046
Co6 -0.00786 -0.00326 -0.00136
Co7 0.00005 -0.00051 -0.00042
Co8 0.00041 0.00042 -0.00077
Co9 0.00758 -0.00604 -0.00101
Co10 0.00060 -0.00038 0.00145
Co11 0.00032 0.00005 -0.00104
Co12 0.00061 -0.00021 0.00043
Co13 -0.00111 -0.00167 0.00096
Co14 -0.00612 -0.00164 0.00002
Co15 -0.00533 0.00818 -0.00101
Co16 -0.00012 0.00004 -0.00024
Co17 0.01439 -0.05095 -0.02661
Co18 0.00128 -0.00083 -0.00018
Co19 0.00024 0.00023 -0.00082
Co20 0.00012 0.00030 -0.00011
Co21 0.00086 -0.00067 0.00200
Co22 -0.00131 -0.00067 0.00141
Co23 -0.00516 -0.22217 -0.00615
Co24 -0.00047 0.00217 -0.00032
Pb1 -0.00061 -0.00165 0.00084
Pb2 -0.01843 -0.00055 -0.00141

O10 moved by 0.00007 -0.00152 0.01492; energy -168482.925473
O1 -0.00159 -0.00023 -0.00031
O2 0.00006 -0.01635 0.01475
O3 -0.00093 0.00006 -0.00061
O4 0.01072 -0.01037 -0.01300
O5 0.00215 -0.00515 -0.00325
O6 -0.00044 -0.00015 0.00068
O7 0.00028 -0.00029 0.00119
O8 0.00144 0.00051 -0.00215
O9 -0.00136 0.00185 0.00083
O10 -0.00032 0.02549 -0.17238
O11 0.00089 -0.00027 0.00034
O12 0.00054 -0.00155 0.00126
O13 -0.00049 0.00017 0.00307
O14 0.00014 0.00052 0.00160
O15 0.00060 0.00009 0.00240
O16 0.00010 -0.00002 0.00113
O17 0.00133 0.00003 -0.00025
O18 0.01228 0.00943 0.01400
O19 0.00011 -0.00156 0.00074
O20 0.00023 0.00037 0.00165
O21 0.00104 -0.00138 -0.00005
O22 -0.00656 -0.00715 -0.01250
O23 -0.00066 0.00012 0.00045
O24 0.00113 0.00118 0.00150
O25 0.00029 -0.00159 0.00337
O26 -0.00042 -0.00009 0.00138
O27 -0.00011 0.00105 0.00222
O28 -0.00014 0.00049 0.00050
O29 0.00013 0.00068 -0.00004
O30 0.00017 0.00085 0.00127
O31 0.01935 -0.00961 0.02534
O32 -0.00002 0.01033 0.00621
O33 0.00005 0.00021 -0.00024
O34 -0.01778 -0.00773 0.01747
O35 -0.00016 -0.00079 0.00103
O36 -0.00016 0.00135 0.00255
O37 -0.00176 -0.00012 0.00140
O38 -0.01533 0.01370 0.02148
Co1 -0.00028 0.00167 -0.00799
Co2 0.00003 -0.00007 0.00074
Co3 -0.00053 0.00317 -0.00477
Co4 0.00065 -0.00029 -0.00117
Co5 0.00215 -0.01421 0.04039
Co6 -0.00267 -0.00216 -0.00716
Co7 0.00043 -0.00026 -0.00141
Co8 0.00036 0.00026 -0.00197
Co9 0.00269 -0.00362 -0.00654
Co10 0.00024 -0.00018 0.00039
Co11 0.00040 0.00014 -0.00230
Co12 0.00044 0.00010 -0.00218
Co13 -0.00130 -0.00181 0.00041
Co14 -0.00143 0.00051 -0.00325
Co15 0.00101 -0.00017 -0.00510
Co16 -0.00004 0.00050 -0.00289
Co17 -0.00233 0.03021 0.05091
Co18 0.00126 -0.00081 -0.00106
Co19 0.00012 -0.00019 -0.00207
Co20 0.00042 -0.00013 -0.00226
Co21 0.00097 -0.00055 0.00074
Co22 -0.00105 -0.00093 -0.00008
Co23 -0.00300 -0.01737 0.01908
Co24 -0.00071 0.00246 -0.00088
Pb1 -0.00064 -0.00158 -0.00060
Pb2 -0.00193 0.00112 0.01598

O10 moved by -0.00007 0.00152 -0.01492; energy -168482.925447
O1 -0.00118 -0.00022 -0.00121
O2 -0.00095 0.01661 -0.01525
O3 -0.00040 0.00053 -0.00146
O4 -0.01142 0.01071 0.01219
O5 0.00102 0.00381 0.00293
O6 -0.00032 0.00001 -0.00126
O7 0.00079 0.00173 -0.00064
O8 0.00099 0.00037 -0.00209
O9 -0.00135 0.00133 -0.00138
O10 -0.00045 -0.03459 0.17431
O11 0.00091 -0.00017 -0.00193
O12 -0.00133 0.00060 -0.00192
O13 0.00028 0.00122 -0.00072
O14 -0.00002 0.00024 -0.00060
O15 0.00103 -0.00039 -0.00120
O16 -0.00025 -0.00019 -0.00084
O17 0.00056 -0.00040 -0.00175
O18 -0.00880 -0.01064 -0.01282
O19 0.00102 -0.00112 -0.00109
O20 -0.00003 0.00013 -0.00027
O21 0.00147 -0.00119 -0.00118
O22 0.01029 0.00810 0.01194
O23 -0.00063 0.00021 -0.00199
O24 -0.00029 0.00092 -0.00247
O25 0.00138 -0.00045 -0.00144
O26 -0.00059 -0.00038 -0.00113
O27 -0.00016 0.00003 -0.00043
O28 -0.00010 0.00036 -0.00182
O29 0.00026 0.00070 -0.00094
O30 0.00031 0.00081 -0.00084
O31 -0.02268 0.01037 -0.02138
O32 0.00216 -0.01120 -0.00634
O33 0.00017 0.00015 -0.00282
O34 0.01692 0.00723 -0.01547
O35 0.00015 -0.00069 -0.00059
O36 -0.00178 -0.00084 -0.00276
O37 -0.00175 0.00054 -0.00059
O38 0.01592 -0.01305 -0.01623
Co1 -0.00290 -0.00055 0.00267
Co2 -0.00037 0.00061 0.00203
Co3 0.00238 -0.00392 0.00341
Co4 0.00075 0.00079 0.00135
Co5 0.00350 0.01913 -0.04368
Co6 0.00134 0.00217 0.00383
Co7 -0.00045 -0.00090 0.00101
Co8 0.00041 0.00050 0.00114
Co9 -0.00183 0.00225 0.00513
Co10 0.00108 -0.00063 0.00293
Co11 0.00009 0.00015 0.00070
Co12 0.00058 -0.00063 0.00182
Co13 -0.00084 -0.00148 0.00160
Co14 0.00035 -0.00014 0.00715
Co15 -0.00153 0.00097 0.00454
Co16 0.00040 0.00006 0.00205
Co17 -0.00153 -0.02617 -0.04647
Co18 0.00131 -0.00087 0.00098
Co19 0.00005 0.00032 0.00071
Co20 0.00015 0.00077 0.00333
Co21 0.00074 -0.00082 0.00369
Co22 -0.00164 -0.00032 0.00351
Co23 -0.00184 0.01801 -0.02145
Co24 -0.00016 0.00177 0.00037
Pb1 -0.00058 -0.00176 0.00287
Pb2 -0.00054 -0.00053 -0.02175

O11 moved by 0.01500 -0.00001 0.00010; energy -168482.925151
O1 -0.00126 -0.00030 -0.00081
O2 -0.00001 0.00047 -0.00045
O3 -0.00070 0.00048 -0.00104
O4 -0.00041 0.00033 -0.00052
O5 0.00146 -0.00082 -0.00013
O6 -0.00039 -0.00006 -0.00029
O7 0.00030 0.00074 0.00024
O8 0.00123 0.00046 -0.00210
O9 -0.00185 0.00161 -0.00018
O10 -0.00042 -0.00018 0.00042
O11 -0.21756 0.00475 -0.00682
O12 -0.00038 -0.00049 -0.00035
O13 -0.00010 0.00058 0.00124
O14 -0.00881 -0.00022 -0.00085
O15 0.00318 0.00243 -0.00400
O16 -0.00006 -0.00013 0.00012
O17 0.00073 -0.00028 -0.00120
O18 0.00166 -0.00079 0.00048
O19 -0.00167 -0.00151 -0.00027
O20 0.00009 0.00027 0.00066
O21 0.00054 -0.00154 0.00120
O22 0.00184 0.00053 -0.00032
O23 0.02710 0.00086 0.00184
O24 0.00042 0.00106 -0.00051
O25 0.00082 -0.00103 0.00095
O26 0.00218 -0.01234 0.00648
O27 -0.00014 0.00054 0.00086
O28 0.00245 0.01723 -0.01011
O29 0.00249 -0.00195 -0.00361
O30 0.00487 0.00713 -0.01172
O31 -0.00132 0.00029 0.00233
O32 0.00106 -0.00031 -0.00005
O33 0.00814 -0.00925 0.01732
O34 -0.00069 -0.00028 0.00124
O35 -0.00003 -0.00077 0.00022
O36 0.00129 -0.00251 0.00436
O37 -0.00130 0.00128 -0.00071
O38 0.00043 0.00020 0.00252
Co1 -0.00085 -0.00066 -0.00204
Co2 -0.00016 0.00038 0.00142
Co3 0.00091 -0.00033 -0.00071
Co4 0.04388 -0.00089 -0.00052
Co5 0.00273 0.00099 -0.00041
Co6 -0.00068 -0.00001 -0.00167
Co7 0.06595 0.01305 0.03336
Co8 -0.00353 -0.00003 -0.00055
Co9 0.00044 -0.00069 -0.00072
Co10 0.07197 -0.01649 -0.02666
Co11 0.00024 0.00015 -0.00076
Co12 0.00866 -0.00030 -0.00027
Co13 -0.00104 -0.00163 0.00103
Co14 0.00011 0.00150 0.00142
Co15 -0.00175 0.00039 -0.00027
Co16 0.00018 0.00028 -0.00035
Co17 -0.00203 0.00065 0.00117
Co18 0.00166 -0.00062 0.00008
Co19 0.00008 0.00006 -0.00065
Co20 -0.00425 0.00090 0.00057
Co21 0.00041 -0.00108 0.00266
Co22 0.00137 -0.00189 0.00073
Co23 -0.00225 -0.00122 -0.00091
Co24 -0.00032 0.00204 -0.00021
Pb1 -0.00571 -0.00142 0.00061
Pb2 -0.00120 0.00033 -0.00278

O11 moved by -0.01500 0.00001 -0.00010; energy -168482.925125
O1 -0.00151 -0.00015 -0.00071
O2 -0.00090 0.00029 -0.00042
O3 -0.00063 0.00010 -0.00102
O4 -0.00033 0.00030 -0.00044
O5 0.00174 -0.00069 -0.00006
O6 -0.00038 -0.00008 -0.00028
O7 0.00077 0.00071 0.00033
O8 0.00120 0.00043 -0.00214
O9 -0.00085 0.00156 -0.00037
O10 -0.00044 -0.00020 0.00042
O11 0.21936 -0.01218 -0.00356
O12 -0.00038 -0.00049 -0.00028
O13 -0.00010 0.00057 0.00126
O14 0.00904 0.00054 0.00137
O15 -0.00155 -0.00273 0.00515
O16 -0.00008 -0.00008 0.00018
O17 0.00116 -0.00009 -0.00080
O18 0.00171 -0.00068 0.00053
O19 0.00279 -0.00111 0.00003
O20 0.00011 0.00022 0.00073
O21 0.00198 -0.00101 -0.00243
O22 0.00188 0.00057 -0.00034
O23 -0.02868 -0.00019 -0.00305
O24 0.00042 0.00106 -0.00044
O25 0.00083 -0.00103 0.00102
O26 -0.00313 0.01170 -0.00631
O27 -0.00013 0.00054 0.00093
O28 -0.00274 -0.01651 0.00866
O29 -0.00188 0.00442 0.00363
O30 -0.00436 -0.00544 0.01223
O31 -0.00129 0.00031 0.00236
O32 0.00106 -0.00031 -0.00001
O33 -0.00791 0.00955 -0.02019
O34 -0.00071 -0.00028 0.00125
O35 0.00002 -0.00072 0.00023
O36 -0.00323 0.00300 -0.00462
O37 -0.00224 -0.00086 0.00153
O38 0.00049 0.00013 0.00241
Co1 -0.00233 0.00184 -0.00329
Co2 -0.00018 0.00016 0.00135
Co3 0.00089 -0.00032 -0.00075
Co4 -0.04241 0.00171 0.00086
Co5 0.00273 0.00100 -0.00047
Co6 -0.00068 -0.00001 -0.00173
Co7 -0.06063 -0.01157 -0.03056
Co8 0.00431 0.00084 -0.00029
Co9 0.00046 -0.00072 -0.00076
Co10 -0.07617 0.01863 0.03348
Co11 0.00025 0.00014 -0.00085
Co12 -0.00764 0.00005 0.00090
Co13 -0.00111 -0.00167 0.00098
Co14 -0.00119 -0.00107 0.00248
Co15 0.00120 0.00033 -0.00031
Co16 0.00018 0.00028 -0.00051
Co17 -0.00206 0.00065 0.00114
Co18 0.00091 -0.00105 -0.00021
Co19 0.00009 0.00006 -0.00072
Co20 0.00482 -0.00029 0.00048
Co21 0.00129 -0.00029 0.00176
Co22 -0.00407 0.00065 0.00273
Co23 -0.00244 -0.00125 -0.00102
Co24 -0.00054 0.00220 -0.00030
Pb1 0.00451 -0.00190 0.00170
Pb2 -0.00119 0.00034 -0.00287

O11 moved by -0.00741 0.01304 -0.00005; energy -168482.925064
O1 -0.00150 -0.00019 -0.00070
O2 -0.00075 0.00077 -0.00046
O3 -0.00069 0.00015 -0.00099
O4 -0.00034 0.00030 -0.00045
O5 0.00166 -0.00071 -0.00007
O6 -0.00038 -0.00007 -0.00025
O7 0.00068 0.00040 0.00048
O8 0.00122 0.00045 -0.00212
O9 -0.00140 0.00132 -0.00064
O10 -0.00044 -0.00019 0.00038
O11 0.11905 -0.19417 -0.00592
O12 -0.00038 -0.00049 -0.00028
O13 -0.00010 0.00057 0.00127
O14 0.00536 0.01028 0.01686
O15 0.00197 -0.00176 0.00051
O16 -0.00008 -0.00009 0.00020
O17 0.00102 -0.00012 -0.00082
O18 0.00163 -0.00086 0.00054
O19 0.00165 0.00218 0.00493
O20 0.00010 0.00022 0.00072
O21 0.00183 -0.00031 -0.00162
O22 0.00189 0.00058 -0.00033
O23 -0.01544 -0.00515 -0.00975
O24 0.00042 0.00106 -0.00044
O25 0.00083 -0.00103 0.00102
O26 -0.01394 0.02146 0.00164
O27 -0.00013 0.00054 0.00094
O28 0.00995 0.00941 0.00632
O29 -0.00433 0.00656 0.00121
O30 0.00387 -0.00340 -0.00075
O31 -0.00130 0.00031 0.00237
O32 0.00106 -0.00031 -0.00002
O33 -0.01151 -0.00071 -0.01801
O34 -0.00070 -0.00028 0.00126
O35 0.00001 -0.00073 0.00025
O36 -0.00443 0.00127 -0.00483
O37 -0.00151 -0.00069 0.00201
O38 0.00060 -0.00002 0.00243
Co1 -0.00307 0.00050 -0.00322
Co2 -0.00016 0.00020 0.00133
Co3 0.00090 -0.00032 -0.00075
Co4 -0.02118 0.06392 -0.02675
Co5 0.00272 0.00098 -0.00046
Co6 -0.00069 -0.00002 -0.00173
Co7 -0.01845 0.03746 -0.00090
Co8 0.00220 -0.00227 -0.00053
Co9 0.00046 -0.00071 -0.00076
Co10 -0.05130 0.05500 0.03463
Co11 0.00024 0.00015 -0.00086
Co12 -0.00375 0.00769 -0.00070
Co13 -0.00110 -0.00167 0.00097
Co14 0.00022 -0.00112 0.00186
Co15 0.00045 0.00174 0.00021
Co16 0.00018 0.00028 -0.00052
Co17 -0.00206 0.00066 0.00119
Co18 0.00100 -0.00098 -0.00011
Co19 0.00009 0.00006 -0.00073
Co20 0.00246 -0.00430 0.00036
Co21 0.00145 -0.00030 0.00185
Co22 -0.00278 0.00196 0.00217
Co23 -0.00243 -0.00122 -0.00099
Co24 -0.00048 0.00217 -0.00032
Pb1 0.00086 -0.00683 0.00073
Pb2 -0.00118 0.00036 -0.00288

O11 moved by 0.00741 -0.01304 0.00005; energy -168482.925083
O1 -0.00127 -0.00026 -0.00082
O2 -0.00017 -0.00001 -0.00042
O3 -0.00064 0.00043 -0.00108
O4 -0.00040 0.00033 -0.00051
O5 0.00155 -0.00079 -0.00012
O6 -0.00039 -0.00008 -0.00033
O7 0.00038 0.00106 0.00009
O8 0.00121 0.00044 -0.00212
O9 -0.00131 0.00185 0.00009
O10 -0.00043 -0.00019 0.00046
O11 -0.11132 0.19721 -0.00492
O12 -0.00038 -0.00049 -0.00035
O13 -0.00010 0.00057 0.00124
O14 -0.00527 -0.00953 -0.01570
O15 -0.00040 0.00140 0.00079
O16 -0.00006 -0.00012 0.00010
O17 0.00087 -0.00025 -0.00117
O18 0.00175 -0.00061 0.00046
O19 -0.00054 -0.00484 -0.00533
O20 0.00010 0.00028 0.00067
O21 0.00068 -0.00224 0.00038
O22 0.00183 0.00053 -0.00033
O23 0.01430 0.00553 0.00812
O24 0.00042 0.00106 -0.00052
O25 0.00082 -0.00103 0.00094
O26 0.01260 -0.02193 -0.00110
O27 -0.00014 0.00054 0.00086
O28 -0.01014 -0.00852 -0.00776
O29 0.00383 -0.00592 -0.00112
O30 -0.00310 0.00521 0.00086
O31 -0.00131 0.00029 0.00233
O32 0.00106 -0.00031 -0.00004
O33 0.01168 0.00113 0.01506
O34 -0.00070 -0.00028 0.00123
O35 -0.00001 -0.00075 0.00020
O36 0.00248 -0.00077 0.00456
O37 -0.00202 0.00111 -0.00118
O38 0.00031 0.00036 0.00250
Co1 -0.00009 0.00070 -0.00211
Co2 -0.00017 0.00034 0.00144
Co3 0.00090 -0.00034 -0.00070
Co4 0.02328 -0.06966 0.03050
Co5 0.00274 0.00101 -0.00042
Co6 -0.00067 -0.00001 -0.00167
Co7 0.01816 -0.03871 0.00057
Co8 -0.00148 0.00302 -0.00029
Co9 0.00044 -0.00070 -0.00072
Co10 0.04738 -0.05230 -0.02773
Co11 0.00025 0.00014 -0.00075
Co12 0.00454 -0.00836 0.00129
Co13 -0.00104 -0.00163 0.00104
Co14 -0.00132 0.00154 0.00204
Co15 -0.00099 -0.00104 -0.00079
Co16 0.00018 0.00029 -0.00034
Co17 -0.00203 0.00064 0.00112
Co18 0.00157 -0.00071 -0.00001
Co19 0.00009 0.00006 -0.00064
Co20 -0.00188 0.00493 0.00070
Co21 0.00027 -0.00106 0.00257
Co22 0.00008 -0.00320 0.00127
Co23 -0.00226 -0.00125 -0.00094
Co24 -0.00038 0.00207 -0.00020
Pb1 -0.00205 0.00346 0.00155
Pb2 -0.00120 0.00031 -0.00278

O11 moved by 0.00007 -0.00152 0.01492; energy -168482.924159
O1 -0.00206 -0.00033 0.00050
O2 -0.00028 0.00002 0.00171
O3 -0.00157 -0.00035 0.00032
O4 -0.00048 0.00037 0.00057
O5 0.00173 -0.00030 0.00057
O6 -0.00051 -0.00016 0.00197
O7 0.00036 0.00113 -0.00341
O8 0.00187 0.00070 -0.00214
O9 -0.00081 0.00251 0.00300
O10 -0.00044 -0.00045 0.00152
O11 -0.00038 0.02168 -0.34328
O12 -0.00043 -0.00053 0.00215
O13 -0.00013 -0.00013 0.00241
O14 0.00061 0.01520 0.01676
O15 -0.00808 -0.00526 0.00715
O16 0.00038 0.00003 0.00260
O17 0.00194 0.00043 0.00110
O18 0.00205 -0.00117 0.00132
O19 0.00066 0.00887 0.00650
O20 0.00049 0.00060 0.00314
O21 -0.00017 -0.00181 0.00172
O22 0.00178 0.00058 0.00085
O23 -0.00172 -0.00808 -0.01943
O24 0.00033 0.00097 0.00233
O25 0.00090 -0.00101 0.00356
O26 0.00873 -0.00024 -0.01892
O27 -0.00003 0.00064 0.00353
O28 -0.00778 0.00593 -0.02109
O29 -0.00145 0.00028 -0.02415
O30 -0.00993 -0.00509 0.01562
O31 -0.00059 0.00076 0.00324
O32 0.00104 -0.00025 0.00150
O33 0.01647 -0.00688 0.01960
O34 -0.00133 0.00016 0.00218
O35 -0.00039 -0.00095 0.00239
O36 0.00790 -0.00505 0.00710
O37 -0.00164 -0.00144 0.00397
O38 -0.00031 0.00026 0.00347
Co1 -0.00508 0.00231 -0.00465
Co2 0.00043 -0.00052 -0.00033
Co3 0.00088 0.00012 -0.00249
Co4 -0.00007 -0.03705 0.08356
Co5 0.00269 0.00102 -0.00259
Co6 -0.00109 -0.00029 -0.00361
Co7 0.02224 0.00524 0.07666
Co8 0.00062 0.00033 0.00570
Co9 0.00085 -0.00100 -0.00258
Co10 -0.02413 0.01294 0.07947
Co11 0.00063 0.00034 -0.00398
Co12 -0.00046 -0.00254 0.10407
Co13 -0.00168 -0.00208 -0.00057
Co14 0.00284 0.00236 -0.00012
Co15 -0.00016 -0.00382 -0.00236
Co16 -0.00007 0.00025 -0.00606
Co17 -0.00182 0.00091 -0.00071
Co18 0.00115 -0.00044 -0.00311
Co19 0.00003 0.00002 -0.00404
Co20 -0.00018 0.00089 0.01611
Co21 0.00137 -0.00024 -0.00253
Co22 -0.00012 -0.00191 -0.00297
Co23 -0.00230 -0.00118 -0.00365
Co24 -0.00105 0.00297 -0.00187
Pb1 -0.00091 -0.00049 -0.00339
Pb2 -0.00128 0.00015 -0.00588

O11 moved by -0.00007 0.00152 -0.01492; energy -168482.924209
O1 -0.00070 -0.00013 -0.00209
O2 -0.00064 0.00074 -0.00259
O3 0.00025 0.00097 -0.00243
O4 -0.00028 0.00028 -0.00155
O5 0.00146 -0.00121 -0.00070
O6 -0.00025 0.00002 -0.00267
O7 0.00070 0.00031 0.00414
O8 0.00055 0.00019 -0.00210
O9 -0.00186 0.00068 -0.00360
O10 -0.00041 0.00007 -0.00070
O11 0.00183 -0.02039 0.34652
O12 -0.00034 -0.00045 -0.00293
O13 -0.00007 0.00127 0.00000
O14 -0.00054 -0.01402 -0.01538
O15 0.00988 0.00503 -0.00599
O16 -0.00054 -0.00026 -0.00244
O17 -0.00011 -0.00082 -0.00319
O18 0.00131 -0.00027 -0.00027
O19 0.00045 -0.01172 -0.00687
O20 -0.00031 -0.00011 -0.00189
O21 0.00263 -0.00075 -0.00295
O22 0.00195 0.00055 -0.00154
O23 0.00049 0.00831 0.01810
O24 0.00051 0.00115 -0.00346
O25 0.00074 -0.00105 -0.00175
O26 -0.00976 0.00005 0.01933
O27 -0.00025 0.00043 -0.00189
O28 0.00736 -0.00505 0.01984
O29 0.00199 0.00087 0.02305
O30 0.01020 0.00647 -0.01481
O31 -0.00203 -0.00017 0.00136
O32 0.00109 -0.00037 -0.00163
O33 -0.01566 0.00705 -0.02210
O34 -0.00005 -0.00073 0.00022
O35 0.00039 -0.00052 -0.00206
O36 -0.01002 0.00565 -0.00738
O37 -0.00184 0.00184 -0.00315
O38 0.00125 0.00007 0.00150
Co1 0.00193 -0.00114 -0.00071
Co2 -0.00078 0.00112 0.00317
Co3 0.00093 -0.00082 0.00115
Co4 0.00163 0.03417 -0.08089
Co5 0.00277 0.00098 0.00177
Co6 -0.00024 0.00030 0.00033
Co7 -0.02078 -0.00556 -0.07586
Co8 0.00017 0.00041 -0.00686
Co9 0.00002 -0.00038 0.00121
Co10 0.02371 -0.01288 -0.07483
Co11 -0.00016 -0.00006 0.00256
Co12 0.00162 0.00199 -0.11505
Co13 -0.00043 -0.00119 0.00267
Co14 -0.00394 -0.00195 0.00399
Co15 -0.00040 0.00456 0.00175
Co16 0.00044 0.00032 0.00553
Co17 -0.00227 0.00038 0.00306
Co18 0.00142 -0.00123 0.00309
Co19 0.00015 0.00010 0.00287
Co20 0.00074 -0.00026 -0.01558
Co21 0.00032 -0.00116 0.00703
Co22 -0.00258 0.00067 0.00646
Co23 -0.00240 -0.00129 0.00178
Co24 0.00022 0.00120 0.00146
Pb1 -0.00031 -0.00282 0.00567
Pb2 -0.00112 0.00047 0.00029

O12 moved by 0.01500 -0.00001 0.00010; energy -168482.924382
O1 -0.00129 0.00016 -0.00111
O2 -0.00042 0.00035 -0.00051
O3 -0.00060 0.00047 -0.00145
O4 0.00043 0.00074 -0.00099
O5 0.00156 -0.00075 -0.00005
O6 -0.00771 0.00170 -0.00645
O7 0.00049 0.00068 0.00030
O8 0.00134 0.00091 -0.00230
O9 -0.00148 0.00155 -0.00024
O10 0.00045 -0.00017 0.00137
O11 0.00090 -0.00022 -0.00082
O12 -0.31937 -0.05384 -0.04003
O13 0.00326 -0.00793 -0.00767
O14 0.00005 0.00035 0.00047
O15 0.00080 -0.00021 0.00056
O16 0.00053 -0.00379 -0.00228
O17 0.00121 -0.00028 -0.00114
O18 0.00187 -0.00076 0.00042
O19 0.00052 -0.00132 -0.00017
O20 -0.00941 -0.00075 0.00228
O21 0.00130 -0.00125 -0.00066
O22 0.00170 0.00067 -0.00052
O23 -0.00064 0.00016 -0.00080
O24 0.00468 -0.01084 -0.00466
O25 0.05521 -0.00098 0.00052
O26 -0.00051 -0.00023 0.00010
O27 0.00657 0.02657 0.00327
O28 -0.00013 0.00042 -0.00069
O29 0.00020 0.00069 -0.00050
O30 0.00027 0.00084 0.00018
O31 -0.01507 -0.00815 0.00526
O32 0.00290 0.00724 0.00878
O33 0.00007 0.00022 -0.00153
O34 -0.01227 0.00218 -0.00156
O35 0.00232 0.00133 0.00859
O36 -0.00099 0.00026 -0.00012
O37 -0.00173 0.00023 0.00031
O38 0.00031 0.00027 0.00251
Co1 -0.00155 0.00065 -0.00267
Co2 -0.00222 0.00237 0.00273
Co3 0.08402 -0.01801 0.03346
Co4 0.00069 0.00027 0.00012
Co5 0.00294 -0.00200 0.00311
Co6 -0.00409 -0.00056 -0.00171
Co7 -0.00002 -0.00058 -0.00018
Co8 0.00039 0.00038 -0.00039
Co9 0.04334 -0.00209 0.00198
Co10 0.00067 -0.00042 0.00169
Co11 -0.00170 0.00196 -0.00461
Co12 0.00051 -0.00027 -0.00016
Co13 0.00033 -0.00072 0.00066
Co14 -0.00052 0.00022 0.00190
Co15 -0.00015 0.00039 -0.00027
Co16 0.08682 0.02237 -0.03020
Co17 -0.00181 0.00026 0.00094
Co18 0.00127 -0.00073 0.00003
Co19 0.07613 0.04212 0.03203
Co20 0.00030 0.00033 0.00058
Co21 0.00078 -0.00101 0.00255
Co22 -0.00136 -0.00061 0.00177
Co23 -0.00226 -0.00055 -0.00085
Co24 0.00133 0.00000 -0.00011
Pb1 -0.00059 -0.00169 0.00118
Pb2 -0.00049 0.00135 -0.00221

O12 moved by -0.01500 0.00001 -0.00010; energy -168482.924416
O1 -0.00148 -0.00059 -0.00043
O2 -0.00048 0.00040 -0.00040
O3 -0.00072 0.00009 -0.00065
O4 -0.00119 -0.00009 -0.00001
O5 0.00164 -0.00077 -0.00013
O6 0.00731 -0.00130 0.00505
O7 0.00057 0.00078 0.00029
O8 0.00108 -0.00001 -0.00195
O9 -0.00122 0.00162 -0.00031
O10 -0.00125 -0.00025 -0.00053
O11 0.00090 -0.00022 -0.00076
O12 0.31406 0.05703 0.04249
O13 -0.00350 0.00928 0.01027
O14 0.00007 0.00041 0.00054
O15 0.00084 -0.00010 0.00063
O16 -0.00073 0.00361 0.00271
O17 0.00064 -0.00009 -0.00085
O18 0.00149 -0.00069 0.00059
O19 0.00060 -0.00136 -0.00019
O20 0.00936 0.00121 -0.00078
O21 0.00121 -0.00132 -0.00058
O22 0.00204 0.00045 -0.00018
O23 -0.00065 0.00017 -0.00073
O24 -0.00393 0.01331 0.00385
O25 -0.05271 -0.00102 0.00145
O26 -0.00051 -0.00024 0.00016
O27 -0.00692 -0.02566 -0.00159
O28 -0.00011 0.00043 -0.00062
O29 0.00019 0.00069 -0.00047
O30 0.00021 0.00083 0.00026
O31 0.01294 0.00834 0.00009
O32 -0.00082 -0.00805 -0.00898
O33 0.00015 0.00014 -0.00152
O34 0.01066 -0.00269 0.00382
O35 -0.00234 -0.00286 -0.00813
O36 -0.00097 0.00024 -0.00010
O37 -0.00178 0.00019 0.00051
O38 0.00062 0.00008 0.00242
Co1 -0.00161 0.00053 -0.00265
Co2 0.00192 -0.00171 0.00007
Co3 -0.07798 0.01524 -0.03204
Co4 0.00071 0.00023 0.00005
Co5 0.00241 0.00392 -0.00400
Co6 0.00289 0.00059 -0.00161
Co7 0.00001 -0.00057 -0.00023
Co8 0.00039 0.00038 -0.00045
Co9 -0.04274 0.00043 -0.00349
Co10 0.00064 -0.00039 0.00162
Co11 0.00210 -0.00179 0.00288
Co12 0.00050 -0.00027 -0.00020
Co13 -0.00253 -0.00261 0.00129
Co14 -0.00058 0.00021 0.00201
Co15 -0.00039 0.00032 -0.00030
Co16 -0.08184 -0.02002 0.02658
Co17 -0.00227 0.00105 0.00141
Co18 0.00131 -0.00095 -0.00012
Co19 -0.08100 -0.04588 -0.03650
Co20 0.00027 0.00031 0.00048
Co21 0.00092 -0.00034 0.00188
Co22 -0.00132 -0.00063 0.00164
Co23 -0.00246 -0.00190 -0.00088
Co24 -0.00204 0.00420 -0.00041
Pb1 -0.00064 -0.00164 0.00108
Pb2 -0.00187 -0.00075 -0.00335

O12 moved by -0.00741 0.01304 -0.00005; energy -168482.925176
O1 -0.00122 -0.00051 -0.00076
O2 -0.00055 0.00038 0.00016
O3 -0.00066 0.00009 -0.00117
O4 -0.00095 0.00016 0.00087
O5 0.00166 -0.00069 -0.00016
O6 0.00444 -0.00773 -0.00079
O7 0.00052 0.00078 0.00028
O8 0.00151 -0.00006 -0.00209
O9 -0.00128 0.00152 -0.00028
O10 -0.00070 0.00049 -0.00090
O11 0.00090 -0.00022 -0.00080
O12 0.10501 -0.18511 0.00280
O13 -0.00720 0.00047 0.00733
O14 0.00006 0.00038 0.00050
O15 0.00076 -0.00010 0.00062
O16 -0.00605 -0.00273 0.00667
O17 0.00072 0.00017 -0.00106
O18 0.00157 -0.00075 0.00049
O19 0.00059 -0.00139 -0.00022
O20 0.00572 0.00396 -0.00552
O21 0.00124 -0.00127 -0.00062
O22 0.00133 -0.00059 -0.00028
O23 -0.00065 0.00017 -0.00076
O24 -0.01265 0.02272 -0.00325
O25 -0.02714 -0.01047 0.00744
O26 -0.00051 -0.00024 0.00014
O27 0.01914 0.01822 -0.00380
O28 -0.00011 0.00043 -0.00065
O29 0.00020 0.00069 -0.00049
O30 0.00024 0.00083 0.00021
O31 -0.00218 -0.00347 0.00084
O32 0.00567 -0.00800 0.00284
O33 0.00011 0.00018 -0.00152
O34 0.00648 0.00603 -0.00521
O35 0.00108 -0.00228 0.00033
O36 -0.00099 0.00024 -0.00009
O37 -0.00173 0.00016 0.00039
O38 0.00064 -0.00007 0.00261
Co1 -0.00139 0.00066 -0.00267
Co2 0.00104 0.00138 0.00079
Co3 -0.05526 0.05361 -0.03179
Co4 0.00070 0.00024 0.00008
Co5 0.00108 0.00473 -0.00040
Co6 0.00086 -0.00185 -0.00165
Co7 0.00000 -0.00057 -0.00020
Co8 0.00038 0.00038 -0.00043
Co9 -0.01676 0.07438 0.02539
Co10 0.00065 -0.00040 0.00165
Co11 0.00281 -0.00509 0.00021
Co12 0.00050 -0.00026 -0.00015
Co13 -0.00152 -0.00074 0.00100
Co14 -0.00067 0.00013 0.00189
Co15 -0.00026 0.00044 -0.00039
Co16 -0.02180 0.03879 -0.00010
Co17 -0.00245 0.00099 0.00125
Co18 0.00134 -0.00088 0.00002
Co19 -0.00094 0.00519 0.00094
Co20 0.00028 0.00031 0.00052
Co21 0.00078 -0.00041 0.00228
Co22 -0.00137 -0.00062 0.00170
Co23 -0.00039 -0.00242 -0.00316
Co24 -0.00197 0.00125 0.00080
Pb1 -0.00060 -0.00166 0.00113
Pb2 -0.00003 -0.00001 -0.00282

O12 moved by 0.00741 -0.01304 0.00005; energy -168482.925182
O1 -0.00156 0.00006 -0.00074
O2 -0.00036 0.00038 -0.00104
O3 -0.00067 0.00048 -0.00087
O4 0.00017 0.00053 -0.00178
O5 0.00154 -0.00081 -0.00002
O6 -0.00514 0.00760 0.00010
O7 0.00054 0.00068 0.00034
O8 0.00094 0.00095 -0.00216
O9 -0.00143 0.00166 -0.00023
O10 -0.00009 -0.00089 0.00176
O11 0.00090 -0.00022 -0.00076
O12 -0.11151 0.18182 -0.01301
O13 0.00675 0.00045 -0.00482
O14 0.00006 0.00038 0.00054
O15 0.00087 -0.00020 0.00060
O16 0.00595 0.00256 -0.00651
O17 0.00119 -0.00053 -0.00091
O18 0.00181 -0.00071 0.00051
O19 0.00053 -0.00130 -0.00012
O20 -0.00543 -0.00345 0.00680
O21 0.00126 -0.00130 -0.00060
O22 0.00239 0.00168 -0.00040
O23 -0.00064 0.00016 -0.00074
O24 0.01332 -0.02015 0.00245
O25 0.02884 0.00849 -0.00557
O26 -0.00050 -0.00023 0.00016
O27 -0.01916 -0.01709 0.00548
O28 -0.00013 0.00042 -0.00063
O29 0.00020 0.00069 -0.00047
O30 0.00024 0.00084 0.00025
O31 0.00064 0.00407 0.00509
O32 -0.00356 0.00692 -0.00338
O33 0.00011 0.00018 -0.00150
O34 -0.00802 -0.00658 0.00761
O35 -0.00101 0.00084 0.00024
O36 -0.00097 0.00027 -0.00011
O37 -0.00178 0.00025 0.00046
O38 0.00027 0.00039 0.00234
Co1 -0.00176 0.00052 -0.00268
Co2 -0.00140 -0.00083 0.00195
Co3 0.06189 -0.05808 0.03442
Co4 0.00071 0.00024 0.00005
Co5 0.00409 -0.00292 -0.00048
Co6 -0.00212 0.00187 -0.00163
Co7 0.00000 -0.00057 -0.00023
Co8 0.00039 0.00038 -0.00045
Co9 0.01703 -0.07000 -0.02334
Co10 0.00065 -0.00040 0.00162
Co11 -0.00234 0.00541 -0.00174
Co12 0.00051 -0.00027 -0.00025
Co13 -0.00061 -0.00256 0.00095
Co14 -0.00044 0.00030 0.00200
Co15 -0.00029 0.00028 -0.00021
Co16 0.02181 -0.03836 -0.00012
Co17 -0.00165 0.00032 0.00106
Co18 0.00123 -0.00079 -0.00014
Co19 0.00194 -0.00457 -0.00162
Co20 0.00029 0.00033 0.00048
Co21 0.00093 -0.00096 0.00209
Co22 -0.00131 -0.00063 0.00166
Co23 -0.00421 -0.00006 0.00133
Co24 0.00111 0.00296 -0.00133
Pb1 -0.00062 -0.00167 0.00107
Pb2 -0.00227 0.00070 -0.00285

O12 moved by 0.00007 -0.00152 0.01492; energy -168482.925041
O1 -0.00240 -0.00060 0.00072
O2 -0.00059 0.00032 0.00119
O3 -0.00163 -0.00074 0.00059
O4 -0.00107 -0.00046 0.00149
O5 0.00168 0.00041 0.00020
O6 -0.00516 -0.00311 -0.00490
O7 0.00053 0.00078 0.00270
O8 0.00208 0.00046 -0.00230
O9 -0.00146 0.00220 0.00253
O10 -0.00094 0.00037 0.00218
O11 0.00085 -0.00020 0.00181
O12 -0.03970 0.00874 -0.23498
O13 -0.00608 0.00610 0.00932
O14 0.00028 0.00075 0.00326
O15 0.00090 -0.00012 0.00284
O16 -0.00516 0.00103 0.00618
O17 0.00267 0.00083 0.00230
O18 0.00274 -0.00134 0.00094
O19 0.00056 -0.00148 0.00206
O20 -0.00250 -0.00492 0.00890
O21 0.00078 -0.00151 0.00086
O22 0.00148 -0.00036 0.00089
O23 -0.00068 0.00009 0.00208
O24 -0.00492 -0.00340 -0.01825
O25 0.00422 0.00600 -0.02146
O26 -0.00038 -0.00014 0.00296
O27 0.00215 -0.00555 -0.01851
O28 -0.00014 0.00046 0.00216
O29 0.00006 0.00066 0.00064
O30 0.00003 0.00089 0.00289
O31 0.00248 -0.00167 -0.00924
O32 0.01475 0.00950 0.01651
O33 -0.00002 0.00023 0.00161
O34 -0.00217 -0.00882 0.01012
O35 0.00346 0.00200 0.00669
O36 -0.00112 0.00027 0.00212
O37 -0.00185 -0.00053 0.00297
O38 -0.00058 -0.00037 0.00305
Co1 -0.00191 0.00069 -0.00426
Co2 0.00040 0.00092 -0.00117
Co3 0.03662 -0.02495 0.07998
Co4 0.00058 -0.00114 -0.00299
Co5 0.00297 -0.00055 -0.00547
Co6 0.00154 0.00141 0.00965
Co7 0.00111 0.00022 -0.00309
Co8 0.00043 0.00035 -0.00381
Co9 0.00321 0.02131 0.06550
Co10 -0.00043 0.00021 -0.00140
Co11 -0.00028 0.00123 0.00760
Co12 0.00052 -0.00027 -0.00350
Co13 -0.00139 -0.00232 -0.00356
Co14 -0.00032 0.00040 0.00040
Co15 -0.00027 0.00004 -0.00186
Co16 -0.03192 -0.01967 0.07963
Co17 -0.00226 0.00040 -0.00098
Co18 0.00138 -0.00066 -0.00308
Co19 0.02794 0.01667 0.02660
Co20 0.00030 0.00034 -0.00484
Co21 0.00070 -0.00061 -0.00210
Co22 -0.00040 -0.00139 -0.00288
Co23 -0.00028 -0.00133 -0.00528
Co24 0.00042 0.00239 -0.00212
Pb1 -0.00078 -0.00148 -0.00332
Pb2 -0.00096 0.00099 -0.00874

O12 moved by -0.00007 0.00152 -0.01492; energy -168482.924994
O1 -0.00037 0.00015 -0.00234
O2 -0.00032 0.00044 -0.00206
O3 0.00030 0.00134 -0.00273
O4 0.00025 0.00113 -0.00247
O5 0.00151 -0.00192 -0.00030
O6 0.00523 0.00347 0.00378
O7 0.00053 0.00069 -0.00199
O8 0.00033 0.00043 -0.00194
O9 -0.00120 0.00101 -0.00304
O10 0.00011 -0.00079 -0.00135
O11 0.00095 -0.00024 -0.00328
O12 0.03081 -0.01162 0.23264
O13 0.00557 -0.00485 -0.00668
O14 -0.00015 0.00002 -0.00214
O15 0.00074 -0.00018 -0.00153
O16 0.00514 -0.00120 -0.00612
O17 -0.00084 -0.00124 -0.00440
O18 0.00061 -0.00009 0.00015
O19 0.00055 -0.00121 -0.00230
O20 0.00285 0.00554 -0.00779
O21 0.00168 -0.00108 -0.00205
O22 0.00225 0.00150 -0.00159
O23 -0.00062 0.00023 -0.00347
O24 0.00541 0.00562 0.01686
O25 -0.00293 -0.00803 0.02323
O26 -0.00063 -0.00032 -0.00257
O27 -0.00238 0.00633 0.02000
O28 -0.00010 0.00039 -0.00334
O29 0.00032 0.00072 -0.00157
O30 0.00046 0.00078 -0.00235
O31 -0.00430 0.00211 0.01376
O32 -0.01222 -0.01009 -0.01632
O33 0.00023 0.00013 -0.00451
O34 0.00087 0.00796 -0.00757
O35 -0.00354 -0.00353 -0.00643
O36 -0.00084 0.00024 -0.00223
O37 -0.00160 0.00090 -0.00207
O38 0.00152 0.00072 0.00197
Co1 -0.00127 0.00050 -0.00115
Co2 -0.00072 -0.00021 0.00407
Co3 -0.03171 0.02243 -0.07762
Co4 0.00081 0.00157 0.00301
Co5 0.00231 0.00248 0.00456
Co6 -0.00276 -0.00134 -0.01281
Co7 -0.00107 -0.00134 0.00255
Co8 0.00035 0.00041 0.00280
Co9 -0.00218 -0.02104 -0.06461
Co10 0.00170 -0.00099 0.00457
Co11 0.00063 -0.00103 -0.00913
Co12 0.00050 -0.00026 0.00297
Co13 -0.00078 -0.00097 0.00567
Co14 -0.00075 0.00003 0.00342
Co15 -0.00029 0.00064 0.00120
Co16 0.03596 0.02243 -0.08436
Co17 -0.00183 0.00090 0.00334
Co18 0.00119 -0.00102 0.00304
Co19 -0.02784 -0.01671 -0.02754
Co20 0.00027 0.00031 0.00564
Co21 0.00097 -0.00077 0.00654
Co22 -0.00230 0.00011 0.00614
Co23 -0.00436 -0.00113 0.00354
Co24 -0.00112 0.00174 0.00172
Pb1 -0.00042 -0.00184 0.00542
Pb2 -0.00142 -0.00044 0.00314

O13 moved by 0.01500 -0.00001 0.00010; energy -168482.925149
O1 -0.00133 -0.00019 -0.00078
O2 -0.00034 0.00045 -0.00112
O3 -0.00063 0.00038 -0.00107
O4 0.00241 0.01245 -0.01126
O5 0.00221 -0.00071 -0.00008
O6 -0.00017 0.00006 -0.00071
O7 0.00065 0.00087 0.00030
O8 0.00126 0.00040 -0.00218
O9 -0.00139 0.00159 -0.00031
O10 0.00004 0.00029 0.00016
O11 0.00090 -0.00022 -0.00081
O12 0.00286 -0.00641 -0.00653
O13 -0.21694 -0.00506 0.00720
O14 0.00006 0.00037 0.00048
O15 0.00085 0.00009 0.00055
O16 0.00011 0.00001 0.00002
O17 0.00100 -0.00020 -0.00097
O18 0.00113 -0.00161 0.00177
O19 0.00039 -0.00143 -0.00023
O20 0.00018 0.00030 0.00064
O21 0.00126 -0.00129 -0.00063
O22 0.00548 -0.01111 0.00999
O23 -0.00064 0.00017 -0.00081
O24 -0.00936 0.00134 0.00213
O25 0.00574 0.00242 0.00597
O26 -0.00050 -0.00022 0.00010
O27 -0.00568 0.00172 -0.00083
O28 -0.00012 0.00042 -0.00068
O29 0.00020 0.00069 -0.00050
O30 0.00024 0.00084 0.00020
O31 0.00851 0.01875 0.00608
O32 0.02564 -0.00172 -0.00172
O33 0.00011 0.00018 -0.00156
O34 0.00813 -0.02063 -0.00256
O35 -0.00036 -0.00068 0.00058
O36 -0.00074 0.00028 -0.00011
O37 -0.00175 0.00024 0.00036
O38 0.00000 0.00069 0.00114
Co1 -0.00181 0.00032 -0.00259
Co2 -0.00012 0.00030 0.00142
Co3 0.00109 0.00044 -0.00125
Co4 0.00070 0.00026 0.00011
Co5 0.00592 0.00346 0.00027
Co6 0.07702 -0.02215 0.03213
Co7 -0.00002 -0.00058 -0.00017
Co8 0.00040 0.00037 -0.00038
Co9 0.09139 0.02781 -0.03777
Co10 0.00067 -0.00040 0.00169
Co11 0.00027 -0.00020 -0.00125
Co12 0.00052 -0.00028 -0.00016
Co13 -0.00100 -0.00156 0.00103
Co14 -0.00072 0.00075 0.00209
Co15 -0.00103 0.00014 -0.00025
Co16 -0.00258 0.00051 -0.00031
Co17 0.00101 0.00107 0.00131
Co18 0.00127 -0.00081 -0.00002
Co19 0.00299 -0.00064 -0.00161
Co20 0.00025 0.00034 0.00060
Co21 0.00085 -0.00081 0.00226
Co22 -0.00134 -0.00061 0.00175
Co23 -0.00430 -0.00191 0.00081
Co24 -0.00053 0.00208 -0.00011
Pb1 -0.00061 -0.00168 0.00117
Pb2 0.00034 0.00023 -0.00297

O13 moved by -0.01500 0.00001 -0.00010; energy -168482.925156
O1 -0.00144 -0.00026 -0.00073
O2 -0.00056 0.00025 0.00021
O3 -0.00070 0.00021 -0.00099
O4 -0.00310 -0.01194 0.01037
O5 0.00100 -0.00082 -0.00007
O6 -0.00059 -0.00023 0.00013
O7 0.00040 0.00060 0.00031
O8 0.00117 0.00049 -0.00205
O9 -0.00132 0.00159 -0.00023
O10 -0.00089 -0.00089 0.00079
O11 0.00090 -0.00022 -0.00077
O12 -0.00387 0.00572 0.00630
O13 0.21618 -0.00108 0.00453
O14 0.00006 0.00039 0.00053
O15 0.00077 -0.00038 0.00065
O16 -0.00027 -0.00022 0.00032
O17 0.00088 -0.00018 -0.00103
O18 0.00226 0.00019 -0.00075
O19 0.00073 -0.00126 -0.00013
O20 0.00001 0.00019 0.00077
O21 0.00124 -0.00128 -0.00060
O22 -0.00206 0.01224 -0.01060
O23 -0.00065 0.00016 -0.00072
O24 0.00978 0.00061 -0.00270
O25 -0.00410 -0.00504 -0.00429
O26 -0.00052 -0.00024 0.00016
O27 0.00584 0.00015 0.00103
O28 -0.00012 0.00043 -0.00063
O29 0.00019 0.00069 -0.00047
O30 0.00024 0.00083 0.00024
O31 -0.01084 -0.01832 -0.00163
O32 -0.02302 0.00101 0.00165
O33 0.00011 0.00018 -0.00150
O34 -0.00926 0.02104 0.00526
O35 0.00038 -0.00077 -0.00016
O36 -0.00121 0.00023 -0.00011
O37 -0.00176 0.00018 0.00045
O38 0.00091 -0.00035 0.00379
Co1 -0.00133 0.00085 -0.00274
Co2 -0.00021 0.00025 0.00135
Co3 0.00079 -0.00105 -0.00036
Co4 0.00070 0.00024 0.00006
Co5 -0.00085 -0.00043 -0.00188
Co6 -0.08427 0.02453 -0.03946
Co7 0.00001 -0.00057 -0.00023
Co8 0.00038 0.00039 -0.00047
Co9 -0.08417 -0.02614 0.03254
Co10 0.00064 -0.00040 0.00162
Co11 0.00019 0.00047 -0.00044
Co12 0.00050 -0.00025 -0.00020
Co13 -0.00115 -0.00174 0.00098
Co14 -0.00040 -0.00033 0.00181
Co15 0.00047 0.00058 -0.00033
Co16 0.00307 0.00029 -0.00059
Co17 -0.00516 0.00006 0.00105
Co18 0.00130 -0.00087 -0.00007
Co19 -0.00292 0.00050 0.00018
Co20 0.00032 0.00030 0.00046
Co21 0.00086 -0.00055 0.00216
Co22 -0.00135 -0.00063 0.00166
Co23 -0.00034 -0.00019 -0.00261
Co24 -0.00032 0.00215 -0.00039
Pb1 -0.00061 -0.00166 0.00109
Pb2 -0.00282 0.00026 -0.00247

O13 moved by -0.00741 0.01304 -0.00005; energy -168482.924777
O1 -0.00135 -0.00028 -0.00091
O2 -0.00036 0.00057 -0.00266
O3 -0.00051 0.00038 -0.00124
O4 0.00762 -0.00102 -0.00518
O5 0.00131 -0.00021 -0.00111
O6 -0.00089 -0.00058 -0.00050
O7 0.00036 0.00093 -0.00024
O8 0.00106 0.00047 -0.00206
O9 -0.00134 0.00143 -0.00085
O10 -0.00069 0.00336 0.00075
O11 0.00091 -0.00022 -0.00139
O12 -0.00953 -0.00164 0.00721
O13 0.10718 -0.24632 0.11340
O14 0.00001 0.00030 -0.00010
O15 0.00102 -0.00020 -0.00045
O16 -0.00030 0.00000 -0.00036
O17 0.00072 -0.00028 -0.00137
O18 0.00234 0.00056 -0.00264
O19 0.00050 -0.00104 -0.00128
O20 0.00010 -0.00010 0.00020
O21 0.00138 -0.00123 -0.00092
O22 -0.00605 0.01236 -0.01412
O23 -0.00063 0.00019 -0.00144
O24 0.00443 0.01078 -0.01485
O25 0.00510 -0.00680 0.00291
O26 -0.00055 -0.00026 -0.00056
O27 0.00361 -0.01658 0.00201
O28 -0.00011 0.00040 -0.00134
O29 0.00023 0.00070 -0.00073
O30 0.00028 0.00081 -0.00037
O31 0.01540 0.01971 -0.00049
O32 -0.00931 -0.00562 0.01135
O33 0.00015 0.00016 -0.00224
O34 -0.02618 0.03907 0.00260
O35 0.00028 -0.00075 -0.00009
O36 -0.00117 0.00044 -0.00119
O37 -0.00177 0.00037 -0.00012
O38 0.00069 0.00028 0.00051
Co1 -0.00202 -0.00037 -0.00077
Co2 -0.00034 0.00046 0.00171
Co3 0.00110 -0.00206 -0.00421
Co4 0.00074 0.00056 0.00079
Co5 -0.00093 0.10584 -0.04396
Co6 -0.05806 0.06161 -0.03689
Co7 -0.00025 -0.00076 0.00046
Co8 0.00037 0.00040 0.00041
Co9 -0.02690 0.03721 0.00182
Co10 0.00089 -0.00054 0.00235
Co11 0.00044 0.00052 0.00116
Co12 0.00050 -0.00026 0.00072
Co13 -0.00095 -0.00153 0.00125
Co14 0.00012 -0.00108 0.00384
Co15 -0.00021 0.00064 0.00204
Co16 0.00203 0.00243 -0.00053
Co17 -0.00333 0.00167 0.00293
Co18 0.00132 -0.00088 0.00047
Co19 -0.00140 -0.00154 -0.00129
Co20 0.00028 0.00028 0.00200
Co21 0.00079 -0.00065 0.00297
Co22 -0.00150 -0.00045 0.00269
Co23 -0.00320 -0.00237 -0.00733
Co24 -0.00024 0.00196 -0.00008
Pb1 -0.00060 -0.00171 0.00208
Pb2 -0.00252 -0.00963 -0.01476

O13 moved by 0.00741 -0.01304 0.00005; energy -168482.924750
O1 -0.00142 -0.00016 -0.00060
O2 -0.00056 0.00018 0.00190
O3 -0.00082 0.00020 -0.00082
O4 -0.00836 0.00172 0.00431
O5 0.00188 -0.00130 0.00094
O6 0.00015 0.00045 -0.00007
O7 0.00071 0.00053 0.00084
O8 0.00137 0.00042 -0.00217
O9 -0.00136 0.00175 0.00031
O10 -0.00020 -0.00436 0.00052
O11 0.00089 -0.00022 -0.00019
O12 0.00882 0.00084 -0.00793
O13 -0.10146 0.25174 -0.11186
O14 0.00011 0.00046 0.00112
O15 0.00062 -0.00011 0.00168
O16 0.00014 -0.00023 0.00068
O17 0.00116 -0.00010 -0.00063
O18 0.00103 -0.00206 0.00371
O19 0.00064 -0.00165 0.00094
O20 0.00011 0.00058 0.00122
O21 0.00113 -0.00134 -0.00031
O22 0.01006 -0.01114 0.01407
O23 -0.00066 0.00014 -0.00008
O24 -0.00374 -0.00887 0.01383
O25 -0.00343 0.00374 -0.00140
O26 -0.00047 -0.00020 0.00083
O27 -0.00425 0.01759 -0.00086
O28 -0.00013 0.00045 0.00004
O29 0.00016 0.00068 -0.00024
O30 0.00021 0.00085 0.00081
O31 -0.01824 -0.01944 0.00510
O32 0.01189 0.00513 -0.01138
O33 0.00007 0.00020 -0.00081
O34 0.02473 -0.03807 -0.00007
O35 -0.00026 -0.00073 0.00050
O36 -0.00078 0.00006 0.00098
O37 -0.00173 0.00004 0.00094
O38 0.00022 0.00006 0.00449
Co1 -0.00111 0.00156 -0.00462
Co2 0.00000 0.00008 0.00106
Co3 0.00057 0.00123 0.00290
Co4 0.00067 -0.00007 -0.00063
Co5 0.00527 -0.11181 0.04651
Co6 0.05224 -0.05868 0.03052
Co7 0.00024 -0.00039 -0.00088
Co8 0.00041 0.00035 -0.00127
Co9 0.02782 -0.03828 -0.00335
Co10 0.00042 -0.00027 0.00095
Co11 0.00005 -0.00020 -0.00287
Co12 0.00051 -0.00027 -0.00109
Co13 -0.00121 -0.00178 0.00077
Co14 -0.00126 0.00153 0.00001
Co15 -0.00034 0.00008 -0.00269
Co16 -0.00168 -0.00192 -0.00034
Co17 -0.00069 -0.00043 -0.00080
Co18 0.00126 -0.00080 -0.00057
Co19 0.00152 0.00165 0.00001
Co20 0.00029 0.00036 -0.00097
Co21 0.00091 -0.00071 0.00145
Co22 -0.00119 -0.00079 0.00072
Co23 -0.00163 0.00005 0.00566
Co24 -0.00062 0.00228 -0.00044
Pb1 -0.00062 -0.00162 0.00017
Pb2 0.00001 0.01092 0.00946

O13 moved by 0.00007 -0.00152 0.01492; energy -168482.925240
O1 -0.00168 -0.00025 -0.00005
O2 -0.00051 -0.00001 0.00073
O3 -0.00108 -0.00013 -0.00033
O4 -0.01616 -0.01192 0.01322
O5 0.00165 0.00077 -0.00237
O6 -0.00038 -0.00020 0.00097
O7 0.00049 0.00074 0.00147
O8 0.00157 0.00050 -0.00217
O9 -0.00139 0.00192 0.00127
O10 -0.00155 -0.00747 0.00160
O11 0.00088 -0.00021 0.00054
O12 -0.00846 0.00196 0.00737
O13 0.00185 0.15875 -0.19219
O14 0.00017 0.00056 0.00193
O15 0.00086 -0.00012 0.00152
O16 0.00018 -0.00011 0.00231
O17 0.00153 0.00013 0.00021
O18 0.00196 -0.00217 0.00182
O19 0.00059 -0.00152 0.00094
O20 0.00061 0.00026 0.00232
O21 0.00100 -0.00140 0.00014
O22 0.01482 -0.01274 0.01171
O23 -0.00068 0.00015 0.00069
O24 -0.00013 -0.01625 0.01516
O25 0.00873 -0.00160 0.00698
O26 -0.00046 -0.00020 0.00158
O27 0.00069 0.00019 -0.01142
O28 -0.00011 0.00044 0.00078
O29 0.00013 0.00067 0.00009
O30 0.00014 0.00086 0.00159
O31 -0.00398 -0.00263 -0.00697
O32 0.00009 0.00589 -0.01277
O33 0.00003 0.00022 0.00012
O34 0.00022 -0.00208 -0.00825
O35 -0.00023 -0.00075 0.00122
O36 -0.00117 0.00008 0.00099
O37 -0.00183 -0.00021 0.00175
O38 0.00017 -0.00104 0.00433
Co1 -0.00116 0.00129 -0.00331
Co2 0.00024 -0.00027 0.00026
Co3 0.00112 -0.00052 0.00398
Co4 0.00063 -0.00048 -0.00150
Co5 0.00422 -0.06050 0.03356
Co6 0.03237 -0.02070 0.07066
Co7 0.00058 -0.00016 -0.00169
Co8 0.00040 0.00037 -0.00214
Co9 -0.03229 -0.02509 0.07214
Co10 0.00009 -0.00008 0.00008
Co11 0.00007 -0.00005 -0.00297
Co12 0.00047 -0.00026 -0.00180
Co13 -0.00154 -0.00201 -0.00006
Co14 -0.00089 0.00072 0.00132
Co15 -0.00003 -0.00001 -0.00169
Co16 0.00004 0.00180 -0.00551
Co17 -0.00243 -0.00122 -0.00161
Co18 0.00126 -0.00081 -0.00157
Co19 -0.00027 -0.00053 -0.00323
Co20 0.00033 0.00028 -0.00218
Co21 0.00104 -0.00042 0.00007
Co22 -0.00089 -0.00103 -0.00067
Co23 -0.00011 0.00038 0.00350
Co24 -0.00080 0.00272 -0.00124
Pb1 -0.00068 -0.00156 -0.00115
Pb2 -0.00028 -0.00298 -0.00205

O13 moved by -0.00007 0.00152 -0.01492; energy -168482.925141
O1 -0.00110 -0.00020 -0.00146
O2 -0.00040 0.00079 -0.00170
O3 -0.00027 0.00072 -0.00172
O4 0.01501 0.01219 -0.01392
O5 0.00155 -0.00228 0.00221
O6 -0.00037 0.00006 -0.00154
O7 0.00056 0.00073 -0.00078
O8 0.00088 0.00040 -0.00206
O9 -0.00130 0.00129 -0.00174
O10 0.00068 0.00705 -0.00083
O11 0.00092 -0.00023 -0.00202
O12 0.00772 -0.00270 -0.00798
O13 -0.00204 -0.15888 0.19999
O14 -0.00004 0.00021 -0.00081
O15 0.00078 -0.00019 -0.00024
O16 -0.00033 -0.00011 -0.00199
O17 0.00036 -0.00050 -0.00219
O18 0.00140 0.00073 -0.00081
O19 0.00053 -0.00117 -0.00122
O20 -0.00043 0.00026 -0.00092
O21 0.00148 -0.00118 -0.00132
O22 -0.01075 0.01359 -0.01215
O23 -0.00061 0.00018 -0.00211
O24 0.00083 0.01879 -0.01658
O25 -0.00722 -0.00064 -0.00532
O26 -0.00055 -0.00027 -0.00121
O27 -0.00072 0.00121 0.01301
O28 -0.00013 0.00041 -0.00198
O29 0.00026 0.00071 -0.00103
O30 0.00034 0.00081 -0.00106
O31 0.00128 0.00274 0.01122
O32 0.00234 -0.00686 0.01292
O33 0.00019 0.00015 -0.00305
O34 -0.00137 0.00154 0.01062
O35 0.00022 -0.00073 -0.00077
O36 -0.00079 0.00043 -0.00114
O37 -0.00167 0.00060 -0.00085
O38 0.00077 0.00136 0.00061
Co1 -0.00201 -0.00011 -0.00203
Co2 -0.00056 0.00081 0.00250
Co3 0.00070 -0.00018 -0.00529
Co4 0.00077 0.00092 0.00155
Co5 0.00122 0.06015 -0.03419
Co6 -0.03674 0.02284 -0.07698
Co7 -0.00055 -0.00096 0.00118
Co8 0.00037 0.00038 0.00117
Co9 0.03588 0.02604 -0.07638
Co10 0.00118 -0.00070 0.00311
Co11 0.00042 0.00031 0.00125
Co12 0.00054 -0.00027 0.00130
Co13 -0.00061 -0.00129 0.00207
Co14 -0.00018 -0.00030 0.00258
Co15 -0.00053 0.00070 0.00109
Co16 0.00038 -0.00113 0.00469
Co17 -0.00169 0.00258 0.00405
Co18 0.00131 -0.00087 0.00142
Co19 0.00039 0.00054 0.00189
Co20 0.00024 0.00036 0.00303
Co21 0.00067 -0.00095 0.00427
Co22 -0.00178 -0.00024 0.00393
Co23 -0.00460 -0.00293 -0.00513
Co24 -0.00006 0.00152 0.00073
Pb1 -0.00054 -0.00176 0.00325
Pb2 -0.00214 0.00348 -0.00314

O14 moved by 0.01500 -0.00001 0.00010; energy -168482.925173
O1 -0.00221 -0.00003 -0.00023
O2 -0.00053 0.00039 -0.00030
O3 -0.00076 -0.00051 -0.00093
O4 -0.00035 0.00031 -0.00039
O5 0.00160 -0.00064 0.00000
O6 -0.00030 -0.00008 -0.00004
O7 0.00030 0.00075 0.00087
O8 0.00110 0.00036 -0.00198
O9 -0.00127 0.00187 -0.00779
O10 -0.00043 -0.00020 0.00050
O11 -0.00804 0.00098 0.00020
O12 -0.00039 -0.00050 -0.00010
O13 -0.00011 0.00052 0.00135
O14 -0.21292 -0.00735 -0.03787
O15 0.00127 -0.00006 0.00121
O16 -0.00016 0.00000 0.00036
O17 0.00140 -0.00001 0.00040
O18 0.00176 -0.00076 0.00058
O19 0.00081 -0.00156 -0.00005
O20 0.00011 0.00008 0.00092
O21 0.00266 -0.00493 -0.00240
O22 0.00186 0.00055 -0.00025
O23 -0.00369 0.00293 0.00477
O24 0.00042 0.00106 -0.00025
O25 0.00084 -0.00104 0.00120
O26 0.00348 -0.00403 0.00537
O27 -0.00013 0.00056 0.00112
O28 0.00314 0.00341 -0.00427
O29 0.03013 -0.00187 -0.00227
O30 0.00735 0.02425 -0.00152
O31 -0.00125 0.00033 0.00243
O32 0.00106 -0.00031 0.00010
O33 0.00768 -0.02100 -0.00161
O34 -0.00075 -0.00025 0.00133
O35 0.00008 -0.00069 0.00036
O36 -0.00073 0.00004 -0.00033
O37 0.00078 -0.00089 0.02154
O38 0.00040 0.00016 0.00250
Co1 -0.00155 0.00059 -0.00278
Co2 -0.00014 -0.00017 0.00106
Co3 0.00090 -0.00029 -0.00087
Co4 -0.00318 0.00237 0.00020
Co5 0.00273 0.00100 -0.00061
Co6 -0.00072 -0.00003 -0.00186
Co7 0.06479 -0.01461 -0.02942
Co8 0.00326 -0.00044 -0.00106
Co9 0.00049 -0.00073 -0.00089
Co10 0.08539 0.01945 0.04031
Co11 0.00025 0.00014 -0.00114
Co12 0.00038 -0.00008 -0.00031
Co13 -0.00122 -0.00180 0.00081
Co14 -0.00057 0.00013 0.00178
Co15 -0.00021 0.00038 -0.00047
Co16 0.00017 0.00029 -0.00093
Co17 -0.00206 0.00067 0.00101
Co18 -0.00149 -0.00142 0.00129
Co19 0.00009 0.00006 -0.00095
Co20 -0.00199 0.00085 0.00044
Co21 0.00583 0.00241 0.00037
Co22 0.01026 -0.00272 0.01077
Co23 -0.00237 -0.00122 -0.00117
Co24 -0.00077 0.00245 -0.00063
Pb1 0.00878 0.00052 0.00361
Pb2 -0.00119 0.00033 -0.00306

O14 moved by -0.01500 0.00001 -0.00010; energy -168482.925166
O1 -0.00056 -0.00041 -0.00131
O2 -0.00038 0.00036 -0.00060
O3 -0.00055 0.00110 -0.00115
O4 -0.00039 0.00032 -0.00058
O5 0.00160 -0.00087 -0.00020
O6 -0.00047 -0.00006 -0.00057
O7 0.00076 0.00069 -0.00030
O8 0.00133 0.00053 -0.00227
O9 -0.00144 0.00125 0.00726
O10 -0.00044 -0.00018 0.00033
O11 0.00983 -0.00134 -0.00149
O12 -0.00037 -0.00048 -0.00056
O13 -0.00010 0.00064 0.00113
O14 0.21497 0.01296 0.04779
O15 0.00037 -0.00022 -0.00004
O16 0.00001 -0.00021 -0.00010
O17 0.00049 -0.00037 -0.00245
O18 0.00161 -0.00069 0.00041
O19 0.00032 -0.00112 -0.00034
O20 0.00009 0.00042 0.00044
O21 -0.00009 0.00232 0.00125
O22 0.00186 0.00055 -0.00043
O23 0.00211 -0.00304 -0.00714
O24 0.00042 0.00106 -0.00075
O25 0.00081 -0.00102 0.00074
O26 -0.00440 0.00348 -0.00496
O27 -0.00014 0.00052 0.00064
O28 -0.00345 -0.00247 0.00302
O29 -0.02983 0.00324 0.00119
O30 -0.00680 -0.02247 0.00193
O31 -0.00137 0.00026 0.00225
O32 0.00107 -0.00032 -0.00018
O33 -0.00752 0.02128 -0.00134
O34 -0.00064 -0.00032 0.00115
O35 -0.00008 -0.00079 0.00006
O36 -0.00123 0.00047 0.00007
O37 -0.00455 0.00135 -0.02061
O38 0.00052 0.00018 0.00242
Co1 -0.00159 0.00059 -0.00252
Co2 -0.00020 0.00072 0.00174
Co3 0.00090 -0.00037 -0.00056
Co4 0.00456 -0.00190 -0.00014
Co5 0.00273 0.00099 -0.00024
Co6 -0.00064 0.00001 -0.00151
Co7 -0.05997 0.01173 0.02571
Co8 -0.00245 0.00136 0.00019
Co9 0.00041 -0.00068 -0.00056
Co10 -0.08996 -0.02288 -0.04130
Co11 0.00024 0.00015 -0.00043
Co12 0.00064 -0.00044 0.00000
Co13 -0.00091 -0.00149 0.00122
Co14 -0.00055 0.00028 0.00215
Co15 -0.00034 0.00035 -0.00007
Co16 0.00019 0.00028 0.00015
Co17 -0.00203 0.00063 0.00132
Co18 0.00411 -0.00025 -0.00138
Co19 0.00009 0.00006 -0.00037
Co20 0.00252 -0.00038 0.00071
Co21 -0.00414 -0.00381 0.00412
Co22 -0.01323 0.00186 -0.00780
Co23 -0.00232 -0.00125 -0.00072
Co24 -0.00009 0.00177 0.00015
Pb1 -0.01005 -0.00434 -0.00199
Pb2 -0.00119 0.00034 -0.00255

O14 moved by -0.00741 0.01304 -0.00005; energy -168482.925070
O1 -0.00152 -0.00041 -0.00049
O2 -0.00044 0.00036 -0.00031
O3 -0.00116 0.00014 0.00001
O4 -0.00038 0.00032 -0.00040
O5 0.00160 -0.00072 -0.00004
O6 -0.00044 -0.00003 0.00002
O7 0.00061 0.00076 0.00012
O8 0.00136 0.00066 -0.00187
O9 -0.00107 0.00180 0.00286
O10 -0.00043 -0.00021 0.00050
O11 0.00480 0.00893 0.01245
O12 -0.00040 -0.00050 -0.00011
O13 -0.00011 0.00052 0.00135
O14 0.09536 -0.20717 -0.04774
O15 0.00050 -0.00050 0.00087
O16 -0.00011 -0.00013 0.00045
O17 0.00075 0.00004 -0.00074
O18 0.00174 -0.00077 0.00057
O19 0.00041 -0.00114 0.00028
O20 0.00009 0.00009 0.00081
O21 -0.00281 0.00372 -0.00011
O22 0.00186 0.00055 -0.00024
O23 0.00327 -0.01503 -0.00445
O24 0.00042 0.00105 -0.00024
O25 0.00084 -0.00103 0.00119
O26 -0.00941 -0.00187 -0.00766
O27 -0.00014 0.00057 0.00110
O28 0.00465 -0.00364 -0.00366
O29 -0.01350 -0.00572 -0.00857
O30 0.01535 0.01850 -0.00174
O31 -0.00125 0.00034 0.00242
O32 0.00106 -0.00031 0.00009
O33 -0.02233 0.03597 0.00078
O34 -0.00075 -0.00025 0.00132
O35 0.00023 -0.00063 0.00030
O36 -0.00083 0.00000 0.00039
O37 -0.00203 -0.00309 -0.00416
O38 0.00040 0.00013 0.00254
Co1 -0.00170 0.00072 -0.00285
Co2 -0.00009 0.00029 0.00116
Co3 0.00090 -0.00029 -0.00087
Co4 0.00268 -0.00160 0.00142
Co5 0.00273 0.00099 -0.00061
Co6 -0.00071 -0.00004 -0.00185
Co7 -0.04002 0.04520 0.02928
Co8 -0.00084 -0.00157 0.00170
Co9 0.00048 -0.00073 -0.00089
Co10 -0.02771 0.03381 0.00978
Co11 0.00020 0.00019 -0.00111
Co12 0.00038 -0.00001 -0.00178
Co13 -0.00129 -0.00153 0.00062
Co14 -0.00041 0.00035 0.00184
Co15 -0.00026 0.00018 -0.00048
Co16 0.00022 0.00024 -0.00094
Co17 -0.00203 0.00067 0.00102
Co18 0.00118 0.00025 -0.00109
Co19 0.00009 0.00007 -0.00092
Co20 0.00180 0.00261 0.00090
Co21 0.00218 -0.00079 0.00171
Co22 -0.00555 0.03091 -0.02669
Co23 -0.00234 -0.00123 -0.00116
Co24 -0.00045 0.00214 -0.00055
Pb1 -0.00434 0.05752 0.04749
Pb2 -0.00119 0.00033 -0.00306

O14 moved by 0.00741 -0.01304 0.00005; energy -168482.925049
O1 -0.00125 -0.00005 -0.00102
O2 -0.00048 0.00040 -0.00057
O3 -0.00017 0.00045 -0.00207
O4 -0.00036 0.00031 -0.00056
O5 0.00160 -0.00078 -0.00015
O6 -0.00032 -0.00011 -0.00058
O7 0.00045 0.00070 0.00050
O8 0.00108 0.00023 -0.00235
O9 -0.00155 0.00132 -0.00344
O10 -0.00043 -0.00017 0.00035
O11 -0.00318 -0.00936 -0.01423
O12 -0.00036 -0.00048 -0.00051
O13 -0.00010 0.00062 0.00116
O14 -0.09898 0.20924 0.04531
O15 0.00114 0.00020 0.00035
O16 -0.00003 -0.00008 -0.00014
O17 0.00112 -0.00040 -0.00127
O18 0.00164 -0.00070 0.00043
O19 0.00071 -0.00154 -0.00063
O20 0.00011 0.00041 0.00058
O21 0.00523 -0.00625 -0.00095
O22 0.00186 0.00055 -0.00042
O23 -0.00458 0.01558 0.00274
O24 0.00042 0.00107 -0.00071
O25 0.00080 -0.00103 0.00079
O26 0.00832 0.00135 0.00776
O27 -0.00013 0.00051 0.00071
O28 -0.00505 0.00470 0.00242
O29 0.01388 0.00701 0.00762
O30 -0.01499 -0.01685 0.00210
O31 -0.00136 0.00026 0.00228
O32 0.00106 -0.00031 -0.00014
O33 0.02286 -0.03595 -0.00410
O34 -0.00065 -0.00031 0.00117
O35 -0.00024 -0.00085 0.00016
O36 -0.00112 0.00050 -0.00062
O37 -0.00150 0.00343 0.00492
O38 0.00051 0.00020 0.00239
Co1 -0.00145 0.00046 -0.00249
Co2 -0.00025 0.00025 0.00160
Co3 0.00090 -0.00036 -0.00059
Co4 -0.00123 0.00214 -0.00121
Co5 0.00273 0.00100 -0.00028
Co6 -0.00066 0.00001 -0.00156
Co7 0.04302 -0.04845 -0.03194
Co8 0.00162 0.00233 -0.00255
Co9 0.00042 -0.00068 -0.00060
Co10 0.02920 -0.03477 -0.00617
Co11 0.00029 0.00011 -0.00051
Co12 0.00063 -0.00052 0.00137
Co13 -0.00085 -0.00177 0.00139
Co14 -0.00069 0.00007 0.00206
Co15 -0.00028 0.00054 -0.00011
Co16 0.00014 0.00033 0.00006
Co17 -0.00206 0.00063 0.00128
Co18 0.00143 -0.00188 0.00098
Co19 0.00008 0.00005 -0.00047
Co20 -0.00120 -0.00198 0.00013
Co21 -0.00046 -0.00058 0.00271
Co22 0.00296 -0.03437 0.03293
Co23 -0.00235 -0.00124 -0.00077
Co24 -0.00040 0.00211 0.00002
Pb1 0.00373 -0.05766 -0.04194
Pb2 -0.00119 0.00035 -0.00260

O14 moved by 0.00007 -0.00152 0.01492; energy -168482.925000
O1 -0.00229 -0.00013 0.00055
O2 -0.00052 0.00034 0.00119
O3 -0.00158 -0.00091 0.00041
O4 -0.00032 0.00028 0.00066
O5 0.00165 0.00029 0.00101
O6 -0.00045 -0.00018 0.00209
O7 0.00048 0.00075 0.00349
O8 0.00181 0.00060 -0.00220
O9 -0.00310 -0.00147 0.00244
O10 -0.00044 -0.00040 0.00149
O11 -0.00031 0.01644 0.01538
O12 -0.00043 -0.00053 0.00231
O13 -0.00014 -0.00014 0.00251
O14 -0.04104 -0.05000 -0.23987
O15 0.00111 0.00001 0.00387
O16 0.00027 0.00014 0.00270
O17 0.00224 0.00065 0.00280
O18 0.00256 -0.00120 0.00158
O19 0.00051 -0.00162 0.00369
O20 0.00054 0.00051 0.00329
O21 0.00182 0.00127 -0.00559
O22 0.00183 0.00053 0.00083
O23 0.00329 0.00305 -0.00973
O24 0.00032 0.00097 0.00248
O25 0.00090 -0.00101 0.00372
O26 0.00835 -0.00072 0.00861
O27 -0.00002 0.00065 0.00369
O28 -0.00825 0.00054 0.00639
O29 0.00333 -0.00851 -0.01426
O30 -0.00108 -0.00156 -0.01412
O31 -0.00059 0.00077 0.00332
O32 0.00104 -0.00025 0.00158
O33 0.00570 -0.00280 -0.01946
O34 -0.00135 0.00016 0.00226
O35 -0.00039 -0.00093 0.00253
O36 -0.00124 0.00047 0.00294
O37 0.01310 0.00062 0.02744
O38 -0.00036 -0.00023 0.00351
Co1 -0.00242 0.00075 -0.00496
Co2 0.00049 -0.00093 -0.00055
Co3 0.00089 0.00016 -0.00259
Co4 0.00103 0.00737 0.01016
Co5 0.00270 0.00100 -0.00267
Co6 -0.00113 -0.00031 -0.00372
Co7 -0.01842 0.00313 0.05536
Co8 0.00018 0.00113 -0.00611
Co9 0.00089 -0.00102 -0.00268
Co10 0.03195 0.01758 0.07235
Co11 0.00066 0.00033 -0.00421
Co12 0.00019 0.00023 -0.00489
Co13 -0.00175 -0.00215 -0.00062
Co14 0.00027 0.00042 -0.00025
Co15 -0.00021 -0.00035 -0.00239
Co16 -0.00009 0.00025 -0.00641
Co17 -0.00200 0.00095 -0.00067
Co18 -0.00117 -0.00206 -0.00020
Co19 0.00003 0.00002 -0.00425
Co20 0.00081 -0.00159 -0.00812
Co21 0.00449 0.00123 -0.00395
Co22 0.00079 -0.02749 0.06009
Co23 -0.00238 -0.00115 -0.00363
Co24 -0.00151 0.00322 -0.00210
Pb1 0.00005 0.04258 0.05748
Pb2 -0.00123 0.00022 -0.00595

O14 moved by -0.00007 0.00152 -0.01492; energy -168482.925039
O1 -0.00049 -0.00031 -0.00210
O2 -0.00039 0.00041 -0.00203
O3 0.00023 0.00149 -0.00248
O4 -0.00043 0.00037 -0.00161
O5 0.00155 -0.00178 -0.00113
O6 -0.00031 0.00005 -0.00272
O7 0.00057 0.00071 -0.00276
O8 0.00063 0.00029 -0.00205
O9 0.00012 0.00468 -0.00274
O10 -0.00041 0.00002 -0.00064
O11 0.00211 -0.01731 -0.01724
O12 -0.00033 -0.00045 -0.00301
O13 -0.00007 0.00127 -0.00005
O14 0.04088 0.05504 0.24049
O15 0.00052 -0.00031 -0.00256
O16 -0.00042 -0.00037 -0.00247
O17 -0.00034 -0.00100 -0.00480
O18 0.00082 -0.00026 -0.00052
O19 0.00061 -0.00106 -0.00393
O20 -0.00035 0.00001 -0.00196
O21 0.00060 -0.00361 0.00427
O22 0.00189 0.00059 -0.00149
O23 -0.00469 -0.00298 0.00835
O24 0.00052 0.00114 -0.00352
O25 0.00074 -0.00105 -0.00182
O26 -0.00957 0.00017 -0.00836
O27 -0.00025 0.00042 -0.00197
O28 0.00819 0.00033 -0.00772
O29 -0.00291 0.01018 0.01360
O30 0.00181 0.00359 0.01438
O31 -0.00201 -0.00017 0.00131
O32 0.00109 -0.00037 -0.00166
O33 -0.00562 0.00309 0.01634
O34 -0.00005 -0.00072 0.00017
O35 0.00038 -0.00056 -0.00213
O36 -0.00071 0.00004 -0.00305
O37 -0.01599 -0.00021 -0.02563
O38 0.00128 0.00056 0.00148
Co1 -0.00076 0.00043 -0.00045
Co2 -0.00082 0.00150 0.00334
Co3 0.00092 -0.00085 0.00120
Co4 0.00040 -0.00687 -0.01007
Co5 0.00276 0.00101 0.00180
Co6 -0.00022 0.00031 0.00038
Co7 0.01999 -0.00551 -0.05792
Co8 0.00060 -0.00032 0.00513
Co9 -0.00001 -0.00037 0.00126
Co10 -0.03294 -0.02008 -0.07124
Co11 -0.00017 -0.00004 0.00269
Co12 0.00082 -0.00076 0.00432
Co13 -0.00039 -0.00114 0.00267
Co14 -0.00135 0.00002 0.00407
Co15 -0.00034 0.00104 0.00173
Co16 0.00045 0.00032 0.00571
Co17 -0.00208 0.00036 0.00297
Co18 0.00370 0.00030 0.00017
Co19 0.00014 0.00010 0.00298
Co20 -0.00025 0.00220 0.00896
Co21 -0.00278 -0.00262 0.00828
Co22 -0.00279 0.02279 -0.05368
Co23 -0.00231 -0.00131 0.00169
Co24 0.00066 0.00098 0.00164
Pb1 -0.00119 -0.04386 -0.05416
Pb2 -0.00117 0.00040 0.00028

O15 moved by 0.01500 -0.00001 0.00010; energy -168482.924414
O1 -0.00140 -0.00022 -0.00073
O2 0.00192 0.00647 -0.01110
O3 -0.00069 0.00028 -0.00101
O4 0.00093 0.00098 -0.00013
O5 0.00543 -0.00754 0.00836
O6 -0.00039 -0.00007 -0.00022
O7 0.00425 -0.01145 0.00649
O8 0.00124 0.00045 -0.00212
O9 -0.00141 0.00163 -0.00012
O10 0.00026 0.00066 0.00028
O11 0.00329 0.00245 -0.00950
O12 -0.00040 -0.00056 -0.00023
O13 -0.00006 0.00081 0.00132
O14 0.00051 0.00026 0.00080
O15 -0.31673 -0.05546 0.03781
O16 -0.00006 -0.00010 0.00022
O17 0.00097 -0.00017 -0.00094
O18 -0.00714 0.00279 0.00517
O19 0.00642 0.02430 -0.00480
O20 0.00011 0.00027 0.00077
O21 0.00130 -0.00132 -0.00059
O22 0.00122 0.00021 -0.00018
O23 0.00008 -0.00374 0.00319
O24 0.00040 0.00102 -0.00042
O25 0.00082 -0.00102 0.00106
O26 -0.00760 0.00056 0.00471
O27 -0.00013 0.00054 0.00095
O28 -0.00867 -0.00155 -0.00415
O29 0.00068 0.00112 -0.00074
O30 0.00031 0.00082 0.00024
O31 -0.00149 0.00035 0.00250
O32 0.00105 -0.00038 -0.00049
O33 -0.00013 0.00082 -0.00123
O34 -0.00052 -0.00044 0.00138
O35 -0.00002 -0.00075 0.00029
O36 0.05100 0.00059 0.00123
O37 -0.00172 0.00021 0.00053
O38 -0.01467 -0.00800 -0.00158
Co1 0.04004 0.00080 -0.00408
Co2 -0.00015 0.00025 0.00133
Co3 0.00110 -0.00025 -0.00075
Co4 0.00207 -0.00256 0.00039
Co5 0.00277 0.00073 -0.00006
Co6 -0.00081 -0.00007 -0.00166
Co7 0.00245 0.00021 0.00015
Co8 -0.00217 0.00251 0.00280
Co9 0.00059 -0.00061 -0.00073
Co10 -0.00282 0.00113 0.00091
Co11 0.00026 0.00015 -0.00088
Co12 0.07573 0.04174 -0.03073
Co13 -0.00109 -0.00166 0.00096
Co14 -0.00330 -0.00067 0.00178
Co15 0.08611 -0.01746 -0.03552
Co16 0.00017 0.00028 -0.00059
Co17 -0.00223 -0.00229 -0.00261
Co18 0.00129 -0.00086 -0.00012
Co19 0.00010 0.00007 -0.00080
Co20 0.08448 0.02307 0.03154
Co21 0.00085 -0.00068 0.00207
Co22 -0.00123 -0.00057 0.00145
Co23 -0.00206 -0.00051 0.00049
Co24 -0.00045 0.00214 -0.00030
Pb1 -0.00059 -0.00174 0.00076
Pb2 0.00004 0.00203 -0.00280

O15 moved by -0.01500 0.00001 -0.00010; energy -168482.924418
O1 -0.00136 -0.00022 -0.00079
O2 -0.00289 -0.00580 0.01024
O3 -0.00064 0.00031 -0.00106
O4 -0.00170 -0.00032 -0.00081
O5 -0.00238 0.00617 -0.00865
O6 -0.00038 -0.00007 -0.00036
O7 -0.00330 0.01313 -0.00593
O8 0.00119 0.00044 -0.00211
O9 -0.00130 0.00155 -0.00043
O10 -0.00100 -0.00110 0.00053
O11 -0.00151 -0.00293 0.00794
O12 -0.00036 -0.00042 -0.00040
O13 -0.00014 0.00032 0.00117
O14 -0.00039 0.00047 0.00020
O15 0.31334 0.05983 -0.03894
O16 -0.00009 -0.00011 0.00007
O17 0.00091 -0.00021 -0.00107
O18 0.01054 -0.00397 -0.00365
O19 -0.00526 -0.02693 0.00455
O20 0.00009 0.00023 0.00061
O21 0.00121 -0.00125 -0.00064
O22 0.00253 0.00093 -0.00044
O23 -0.00143 0.00394 -0.00478
O24 0.00044 0.00110 -0.00055
O25 0.00083 -0.00104 0.00090
O26 0.00679 -0.00062 -0.00379
O27 -0.00013 0.00054 0.00083
O28 0.00825 0.00235 0.00271
O29 -0.00031 0.00026 -0.00023
O30 0.00017 0.00084 0.00017
O31 -0.00109 0.00025 0.00219
O32 0.00107 -0.00023 0.00046
O33 0.00035 -0.00044 -0.00182
O34 -0.00088 -0.00011 0.00109
O35 0.00002 -0.00073 0.00015
O36 -0.05250 -0.00025 -0.00167
O37 -0.00179 0.00022 0.00027
O38 0.01668 0.00765 0.00544
Co1 -0.04348 0.00018 -0.00125
Co2 -0.00019 0.00029 0.00144
Co3 0.00070 -0.00041 -0.00070
Co4 -0.00054 0.00306 -0.00019
Co5 0.00269 0.00127 -0.00085
Co6 -0.00055 0.00005 -0.00173
Co7 -0.00251 -0.00140 -0.00049
Co8 0.00286 -0.00187 -0.00354
Co9 0.00030 -0.00079 -0.00075
Co10 0.00419 -0.00185 0.00241
Co11 0.00023 0.00014 -0.00072
Co12 -0.07965 -0.04619 0.03327
Co13 -0.00106 -0.00163 0.00105
Co14 0.00232 0.00116 0.00206
Co15 -0.08234 0.01604 0.03205
Co16 0.00019 0.00029 -0.00025
Co17 -0.00197 0.00345 0.00492
Co18 0.00129 -0.00081 0.00004
Co19 0.00008 0.00005 -0.00056
Co20 -0.07943 -0.02060 -0.02765
Co21 0.00086 -0.00069 0.00236
Co22 -0.00146 -0.00067 0.00198
Co23 -0.00264 -0.00193 -0.00263
Co24 -0.00041 0.00209 -0.00021
Pb1 -0.00063 -0.00159 0.00151
Pb2 -0.00234 -0.00144 -0.00297

O15 moved by -0.00741 0.01304 -0.00005; energy -168482.925198
O1 -0.00138 -0.00022 -0.00077
O2 0.00559 -0.00788 -0.00055
O3 -0.00066 0.00030 -0.00104
O4 -0.00198 0.00039 -0.00167
O5 -0.00230 -0.00244 -0.00317
O6 -0.00038 -0.00007 -0.00030
O7 -0.01247 0.02305 -0.00094
O8 0.00121 0.00044 -0.00212
O9 -0.00135 0.00160 -0.00027
O10 -0.00013 -0.00099 0.00060
O11 0.00203 -0.00182 -0.00109
O12 -0.00042 -0.00043 -0.00034
O13 0.00008 0.00053 0.00124
O14 -0.00010 0.00012 0.00044
O15 0.10283 -0.18242 -0.00443
O16 -0.00008 -0.00011 0.00013
O17 0.00094 -0.00019 -0.00101
O18 0.00526 0.00331 0.00580
O19 0.01863 0.01696 0.00462
O20 0.00010 0.00024 0.00068
O21 0.00125 -0.00130 -0.00063
O22 0.00181 -0.00033 -0.00014
O23 -0.00725 -0.00299 -0.00749
O24 0.00041 0.00114 -0.00051
O25 0.00082 -0.00095 0.00098
O26 0.00328 -0.00841 -0.00010
O27 -0.00014 0.00051 0.00095
O28 0.00537 0.00445 0.00625
O29 0.00072 0.00015 -0.00048
O30 0.00009 0.00112 0.00027
O31 -0.00105 0.00013 0.00207
O32 0.00106 -0.00033 0.00027
O33 0.00019 0.00005 -0.00165
O34 -0.00058 -0.00020 0.00110
O35 0.00000 -0.00074 0.00021
O36 -0.02564 -0.00816 -0.00511
O37 -0.00176 0.00024 0.00036
O38 0.00222 -0.00762 0.00624
Co1 -0.01626 0.07556 -0.02907
Co2 -0.00017 0.00027 0.00140
Co3 0.00077 -0.00037 -0.00075
Co4 -0.00111 -0.00061 -0.00106
Co5 0.00222 0.00121 -0.00067
Co6 -0.00052 -0.00012 -0.00169
Co7 -0.00053 0.00048 -0.00019
Co8 0.00370 -0.00426 -0.00055
Co9 0.00036 -0.00069 -0.00080
Co10 0.00218 0.00084 0.00279
Co11 0.00024 0.00015 -0.00078
Co12 0.00065 0.00577 -0.00213
Co13 -0.00107 -0.00164 0.00102
Co14 -0.00019 -0.00017 0.00218
Co15 -0.06064 0.05571 0.03017
Co16 0.00019 0.00029 -0.00038
Co17 -0.00365 0.00563 0.00281
Co18 0.00129 -0.00084 -0.00003
Co19 0.00008 0.00006 -0.00066
Co20 -0.02063 0.03946 -0.00006
Co21 0.00084 -0.00069 0.00224
Co22 -0.00138 -0.00068 0.00173
Co23 -0.00038 -0.00212 -0.00090
Co24 -0.00043 0.00211 -0.00024
Pb1 -0.00060 -0.00159 0.00117
Pb2 -0.00111 -0.00092 -0.00389

O15 moved by 0.00741 -0.01304 0.00005; energy -168482.925201
O1 -0.00138 -0.00022 -0.00076
O2 -0.00591 0.00796 -0.00045
O3 -0.00066 0.00030 -0.00104
O4 0.00099 0.00025 0.00065
O5 0.00468 0.00016 0.00264
O6 -0.00038 -0.00007 -0.00030
O7 0.01276 -0.02102 0.00175
O8 0.00121 0.00044 -0.00212
O9 -0.00136 0.00157 -0.00031
O10 -0.00061 0.00047 0.00011
O11 -0.00015 0.00144 -0.00062
O12 -0.00034 -0.00055 -0.00031
O13 -0.00028 0.00064 0.00125
O14 0.00021 0.00063 0.00052
O15 -0.10793 0.18152 0.01441
O16 -0.00008 -0.00010 0.00014
O17 0.00093 -0.00019 -0.00101
O18 -0.00186 -0.00454 -0.00449
O19 -0.01665 -0.01929 -0.00419
O20 0.00010 0.00025 0.00068
O21 0.00127 -0.00127 -0.00063
O22 0.00194 0.00144 -0.00052
O23 0.00597 0.00332 0.00604
O24 0.00043 0.00099 -0.00049
O25 0.00082 -0.00110 0.00096
O26 -0.00427 0.00790 0.00048
O27 -0.00014 0.00057 0.00082
O28 -0.00551 -0.00359 -0.00745
O29 -0.00033 0.00123 -0.00050
O30 0.00040 0.00055 0.00012
O31 -0.00156 0.00047 0.00257
O32 0.00107 -0.00029 -0.00033
O33 0.00003 0.00031 -0.00145
O34 -0.00080 -0.00035 0.00134
O35 0.00000 -0.00074 0.00021
O36 0.02348 0.00848 0.00486
O37 -0.00175 0.00020 0.00042
O38 0.00035 0.00625 -0.00201
Co1 0.01275 -0.06831 0.02038
Co2 -0.00017 0.00027 0.00139
Co3 0.00103 -0.00029 -0.00068
Co4 0.00254 0.00108 0.00127
Co5 0.00324 0.00075 -0.00021
Co6 -0.00082 0.00007 -0.00167
Co7 0.00051 -0.00164 -0.00012
Co8 -0.00297 0.00506 -0.00037
Co9 0.00052 -0.00072 -0.00065
Co10 -0.00086 -0.00161 0.00059
Co11 0.00024 0.00014 -0.00079
Co12 0.00112 -0.00581 0.00103
Co13 -0.00107 -0.00165 0.00101
Co14 -0.00090 0.00080 0.00168
Co15 0.06500 -0.05880 -0.03505
Co16 0.00017 0.00027 -0.00041
Co17 -0.00063 -0.00443 -0.00029
Co18 0.00128 -0.00084 -0.00003
Co19 0.00010 0.00006 -0.00067
Co20 0.02106 -0.03873 0.00058
Co21 0.00087 -0.00068 0.00223
Co22 -0.00132 -0.00055 0.00175
Co23 -0.00401 -0.00036 -0.00102
Co24 -0.00043 0.00212 -0.00025
Pb1 -0.00062 -0.00175 0.00116
Pb2 -0.00125 0.00154 -0.00186

O15 moved by 0.00007 -0.00152 0.01492; energy -168482.925015
O1 -0.00197 -0.00029 0.00029
O2 -0.01668 -0.00711 0.01824
O3 -0.00142 -0.00026 0.00005
O4 0.00049 0.00097 0.00145
O5 0.00421 -0.00454 0.00520
O6 -0.00048 -0.00016 0.00169
O7 0.00952 0.00308 -0.01789
O8 0.00181 0.00067 -0.00216
O9 -0.00122 0.00243 0.00288
O10 0.00034 -0.00084 0.00210
O11 -0.00400 -0.00296 0.00609
O12 -0.00042 -0.00049 0.00183
O13 -0.00018 -0.00067 0.00198
O14 0.00065 0.00106 0.00380
O15 0.04209 0.03415 -0.22966
O16 0.00034 0.00001 0.00231
O17 0.00187 0.00036 0.00084
O18 0.00191 0.00581 0.00751
O19 -0.00405 -0.00262 -0.01875
O20 0.00045 0.00060 0.00288
O21 0.00056 -0.00158 0.00101
O22 0.00203 0.00135 0.00084
O23 0.00660 0.00053 0.00743
O24 0.00037 0.00098 0.00201
O25 0.00086 -0.00110 0.00324
O26 0.00485 0.00361 -0.00484
O27 0.00004 0.00063 0.00315
O28 0.00223 0.00548 0.00580
O29 0.00015 0.00101 0.00099
O30 -0.00009 0.00073 0.00394
O31 -0.00009 0.00087 0.00303
O32 0.00110 -0.00017 0.00220
O33 0.00014 0.00067 0.00224
O34 -0.00167 0.00035 0.00186
O35 -0.00038 -0.00095 0.00215
O36 -0.00088 -0.00527 -0.02007
O37 -0.00163 -0.00084 0.00339
O38 0.00122 0.00844 -0.01115
Co1 -0.00551 -0.03797 0.06574
Co2 0.00035 -0.00043 -0.00012
Co3 0.00088 -0.00015 -0.00233
Co4 -0.00133 -0.00024 -0.00329
Co5 0.00288 0.00157 -0.00314
Co6 -0.00098 -0.00003 -0.00353
Co7 0.00103 0.00015 -0.00601
Co8 0.00051 0.00114 0.00782
Co9 0.00068 -0.00082 -0.00245
Co10 -0.00078 -0.00208 -0.00187
Co11 0.00060 0.00032 -0.00362
Co12 -0.03412 -0.02185 0.03090
Co13 -0.00159 -0.00204 -0.00036
Co14 -0.00245 -0.00144 0.01178
Co15 -0.03023 0.00941 0.07302
Co16 -0.00004 0.00026 -0.00542
Co17 -0.00176 0.00125 -0.00259
Co18 0.00120 -0.00076 -0.00276
Co19 0.00003 0.00001 -0.00362
Co20 0.02923 0.01248 0.08192
Co21 0.00108 -0.00040 -0.00187
Co22 -0.00065 -0.00159 -0.00368
Co23 -0.00455 -0.00166 -0.00718
Co24 -0.00100 0.00287 -0.00166
Pb1 -0.00038 -0.00130 -0.00411
Pb2 -0.00169 -0.00068 -0.00945

O15 moved by -0.00007 0.00152 -0.01492; energy -168482.925034
O1 -0.00080 -0.00017 -0.00185
O2 0.01716 0.00741 -0.02029
O3 0.00009 0.00087 -0.00214
O4 -0.00151 -0.00041 -0.00240
O5 -0.00190 0.00251 -0.00598
O6 -0.00028 0.00002 -0.00234
O7 -0.00982 -0.00129 0.01950
O8 0.00062 0.00023 -0.00207
O9 -0.00146 0.00077 -0.00342
O10 -0.00117 0.00034 -0.00132
O11 0.00570 0.00246 -0.00752
O12 -0.00034 -0.00048 -0.00253
O13 -0.00002 0.00183 0.00048
O14 -0.00054 -0.00031 -0.00274
O15 -0.04617 -0.03640 0.23222
O16 -0.00049 -0.00024 -0.00210
O17 -0.00002 -0.00074 -0.00289
O18 0.00167 -0.00720 -0.00641
O19 0.00578 -0.00001 0.01925
O20 -0.00027 -0.00010 -0.00157
O21 0.00192 -0.00100 -0.00223
O22 0.00171 -0.00024 -0.00148
O23 -0.00773 -0.00014 -0.00878
O24 0.00047 0.00115 -0.00307
O25 0.00079 -0.00095 -0.00136
O26 -0.00533 -0.00378 0.00539
O27 -0.00033 0.00044 -0.00143
O28 -0.00236 -0.00454 -0.00693
O29 0.00023 0.00036 -0.00193
O30 0.00058 0.00094 -0.00346
O31 -0.00251 -0.00027 0.00154
O32 0.00103 -0.00047 -0.00230
O33 0.00007 -0.00028 -0.00522
O34 0.00027 -0.00089 0.00052
O35 0.00038 -0.00054 -0.00177
O36 -0.00156 0.00549 0.01985
O37 -0.00185 0.00124 -0.00254
O38 0.00050 -0.01010 0.01717
Co1 0.00281 0.04315 -0.07470
Co2 -0.00069 0.00101 0.00293
Co3 0.00090 -0.00053 0.00095
Co4 0.00280 0.00068 0.00336
Co5 0.00259 0.00039 0.00222
Co6 -0.00034 0.00000 0.00021
Co7 -0.00105 -0.00131 0.00556
Co8 0.00010 -0.00037 -0.00873
Co9 0.00019 -0.00059 0.00104
Co10 0.00212 0.00136 0.00512
Co11 -0.00012 -0.00003 0.00213
Co12 0.03423 0.02087 -0.03149
Co13 -0.00054 -0.00124 0.00242
Co14 0.00141 0.00209 -0.00790
Co15 0.03168 -0.00961 -0.07643
Co16 0.00041 0.00031 0.00476
Co17 -0.00234 0.00007 0.00518
Co18 0.00137 -0.00091 0.00270
Co19 0.00014 0.00011 0.00237
Co20 -0.02548 -0.01003 -0.07736
Co21 0.00062 -0.00099 0.00631
Co22 -0.00205 0.00032 0.00701
Co23 0.00021 -0.00082 0.00531
Co24 0.00016 0.00133 0.00121
Pb1 -0.00083 -0.00203 0.00628
Pb2 -0.00075 0.00120 0.00369

O16 moved by 0.01500 -0.00001 0.00010; energy -168482.925424
O1 0.00444 -0.00298 -0.00105
O2 -0.00046 0.00036 -0.00024
O3 -0.01744 0.00911 -0.01883
O4 -0.00034 0.00031 -0.00034
O5 0.00161 -0.00061 0.00003
O6 0.00850 0.02281 0.00215
O7 0.00053 0.00074 0.00074
O8 -0.00431 0.00470 -0.00489
O9 0.00087 -0.00026 0.00120
O10 -0.00044 -0.00024 0.00059
O11 0.00091 -0.00023 -0.00032
O12 0.00028 -0.00697 -0.00606
O13 0.00008 0.00043 0.00149
O14 -0.00003 0.00028 0.00085
O15 0.00083 -0.00014 0.00102
O16 -0.18071 -0.00648 0.01021
O17 0.00248 -0.00206 -0.00843
O18 0.00182 -0.00081 0.00062
O19 0.00056 -0.00136 0.00024
O20 0.00403 -0.02084 -0.00069
O21 0.00044 -0.00113 -0.00090
O22 0.00186 0.00054 -0.00016
O23 -0.00069 0.00013 -0.00023
O24 -0.00200 0.00066 0.00022
O25 0.00153 0.00546 0.00768
O26 -0.00048 -0.00020 0.00067
O27 -0.00789 0.00021 0.00085
O28 -0.00012 0.00043 -0.00011
O29 0.00016 0.00067 -0.00030
O30 0.00031 0.00087 0.00051
O31 -0.00131 0.00021 0.00251
O32 0.00052 -0.00019 0.00020
O33 -0.00009 0.00037 -0.00065
O34 -0.00099 -0.00003 0.00145
O35 0.02657 -0.00232 0.00452
O36 -0.00100 0.00026 0.00030
O37 -0.00226 -0.00016 0.00083
O38 0.00033 0.00011 0.00257
Co1 -0.00166 0.00061 -0.00294
Co2 0.06467 0.02219 -0.01982
Co3 0.00212 -0.00026 -0.00119
Co4 0.00055 -0.00004 -0.00055
Co5 0.00276 0.00102 -0.00075
Co6 -0.00031 -0.00202 -0.00270
Co7 0.00023 -0.00034 -0.00082
Co8 0.00040 0.00037 -0.00106
Co9 0.00038 0.00104 -0.00006
Co10 0.00054 -0.00028 0.00110
Co11 0.00458 0.00352 -0.00244
Co12 0.00051 -0.00027 -0.00080
Co13 0.05968 -0.02454 0.03160
Co14 -0.00048 0.00025 0.00169
Co15 -0.00028 0.00028 -0.00056
Co16 0.04062 -0.00262 -0.00240
Co17 -0.00202 0.00070 0.00089
Co18 0.00070 -0.00222 0.00167
Co19 -0.00625 -0.00015 -0.00163
Co20 0.00028 0.00032 -0.00047
Co21 0.00119 0.00272 0.00571
Co22 -0.00114 -0.00094 0.00069
Co23 -0.00242 -0.00120 -0.00132
Co24 -0.00125 0.00161 -0.00007
Pb1 -0.00027 -0.00175 0.00120
Pb2 -0.00122 0.00035 -0.00325

O16 moved by -0.01500 0.00001 -0.00010; energy -168482.925432
O1 -0.00722 0.00264 -0.00039
O2 -0.00045 0.00039 -0.00066
O3 0.01619 -0.00795 0.01629
O4 -0.00040 0.00032 -0.00063
O5 0.00159 -0.00091 -0.00022
O6 -0.00926 -0.02301 -0.00281
O7 0.00053 0.00072 -0.00017
O8 0.00626 -0.00393 0.00102
O9 -0.00350 0.00344 -0.00178
O10 -0.00042 -0.00014 0.00024
O11 0.00090 -0.00021 -0.00128
O12 -0.00102 0.00602 0.00554
O13 -0.00029 0.00073 0.00098
O14 0.00015 0.00047 0.00014
O15 0.00080 -0.00016 0.00015
O16 0.17889 0.00106 -0.00212
O17 -0.00074 0.00187 0.00661
O18 0.00155 -0.00064 0.00037
O19 0.00056 -0.00131 -0.00062
O20 -0.00368 0.02139 0.00208
O21 0.00204 -0.00144 -0.00034
O22 0.00186 0.00056 -0.00052
O23 -0.00061 0.00020 -0.00133
O24 0.00283 0.00157 -0.00134
O25 0.00006 -0.00744 -0.00564
O26 -0.00053 -0.00027 -0.00043
O27 0.00760 0.00105 0.00116
O28 -0.00012 0.00041 -0.00123
O29 0.00023 0.00071 -0.00068
O30 0.00017 0.00079 -0.00012
O31 -0.00131 0.00038 0.00216
O32 0.00161 -0.00044 -0.00027
O33 0.00032 -0.00002 -0.00244
O34 -0.00039 -0.00053 0.00103
O35 -0.02630 0.00084 -0.00429
O36 -0.00095 0.00024 -0.00055
O37 -0.00119 0.00060 0.00000
O38 0.00059 0.00023 0.00235
Co1 -0.00148 0.00057 -0.00237
Co2 -0.06033 -0.01951 0.01899
Co3 -0.00033 -0.00040 -0.00017
Co4 0.00085 0.00055 0.00075
Co5 0.00271 0.00097 -0.00010
Co6 -0.00109 0.00201 -0.00067
Co7 -0.00025 -0.00082 0.00045
Co8 0.00038 0.00039 0.00025
Co9 0.00056 -0.00244 -0.00139
Co10 0.00079 -0.00053 0.00224
Co11 -0.00400 -0.00230 0.00020
Co12 0.00050 -0.00026 0.00047
Co13 -0.06493 0.02264 -0.03257
Co14 -0.00063 0.00017 0.00223
Co15 -0.00027 0.00045 -0.00001
Co16 -0.04017 0.00293 0.00097
Co17 -0.00207 0.00060 0.00144
Co18 0.00192 0.00052 -0.00174
Co19 0.00644 0.00025 0.00012
Co20 0.00028 0.00032 0.00158
Co21 0.00034 -0.00426 -0.00129
Co22 -0.00159 -0.00030 0.00278
Co23 -0.00227 -0.00127 -0.00057
Co24 0.00045 0.00269 -0.00063
Pb1 -0.00094 -0.00158 0.00111
Pb2 -0.00117 0.00032 -0.00237

O16 moved by -0.00741 0.01304 -0.00005; energy -168482.924534
O1 0.00364 0.00351 0.00794
O2 -0.00046 0.00038 -0.00048
O3 0.01292 -0.01868 0.00938
O4 -0.00035 0.00033 -0.00047
O5 0.00160 -0.00077 -0.00015
O6 0.01606 0.02180 -0.00268
O7 0.00053 0.00073 0.00019
O8 0.00332 0.00388 -0.01081
O9 -0.00341 0.00295 -0.00103
O10 -0.00041 -0.00017 0.00040
O11 0.00087 -0.00022 -0.00090
O12 -0.00401 -0.00184 0.00310
O13 -0.00010 0.00082 0.00113
O14 0.00019 0.00045 0.00055
O15 0.00081 -0.00016 0.00049
O16 0.08710 -0.29526 0.03146
O17 -0.00587 -0.00031 0.01059
O18 0.00168 -0.00072 0.00044
O19 0.00056 -0.00133 -0.00028
O20 -0.01997 0.03879 0.00054
O21 0.00200 -0.00165 -0.00032
O22 0.00184 0.00057 -0.00036
O23 -0.00060 0.00019 -0.00090
O24 0.00188 0.00469 -0.00965
O25 0.00316 -0.00901 -0.00229
O26 -0.00052 -0.00025 -0.00001
O27 0.00357 -0.00689 0.00433
O28 -0.00013 0.00042 -0.00080
O29 0.00020 0.00070 -0.00049
O30 0.00018 0.00083 0.00032
O31 -0.00138 0.00035 0.00277
O32 0.00112 0.00016 -0.00014
O33 0.00022 0.00010 -0.00199
O34 -0.00026 -0.00045 0.00136
O35 -0.01334 -0.00367 0.00373
O36 -0.00097 0.00025 -0.00022
O37 -0.00148 0.00049 0.00074
O38 0.00046 0.00016 0.00241
Co1 -0.00155 0.00058 -0.00259
Co2 -0.01424 0.03427 -0.00565
Co3 0.00030 0.00210 -0.00048
Co4 0.00084 0.00036 0.00028
Co5 0.00261 0.00097 -0.00067
Co6 -0.00328 -0.00022 -0.00121
Co7 -0.00010 -0.00073 -0.00001
Co8 0.00039 0.00038 -0.00026
Co9 0.00303 -0.00296 -0.00092
Co10 0.00063 -0.00042 0.00176
Co11 -0.00220 0.09337 -0.03094
Co12 0.00050 -0.00027 -0.00003
Co13 -0.05411 0.05330 -0.03474
Co14 -0.00058 0.00020 0.00202
Co15 -0.00028 0.00039 -0.00022
Co16 -0.01964 0.08522 0.02615
Co17 -0.00207 0.00065 0.00120
Co18 0.00147 0.00076 -0.00261
Co19 0.00364 -0.00002 0.00272
Co20 0.00028 0.00032 0.00077
Co21 0.00022 -0.00583 -0.00237
Co22 -0.00116 -0.00062 0.00192
Co23 -0.00235 -0.00123 -0.00087
Co24 -0.00079 -0.00058 0.00120
Pb1 -0.00103 -0.00157 0.00050
Pb2 -0.00116 0.00037 -0.00287

O16 moved by 0.00741 -0.01304 0.00005; energy -168482.924537
O1 -0.00633 -0.00403 -0.00919
O2 -0.00045 0.00038 -0.00041
O3 -0.01463 0.01922 -0.01147
O4 -0.00039 0.00030 -0.00050
O5 0.00159 -0.00074 -0.00004
O6 -0.01657 -0.02181 0.00223
O7 0.00053 0.00073 0.00040
O8 -0.00087 -0.00308 0.00663
O9 0.00074 0.00027 0.00044
O10 -0.00045 -0.00021 0.00043
O11 0.00093 -0.00022 -0.00069
O12 0.00308 0.00068 -0.00371
O13 -0.00011 0.00033 0.00135
O14 -0.00008 0.00031 0.00045
O15 0.00082 -0.00015 0.00070
O16 -0.08315 0.29507 -0.03451
O17 0.00787 -0.00007 -0.01275
O18 0.00169 -0.00074 0.00056
O19 0.00056 -0.00135 -0.00008
O20 0.01981 -0.03749 0.00115
O21 0.00049 -0.00092 -0.00090
O22 0.00188 0.00053 -0.00031
O23 -0.00069 0.00014 -0.00064
O24 -0.00107 -0.00258 0.00860
O25 -0.00145 0.00672 0.00412
O26 -0.00050 -0.00021 0.00026
O27 -0.00362 0.00813 -0.00206
O28 -0.00011 0.00043 -0.00052
O29 0.00019 0.00069 -0.00048
O30 0.00031 0.00083 0.00009
O31 -0.00124 0.00023 0.00190
O32 0.00103 -0.00079 0.00007
O33 0.00000 0.00025 -0.00106
O34 -0.00111 -0.00012 0.00112
O35 0.01349 0.00227 -0.00330
O36 -0.00099 0.00025 -0.00001
O37 -0.00196 -0.00007 0.00008
O38 0.00045 0.00017 0.00252
Co1 -0.00160 0.00060 -0.00273
Co2 0.01401 -0.03407 0.00808
Co3 0.00149 -0.00278 -0.00090
Co4 0.00056 0.00015 -0.00011
Co5 0.00285 0.00103 -0.00019
Co6 0.00187 0.00027 -0.00214
Co7 0.00009 -0.00043 -0.00039
Co8 0.00039 0.00038 -0.00057
Co9 -0.00207 0.00159 -0.00055
Co10 0.00069 -0.00039 0.00156
Co11 0.00171 -0.10013 0.03223
Co12 0.00051 -0.00027 -0.00032
Co13 0.04922 -0.05467 0.03401
Co14 -0.00053 0.00023 0.00189
Co15 -0.00027 0.00033 -0.00035
Co16 0.01941 -0.07982 -0.02416
Co17 -0.00202 0.00065 0.00112
Co18 0.00113 -0.00245 0.00253
Co19 -0.00350 0.00005 -0.00404
Co20 0.00028 0.00032 0.00030
Co21 0.00138 0.00440 0.00673
Co22 -0.00159 -0.00062 0.00153
Co23 -0.00234 -0.00124 -0.00104
Co24 0.00008 0.00497 -0.00195
Pb1 -0.00017 -0.00176 0.00177
Pb2 -0.00123 0.00029 -0.00277

O16 moved by 0.00007 -0.00152 0.01492; energy -168482.925238
O1 0.00423 -0.00266 0.00424
O2 -0.00052 0.00030 0.00078
O3 -0.01203 0.00981 -0.01506
O4 -0.00033 0.00015 0.00057
O5 0.00164 0.00012 0.00043
O6 -0.00043 -0.00778 -0.01672
O7 0.00054 0.00078 0.00261
O8 0.00278 -0.01582 0.01423
O9 -0.00021 0.00069 0.00178
O10 -0.00050 -0.00034 0.00137
O11 0.00085 -0.00019 0.00177
O12 -0.00257 0.00622 0.00642
O13 -0.00027 -0.00013 0.00328
O14 0.00026 0.00085 0.00316
O15 0.00088 -0.00012 0.00284
O16 0.00674 0.07339 -0.20177
O17 -0.00768 0.00496 0.00670
O18 0.00247 -0.00121 0.00103
O19 0.00060 -0.00146 0.00203
O20 -0.00189 -0.00124 -0.01271
O21 0.00021 -0.00134 0.00080
O22 0.00174 0.00033 0.00068
O23 -0.00068 0.00010 0.00200
O24 0.00075 -0.00560 0.00738
O25 0.00413 0.00401 0.00837
O26 -0.00038 -0.00015 0.00290
O27 -0.00051 0.00575 -0.00547
O28 -0.00014 0.00046 0.00210
O29 0.00007 0.00066 0.00061
O30 -0.00007 0.00075 0.00271
O31 -0.00063 0.00081 0.00370
O32 0.00096 0.00014 0.00171
O33 0.00010 0.00007 0.00150
O34 -0.00136 0.00028 0.00236
O35 -0.00235 0.00806 -0.01733
O36 -0.00111 0.00030 0.00206
O37 -0.00131 -0.00129 0.00265
O38 -0.00029 -0.00021 0.00298
Co1 -0.00201 0.00068 -0.00414
Co2 -0.03034 -0.02557 0.06390
Co3 0.00121 0.00045 -0.00576
Co4 0.00057 -0.00110 -0.00289
Co5 0.00267 0.00107 -0.00253
Co6 0.00087 -0.00186 -0.00341
Co7 0.00112 0.00023 -0.00301
Co8 0.00043 0.00035 -0.00371
Co9 -0.00099 -0.00223 -0.00289
Co10 -0.00042 0.00018 -0.00132
Co11 -0.00180 -0.04681 0.02976
Co12 0.00053 -0.00028 -0.00344
Co13 0.03631 -0.02723 0.05275
Co14 -0.00018 0.00038 0.00054
Co15 -0.00026 -0.00005 -0.00170
Co16 0.00008 0.02150 0.07214
Co17 -0.00203 0.00086 -0.00041
Co18 0.00302 -0.00180 -0.00296
Co19 0.00023 0.00130 0.00645
Co20 0.00029 0.00034 -0.00471
Co21 -0.00041 0.00457 -0.00308
Co22 -0.00047 -0.00115 -0.00273
Co23 -0.00224 -0.00118 -0.00342
Co24 0.00206 -0.00137 0.00651
Pb1 -0.00075 -0.00138 -0.00296
Pb2 -0.00108 0.00057 -0.00564

O16 moved by -0.00007 0.00152 -0.01492; energy -168482.925157
O1 -0.00715 0.00228 -0.00583
O2 -0.00039 0.00046 -0.00165
O3 0.01090 -0.00885 0.01313
O4 -0.00044 0.00050 -0.00154
O5 0.00156 -0.00162 -0.00054
O6 -0.00034 0.00723 0.01587
O7 0.00051 0.00068 -0.00191
O8 -0.00042 0.01726 -0.01900
O9 -0.00245 0.00256 -0.00230
O10 -0.00034 -0.00005 -0.00055
O11 0.00095 -0.00026 -0.00324
O12 0.00172 -0.00702 -0.00697
O13 0.00007 0.00127 -0.00089
O14 -0.00013 -0.00008 -0.00205
O15 0.00076 -0.00019 -0.00155
O16 -0.00750 -0.07844 0.20450
O17 0.00970 -0.00526 -0.00871
O18 0.00089 -0.00022 0.00004
O19 0.00051 -0.00123 -0.00229
O20 0.00210 0.00147 0.01400
O21 0.00225 -0.00126 -0.00198
O22 0.00199 0.00079 -0.00136
O23 -0.00061 0.00023 -0.00342
O24 0.00008 0.00760 -0.00844
O25 -0.00247 -0.00591 -0.00643
O26 -0.00063 -0.00031 -0.00252
O27 0.00024 -0.00421 0.00717
O28 -0.00010 0.00039 -0.00329
O29 0.00032 0.00072 -0.00154
O30 0.00056 0.00092 -0.00218
O31 -0.00200 -0.00023 0.00086
O32 0.00118 -0.00078 -0.00183
O33 0.00012 0.00029 -0.00444
O34 0.00000 -0.00085 0.00000
O35 0.00250 -0.00985 0.01815
O36 -0.00085 0.00021 -0.00219
O37 -0.00212 0.00171 -0.00174
O38 0.00123 0.00055 0.00202
Co1 -0.00117 0.00051 -0.00126
Co2 0.03287 0.02786 -0.06439
Co3 0.00058 -0.00117 0.00445
Co4 0.00083 0.00154 0.00294
Co5 0.00279 0.00095 0.00172
Co6 -0.00223 0.00190 0.00016
Co7 -0.00109 -0.00134 0.00249
Co8 0.00035 0.00041 0.00272
Co9 0.00190 0.00086 0.00153
Co10 0.00170 -0.00096 0.00451
Co11 0.00223 0.04572 -0.03129
Co12 0.00049 -0.00025 0.00294
Co13 -0.04071 0.02536 -0.05322
Co14 -0.00089 0.00005 0.00329
Co15 -0.00030 0.00074 0.00106
Co16 0.00014 -0.01835 -0.06961
Co17 -0.00206 0.00044 0.00275
Co18 -0.00045 0.00016 0.00287
Co19 -0.00003 -0.00126 -0.00762
Co20 0.00028 0.00030 0.00555
Co21 0.00199 -0.00629 0.00748
Co22 -0.00224 -0.00013 0.00602
Co23 -0.00245 -0.00128 0.00154
Co24 -0.00291 0.00564 -0.00708
Pb1 -0.00045 -0.00194 0.00507
Pb2 -0.00132 0.00001 0.00005

O17 moved by 0.01500 -0.00001 0.00010; energy -168482.925028
O1 0.03826 0.00627 0.00534
O2 -0.00048 0.00035 0.00009
O3 0.00190 0.01358 0.00435
O4 -0.00032 0.00026 -0.00005
O5 0.00161 -0.00038 0.00015
O6 -0.01087 -0.00956 -0.00535
O7 0.00053 0.00075 0.00133
O8 0.00084 -0.01855 -0.01372
O9 -0.00034 0.00653 0.00478
O10 -0.00047 -0.00025 0.00083
O11 0.00065 -0.00026 0.00030
O12 -0.00009 -0.00061 0.00160
O13 -0.00004 0.00034 0.00185
O14 0.00056 0.00047 0.00189
O15 0.00084 -0.00013 0.00162
O16 0.00140 -0.00676 -0.00895
O17 -0.23316 -0.00533 -0.08849
O18 0.00202 -0.00094 0.00075
O19 0.00058 -0.00139 0.00082
O20 -0.00322 0.00403 -0.00119
O21 0.00341 0.00094 -0.00245
O22 0.00184 0.00049 0.00009
O23 -0.00047 0.00022 0.00044
O24 0.00046 0.00134 -0.00011
O25 0.00008 -0.00082 0.00266
O26 -0.00052 -0.00022 0.00129
O27 -0.00036 -0.00004 0.00234
O28 -0.00017 0.00051 0.00062
O29 0.00018 0.00057 0.00018
O30 -0.00025 0.00228 0.00366
O31 -0.00110 0.00054 0.00286
O32 0.00111 -0.00025 0.00070
O33 0.00003 0.00018 -0.00186
O34 -0.00102 -0.00025 0.00182
O35 0.00489 0.01108 0.01454
O36 -0.00104 0.00028 0.00086
O37 -0.00953 0.00625 0.00378
O38 0.00013 0.00001 0.00271
Co1 -0.00178 0.00063 -0.00333
Co2 0.04607 0.00164 0.00988
Co3 0.00093 0.00028 -0.00156
Co4 0.00175 -0.00023 -0.00090
Co5 0.00274 0.00095 -0.00133
Co6 -0.00125 -0.00023 -0.00267
Co7 0.00015 -0.00083 -0.00116
Co8 0.00039 0.00039 -0.00188
Co9 0.00098 -0.00104 -0.00171
Co10 0.00002 0.00000 0.00001
Co11 -0.00116 -0.00379 0.00091
Co12 0.00049 -0.00029 -0.00166
Co13 -0.00342 -0.00084 -0.00076
Co14 -0.00038 0.00029 0.00132
Co15 -0.00026 0.00017 -0.00092
Co16 0.00182 0.00305 -0.00222
Co17 -0.00204 0.00075 0.00048
Co18 0.01252 0.00378 -0.00909
Co19 0.00094 0.00000 -0.00398
Co20 0.00032 0.00031 -0.00184
Co21 0.08028 0.00606 0.03816
Co22 0.00766 -0.00231 -0.00282
Co23 -0.00234 -0.00122 -0.00196
Co24 0.06341 -0.01605 0.05139
Pb1 -0.00446 -0.00345 -0.00039
Pb2 -0.00118 0.00044 -0.00400

O17 moved by -0.01500 0.00001 -0.00010; energy -168482.924939
O1 -0.04055 -0.00454 -0.00634
O2 -0.00043 0.00041 -0.00093
O3 -0.00272 -0.01587 -0.00375
O4 -0.00042 0.00037 -0.00088
O5 0.00159 -0.00110 -0.00032
O6 0.00913 0.00964 0.00326
O7 0.00053 0.00071 -0.00065
O8 0.00204 0.01563 0.00694
O9 -0.00800 -0.00557 -0.01006
O10 -0.00040 -0.00013 0.00005
O11 0.00110 -0.00019 -0.00180
O12 -0.00065 -0.00040 -0.00191
O13 -0.00015 0.00079 0.00070
O14 -0.00036 0.00038 -0.00074
O15 0.00079 -0.00018 -0.00033
O16 -0.00191 0.00716 0.00981
O17 0.24322 0.01250 0.09265
O18 0.00138 -0.00054 0.00028
O19 0.00054 -0.00129 -0.00109
O20 0.00306 -0.00343 0.00349
O21 -0.00098 -0.00362 0.00123
O22 0.00188 0.00061 -0.00073
O23 -0.00076 0.00015 -0.00188
O24 0.00040 0.00075 -0.00099
O25 0.00144 -0.00109 -0.00052
O26 -0.00052 -0.00025 -0.00096
O27 0.00004 0.00104 -0.00051
O28 -0.00010 0.00034 -0.00183
O29 0.00023 0.00081 -0.00107
O30 0.00059 -0.00032 -0.00277
O31 -0.00151 0.00009 0.00185
O32 0.00104 -0.00035 -0.00071
O33 0.00039 0.00002 -0.00155
O34 -0.00043 -0.00035 0.00071
O35 -0.00542 -0.00942 -0.01326
O36 -0.00092 0.00023 -0.00100
O37 0.00673 -0.00431 -0.00615
O38 0.00076 0.00032 0.00224
Co1 -0.00139 0.00055 -0.00206
Co2 -0.04670 -0.00141 -0.00665
Co3 0.00086 -0.00083 0.00001
Co4 -0.00005 0.00074 0.00110
Co5 0.00273 0.00104 0.00039
Co6 -0.00018 0.00017 -0.00077
Co7 -0.00020 -0.00043 0.00078
Co8 0.00038 0.00037 0.00093
Co9 -0.00003 -0.00046 0.00016
Co10 0.00121 -0.00079 0.00314
Co11 0.00197 0.00394 -0.00236
Co12 0.00051 -0.00025 0.00117
Co13 0.00087 -0.00185 0.00163
Co14 -0.00071 0.00014 0.00253
Co15 -0.00029 0.00053 0.00029
Co16 -0.00167 -0.00280 0.00118
Co17 -0.00205 0.00055 0.00178
Co18 -0.00927 -0.00458 0.00723
Co19 -0.00049 0.00013 0.00246
Co20 0.00026 0.00033 0.00270
Co21 -0.08386 -0.01181 -0.03562
Co22 -0.00833 0.00124 0.00585
Co23 -0.00234 -0.00125 -0.00003
Co24 -0.06337 0.01791 -0.04697
Pb1 0.00274 -0.00042 0.00236
Pb2 -0.00121 0.00023 -0.00174

O17 moved by -0.00741 0.01304 -0.00005; energy -168482.925233
O1 -0.01920 -0.01019 -0.00471
O2 -0.00046 0.00038 -0.00044
O3 0.01181 0.01016 -0.00237
O4 -0.00038 0.00032 -0.00048
O5 0.00160 -0.00075 -0.00008
O6 -0.00230 -0.00051 -0.00498
O7 0.00053 0.00073 0.00032
O8 -0.01243 0.02241 -0.00401
O9 -0.00113 -0.00628 -0.00295
O10 -0.00043 -0.00019 0.00042
O11 0.00092 -0.00019 -0.00074
O12 -0.00061 -0.00014 -0.00021
O13 -0.00014 0.00059 0.00124
O14 -0.00001 0.00067 0.00063
O15 0.00082 -0.00016 0.00062
O16 -0.00261 0.00224 0.00916
O17 0.10929 -0.17333 0.01139
O18 0.00169 -0.00072 0.00051
O19 0.00056 -0.00134 -0.00016
O20 -0.00219 0.00321 -0.00517
O21 0.00132 -0.00153 -0.00053
O22 0.00186 0.00056 -0.00034
O23 -0.00069 0.00014 -0.00074
O24 0.00056 0.00055 -0.00052
O25 0.00073 -0.00077 0.00081
O26 -0.00048 -0.00024 0.00016
O27 -0.00011 0.00074 0.00093
O28 -0.00009 0.00041 -0.00064
O29 0.00033 0.00066 -0.00041
O30 0.00006 0.00001 -0.00028
O31 -0.00130 0.00034 0.00235
O32 0.00102 -0.00029 -0.00006
O33 -0.00015 0.00041 -0.00140
O34 -0.00069 -0.00029 0.00119
O35 0.00530 -0.00721 0.00234
O36 -0.00098 0.00025 -0.00009
O37 0.00358 -0.01344 -0.00399
O38 0.00046 0.00017 0.00248
Co1 -0.00158 0.00059 -0.00268
Co2 -0.02546 0.05349 0.03179
Co3 0.00089 -0.00030 -0.00084
Co4 0.00050 0.00031 0.00003
Co5 0.00271 0.00101 -0.00043
Co6 -0.00059 -0.00011 -0.00161
Co7 0.00005 -0.00054 -0.00019
Co8 0.00039 0.00037 -0.00045
Co9 0.00039 -0.00079 -0.00060
Co10 0.00053 -0.00035 0.00158
Co11 -0.00063 0.00411 -0.00137
Co12 0.00051 -0.00026 -0.00021
Co13 0.00075 -0.00381 0.00201
Co14 -0.00055 0.00021 0.00194
Co15 -0.00027 0.00035 -0.00030
Co16 0.00137 -0.00388 -0.00047
Co17 -0.00204 0.00065 0.00116
Co18 -0.00282 0.00463 0.00445
Co19 0.00011 0.00029 -0.00085
Co20 0.00028 0.00033 0.00049
Co21 -0.02105 0.05160 0.00749
Co22 -0.00165 0.00036 0.00205
Co23 -0.00235 -0.00123 -0.00095
Co24 -0.04450 0.06584 -0.04016
Pb1 0.00018 -0.00059 0.00169
Pb2 -0.00119 0.00031 -0.00281

O17 moved by 0.00741 -0.01304 0.00005; energy -168482.925253
O1 0.01652 0.00986 0.00294
O2 -0.00046 0.00038 -0.00043
O3 -0.01330 -0.00977 0.00043
O4 -0.00037 0.00030 -0.00047
O5 0.00160 -0.00074 -0.00011
O6 0.00191 0.00048 0.00474
O7 0.00053 0.00073 0.00030
O8 0.01503 -0.02258 -0.00089
O9 -0.00177 0.00947 0.00209
O10 -0.00044 -0.00018 0.00043
O11 0.00087 -0.00025 -0.00081
O12 -0.00016 -0.00085 -0.00032
O13 -0.00006 0.00055 0.00128
O14 0.00014 0.00010 0.00043
O15 0.00082 -0.00015 0.00061
O16 0.00249 -0.00240 -0.00885
O17 -0.11093 0.17161 -0.02160
O18 0.00170 -0.00074 0.00049
O19 0.00056 -0.00134 -0.00017
O20 0.00242 -0.00244 0.00657
O21 0.00110 -0.00106 -0.00071
O22 0.00186 0.00054 -0.00032
O23 -0.00060 0.00019 -0.00075
O24 0.00031 0.00156 -0.00049
O25 0.00084 -0.00124 0.00122
O26 -0.00053 -0.00023 0.00013
O27 -0.00019 0.00030 0.00088
O28 -0.00015 0.00044 -0.00064
O29 0.00007 0.00071 -0.00054
O30 0.00041 0.00171 0.00080
O31 -0.00130 0.00027 0.00235
O32 0.00110 -0.00032 0.00001
O33 0.00039 -0.00006 -0.00165
O34 -0.00072 -0.00029 0.00131
O35 -0.00557 0.00633 -0.00191
O36 -0.00098 0.00025 -0.00011
O37 -0.00682 0.01403 0.00475
O38 0.00044 0.00016 0.00246
Co1 -0.00157 0.00059 -0.00267
Co2 0.02438 -0.04783 -0.02560
Co3 0.00092 -0.00032 -0.00064
Co4 0.00093 0.00017 0.00012
Co5 0.00275 0.00098 -0.00047
Co6 -0.00080 0.00007 -0.00181
Co7 -0.00006 -0.00062 -0.00023
Co8 0.00039 0.00039 -0.00044
Co9 0.00053 -0.00064 -0.00089
Co10 0.00077 -0.00044 0.00168
Co11 0.00106 -0.00391 -0.00011
Co12 0.00050 -0.00027 -0.00019
Co13 -0.00288 0.00066 -0.00020
Co14 -0.00056 0.00021 0.00195
Co15 -0.00027 0.00036 -0.00029
Co16 -0.00088 0.00439 -0.00040
Co17 -0.00204 0.00065 0.00113
Co18 0.00536 -0.00607 -0.00457
Co19 0.00016 -0.00018 -0.00063
Co20 0.00029 0.00031 0.00051
Co21 0.02253 -0.05324 -0.00186
Co22 -0.00076 -0.00164 0.00121
Co23 -0.00234 -0.00124 -0.00100
Co24 0.04754 -0.06524 0.04429
Pb1 -0.00143 -0.00284 0.00053
Pb2 -0.00119 0.00036 -0.00287

O17 moved by 0.00007 -0.00152 0.01492; energy -168482.925037
O1 0.00154 0.00374 -0.01653
O2 -0.00050 0.00032 0.00052
O3 0.00195 -0.00050 -0.01070
O4 -0.00028 0.00022 0.00029
O5 0.00163 -0.00008 0.00038
O6 0.00472 -0.00064 -0.00799
O7 0.00053 0.00077 0.00219
O8 -0.00585 -0.00724 -0.01371
O9 0.00563 0.00718 -0.00256
O10 -0.00049 -0.00031 0.00114
O11 0.00069 -0.00014 0.00133
O12 -0.00053 -0.00070 0.00291
O13 -0.00008 0.00017 0.00236
O14 0.00142 0.00144 0.00433
O15 0.00087 -0.00012 0.00245
O16 -0.00747 0.00917 0.00839
O17 -0.08893 -0.01097 -0.23472
O18 0.00229 -0.00110 0.00096
O19 0.00059 -0.00143 0.00164
O20 0.00517 -0.01045 0.00977
O21 -0.00005 -0.00247 0.00004
O22 0.00181 0.00045 0.00043
O23 -0.00047 0.00020 0.00143
O24 0.00054 0.00108 0.00101
O25 0.00075 -0.00102 0.00333
O26 -0.00039 -0.00028 0.00237
O27 -0.00035 0.00085 0.00316
O28 -0.00018 0.00049 0.00159
O29 0.00039 0.00047 0.00059
O30 -0.00025 0.00117 0.00319
O31 -0.00086 0.00070 0.00331
O32 0.00111 -0.00020 0.00122
O33 0.00053 0.00005 -0.00107
O34 -0.00119 -0.00013 0.00220
O35 0.01351 0.01081 0.01520
O36 -0.00108 0.00029 0.00167
O37 0.02474 0.01141 0.03545
O38 -0.00012 -0.00012 0.00292
Co1 -0.00194 0.00067 -0.00387
Co2 0.00084 0.01304 0.05358
Co3 0.00082 0.00055 -0.00244
Co4 0.00127 -0.00061 -0.00206
Co5 0.00271 0.00094 -0.00204
Co6 -0.00131 -0.00045 -0.00336
Co7 0.00085 -0.00061 -0.00226
Co8 0.00042 0.00038 -0.00308
Co9 0.00112 -0.00135 -0.00250
Co10 -0.00083 0.00014 -0.00095
Co11 0.00053 -0.00036 -0.00623
Co12 0.00051 -0.00028 -0.00288
Co13 0.00088 0.00250 0.00630
Co14 -0.00023 0.00035 0.00080
Co15 -0.00025 0.00001 -0.00145
Co16 -0.00086 -0.00061 -0.00657
Co17 -0.00204 0.00084 -0.00005
Co18 -0.00693 0.00035 0.02589
Co19 0.00093 0.00038 -0.00378
Co20 0.00030 0.00030 -0.00376
Co21 0.01744 -0.00165 0.07095
Co22 0.00067 -0.00332 -0.00197
Co23 -0.00235 -0.00120 -0.00275
Co24 0.03044 -0.02343 0.07211
Pb1 -0.00313 -0.00020 -0.00319
Pb2 -0.00116 0.00050 -0.00493

O17 moved by -0.00007 0.00152 -0.01492; energy -168482.925029
O1 -0.00490 -0.00359 0.01482
O2 -0.00041 0.00044 -0.00137
O3 -0.00332 0.00027 0.00888
O4 -0.00047 0.00041 -0.00124
O5 0.00157 -0.00142 -0.00053
O6 -0.00552 0.00081 0.00692
O7 0.00053 0.00069 -0.00152
O8 0.00818 0.00689 0.00843
O9 -0.00980 -0.00454 0.00088
O10 -0.00037 -0.00007 -0.00029
O11 0.00111 -0.00030 -0.00285
O12 -0.00022 -0.00029 -0.00352
O13 -0.00012 0.00097 0.00011
O14 -0.00133 -0.00070 -0.00331
O15 0.00077 -0.00019 -0.00118
O16 0.00717 -0.00919 -0.00783
O17 0.08885 0.01241 0.23363
O18 0.00109 -0.00036 0.00007
O19 0.00053 -0.00125 -0.00194
O20 -0.00509 0.01068 -0.00776
O21 0.00244 -0.00013 -0.00129
O22 0.00191 0.00066 -0.00109
O23 -0.00083 0.00013 -0.00288
O24 0.00030 0.00103 -0.00206
O25 0.00087 -0.00101 -0.00140
O26 -0.00062 -0.00018 -0.00204
O27 0.00006 0.00022 -0.00141
O28 -0.00006 0.00035 -0.00282
O29 -0.00001 0.00092 -0.00152
O30 0.00074 0.00057 -0.00267
O31 -0.00174 -0.00010 0.00135
O32 0.00102 -0.00042 -0.00129
O33 -0.00031 0.00032 -0.00192
O34 -0.00021 -0.00044 0.00026
O35 -0.01318 -0.01104 -0.01388
O36 -0.00088 0.00021 -0.00183
O37 -0.02863 -0.01095 -0.03678
O38 0.00103 0.00045 0.00204
Co1 -0.00122 0.00052 -0.00150
Co2 -0.00072 -0.01143 -0.04936
Co3 0.00097 -0.00120 0.00101
Co4 0.00016 0.00108 0.00216
Co5 0.00275 0.00106 0.00117
Co6 -0.00006 0.00043 0.00000
Co7 -0.00086 -0.00054 0.00179
Co8 0.00035 0.00038 0.00214
Co9 -0.00022 -0.00007 0.00105
Co10 0.00216 -0.00094 0.00418
Co11 0.00002 0.00063 0.00472
Co12 0.00051 -0.00025 0.00242
Co13 -0.00305 -0.00566 -0.00435
Co14 -0.00086 0.00008 0.00307
Co15 -0.00029 0.00069 0.00082
Co16 0.00113 0.00110 0.00581
Co17 -0.00205 0.00046 0.00235
Co18 0.01154 -0.00179 -0.02792
Co19 -0.00071 -0.00024 0.00246
Co20 0.00026 0.00034 0.00467
Co21 -0.01657 -0.00076 -0.06703
Co22 -0.00306 0.00203 0.00519
Co23 -0.00234 -0.00127 0.00081
Co24 -0.02858 0.02613 -0.06946
Pb1 0.00189 -0.00324 0.00538
Pb2 -0.00123 0.00014 -0.00073

O18 moved by 0.01500 -0.00001 0.00010; energy -168482.924908
O1 -0.00156 -0.00023 -0.00038
O2 -0.00031 0.01174 -0.01015
O3 -0.00089 0.00011 -0.00068
O4 0.00228 -0.00710 0.00126
O5 0.00312 -0.02268 -0.00493
O6 -0.00043 -0.00012 0.00045
O7 0.00782 -0.00808 0.01564
O8 0.00140 0.00051 -0.00213
O9 -0.00135 0.00181 0.00064
O10 0.01267 0.00124 0.01113
O11 0.00087 -0.00031 -0.00043
O12 -0.00020 -0.00052 0.00075
O13 -0.00065 0.00097 0.00159
O14 0.00013 0.00048 0.00138
O15 -0.00834 -0.00091 0.00086
O16 0.00005 -0.00003 0.00095
O17 0.00125 -0.00001 -0.00039
O18 -0.25040 -0.00228 -0.09269
O19 0.00301 0.00779 -0.00743
O20 0.00023 0.00034 0.00149
O21 0.00108 -0.00136 -0.00015
O22 -0.00511 0.00266 -0.00301
O23 -0.00079 0.00052 0.00022
O24 0.00053 0.00105 0.00040
O25 0.00071 -0.00112 0.00210
O26 -0.00082 -0.00023 0.00132
O27 -0.00021 0.00065 0.00201
O28 0.00017 0.00044 0.00061
O29 0.00018 0.00067 -0.00009
O30 0.00018 0.00087 0.00108
O31 -0.00088 -0.00005 0.00310
O32 0.00121 -0.00056 0.00087
O33 0.00003 0.00020 -0.00050
O34 0.00014 -0.00023 0.00251
O35 -0.00012 -0.00080 0.00090
O36 -0.01791 0.00833 -0.00165
O37 -0.00176 -0.00006 0.00122
O38 0.03699 0.00572 0.00005
Co1 -0.00243 0.00053 -0.00009
Co2 -0.00001 0.00000 0.00087
Co3 0.00054 -0.00006 -0.00188
Co4 0.00067 -0.00037 -0.00094
Co5 0.00438 0.00300 -0.00066
Co6 -0.00017 -0.00061 -0.00265
Co7 0.00050 -0.00025 -0.00122
Co8 0.00094 0.00052 -0.00237
Co9 0.00007 -0.00092 -0.00158
Co10 0.00018 -0.00015 0.00064
Co11 0.00037 0.00020 -0.00183
Co12 -0.00066 0.00175 0.00085
Co13 -0.00125 -0.00179 0.00051
Co14 0.05714 0.00138 0.00618
Co15 0.08870 0.01287 0.03193
Co16 0.00007 0.00028 -0.00234
Co17 0.07027 -0.00726 0.04269
Co18 0.00127 -0.00082 -0.00089
Co19 0.00009 0.00003 -0.00187
Co20 0.00112 -0.00167 -0.00036
Co21 0.00094 -0.00057 0.00100
Co22 -0.00110 -0.00088 0.00023
Co23 -0.00754 -0.00554 0.00319
Co24 -0.00063 0.00240 -0.00078
Pb1 -0.00063 -0.00159 -0.00030
Pb2 0.00493 0.00004 0.00376

O18 moved by -0.01500 0.00001 -0.00010; energy -168482.924854
O1 -0.00120 -0.00021 -0.00114
O2 -0.00058 -0.01113 0.00929
O3 -0.00044 0.00049 -0.00139
O4 -0.00371 0.00826 -0.00275
O5 0.00009 0.02088 0.00487
O6 -0.00033 -0.00002 -0.00104
O7 -0.00691 0.00955 -0.01502
O8 0.00103 0.00037 -0.00211
O9 -0.00135 0.00137 -0.00120
O10 -0.01356 -0.00154 -0.01039
O11 0.00093 -0.00014 -0.00116
O12 -0.00056 -0.00046 -0.00139
O13 0.00046 0.00015 0.00091
O14 -0.00001 0.00028 -0.00039
O15 0.00930 0.00084 0.00062
O16 -0.00021 -0.00018 -0.00067
O17 0.00063 -0.00036 -0.00162
O18 0.25381 -0.00422 0.09441
O19 -0.00193 -0.01052 0.00719
O20 -0.00004 0.00015 -0.00011
O21 0.00143 -0.00121 -0.00109
O22 0.00877 -0.00185 0.00266
O23 -0.00050 -0.00021 -0.00176
O24 0.00031 0.00107 -0.00138
O25 0.00094 -0.00095 -0.00015
O26 -0.00019 -0.00022 -0.00107
O27 -0.00006 0.00043 -0.00024
O28 -0.00040 0.00042 -0.00195
O29 0.00021 0.00071 -0.00089
O30 0.00030 0.00079 -0.00066
O31 -0.00171 0.00061 0.00160
O32 0.00089 -0.00002 -0.00093
O33 0.00019 0.00015 -0.00258
O34 -0.00158 -0.00031 -0.00005
O35 0.00011 -0.00068 -0.00047
O36 0.01611 -0.00749 0.00208
O37 -0.00175 0.00049 -0.00043
O38 -0.03457 -0.00538 0.00473
Co1 -0.00060 0.00070 -0.00521
Co2 -0.00033 0.00054 0.00191
Co3 0.00125 -0.00060 0.00044
Co4 0.00074 0.00088 0.00113
Co5 0.00107 -0.00095 -0.00025
Co6 -0.00120 0.00060 -0.00073
Co7 -0.00052 -0.00091 0.00083
Co8 -0.00018 0.00024 0.00165
Co9 0.00083 -0.00049 0.00010
Co10 0.00115 -0.00066 0.00268
Co11 0.00012 0.00009 0.00024
Co12 0.00164 -0.00220 -0.00119
Co13 -0.00089 -0.00150 0.00151
Co14 -0.05833 -0.00137 -0.00248
Co15 -0.08440 -0.00996 -0.02968
Co16 0.00029 0.00028 0.00152
Co17 -0.08015 0.01144 -0.04351
Co18 0.00130 -0.00086 0.00081
Co19 0.00008 0.00009 0.00053
Co20 -0.00052 0.00231 0.00146
Co21 0.00076 -0.00080 0.00345
Co22 -0.00159 -0.00036 0.00321
Co23 0.00325 0.00287 -0.00535
Co24 -0.00023 0.00183 0.00027
Pb1 -0.00059 -0.00175 0.00259
Pb2 -0.00676 0.00061 -0.01022

O18 moved by -0.00741 0.01304 -0.00005; energy -168482.924816
O1 -0.00121 -0.00022 -0.00116
O2 0.01110 0.00789 0.01236
O3 -0.00044 0.00049 -0.00140
O4 -0.00258 -0.00133 0.00120
O5 -0.00715 0.02797 0.00000
O6 -0.00033 -0.00003 -0.00106
O7 -0.01266 0.00098 -0.01702
O8 0.00103 0.00038 -0.00210
O9 -0.00135 0.00138 -0.00119
O10 0.00310 -0.00325 0.00373
O11 0.00088 -0.00034 -0.00139
O12 -0.00050 -0.00051 -0.00140
O13 -0.00060 0.00123 -0.00008
O14 0.00000 0.00028 -0.00036
O15 0.00814 0.00586 0.00683
O16 -0.00021 -0.00017 -0.00069
O17 0.00061 -0.00037 -0.00164
O18 0.12857 -0.22461 0.10982
O19 0.00072 -0.00727 0.00246
O20 -0.00005 0.00016 -0.00015
O21 0.00142 -0.00121 -0.00108
O22 0.00084 0.01505 -0.02397
O23 -0.00040 -0.00001 -0.00193
O24 0.00052 0.00111 -0.00149
O25 0.00076 -0.00110 -0.00016
O26 -0.00005 -0.00015 -0.00073
O27 -0.00007 0.00037 -0.00037
O28 -0.00024 0.00053 -0.00168
O29 0.00021 0.00067 -0.00088
O30 0.00029 0.00081 -0.00065
O31 -0.00099 -0.00032 0.00161
O32 0.00105 0.00022 -0.00087
O33 0.00017 0.00010 -0.00254
O34 -0.00115 -0.00125 -0.00060
O35 0.00012 -0.00068 -0.00049
O36 0.01311 -0.00969 0.00028
O37 -0.00174 0.00048 -0.00041
O38 -0.02248 -0.01262 0.00949
Co1 -0.00131 0.00085 -0.00589
Co2 -0.00033 0.00055 0.00192
Co3 0.00115 -0.00077 0.00075
Co4 0.00074 0.00081 0.00110
Co5 0.00390 0.00272 0.00150
Co6 -0.00063 0.00082 -0.00027
Co7 -0.00048 -0.00080 0.00073
Co8 -0.00026 0.00039 0.00186
Co9 0.00061 -0.00031 0.00049
Co10 0.00112 -0.00060 0.00268
Co11 0.00012 0.00008 0.00031
Co12 0.00274 -0.00032 -0.00056
Co13 -0.00088 -0.00149 0.00153
Co14 -0.03554 0.08768 -0.03440
Co15 -0.02808 0.04621 -0.00017
Co16 0.00031 0.00030 0.00158
Co17 -0.05354 0.05988 -0.04866
Co18 0.00130 -0.00086 0.00082
Co19 0.00006 0.00007 0.00058
Co20 -0.00186 0.00081 0.00108
Co21 0.00075 -0.00081 0.00345
Co22 -0.00159 -0.00038 0.00318
Co23 -0.00253 -0.00460 -0.00636
Co24 -0.00022 0.00182 0.00029
Pb1 -0.00059 -0.00175 0.00256
Pb2 -0.00332 0.00880 -0.01038

O18 moved by 0.00741 -0.01304 0.00005; energy -168482.924860
O1 -0.00156 -0.00022 -0.00037
O2 -0.01214 -0.00704 -0.01340
O3 -0.00089 0.00010 -0.00067
O4 0.00111 0.00201 -0.00263
O5 0.01030 -0.03030 0.00008
O6 -0.00043 -0.00012 0.00047
O7 0.01385 0.00047 0.01791
O8 0.00140 0.00051 -0.00214
O9 -0.00136 0.00180 0.00063
O10 -0.00383 0.00290 -0.00261
O11 0.00094 -0.00011 -0.00021
O12 -0.00027 -0.00046 0.00076
O13 0.00041 -0.00009 0.00260
O14 0.00012 0.00048 0.00135
O15 -0.00637 -0.00615 -0.00557
O16 0.00006 -0.00004 0.00097
O17 0.00127 -0.00001 -0.00036
O18 -0.12102 0.22729 -0.10935
O19 0.00061 0.00474 -0.00326
O20 0.00024 0.00034 0.00152
O21 0.00109 -0.00136 -0.00016
O22 0.00268 -0.01413 0.02317
O23 -0.00093 0.00035 0.00043
O24 0.00033 0.00101 0.00052
O25 0.00088 -0.00097 0.00212
O26 -0.00095 -0.00030 0.00097
O27 -0.00020 0.00071 0.00214
O28 0.00001 0.00033 0.00033
O29 0.00018 0.00071 -0.00010
O30 0.00019 0.00085 0.00107
O31 -0.00161 0.00084 0.00308
O32 0.00104 -0.00081 0.00081
O33 0.00005 0.00025 -0.00053
O34 -0.00028 0.00070 0.00308
O35 -0.00012 -0.00079 0.00092
O36 -0.01537 0.00915 0.00090
O37 -0.00177 -0.00005 0.00121
O38 0.02351 0.01309 -0.00436
Co1 -0.00183 0.00016 0.00064
Co2 -0.00001 -0.00001 0.00085
Co3 0.00065 0.00010 -0.00219
Co4 0.00067 -0.00030 -0.00091
Co5 0.00152 -0.00066 -0.00245
Co6 -0.00075 -0.00081 -0.00311
Co7 0.00048 -0.00039 -0.00112
Co8 0.00099 0.00039 -0.00262
Co9 0.00029 -0.00109 -0.00198
Co10 0.00019 -0.00021 0.00063
Co11 0.00037 0.00021 -0.00190
Co12 -0.00190 -0.00009 0.00024
Co13 -0.00126 -0.00180 0.00049
Co14 0.03534 -0.09411 0.04145
Co15 0.02773 -0.04500 -0.00047
Co16 0.00005 0.00027 -0.00241
Co17 0.04432 -0.05441 0.04782
Co18 0.00127 -0.00081 -0.00090
Co19 0.00012 0.00005 -0.00192
Co20 0.00255 -0.00040 0.00004
Co21 0.00095 -0.00057 0.00099
Co22 -0.00110 -0.00086 0.00025
Co23 -0.00170 0.00199 0.00429
Co24 -0.00065 0.00241 -0.00079
Pb1 -0.00063 -0.00159 -0.00028
Pb2 0.00122 -0.00819 0.00404

O18 moved by 0.00007 -0.00152 0.01492; energy -168482.924878
O1 -0.00156 -0.00025 -0.00051
O2 -0.00729 0.00181 -0.01238
O3 -0.00089 0.00015 -0.00074
O4 0.01195 -0.00221 -0.00367
O5 -0.00422 -0.00554 -0.00655
O6 -0.00038 -0.00008 0.00016
O7 0.01844 -0.00740 0.01877
O8 0.00138 0.00051 -0.00213
O9 -0.00129 0.00186 0.00068
O10 0.01427 0.00209 0.01289
O11 0.00088 -0.00017 0.00003
O12 -0.00047 -0.00054 0.00011
O13 0.00121 -0.00245 0.00237
O14 0.00014 0.00051 0.00160
O15 0.00472 0.00769 0.00780
O16 0.00005 -0.00010 0.00067
O17 0.00118 -0.00004 -0.00052
O18 -0.09108 0.09915 -0.24252
O19 -0.00353 -0.00980 0.00703
O20 0.00017 0.00036 0.00122
O21 0.00101 -0.00138 -0.00009
O22 0.01002 -0.02483 0.03166
O23 -0.00081 -0.00007 0.00041
O24 0.00018 0.00088 0.00014
O25 0.00083 -0.00091 0.00150
O26 -0.00040 -0.00008 0.00122
O27 0.00006 0.00052 0.00129
O28 -0.00022 0.00053 0.00090
O29 0.00020 0.00066 -0.00004
O30 0.00020 0.00086 0.00127
O31 0.00024 0.00059 0.00492
O32 0.00090 -0.00032 0.00185
O33 0.00004 0.00023 -0.00025
O34 -0.00220 0.00149 -0.00034
O35 -0.00012 -0.00080 0.00070
O36 -0.00022 -0.00258 -0.01014
O37 -0.00167 -0.00012 0.00133
O38 0.00300 0.00738 -0.00707
Co1 0.00040 0.00009 0.00147
Co2 -0.00002 0.00012 0.00100
Co3 0.00092 -0.00039 -0.00182
Co4 0.00056 -0.00042 -0.00122
Co5 0.00018 0.00023 -0.00738
Co6 -0.00086 0.00017 -0.00273
Co7 0.00052 -0.00018 -0.00147
Co8 0.00124 0.00038 -0.00185
Co9 0.00072 -0.00032 -0.00236
Co10 0.00016 -0.00019 0.00043
Co11 0.00031 0.00019 -0.00151
Co12 0.00041 -0.00007 -0.00280
Co13 -0.00120 -0.00174 0.00068
Co14 0.00631 -0.04641 0.07872
Co15 0.02428 0.00651 0.06405
Co16 0.00013 0.00032 -0.00157
Co17 0.01186 -0.01797 0.06817
Co18 0.00126 -0.00081 -0.00081
Co19 0.00012 -0.00001 -0.00123
Co20 -0.00017 0.00014 -0.00337
Co21 0.00090 -0.00062 0.00102
Co22 -0.00114 -0.00091 -0.00001
Co23 0.00052 -0.00095 0.00235
Co24 -0.00056 0.00229 -0.00059
Pb1 -0.00059 -0.00157 -0.00057
Pb2 -0.00091 -0.00554 -0.00013

O18 moved by -0.00007 0.00152 -0.01492; energy -168482.924896
O1 -0.00120 -0.00019 -0.00105
O2 0.00587 -0.00108 0.01120
O3 -0.00043 0.00045 -0.00135
O4 -0.01332 0.00305 0.00270
O5 0.00698 0.00472 0.00690
O6 -0.00038 -0.00006 -0.00080
O7 -0.01661 0.00873 -0.01744
O8 0.00104 0.00037 -0.00211
O9 -0.00141 0.00131 -0.00127
O10 -0.01567 -0.00251 -0.01232
O11 0.00093 -0.00028 -0.00165
O12 -0.00030 -0.00043 -0.00081
O13 -0.00146 0.00359 0.00007
O14 -0.00003 0.00024 -0.00063
O15 -0.00318 -0.00776 -0.00634
O16 -0.00021 -0.00012 -0.00044
O17 0.00068 -0.00035 -0.00152
O18 0.09404 -0.09866 0.24250
O19 0.00492 0.00684 -0.00756
O20 0.00002 0.00013 0.00010
O21 0.00150 -0.00119 -0.00117
O22 -0.00686 0.02721 -0.03332
O23 -0.00051 0.00041 -0.00194
O24 0.00067 0.00124 -0.00119
O25 0.00081 -0.00115 0.00039
O26 -0.00061 -0.00038 -0.00099
O27 -0.00033 0.00056 0.00042
O28 -0.00001 0.00034 -0.00225
O29 0.00020 0.00072 -0.00094
O30 0.00029 0.00080 -0.00086
O31 -0.00289 -0.00002 -0.00026
O32 0.00122 -0.00031 -0.00189
O33 0.00018 0.00013 -0.00284
O34 0.00079 -0.00204 0.00286
O35 0.00012 -0.00068 -0.00031
O36 -0.00170 0.00240 0.01042
O37 -0.00183 0.00055 -0.00055
O38 -0.00212 -0.00730 0.01215
Co1 -0.00358 0.00106 -0.00689
Co2 -0.00033 0.00045 0.00181
Co3 0.00088 -0.00030 0.00041
Co4 0.00085 0.00093 0.00143
Co5 0.00537 0.00187 0.00649
Co6 -0.00047 -0.00018 -0.00062
Co7 -0.00054 -0.00099 0.00109
Co8 -0.00048 0.00040 0.00111
Co9 0.00015 -0.00108 0.00093
Co10 0.00116 -0.00063 0.00291
Co11 0.00017 0.00010 0.00000
Co12 0.00047 -0.00033 0.00250
Co13 -0.00092 -0.00155 0.00137
Co14 -0.00658 0.04251 -0.07213
Co15 -0.02259 -0.00529 -0.06278
Co16 0.00024 0.00025 0.00088
Co17 -0.01766 0.02044 -0.06787
Co18 0.00131 -0.00086 0.00077
Co19 0.00005 0.00013 -0.00003
Co20 0.00084 0.00032 0.00446
Co21 0.00080 -0.00076 0.00348
Co22 -0.00157 -0.00032 0.00347
Co23 -0.00520 -0.00158 -0.00455
Co24 -0.00029 0.00192 0.00013
Pb1 -0.00062 -0.00177 0.00288
Pb2 -0.00058 0.00589 -0.00717

O19 moved by 0.01500 -0.00001 0.00010; energy -168482.925248
O1 -0.00139 -0.00022 -0.00073
O2 -0.01300 0.00272 0.00156
O3 -0.00067 0.00028 -0.00102
O4 -0.00070 0.00021 0.00035
O5 -0.00203 0.00029 0.00078
O6 -0.00038 -0.00008 -0.00025
O7 0.02988 -0.00260 -0.00258
O8 0.00122 0.00045 -0.00212
O9 -0.00139 0.00160 -0.00025
O10 -0.00110 -0.00020 -0.00004
O11 -0.00133 -0.00024 -0.00072
O12 -0.00042 -0.00047 -0.00031
O13 -0.00027 0.00039 0.00126
O14 0.00030 0.00035 0.00045
O15 0.00661 0.02376 -0.00233
O16 -0.00007 -0.00010 0.00019
O17 0.00096 -0.00018 -0.00096
O18 0.00408 0.00086 -0.00357
O19 -0.20449 -0.00097 -0.00085
O20 0.00010 0.00026 0.00073
O21 0.00128 -0.00130 -0.00065
O22 0.00098 0.00080 -0.00121
O23 -0.00902 0.00003 -0.00119
O24 0.00046 0.00105 -0.00045
O25 0.00085 -0.00110 0.00101
O26 -0.00014 -0.00767 0.00660
O27 -0.00012 0.00054 0.00090
O28 0.00029 0.00746 -0.00673
O29 -0.00034 0.00050 -0.00056
O30 0.00013 0.00086 0.00011
O31 -0.00142 0.00033 0.00267
O32 0.00107 -0.00028 0.00013
O33 -0.00004 0.00041 -0.00158
O34 -0.00086 -0.00034 0.00130
O35 0.00000 -0.00074 0.00026
O36 0.00586 -0.02372 0.00293
O37 -0.00176 0.00020 0.00045
O38 0.00406 -0.00251 0.00644
Co1 0.06814 0.01946 0.02489
Co2 -0.00016 0.00025 0.00136
Co3 0.00085 -0.00035 -0.00078
Co4 0.00176 0.00025 -0.00004
Co5 0.00335 0.00109 -0.00041
Co6 -0.00079 0.00018 -0.00176
Co7 0.00007 -0.00242 0.00071
Co8 -0.00594 0.00043 -0.00027
Co9 0.00053 -0.00069 -0.00082
Co10 0.00085 0.00157 0.00064
Co11 0.00025 0.00015 -0.00085
Co12 0.00520 -0.00029 -0.00034
Co13 -0.00108 -0.00166 0.00098
Co14 0.06945 -0.01884 -0.02593
Co15 -0.00165 0.00066 -0.00032
Co16 0.00018 0.00028 -0.00052
Co17 0.00257 0.00122 0.00215
Co18 0.00128 -0.00085 -0.00007
Co19 0.00008 0.00006 -0.00072
Co20 0.04451 0.00070 0.00117
Co21 0.00087 -0.00066 0.00216
Co22 -0.00135 -0.00059 0.00174
Co23 -0.00245 -0.00113 -0.00099
Co24 -0.00045 0.00214 -0.00029
Pb1 -0.00056 -0.00170 0.00119
Pb2 -0.00264 0.00009 -0.00283

O19 moved by -0.01500 0.00001 -0.00010; energy -168482.925222
O1 -0.00137 -0.00022 -0.00080
O2 0.01227 -0.00196 -0.00237
O3 -0.00065 0.00031 -0.00106
O4 -0.00021 0.00034 -0.00129
O5 0.00449 -0.00284 -0.00236
O6 -0.00038 -0.00007 -0.00036
O7 -0.02911 0.00415 0.00333
O8 0.00120 0.00044 -0.00212
O9 -0.00132 0.00157 -0.00034
O10 0.00023 -0.00029 0.00084
O11 0.00313 -0.00030 -0.00104
O12 -0.00034 -0.00050 -0.00035
O13 0.00007 0.00076 0.00123
O14 -0.00019 0.00040 0.00051
O15 -0.00502 -0.02343 0.00301
O16 -0.00008 -0.00011 0.00007
O17 0.00091 -0.00020 -0.00106
O18 -0.00081 -0.00206 0.00455
O19 0.20654 0.00420 0.01024
O20 0.00009 0.00024 0.00063
O21 0.00124 -0.00127 -0.00061
O22 0.00275 0.00026 0.00054
O23 0.00770 0.00022 -0.00022
O24 0.00038 0.00107 -0.00055
O25 0.00080 -0.00095 0.00093
O26 -0.00095 0.00706 -0.00623
O27 -0.00015 0.00054 0.00087
O28 -0.00050 -0.00669 0.00554
O29 0.00074 0.00089 -0.00043
O30 0.00036 0.00081 0.00028
O31 -0.00119 0.00027 0.00198
O32 0.00106 -0.00034 -0.00017
O33 0.00026 -0.00005 -0.00152
O34 -0.00054 -0.00022 0.00115
O35 0.00001 -0.00074 0.00016
O36 -0.00785 0.02394 -0.00296
O37 -0.00175 0.00023 0.00033
O38 -0.00292 0.00215 -0.00095
Co1 -0.07660 -0.02010 -0.03422
Co2 -0.00018 0.00030 0.00143
Co3 0.00095 -0.00032 -0.00065
Co4 -0.00035 0.00024 0.00029
Co5 0.00211 0.00089 -0.00049
Co6 -0.00055 -0.00022 -0.00162
Co7 -0.00005 0.00127 -0.00106
Co8 0.00667 0.00038 -0.00070
Co9 0.00036 -0.00072 -0.00064
Co10 0.00043 -0.00236 0.00272
Co11 0.00023 0.00014 -0.00072
Co12 -0.00427 -0.00126 -0.00062
Co13 -0.00106 -0.00163 0.00105
Co14 -0.06536 0.01720 0.02632
Co15 0.00111 -0.00003 -0.00037
Co16 0.00018 0.00029 -0.00026
Co17 -0.00670 0.00040 0.00022
Co18 0.00130 -0.00083 0.00001
Co19 0.00009 0.00006 -0.00060
Co20 -0.04374 0.00044 -0.00064
Co21 0.00083 -0.00071 0.00231
Co22 -0.00135 -0.00064 0.00174
Co23 -0.00201 -0.00132 -0.00096
Co24 -0.00041 0.00208 -0.00020
Pb1 -0.00066 -0.00164 0.00113
Pb2 0.00018 0.00043 -0.00289

O19 moved by -0.00741 0.01304 -0.00005; energy -168482.924432
O1 -0.00135 -0.00021 -0.00082
O2 0.00544 0.00558 0.00950
O3 -0.00062 0.00032 -0.00109
O4 -0.00053 0.00169 -0.00129
O5 0.00522 -0.01783 0.00224
O6 -0.00038 -0.00007 -0.00041
O7 -0.01325 -0.00165 -0.00472
O8 0.00118 0.00043 -0.00211
O9 -0.00131 0.00153 -0.00047
O10 -0.00007 -0.00097 0.00038
O11 0.00178 0.00318 0.00847
O12 -0.00034 -0.00053 -0.00045
O13 -0.00009 0.00092 0.00111
O14 -0.00025 0.00049 0.00028
O15 0.02014 0.01902 0.00382
O16 -0.00010 -0.00011 0.00002
O17 0.00089 -0.00022 -0.00111
O18 0.00836 -0.00280 -0.00489
O19 0.09757 -0.30200 -0.03147
O20 0.00008 0.00023 0.00056
O21 0.00122 -0.00125 -0.00070
O22 0.00197 0.00149 0.00001
O23 0.00338 -0.00684 -0.00427
O24 0.00044 0.00105 -0.00061
O25 0.00080 -0.00106 0.00086
O26 -0.00416 -0.00209 -0.00350
O27 -0.00013 0.00053 0.00076
O28 0.00283 -0.00780 0.00170
O29 0.00055 0.00147 -0.00018
O30 -0.00008 0.00090 0.00009
O31 -0.00132 0.00020 0.00218
O32 0.00106 -0.00029 -0.00018
O33 0.00066 0.00028 -0.00186
O34 -0.00058 -0.00030 0.00123
O35 0.00002 -0.00073 0.00010
O36 -0.02645 0.04234 0.00080
O37 -0.00178 0.00022 0.00024
O38 -0.00886 0.00034 -0.00756
Co1 -0.02479 0.03845 -0.00083
Co2 -0.00020 0.00031 0.00147
Co3 0.00090 -0.00037 -0.00059
Co4 -0.00008 0.00320 0.00023
Co5 0.00253 0.00108 0.00002
Co6 -0.00060 -0.00001 -0.00154
Co7 -0.00299 -0.00127 -0.00038
Co8 0.00341 0.00034 -0.00374
Co9 0.00034 -0.00065 -0.00055
Co10 0.00365 -0.00280 0.00263
Co11 0.00023 0.00014 -0.00064
Co12 -0.00146 0.09365 0.03302
Co13 -0.00104 -0.00162 0.00109
Co14 -0.04524 0.05374 0.02770
Co15 0.00065 -0.00319 -0.00058
Co16 0.00018 0.00028 -0.00013
Co17 -0.00411 -0.00018 0.00335
Co18 0.00129 -0.00083 0.00008
Co19 0.00010 0.00007 -0.00052
Co20 -0.02037 0.08421 -0.02819
Co21 0.00085 -0.00070 0.00244
Co22 -0.00136 -0.00054 0.00202
Co23 -0.00233 -0.00131 -0.00214
Co24 -0.00040 0.00207 -0.00017
Pb1 -0.00059 -0.00160 0.00159
Pb2 -0.00042 0.00200 -0.00226

O19 moved by 0.00741 -0.01304 0.00005; energy -168482.924459
O1 -0.00142 -0.00023 -0.00070
O2 -0.00653 -0.00483 -0.01046
O3 -0.00071 0.00026 -0.00098
O4 -0.00023 -0.00104 0.00039
O5 -0.00197 0.01643 -0.00281
O6 -0.00038 -0.00008 -0.00017
O7 0.01421 0.00304 0.00534
O8 0.00125 0.00046 -0.00212
O9 -0.00140 0.00165 -0.00009
O10 -0.00079 0.00056 0.00047
O11 0.00005 -0.00361 -0.01006
O12 -0.00042 -0.00045 -0.00019
O13 -0.00011 0.00021 0.00138
O14 0.00037 0.00028 0.00071
O15 -0.01864 -0.01922 -0.00260
O16 -0.00005 -0.00010 0.00028
O17 0.00099 -0.00016 -0.00089
O18 -0.00524 0.00159 0.00601
O19 -0.10106 0.30029 0.02738
O20 0.00012 0.00027 0.00082
O21 0.00129 -0.00132 -0.00054
O22 0.00172 -0.00039 -0.00065
O23 -0.00494 0.00687 0.00334
O24 0.00040 0.00107 -0.00036
O25 0.00084 -0.00101 0.00111
O26 0.00323 0.00173 0.00372
O27 -0.00014 0.00055 0.00103
O28 -0.00313 0.00890 -0.00312
O29 -0.00016 -0.00006 -0.00079
O30 0.00058 0.00076 0.00034
O31 -0.00127 0.00041 0.00251
O32 0.00106 -0.00033 0.00016
O33 -0.00046 0.00008 -0.00120
O34 -0.00083 -0.00025 0.00125
O35 -0.00002 -0.00075 0.00034
O36 0.02487 -0.04273 -0.00086
O37 -0.00173 0.00021 0.00057
O38 0.00972 -0.00011 0.01237
Co1 0.02159 -0.03683 -0.00440
Co2 -0.00014 0.00023 0.00130
Co3 0.00090 -0.00030 -0.00086
Co4 0.00148 -0.00265 0.00002
Co5 0.00295 0.00093 -0.00094
Co6 -0.00075 -0.00001 -0.00186
Co7 0.00303 0.00000 0.00000
Co8 -0.00260 0.00057 0.00297
Co9 0.00055 -0.00075 -0.00093
Co10 -0.00239 0.00191 0.00069
Co11 0.00026 0.00016 -0.00096
Co12 0.00319 -0.08750 -0.03034
Co13 -0.00110 -0.00167 0.00093
Co14 0.04775 -0.05581 -0.02616
Co15 -0.00117 0.00382 -0.00007
Co16 0.00017 0.00028 -0.00071
Co17 0.00002 0.00156 -0.00104
Co18 0.00128 -0.00085 -0.00017
Co19 0.00008 0.00005 -0.00083
Co20 0.02168 -0.08864 0.03217
Co21 0.00086 -0.00066 0.00199
Co22 -0.00133 -0.00071 0.00141
Co23 -0.00229 -0.00115 0.00008
Co24 -0.00046 0.00217 -0.00034
Pb1 -0.00063 -0.00173 0.00068
Pb2 -0.00196 -0.00139 -0.00351

O19 moved by 0.00007 -0.00152 0.01492; energy -168482.925007
O1 -0.00196 -0.00030 0.00028
O2 -0.00178 0.01812 0.01565
O3 -0.00142 -0.00026 0.00005
O4 -0.00131 0.00076 0.00152
O5 0.00440 0.00148 -0.00995
O6 -0.00048 -0.00015 0.00167
O7 0.00304 -0.00943 -0.01891
O8 0.00181 0.00066 -0.00216
O9 -0.00123 0.00239 0.00280
O10 -0.00013 -0.00074 0.00130
O11 0.00072 0.00523 0.00545
O12 -0.00039 -0.00053 0.00183
O13 -0.00016 -0.00077 0.00218
O14 0.00020 0.00098 0.00443
O15 -0.00628 -0.00092 -0.01851
O16 0.00034 0.00002 0.00229
O17 0.00186 0.00035 0.00083
O18 -0.00642 -0.00124 0.00843
O19 -0.00348 0.00155 -0.23346
O20 0.00045 0.00059 0.00285
O21 0.00054 -0.00153 0.00108
O22 0.00229 0.00129 0.00202
O23 -0.00098 -0.00419 -0.00593
O24 0.00033 0.00092 0.00203
O25 0.00089 -0.00105 0.00320
O26 0.00379 -0.00427 0.00719
O27 -0.00005 0.00062 0.00315
O28 -0.00393 -0.00460 0.00592
O29 0.00005 0.00027 0.00087
O30 0.00025 0.00065 0.00318
O31 -0.00007 0.00121 0.00277
O32 0.00109 -0.00020 0.00181
O33 -0.00012 -0.00019 0.00226
O34 -0.00173 0.00059 0.00178
O35 -0.00038 -0.00094 0.00213
O36 0.00402 -0.00131 -0.01749
O37 -0.00158 -0.00081 0.00340
O38 0.00891 -0.00190 0.01130
Co1 0.02059 0.01258 0.06949
Co2 0.00034 -0.00042 -0.00011
Co3 0.00086 -0.00004 -0.00235
Co4 0.00074 -0.00140 -0.00577
Co5 0.00255 0.00082 -0.00369
Co6 -0.00099 -0.00015 -0.00350
Co7 -0.00022 0.00168 -0.00331
Co8 0.00099 -0.00007 0.00864
Co9 0.00071 -0.00088 -0.00244
Co10 0.00097 0.00149 -0.00183
Co11 0.00060 0.00032 -0.00360
Co12 0.00113 0.02452 0.02397
Co13 -0.00159 -0.00203 -0.00035
Co14 -0.02355 0.01089 0.06789
Co15 -0.00019 0.00285 0.00979
Co16 -0.00005 0.00025 -0.00536
Co17 -0.00070 0.00001 -0.00185
Co18 0.00120 -0.00075 -0.00274
Co19 0.00003 0.00001 -0.00360
Co20 0.00130 -0.04974 0.08806
Co21 0.00109 -0.00040 -0.00184
Co22 -0.00064 -0.00140 -0.00365
Co23 -0.00309 -0.00037 -0.00578
Co24 -0.00099 0.00286 -0.00164
Pb1 -0.00074 -0.00166 -0.00416
Pb2 -0.00141 -0.00132 -0.00952

O19 moved by -0.00007 0.00152 -0.01492; energy -168482.925051
O1 -0.00081 -0.00016 -0.00184
O2 0.00100 -0.01800 -0.01718
O3 0.00008 0.00086 -0.00214
O4 0.00044 -0.00014 -0.00249
O5 -0.00178 -0.00373 0.00954
O6 -0.00028 0.00001 -0.00232
O7 -0.00211 0.01117 0.02004
O8 0.00063 0.00023 -0.00208
O9 -0.00146 0.00081 -0.00333
O10 -0.00073 0.00031 -0.00046
O11 0.00108 -0.00555 -0.00692
O12 -0.00038 -0.00044 -0.00255
O13 -0.00005 0.00190 0.00026
O14 -0.00008 -0.00020 -0.00336
O15 0.00791 0.00129 0.01936
O16 -0.00049 -0.00024 -0.00208
O17 -0.00001 -0.00074 -0.00288
O18 0.01007 0.00011 -0.00775
O19 0.00571 0.00435 0.23448
O20 -0.00026 -0.00008 -0.00154
O21 0.00194 -0.00105 -0.00229
O22 0.00142 -0.00016 -0.00271
O23 -0.00033 0.00376 0.00472
O24 0.00051 0.00120 -0.00310
O25 0.00075 -0.00101 -0.00132
O26 -0.00466 0.00369 -0.00661
O27 -0.00022 0.00045 -0.00144
O28 0.00368 0.00528 -0.00707
O29 0.00033 0.00113 -0.00181
O30 0.00025 0.00102 -0.00270
O31 -0.00253 -0.00062 0.00184
O32 0.00103 -0.00042 -0.00189
O33 0.00031 0.00056 -0.00524
O34 0.00033 -0.00116 0.00063
O35 0.00038 -0.00054 -0.00175
O36 -0.00625 0.00188 0.01758
O37 -0.00190 0.00121 -0.00255
O38 -0.00820 0.00182 -0.00626
Co1 -0.02605 -0.01244 -0.07772
Co2 -0.00068 0.00100 0.00292
Co3 0.00094 -0.00065 0.00097
Co4 0.00069 0.00189 0.00589
Co5 0.00293 0.00120 0.00281
Co6 -0.00035 0.00014 0.00017
Co7 0.00029 -0.00287 0.00283
Co8 -0.00026 0.00098 -0.00946
Co9 0.00017 -0.00050 0.00103
Co10 0.00027 -0.00231 0.00504
Co11 -0.00011 -0.00003 0.00211
Co12 -0.00017 -0.02535 -0.02463
Co13 -0.00054 -0.00125 0.00241
Co14 0.02434 -0.01149 -0.06656
Co15 -0.00036 -0.00221 -0.01055
Co16 0.00041 0.00032 0.00470
Co17 -0.00339 0.00150 0.00427
Co18 0.00137 -0.00092 0.00268
Co19 0.00014 0.00011 0.00235
Co20 -0.00064 0.04546 -0.08241
Co21 0.00060 -0.00099 0.00627
Co22 -0.00205 0.00014 0.00698
Co23 -0.00145 -0.00212 0.00379
Co24 0.00016 0.00134 0.00119
Pb1 -0.00047 -0.00167 0.00633
Pb2 -0.00104 0.00188 0.00381

O20 moved by 0.01500 -0.00001 0.00010; energy -168482.924493
O1 -0.01354 0.00248 -0.00513
O2 -0.00047 0.00037 -0.00023
O3 0.00752 0.00532 0.00941
O4 -0.00034 0.00025 -0.00029
O5 0.00161 -0.00060 -0.00002
O6 0.05140 0.00070 -0.00195
O7 0.00053 0.00074 0.00070
O8 0.00704 -0.00647 -0.01456
O9 -0.00221 0.00173 0.00022
O10 -0.00043 -0.00018 0.00056
O11 0.00088 -0.00022 -0.00037
O12 -0.00995 0.00053 -0.00276
O13 -0.00002 0.00063 0.00179
O14 0.00007 0.00037 0.00097
O15 0.00083 -0.00015 0.00098
O16 0.00380 -0.02080 -0.00391
O17 -0.00222 -0.00475 0.00391
O18 0.00183 -0.00082 0.00057
O19 0.00056 -0.00136 0.00019
O20 -0.30582 0.06563 0.03356
O21 0.00106 -0.00099 -0.00091
O22 0.00188 0.00050 -0.00014
O23 -0.00064 0.00015 -0.00029
O24 0.00233 -0.00139 -0.00897
O25 -0.00901 -0.00033 0.00337
O26 -0.00050 -0.00021 0.00060
O27 0.00073 0.00327 0.00456
O28 -0.00013 0.00043 -0.00018
O29 0.00017 0.00069 -0.00030
O30 0.00028 0.00101 0.00077
O31 -0.00143 -0.00007 0.00251
O32 0.00148 -0.00048 0.00035
O33 0.00006 0.00028 -0.00101
O34 -0.00053 -0.00028 0.00142
O35 0.00173 0.01046 0.00701
O36 -0.00100 0.00026 0.00026
O37 -0.00232 0.00027 0.00103
O38 0.00032 0.00008 0.00255
Co1 -0.00164 0.00060 -0.00291
Co2 -0.00214 0.00137 0.00321
Co3 0.00165 0.00198 -0.00043
Co4 0.00072 0.00002 -0.00042
Co5 0.00281 0.00111 -0.00104
Co6 -0.00363 -0.00105 -0.00224
Co7 0.00015 -0.00047 -0.00068
Co8 0.00039 0.00037 -0.00099
Co9 0.00290 -0.00168 -0.00098
Co10 0.00050 -0.00028 0.00114
Co11 0.08403 -0.04825 -0.03173
Co12 0.00051 -0.00027 -0.00073
Co13 0.02768 -0.00510 0.00020
Co14 -0.00050 0.00024 0.00172
Co15 -0.00027 0.00029 -0.00053
Co16 0.08359 -0.02112 0.02975
Co17 -0.00206 0.00071 0.00090
Co18 0.00106 -0.00079 0.00046
Co19 -0.00177 -0.00232 0.00160
Co20 0.00029 0.00032 -0.00037
Co21 0.00149 0.00056 0.00068
Co22 -0.00077 -0.00108 0.00081
Co23 -0.00235 -0.00126 -0.00139
Co24 0.07382 0.02036 -0.02974
Pb1 -0.00074 -0.00173 0.00081
Pb2 -0.00120 0.00037 -0.00334

O20 moved by -0.01500 0.00001 -0.00010; energy -168482.924493
O1 0.01088 -0.00323 0.00305
O2 -0.00045 0.00039 -0.00065
O3 -0.00896 -0.00470 -0.01168
O4 -0.00041 0.00038 -0.00068
O5 0.00159 -0.00090 -0.00017
O6 -0.05125 -0.00063 0.00119
O7 0.00053 0.00072 -0.00010
O8 -0.00461 0.00724 0.01013
O9 -0.00044 0.00142 -0.00077
O10 -0.00044 -0.00019 0.00028
O11 0.00092 -0.00022 -0.00121
O12 0.00876 -0.00155 0.00220
O13 -0.00019 0.00055 0.00070
O14 0.00005 0.00039 0.00004
O15 0.00081 -0.00016 0.00022
O16 -0.00394 0.02063 0.00454
O17 0.00398 0.00416 -0.00567
O18 0.00155 -0.00063 0.00043
O19 0.00056 -0.00132 -0.00055
O20 0.30339 -0.06954 -0.03510
O21 0.00143 -0.00156 -0.00033
O22 0.00184 0.00060 -0.00053
O23 -0.00065 0.00018 -0.00124
O24 -0.00145 0.00351 0.00792
O25 0.01066 -0.00201 -0.00092
O26 -0.00052 -0.00025 -0.00034
O27 -0.00108 -0.00222 -0.00293
O28 -0.00011 0.00041 -0.00113
O29 0.00022 0.00069 -0.00067
O30 0.00021 0.00065 -0.00034
O31 -0.00119 0.00064 0.00218
O32 0.00064 -0.00013 -0.00041
O33 0.00017 0.00008 -0.00204
O34 -0.00087 -0.00029 0.00104
O35 -0.00184 -0.01197 -0.00640
O36 -0.00096 0.00024 -0.00048
O37 -0.00116 0.00015 -0.00018
O38 0.00059 0.00025 0.00238
Co1 -0.00151 0.00057 -0.00242
Co2 0.00190 -0.00089 -0.00043
Co3 0.00024 -0.00260 -0.00101
Co4 0.00068 0.00048 0.00059
Co5 0.00265 0.00089 0.00017
Co6 0.00230 0.00091 -0.00114
Co7 -0.00016 -0.00068 0.00027
Co8 0.00038 0.00038 0.00014
Co9 -0.00204 0.00025 -0.00043
Co10 0.00082 -0.00052 0.00217
Co11 -0.08927 0.05296 0.03302
Co12 0.00050 -0.00026 0.00037
Co13 -0.03030 0.00224 0.00191
Co14 -0.00061 0.00018 0.00219
Co15 -0.00028 0.00042 -0.00005
Co16 -0.07885 0.01989 -0.02794
Co17 -0.00203 0.00059 0.00141
Co18 0.00160 -0.00090 -0.00055
Co19 0.00189 0.00259 -0.00299
Co20 0.00028 0.00032 0.00142
Co21 -0.00002 -0.00184 0.00371
Co22 -0.00193 -0.00018 0.00260
Co23 -0.00234 -0.00121 -0.00053
Co24 -0.07043 -0.01412 0.02659
Pb1 -0.00047 -0.00161 0.00146
Pb2 -0.00118 0.00029 -0.00230

O20 moved by -0.00741 0.01304 -0.00005; energy -168482.924509
O1 0.00744 -0.01932 -0.01010
O2 -0.00046 0.00037 -0.00039
O3 -0.00853 -0.00015 -0.01042
O4 -0.00036 0.00034 -0.00049
O5 0.00159 -0.00072 -0.00003
O6 -0.02736 -0.00480 0.00235
O7 0.00053 0.00073 0.00040
O8 -0.00292 -0.00036 0.00575
O9 -0.00145 0.00289 0.00059
O10 -0.00043 -0.00025 0.00045
O11 0.00093 -0.00024 -0.00070
O12 0.00331 0.00219 -0.00332
O13 -0.00009 0.00026 0.00095
O14 -0.00010 0.00014 0.00046
O15 0.00083 -0.00015 0.00071
O16 -0.02011 0.03746 0.00406
O17 0.00584 0.00677 -0.01221
O18 0.00170 -0.00072 0.00056
O19 0.00057 -0.00135 -0.00008
O20 0.21042 -0.22751 -0.03283
O21 0.00072 -0.00124 -0.00070
O22 0.00183 0.00060 -0.00030
O23 -0.00068 0.00013 -0.00062
O24 -0.00313 0.00157 0.00861
O25 0.00651 -0.00886 -0.00028
O26 -0.00050 -0.00021 0.00027
O27 0.00500 -0.00540 0.00387
O28 -0.00011 0.00044 -0.00051
O29 0.00022 0.00068 -0.00050
O30 0.00044 0.00107 0.00032
O31 -0.00129 0.00069 0.00238
O32 0.00035 -0.00046 -0.00016
O33 -0.00014 0.00044 -0.00106
O34 -0.00070 0.00003 0.00124
O35 0.00726 0.00838 -0.00304
O36 -0.00099 0.00025 -0.00001
O37 -0.00161 0.00038 -0.00058
O38 0.00045 0.00018 0.00251
Co1 -0.00161 0.00059 -0.00274
Co2 0.00170 -0.00167 0.00034
Co3 0.00172 -0.00334 -0.00054
Co4 0.00061 0.00013 -0.00014
Co5 0.00261 0.00098 -0.00018
Co6 0.00079 0.00192 -0.00237
Co7 0.00002 -0.00044 -0.00039
Co8 0.00039 0.00037 -0.00060
Co9 -0.00134 0.00100 -0.00078
Co10 0.00073 -0.00036 0.00155
Co11 -0.08750 0.05466 0.03189
Co12 0.00051 -0.00027 -0.00032
Co13 -0.01710 0.06839 0.03622
Co14 -0.00052 0.00021 0.00188
Co15 -0.00027 0.00033 -0.00036
Co16 -0.06057 0.05629 -0.02988
Co17 -0.00203 0.00066 0.00111
Co18 -0.00049 -0.00066 0.00195
Co19 -0.00110 -0.00244 -0.00425
Co20 0.00028 0.00033 0.00027
Co21 0.00389 -0.00186 0.00688
Co22 -0.00130 -0.00074 0.00150
Co23 -0.00244 -0.00122 -0.00099
Co24 -0.02064 0.03453 0.00386
Pb1 -0.00007 -0.00198 0.00177
Pb2 -0.00119 0.00033 -0.00284

O20 moved by 0.00741 -0.01304 0.00005; energy -168482.924501
O1 -0.01041 0.01847 0.00839
O2 -0.00045 0.00039 -0.00050
O3 0.00731 0.00092 0.00858
O4 -0.00038 0.00028 -0.00048
O5 0.00160 -0.00079 -0.00016
O6 0.02671 0.00499 -0.00274
O7 0.00053 0.00073 0.00018
O8 0.00516 0.00148 -0.00983
O9 -0.00111 0.00027 -0.00119
O10 -0.00043 -0.00012 0.00038
O11 0.00087 -0.00021 -0.00090
O12 -0.00429 -0.00322 0.00269
O13 -0.00011 0.00092 0.00154
O14 0.00022 0.00062 0.00053
O15 0.00081 -0.00016 0.00047
O16 0.02044 -0.03842 -0.00356
O17 -0.00400 -0.00710 0.01001
O18 0.00167 -0.00073 0.00044
O19 0.00056 -0.00133 -0.00029
O20 -0.20806 0.23160 0.03117
O21 0.00178 -0.00133 -0.00055
O22 0.00189 0.00051 -0.00038
O23 -0.00061 0.00020 -0.00093
O24 0.00394 0.00052 -0.00967
O25 -0.00458 0.00693 0.00271
O26 -0.00051 -0.00026 -0.00003
O27 -0.00545 0.00666 -0.00220
O28 -0.00012 0.00041 -0.00082
O29 0.00017 0.00070 -0.00048
O30 0.00004 0.00058 0.00008
O31 -0.00133 -0.00011 0.00229
O32 0.00176 -0.00015 0.00010
O33 0.00036 -0.00008 -0.00201
O34 -0.00069 -0.00059 0.00122
O35 -0.00704 -0.00984 0.00356
O36 -0.00096 0.00025 -0.00023
O37 -0.00184 -0.00001 0.00143
O38 0.00047 0.00015 0.00242
Co1 -0.00154 0.00059 -0.00258
Co2 -0.00192 0.00214 0.00215
Co3 0.00015 0.00272 -0.00090
Co4 0.00079 0.00038 0.00033
Co5 0.00285 0.00102 -0.00067
Co6 -0.00211 -0.00203 -0.00098
Co7 -0.00004 -0.00072 0.00000
Co8 0.00038 0.00038 -0.00023
Co9 0.00221 -0.00239 -0.00062
Co10 0.00059 -0.00045 0.00177
Co11 0.08135 -0.05151 -0.03062
Co12 0.00050 -0.00027 -0.00002
Co13 0.01505 -0.07533 -0.03704
Co14 -0.00059 0.00021 0.00204
Co15 -0.00027 0.00039 -0.00021
Co16 0.06483 -0.05874 0.03192
Co17 -0.00206 0.00064 0.00121
Co18 0.00319 -0.00110 -0.00197
Co19 0.00113 0.00261 0.00293
Co20 0.00028 0.00032 0.00082
Co21 -0.00244 0.00064 -0.00251
Co22 -0.00146 -0.00050 0.00197
Co23 -0.00226 -0.00125 -0.00091
Co24 0.01988 -0.02994 -0.00488
Pb1 -0.00115 -0.00133 0.00052
Pb2 -0.00120 0.00034 -0.00278

O20 moved by 0.00007 -0.00152 0.01492; energy -168482.925256
O1 -0.00060 -0.00618 -0.01483
O2 -0.00051 0.00031 0.00077
O3 0.00322 0.00633 0.00507
O4 -0.00024 0.00011 0.00051
O5 0.00164 0.00011 0.00042
O6 0.00102 0.00521 -0.01781
O7 0.00054 0.00078 0.00261
O8 -0.01144 0.00938 0.01338
O9 -0.00200 0.00339 0.00196
O10 -0.00055 -0.00028 0.00135
O11 0.00084 -0.00021 0.00175
O12 0.00110 -0.00717 0.00802
O13 -0.00018 0.00000 0.00276
O14 0.00030 0.00068 0.00319
O15 0.00088 -0.00011 0.00284
O16 0.00071 -0.00436 -0.01355
O17 -0.00181 -0.00873 0.00801
O18 0.00247 -0.00122 0.00103
O19 0.00059 -0.00146 0.00203
O20 0.02390 0.00742 -0.20710
O21 0.00069 -0.00185 0.00071
O22 0.00180 0.00043 0.00072
O23 -0.00067 0.00008 0.00202
O24 -0.00464 0.00440 0.00557
O25 0.00313 -0.00139 -0.00576
O26 -0.00039 -0.00014 0.00290
O27 0.00562 0.00022 0.00713
O28 -0.00015 0.00046 0.00210
O29 0.00006 0.00066 0.00062
O30 0.00010 0.00105 0.00292
O31 -0.00044 0.00052 0.00334
O32 0.00177 -0.00039 0.00182
O33 -0.00008 0.00033 0.00144
O34 -0.00138 -0.00007 0.00297
O35 0.00457 -0.00738 -0.01474
O36 -0.00111 0.00030 0.00207
O37 -0.00153 0.00001 0.00309
O38 -0.00031 -0.00023 0.00297
Co1 -0.00200 0.00068 -0.00413
Co2 -0.00202 0.00548 0.00747
Co3 -0.00141 0.00004 -0.00290
Co4 0.00063 -0.00110 -0.00294
Co5 0.00283 0.00090 -0.00255
Co6 -0.00155 0.00143 -0.00331
Co7 0.00103 0.00019 -0.00302
Co8 0.00043 0.00035 -0.00372
Co9 0.00149 -0.00174 -0.00576
Co10 -0.00037 0.00018 -0.00131
Co11 -0.02589 0.01278 0.02211
Co12 0.00053 -0.00028 -0.00344
Co13 0.00039 0.02959 0.05146
Co14 -0.00019 0.00039 0.00054
Co15 -0.00025 -0.00005 -0.00171
Co16 0.03445 -0.02377 0.08303
Co17 -0.00204 0.00089 -0.00040
Co18 0.00106 -0.00016 -0.00388
Co19 0.00127 0.00033 0.00710
Co20 0.00029 0.00035 -0.00473
Co21 0.00048 -0.00498 -0.00319
Co22 -0.00031 -0.00143 -0.00250
Co23 -0.00234 -0.00126 -0.00340
Co24 -0.03131 -0.01905 0.06547
Pb1 -0.00083 -0.00146 -0.00295
Pb2 -0.00122 0.00067 -0.00562

O20 moved by -0.00007 0.00152 -0.01492; energy -168482.925170
O1 -0.00166 0.00557 0.01323
O2 -0.00040 0.00045 -0.00163
O3 -0.00464 -0.00585 -0.00722
O4 -0.00052 0.00054 -0.00148
O5 0.00157 -0.00161 -0.00054
O6 -0.00210 -0.00514 0.01672
O7 0.00051 0.00068 -0.00190
O8 0.01434 -0.00934 -0.01849
O9 -0.00069 -0.00020 -0.00253
O10 -0.00030 -0.00009 -0.00052
O11 0.00096 -0.00023 -0.00322
O12 -0.00195 0.00595 -0.00837
O13 -0.00002 0.00117 -0.00037
O14 -0.00018 0.00009 -0.00207
O15 0.00076 -0.00019 -0.00154
O16 -0.00103 0.00453 0.01383
O17 0.00396 0.00858 -0.01002
O18 0.00090 -0.00022 0.00005
O19 0.00052 -0.00123 -0.00228
O20 -0.03070 -0.00480 0.20962
O21 0.00176 -0.00072 -0.00190
O22 0.00193 0.00070 -0.00140
O23 -0.00062 0.00024 -0.00342
O24 0.00540 -0.00226 -0.00674
O25 -0.00111 -0.00084 0.00763
O26 -0.00062 -0.00032 -0.00251
O27 -0.00582 0.00062 -0.00555
O28 -0.00009 0.00039 -0.00328
O29 0.00033 0.00073 -0.00155
O30 0.00038 0.00063 -0.00237
O31 -0.00217 0.00004 0.00122
O32 0.00037 -0.00020 -0.00193
O33 0.00030 0.00003 -0.00437
O34 -0.00002 -0.00054 -0.00060
O35 -0.00492 0.00658 0.01562
O36 -0.00085 0.00021 -0.00219
O37 -0.00189 0.00044 -0.00226
O38 0.00124 0.00057 0.00202
Co1 -0.00118 0.00050 -0.00127
Co2 0.00181 -0.00495 -0.00457
Co3 0.00322 -0.00066 0.00153
Co4 0.00077 0.00154 0.00298
Co5 0.00263 0.00113 0.00172
Co6 0.00024 -0.00151 0.00006
Co7 -0.00100 -0.00131 0.00249
Co8 0.00034 0.00041 0.00273
Co9 -0.00066 0.00031 0.00443
Co10 0.00164 -0.00096 0.00449
Co11 0.02642 -0.01238 -0.02374
Co12 0.00049 -0.00025 0.00292
Co13 -0.00251 -0.03446 -0.05132
Co14 -0.00088 0.00004 0.00329
Co15 -0.00030 0.00074 0.00106
Co16 -0.03047 0.02212 -0.07924
Co17 -0.00205 0.00041 0.00274
Co18 0.00159 -0.00147 0.00382
Co19 -0.00108 -0.00009 -0.00834
Co20 0.00028 0.00030 0.00554
Co21 0.00096 0.00354 0.00760
Co22 -0.00236 0.00014 0.00575
Co23 -0.00234 -0.00120 0.00151
Co24 0.03312 0.02505 -0.06894
Pb1 -0.00038 -0.00188 0.00505
Pb2 -0.00118 -0.00008 0.00002

O21 moved by 0.01500 -0.00001 0.00010; energy -168482.925484
O1 -0.00583 -0.00233 -0.00023
O2 -0.00045 0.00040 -0.00077
O3 0.00181 -0.00326 -0.01008
O4 -0.00038 0.00031 -0.00070
O5 0.00159 -0.00096 -0.00033
O6 0.00000 -0.00029 -0.00057
O7 0.00053 0.00072 -0.00038
O8 0.00307 0.00120 0.00166
O9 0.00739 -0.01117 -0.00129
O10 -0.00043 -0.00014 0.00021
O11 0.00022 0.00004 -0.00217
O12 -0.00033 -0.00047 -0.00077
O13 -0.00009 0.00072 0.00102
O14 0.00146 -0.00351 0.00066
O15 0.00086 -0.00014 -0.00008
O16 -0.00086 0.00031 -0.00083
O17 0.00313 0.00120 -0.00210
O18 0.00152 -0.00063 0.00027
O19 0.00058 -0.00136 -0.00088
O20 -0.00009 -0.00046 0.00008
O21 -0.17638 0.01459 0.08838
O22 0.00186 0.00055 -0.00056
O23 -0.00034 0.00027 -0.00086
O24 0.00047 0.00111 -0.00110
O25 0.00074 -0.00104 0.00050
O26 -0.00053 -0.00047 -0.00025
O27 -0.00018 0.00047 0.00041
O28 0.00033 0.00014 -0.00084
O29 0.00182 0.00217 0.00370
O30 -0.00418 -0.00897 0.00622
O31 -0.00145 0.00021 0.00218
O32 0.00107 -0.00032 -0.00033
O33 -0.01046 0.00220 -0.00830
O34 -0.00057 -0.00038 0.00106
O35 -0.00016 -0.00076 0.00024
O36 -0.00099 0.00025 -0.00083
O37 0.01148 -0.00794 0.00485
O38 0.00061 0.00024 0.00224
Co1 -0.00141 0.00055 -0.00221
Co2 -0.00104 -0.00005 0.00175
Co3 0.00091 -0.00038 -0.00038
Co4 0.00175 0.00432 -0.00148
Co5 0.00273 0.00099 0.00000
Co6 -0.00064 0.00002 -0.00134
Co7 -0.00450 -0.00313 0.00040
Co8 0.00045 0.00028 0.00048
Co9 0.00040 -0.00067 -0.00038
Co10 0.00171 0.00013 0.00024
Co11 -0.00002 -0.00011 -0.00026
Co12 0.00046 -0.00027 0.00099
Co13 -0.00008 -0.00174 -0.00022
Co14 -0.00071 0.00015 0.00240
Co15 -0.00026 0.00052 0.00014
Co16 0.00035 0.00045 0.00076
Co17 -0.00205 0.00059 0.00151
Co18 0.01991 0.01937 -0.00711
Co19 0.00008 0.00008 -0.00022
Co20 0.00023 0.00041 0.00182
Co21 0.00621 0.00841 -0.00295
Co22 0.02554 -0.00129 0.00689
Co23 -0.00234 -0.00125 -0.00044
Co24 0.00013 0.00224 -0.00054
Pb1 0.11657 -0.01257 -0.07706
Pb2 -0.00118 0.00038 -0.00222

O21 moved by -0.01500 0.00001 -0.00010; energy -168482.925461
O1 0.00296 0.00192 -0.00140
O2 -0.00046 0.00036 -0.00011
O3 -0.00307 0.00385 0.00805
O4 -0.00037 0.00032 -0.00026
O5 0.00161 -0.00055 0.00014
O6 -0.00076 0.00015 -0.00003
O7 0.00053 0.00074 0.00097
O8 -0.00064 -0.00026 -0.00586
O9 -0.01033 0.01488 0.00089
O10 -0.00043 -0.00024 0.00063
O11 0.00161 -0.00047 0.00056
O12 -0.00043 -0.00051 0.00011
O13 -0.00011 0.00043 0.00147
O14 -0.00127 0.00418 0.00030
O15 0.00077 -0.00017 0.00127
O16 0.00072 -0.00053 0.00111
O17 -0.00127 -0.00154 0.00013
O18 0.00185 -0.00082 0.00073
O19 0.00053 -0.00132 0.00052
O20 0.00028 0.00097 0.00129
O21 0.17234 -0.01546 -0.08352
O22 0.00186 0.00055 -0.00011
O23 -0.00096 0.00007 -0.00067
O24 0.00037 0.00101 0.00012
O25 0.00090 -0.00102 0.00144
O26 -0.00049 -0.00001 0.00052
O27 -0.00009 0.00061 0.00136
O28 -0.00058 0.00069 -0.00048
O29 -0.00141 -0.00078 -0.00466
O30 0.00475 0.01059 -0.00596
O31 -0.00116 0.00039 0.00250
O32 0.00106 -0.00030 0.00026
O33 0.01049 -0.00206 0.00544
O34 -0.00082 -0.00019 0.00141
O35 0.00015 -0.00072 0.00019
O36 -0.00097 0.00025 0.00060
O37 -0.01486 0.00776 -0.00374
O38 0.00030 0.00009 0.00269
Co1 -0.00174 0.00062 -0.00311
Co2 0.00069 0.00057 0.00103
Co3 0.00090 -0.00028 -0.00105
Co4 -0.00039 -0.00372 0.00169
Co5 0.00272 0.00100 -0.00085
Co6 -0.00072 -0.00005 -0.00204
Co7 0.00446 0.00201 -0.00077
Co8 0.00032 0.00047 -0.00132
Co9 0.00049 -0.00074 -0.00107
Co10 -0.00034 -0.00102 0.00309
Co11 0.00051 0.00040 -0.00131
Co12 0.00056 -0.00027 -0.00134
Co13 -0.00205 -0.00155 0.00232
Co14 -0.00039 0.00027 0.00151
Co15 -0.00029 0.00020 -0.00072
Co16 0.00001 0.00012 -0.00155
Co17 -0.00203 0.00071 0.00081
Co18 -0.01781 -0.02247 0.00776
Co19 0.00009 0.00004 -0.00111
Co20 0.00034 0.00023 -0.00075
Co21 -0.00446 -0.00962 0.00724
Co22 -0.02888 0.00100 -0.00439
Co23 -0.00235 -0.00122 -0.00147
Co24 -0.00100 0.00199 0.00004
Pb1 -0.10997 0.00809 0.07293
Pb2 -0.00121 0.00029 -0.00342

O21 moved by -0.00741 0.01304 -0.00005; energy -168482.925636
O1 0.00022 0.00630 -0.00913
O2 -0.00045 0.00038 -0.00040
O3 -0.00494 0.00043 0.00727
O4 -0.00037 0.00032 -0.00045
O5 0.00160 -0.00073 -0.00006
O6 -0.00059 0.00039 -0.00057
O7 0.00053 0.00073 0.00038
O8 0.00086 -0.00030 -0.00345
O9 -0.01808 0.02848 0.00178
O10 -0.00043 -0.00020 0.00045
O11 0.00102 0.00049 -0.00049
O12 -0.00037 -0.00047 -0.00028
O13 -0.00011 0.00056 0.00127
O14 -0.00380 0.00541 0.00294
O15 0.00077 -0.00019 0.00068
O16 0.00046 -0.00060 0.00056
O17 0.00190 0.00004 -0.00141
O18 0.00171 -0.00074 0.00053
O19 0.00053 -0.00130 -0.00004
O20 0.00044 0.00081 0.00052
O21 0.10020 -0.11596 0.00165
O22 0.00186 0.00055 -0.00031
O23 -0.00049 0.00032 -0.00118
O24 0.00041 0.00102 -0.00043
O25 0.00080 -0.00095 0.00103
O26 -0.00082 -0.00064 0.00002
O27 -0.00014 0.00050 0.00093
O28 -0.00052 0.00036 -0.00056
O29 0.00192 0.00144 0.00148
O30 0.00770 0.00947 -0.00283
O31 -0.00129 0.00031 0.00235
O32 0.00106 -0.00031 0.00000
O33 0.00524 -0.00382 -0.01474
O34 -0.00072 -0.00027 0.00126
O35 -0.00021 -0.00127 0.00044
O36 -0.00094 0.00023 -0.00002
O37 -0.01156 0.02524 -0.00491
O38 0.00043 0.00016 0.00250
Co1 -0.00161 0.00059 -0.00273
Co2 0.00064 0.00125 0.00178
Co3 0.00090 -0.00032 -0.00076
Co4 0.00194 0.00296 0.00136
Co5 0.00273 0.00100 -0.00048
Co6 -0.00068 -0.00003 -0.00173
Co7 0.00213 -0.00293 -0.00069
Co8 0.00023 0.00044 -0.00030
Co9 0.00045 -0.00071 -0.00076
Co10 0.00014 -0.00164 0.00152
Co11 0.00037 0.00041 -0.00061
Co12 0.00049 -0.00023 -0.00045
Co13 -0.00163 0.00014 0.00283
Co14 -0.00052 0.00022 0.00189
Co15 -0.00027 0.00034 -0.00034
Co16 0.00015 0.00004 -0.00046
Co17 -0.00204 0.00066 0.00112
Co18 0.01008 0.02129 -0.01007
Co19 0.00009 0.00003 -0.00079
Co20 0.00045 0.00023 0.00052
Co21 -0.00078 -0.01304 0.00149
Co22 -0.02250 0.01686 -0.01951
Co23 -0.00235 -0.00123 -0.00102
Co24 -0.00173 0.00172 0.00059
Pb1 -0.06927 0.01543 0.04370
Pb2 -0.00120 0.00032 -0.00289

O21 moved by 0.00741 -0.01304 0.00005; energy -168482.925700
O1 -0.00308 -0.00668 0.00761
O2 -0.00046 0.00038 -0.00048
O3 0.00359 0.00003 -0.00927
O4 -0.00037 0.00031 -0.00050
O5 0.00160 -0.00077 -0.00012
O6 -0.00017 -0.00054 -0.00002
O7 0.00053 0.00073 0.00022
O8 0.00154 0.00118 -0.00085
O9 0.01472 -0.02475 -0.00212
O10 -0.00043 -0.00018 0.00040
O11 0.00079 -0.00093 -0.00108
O12 -0.00039 -0.00052 -0.00035
O13 -0.00010 0.00059 0.00123
O14 0.00388 -0.00476 -0.00184
O15 0.00087 -0.00012 0.00052
O16 -0.00060 0.00038 -0.00027
O17 0.00009 -0.00040 -0.00063
O18 0.00167 -0.00072 0.00047
O19 0.00058 -0.00138 -0.00031
O20 -0.00023 -0.00027 0.00088
O21 -0.09747 0.11140 0.00061
O22 0.00186 0.00055 -0.00036
O23 -0.00081 0.00005 -0.00036
O24 0.00043 0.00110 -0.00054
O25 0.00085 -0.00111 0.00093
O26 -0.00020 0.00015 0.00023
O27 -0.00013 0.00058 0.00086
O28 0.00026 0.00049 -0.00074
O29 -0.00150 -0.00001 -0.00242
O30 -0.00709 -0.00750 0.00350
O31 -0.00132 0.00029 0.00234
O32 0.00107 -0.00032 -0.00006
O33 -0.00471 0.00345 0.01190
O34 -0.00068 -0.00029 0.00123
O35 0.00021 -0.00021 0.00000
O36 -0.00102 0.00027 -0.00019
O37 0.00800 -0.02457 0.00572
O38 0.00048 0.00018 0.00243
Co1 -0.00154 0.00058 -0.00260
Co2 -0.00098 -0.00071 0.00100
Co3 0.00090 -0.00034 -0.00068
Co4 -0.00040 -0.00238 -0.00118
Co5 0.00273 0.00099 -0.00039
Co6 -0.00068 0.00000 -0.00166
Co7 -0.00213 0.00170 0.00040
Co8 0.00053 0.00032 -0.00054
Co9 0.00045 -0.00070 -0.00071
Co10 0.00119 0.00080 0.00176
Co11 0.00013 -0.00012 -0.00099
Co12 0.00052 -0.00031 0.00008
Co13 -0.00051 -0.00344 -0.00071
Co14 -0.00058 0.00021 0.00201
Co15 -0.00027 0.00038 -0.00024
Co16 0.00020 0.00053 -0.00039
Co17 -0.00205 0.00064 0.00120
Co18 -0.00845 -0.02401 0.01080
Co19 0.00008 0.00009 -0.00056
Co20 0.00012 0.00041 0.00053
Co21 0.00234 0.01163 0.00272
Co22 0.01758 -0.01603 0.02048
Co23 -0.00235 -0.00124 -0.00090
Co24 0.00083 0.00251 -0.00109
Pb1 0.07135 -0.01800 -0.04409
Pb2 -0.00119 0.00035 -0.00276

O21 moved by 0.00007 -0.00152 0.01492; energy -168482.925457
O1 0.00053 -0.00694 0.00892
O2 -0.00048 0.00033 0.00039
O3 -0.00747 0.00360 0.01055
O4 -0.00034 0.00029 0.00011
O5 0.00162 -0.00020 0.00045
O6 -0.00048 -0.00014 0.00166
O7 0.00054 0.00079 0.00207
O8 0.00389 0.00131 0.00158
O9 0.00182 -0.00669 -0.00498
O10 -0.00044 -0.00030 0.00098
O11 0.00270 -0.00043 0.00155
O12 -0.00044 -0.00053 0.00113
O13 -0.00012 0.00021 0.00194
O14 -0.00134 -0.00059 -0.00471
O15 0.00083 -0.00014 0.00224
O16 -0.00039 0.00010 0.00152
O17 -0.00108 -0.00120 -0.00030
O18 0.00215 -0.00099 0.00102
O19 0.00053 -0.00145 0.00152
O20 -0.00023 -0.00001 0.00202
O21 0.08444 0.06044 -0.16848
O22 0.00184 0.00053 0.00027
O23 -0.00190 0.00007 0.00150
O24 0.00039 0.00104 0.00114
O25 0.00088 -0.00106 0.00247
O26 -0.00071 0.00031 0.00201
O27 -0.00009 0.00064 0.00242
O28 -0.00036 -0.00049 0.00069
O29 0.00005 0.00183 -0.00089
O30 0.00211 0.00204 -0.00710
O31 -0.00093 0.00054 0.00289
O32 0.00105 -0.00028 0.00083
O33 -0.00124 -0.02149 0.04537
O34 -0.00104 -0.00005 0.00181
O35 0.00021 -0.00030 0.00125
O36 -0.00110 0.00028 0.00164
O37 -0.00032 -0.00617 -0.00495
O38 0.00003 -0.00005 0.00297
Co1 -0.00192 0.00066 -0.00378
Co2 -0.00010 0.00120 -0.00027
Co3 0.00089 -0.00006 -0.00174
Co4 -0.00361 -0.00315 -0.00247
Co5 0.00271 0.00099 -0.00161
Co6 -0.00093 -0.00017 -0.00280
Co7 0.00182 0.00825 -0.00220
Co8 0.00038 0.00018 -0.00287
Co9 0.00069 -0.00087 -0.00180
Co10 0.00231 -0.00205 0.00254
Co11 0.00027 0.00011 -0.00278
Co12 0.00065 -0.00026 -0.00275
Co13 -0.00073 -0.00263 -0.00337
Co14 -0.00022 0.00035 0.00086
Co15 -0.00029 0.00002 -0.00138
Co16 0.00020 0.00035 -0.00380
Co17 -0.00203 0.00080 0.00021
Co18 -0.01492 -0.02472 0.01217
Co19 0.00008 0.00004 -0.00260
Co20 0.00024 0.00052 -0.00345
Co21 0.00290 -0.00111 0.00473
Co22 0.00433 -0.00925 0.03899
Co23 -0.00236 -0.00120 -0.00235
Co24 0.00096 0.00160 -0.00156
Pb1 -0.07520 0.00519 0.07303
Pb2 -0.00120 0.00031 -0.00445

O21 moved by -0.00007 0.00152 -0.01492; energy -168482.925475
O1 -0.00330 0.00635 -0.01026
O2 -0.00043 0.00043 -0.00128
O3 0.00604 -0.00298 -0.01253
O4 -0.00041 0.00035 -0.00108
O5 0.00157 -0.00131 -0.00063
O6 -0.00026 -0.00001 -0.00230
O7 0.00051 0.00067 -0.00148
O8 -0.00141 -0.00040 -0.00579
O9 -0.00467 0.01010 0.00469
O10 -0.00042 -0.00008 -0.00015
O11 -0.00093 -0.00001 -0.00315
O12 -0.00033 -0.00045 -0.00181
O13 -0.00008 0.00095 0.00053
O14 0.00147 0.00128 0.00583
O15 0.00080 -0.00017 -0.00105
O16 0.00023 -0.00031 -0.00130
O17 0.00296 0.00084 -0.00168
O18 0.00121 -0.00046 -0.00002
O19 0.00059 -0.00123 -0.00188
O20 0.00042 0.00054 -0.00065
O21 -0.08419 -0.06295 0.17066
O22 0.00188 0.00058 -0.00095
O23 0.00063 0.00026 -0.00304
O24 0.00045 0.00108 -0.00216
O25 0.00076 -0.00100 -0.00055
O26 -0.00030 -0.00079 -0.00176
O27 -0.00018 0.00043 -0.00068
O28 0.00011 0.00136 -0.00201
O29 0.00038 -0.00044 0.00000
O30 -0.00147 -0.00035 0.00754
O31 -0.00168 0.00005 0.00177
O32 0.00107 -0.00034 -0.00092
O33 0.00143 0.02264 -0.05034
O34 -0.00035 -0.00052 0.00065
O35 -0.00023 -0.00120 -0.00083
O36 -0.00086 0.00023 -0.00187
O37 -0.00309 0.00646 0.00586
O38 0.00089 0.00039 0.00196
Co1 -0.00122 0.00052 -0.00154
Co2 -0.00026 -0.00070 0.00304
Co3 0.00091 -0.00061 0.00033
Co4 0.00506 0.00376 0.00263
Co5 0.00275 0.00101 0.00077
Co6 -0.00043 0.00016 -0.00055
Co7 -0.00185 -0.00960 0.00176
Co8 0.00040 0.00058 0.00203
Co9 0.00020 -0.00053 0.00037
Co10 -0.00100 0.00123 0.00073
Co11 0.00023 0.00017 0.00124
Co12 0.00036 -0.00028 0.00241
Co13 -0.00133 -0.00071 0.00546
Co14 -0.00089 0.00007 0.00305
Co15 -0.00025 0.00070 0.00081
Co16 0.00015 0.00023 0.00307
Co17 -0.00206 0.00050 0.00212
Co18 0.01666 0.02172 -0.01223
Co19 0.00009 0.00008 0.00130
Co20 0.00033 0.00012 0.00453
Co21 -0.00129 -0.00016 -0.00040
Co22 -0.00777 0.00916 -0.03654
Co23 -0.00233 -0.00127 0.00046
Co24 -0.00181 0.00263 0.00108
Pb1 0.07776 -0.00913 -0.07206
Pb2 -0.00118 0.00035 -0.00117

O22 moved by 0.01500 -0.00001 0.00010; energy -168482.925188
O1 -0.00138 -0.00021 -0.00079
O2 -0.00202 0.00834 0.01472
O3 -0.00065 0.00031 -0.00105
O4 0.09790 -0.03311 0.00531
O5 0.00877 -0.00461 -0.00861
O6 -0.00040 -0.00005 -0.00033
O7 0.00017 0.00046 0.00025
O8 0.00120 0.00045 -0.00212
O9 -0.00135 0.00159 -0.00031
O10 0.02336 0.04741 -0.00365
O11 0.00088 -0.00020 -0.00086
O12 -0.00055 -0.00121 -0.00074
O13 0.00385 -0.00645 0.01333
O14 0.00006 0.00038 0.00049
O15 0.00019 -0.00064 0.00076
O16 -0.00007 -0.00012 0.00003
O17 0.00092 -0.00020 -0.00104
O18 -0.00525 -0.00569 0.00838
O19 -0.00033 -0.00170 0.00018
O20 0.00012 0.00023 0.00064
O21 0.00125 -0.00128 -0.00063
O22 -0.21279 -0.10868 0.00545
O23 -0.00059 0.00024 -0.00085
O24 -0.00010 0.00056 0.00018
O25 0.00147 -0.00205 0.00072
O26 -0.00051 -0.00028 0.00007
O27 -0.00057 0.00017 0.00135
O28 -0.00010 0.00040 -0.00060
O29 0.00021 0.00068 -0.00049
O30 0.00025 0.00084 0.00020
O31 -0.00024 0.00646 0.00625
O32 0.00432 0.00680 -0.01742
O33 0.00011 0.00017 -0.00156
O34 -0.00773 -0.00437 0.00172
O35 0.00001 -0.00076 0.00015
O36 -0.00099 -0.00049 -0.00144
O37 -0.00174 0.00022 0.00039
O38 0.00267 -0.00054 -0.00851
Co1 0.00591 -0.00183 -0.00030
Co2 -0.00017 0.00028 0.00141
Co3 0.00078 0.00426 0.00042
Co4 0.00066 0.00025 0.00010
Co5 0.02150 -0.00177 0.01984
Co6 -0.00638 0.00282 -0.00351
Co7 -0.00001 -0.00055 -0.00019
Co8 0.00052 0.00039 -0.00047
Co9 0.00690 -0.00419 -0.00123
Co10 0.00065 -0.00042 0.00171
Co11 0.00025 0.00011 -0.00075
Co12 0.00096 -0.00061 0.00048
Co13 -0.00105 -0.00165 0.00106
Co14 -0.00633 0.00147 0.00388
Co15 -0.00138 0.00628 -0.00029
Co16 0.00001 0.00023 -0.00012
Co17 0.03240 0.01607 -0.02694
Co18 0.00128 -0.00084 -0.00001
Co19 0.00015 0.00010 -0.00100
Co20 -0.00039 0.00070 0.00068
Co21 0.00085 -0.00070 0.00226
Co22 -0.00136 -0.00062 0.00174
Co23 0.02203 0.06839 -0.00549
Co24 -0.00042 0.00211 -0.00022
Pb1 -0.00061 -0.00167 0.00116
Pb2 0.01292 0.00832 -0.00380

O22 moved by -0.01500 0.00001 -0.00010; energy -168482.925114
O1 -0.00139 -0.00023 -0.00073
O2 0.00085 -0.00772 -0.01492
O3 -0.00068 0.00028 -0.00101
O4 -0.09712 0.03406 -0.00589
O5 -0.00506 0.00269 0.00800
O6 -0.00037 -0.00009 -0.00024
O7 0.00077 0.00099 0.00040
O8 0.00123 0.00044 -0.00212
O9 -0.00136 0.00159 -0.00023
O10 -0.02275 -0.04013 0.00477
O11 0.00092 -0.00025 -0.00071
O12 -0.00021 0.00019 0.00015
O13 -0.00368 0.00795 -0.01104
O14 0.00006 0.00038 0.00054
O15 0.00151 0.00025 0.00050
O16 -0.00007 -0.00008 0.00027
O17 0.00096 -0.00017 -0.00095
O18 0.00877 0.00473 -0.00804
O19 0.00145 -0.00099 -0.00066
O20 0.00008 0.00027 0.00076
O21 0.00125 -0.00129 -0.00060
O22 0.22098 0.11002 -0.00745
O23 -0.00070 0.00010 -0.00066
O24 0.00092 0.00153 -0.00114
O25 0.00018 0.00001 0.00125
O26 -0.00051 -0.00018 0.00021
O27 0.00035 0.00087 0.00049
O28 -0.00013 0.00045 -0.00070
O29 0.00018 0.00070 -0.00048
O30 0.00023 0.00083 0.00025
O31 -0.00216 -0.00588 -0.00135
O32 -0.00226 -0.00742 0.01664
O33 0.00011 0.00019 -0.00148
O34 0.00628 0.00466 0.00142
O35 -0.00001 -0.00072 0.00030
O36 -0.00096 0.00107 0.00123
O37 -0.00176 0.00020 0.00044
O38 -0.00206 0.00026 0.01401
Co1 -0.00904 0.00323 -0.00502
Co2 -0.00016 0.00026 0.00135
Co3 0.00112 -0.00467 -0.00184
Co4 0.00075 0.00024 0.00006
Co5 -0.01993 0.00101 -0.02350
Co6 0.00503 -0.00290 -0.00003
Co7 0.00001 -0.00061 -0.00023
Co8 0.00025 0.00036 -0.00040
Co9 -0.00601 0.00301 -0.00026
Co10 0.00066 -0.00038 0.00158
Co11 0.00025 0.00018 -0.00087
Co12 0.00004 0.00010 -0.00087
Co13 -0.00109 -0.00165 0.00095
Co14 0.00516 -0.00105 0.00028
Co15 0.00097 -0.00536 -0.00037
Co16 0.00034 0.00032 -0.00076
Co17 -0.04373 -0.01711 0.03263
Co18 0.00129 -0.00084 -0.00010
Co19 0.00003 0.00003 -0.00039
Co20 0.00095 -0.00010 0.00036
Co21 0.00086 -0.00066 0.00215
Co22 -0.00133 -0.00063 0.00165
Co23 -0.02509 -0.07450 0.00336
Co24 -0.00045 0.00214 -0.00029
Pb1 -0.00061 -0.00166 0.00108
Pb2 -0.01407 -0.00834 -0.00171

O22 moved by -0.00741 0.01304 -0.00005; energy -168482.926078
O1 -0.00137 -0.00023 -0.00081
O2 0.00315 -0.00114 0.00443
O3 -0.00065 0.00032 -0.00107
O4 -0.02112 -0.00183 0.00000
O5 -0.01417 0.00356 0.01723
O6 -0.00039 -0.00008 -0.00040
O7 -0.00020 0.00149 0.00001
O8 0.00120 0.00045 -0.00211
O9 -0.00134 0.00159 -0.00032
O10 0.01547 0.02061 -0.00004
O11 0.00089 -0.00022 -0.00074
O12 -0.00020 -0.00122 -0.00101
O13 -0.01206 0.01015 -0.01571
O14 0.00005 0.00038 0.00049
O15 0.00082 -0.00100 0.00113
O16 -0.00008 -0.00008 0.00001
O17 0.00091 -0.00020 -0.00107
O18 0.00723 0.01754 -0.02444
O19 0.00123 -0.00009 0.00035
O20 0.00005 0.00028 0.00061
O21 0.00125 -0.00128 -0.00063
O22 0.01337 -0.09773 0.00698
O23 -0.00064 0.00016 -0.00070
O24 0.00015 0.00183 -0.00053
O25 0.00020 0.00004 0.00047
O26 -0.00047 -0.00020 0.00021
O27 0.00040 0.00135 0.00079
O28 -0.00015 0.00045 -0.00069
O29 0.00018 0.00070 -0.00049
O30 0.00024 0.00083 0.00020
O31 -0.00020 -0.00014 -0.00213
O32 0.00290 -0.00242 -0.00295
O33 0.00012 0.00018 -0.00154
O34 0.00155 0.01569 0.01975
O35 0.00000 -0.00074 0.00013
O36 -0.00153 0.00124 0.00106
O37 -0.00174 0.00022 0.00038
O38 0.00560 -0.00518 0.00650
Co1 -0.00348 0.00019 -0.00705
Co2 -0.00019 0.00031 0.00145
Co3 0.00333 0.00072 -0.00031
Co4 0.00072 0.00028 0.00009
Co5 -0.00506 0.01061 0.00475
Co6 0.00308 -0.00872 0.00042
Co7 -0.00003 -0.00059 -0.00021
Co8 0.00029 0.00036 -0.00050
Co9 -0.00128 -0.00164 0.00291
Co10 0.00068 -0.00041 0.00164
Co11 0.00024 0.00017 -0.00062
Co12 0.00038 -0.00008 -0.00031
Co13 -0.00106 -0.00163 0.00107
Co14 0.00399 -0.00797 -0.00152
Co15 0.00319 0.00149 -0.00122
Co16 0.00036 -0.00004 -0.00010
Co17 -0.01925 0.03445 -0.00560
Co18 0.00129 -0.00084 0.00002
Co19 0.00007 0.00028 -0.00042
Co20 0.00061 0.00001 0.00018
Co21 0.00084 -0.00070 0.00229
Co22 -0.00137 -0.00061 0.00176
Co23 0.01215 0.01085 0.00076
Co24 -0.00040 0.00208 -0.00019
Pb1 -0.00060 -0.00167 0.00117
Pb2 0.00094 -0.00220 -0.00380

O22 moved by 0.00741 -0.01304 0.00005; energy -168482.926081
O1 -0.00140 -0.00022 -0.00071
O2 -0.00419 0.00181 -0.00543
O3 -0.00068 0.00027 -0.00100
O4 0.02039 0.00233 -0.00093
O5 0.01721 -0.00503 -0.01718
O6 -0.00037 -0.00007 -0.00018
O7 0.00129 -0.00004 0.00058
O8 0.00123 0.00044 -0.00212
O9 -0.00136 0.00159 -0.00022
O10 -0.01644 -0.02043 0.00081
O11 0.00091 -0.00022 -0.00084
O12 -0.00056 0.00025 0.00040
O13 0.01179 -0.00894 0.01801
O14 0.00006 0.00038 0.00052
O15 0.00081 0.00069 0.00008
O16 -0.00007 -0.00013 0.00029
O17 0.00098 -0.00017 -0.00093
O18 -0.00394 -0.01902 0.02593
O19 -0.00011 -0.00260 -0.00072
O20 0.00015 0.00022 0.00078
O21 0.00126 -0.00129 -0.00060
O22 -0.01051 0.10232 -0.00804
O23 -0.00066 0.00017 -0.00083
O24 0.00070 0.00029 -0.00043
O25 0.00145 -0.00214 0.00148
O26 -0.00055 -0.00027 0.00005
O27 -0.00070 -0.00028 0.00101
O28 -0.00009 0.00040 -0.00062
O29 0.00021 0.00068 -0.00048
O30 0.00024 0.00083 0.00023
O31 -0.00239 0.00074 0.00696
O32 -0.00086 0.00176 0.00297
O33 0.00011 0.00018 -0.00151
O34 -0.00308 -0.01626 -0.01753
O35 0.00000 -0.00074 0.00031
O36 -0.00042 -0.00076 -0.00130
O37 -0.00177 0.00020 0.00044
O38 -0.00466 0.00531 -0.00173
Co1 0.00036 0.00099 0.00181
Co2 -0.00014 0.00023 0.00132
Co3 -0.00156 -0.00132 -0.00123
Co4 0.00068 0.00022 0.00008
Co5 0.01063 -0.00879 -0.00554
Co6 -0.00445 0.00872 -0.00389
Co7 0.00002 -0.00056 -0.00019
Co8 0.00049 0.00040 -0.00034
Co9 0.00222 0.00022 -0.00447
Co10 0.00064 -0.00039 0.00167
Co11 0.00025 0.00012 -0.00098
Co12 0.00064 -0.00045 -0.00005
Co13 -0.00109 -0.00167 0.00094
Co14 -0.00514 0.00840 0.00554
Co15 -0.00381 -0.00070 0.00076
Co16 0.00000 0.00061 -0.00076
Co17 0.01495 -0.03285 0.00793
Co18 0.00129 -0.00084 -0.00011
Co19 0.00010 -0.00016 -0.00094
Co20 -0.00005 0.00063 0.00088
Co21 0.00087 -0.00067 0.00213
Co22 -0.00132 -0.00063 0.00166
Co23 -0.01714 -0.01456 -0.00273
Co24 -0.00046 0.00216 -0.00032
Pb1 -0.00062 -0.00167 0.00109
Pb2 -0.00126 0.00027 -0.00177

O22 moved by 0.00007 -0.00152 0.01492; energy -168482.925163
O1 -0.00161 -0.00022 -0.00028
O2 0.01063 0.00828 0.00934
O3 -0.00095 0.00004 -0.00059
O4 -0.00780 0.00610 -0.01469
O5 -0.00719 0.00317 0.00677
O6 -0.00047 -0.00013 0.00065
O7 0.00149 0.00119 0.00164
O8 0.00145 0.00053 -0.00214
O9 -0.00136 0.00187 0.00091
O10 -0.00036 0.00166 -0.01085
O11 0.00090 -0.00022 0.00040
O12 -0.00058 -0.00040 0.00103
O13 0.01116 -0.01028 0.01323
O14 0.00014 0.00053 0.00168
O15 0.00099 0.00026 0.00171
O16 0.00010 -0.00004 0.00120
O17 0.00135 0.00004 -0.00021
O18 -0.00172 -0.03159 0.03307
O19 -0.00036 -0.00158 0.00210
O20 0.00029 0.00040 0.00178
O21 0.00102 -0.00138 -0.00001
O22 0.02371 0.03258 -0.21317
O23 -0.00071 0.00008 0.00057
O24 -0.00054 0.00056 0.00104
O25 0.00131 -0.00009 0.00261
O26 -0.00045 -0.00017 0.00139
O27 0.00107 0.00067 0.00322
O28 -0.00019 0.00043 0.00064
O29 0.00014 0.00068 0.00000
O30 0.00017 0.00085 0.00135
O31 -0.00125 -0.00128 -0.00014
O32 -0.01116 -0.00779 0.01302
O33 0.00004 0.00021 -0.00015
O34 0.00166 0.02194 0.02307
O35 -0.00017 -0.00082 0.00108
O36 -0.00090 -0.00113 0.00226
O37 -0.00176 -0.00014 0.00147
O38 -0.00260 0.00352 -0.00093
Co1 -0.00129 0.00076 -0.00650
Co2 0.00003 -0.00008 0.00071
Co3 0.00213 -0.00064 -0.00501
Co4 0.00063 -0.00033 -0.00127
Co5 0.01836 0.01017 0.04401
Co6 -0.00131 -0.00213 -0.00607
Co7 0.00048 -0.00024 -0.00149
Co8 0.00043 0.00037 -0.00207
Co9 0.00110 0.00040 -0.00567
Co10 0.00020 -0.00017 0.00031
Co11 0.00041 0.00020 -0.00233
Co12 0.00026 -0.00041 -0.00204
Co13 -0.00131 -0.00185 0.00037
Co14 -0.00131 0.00532 -0.00149
Co15 -0.00149 -0.00181 -0.00595
Co16 -0.00001 0.00015 -0.00317
Co17 -0.02782 -0.02773 0.08117
Co18 0.00126 -0.00081 -0.00113
Co19 0.00019 0.00012 -0.00241
Co20 0.00060 0.00044 -0.00230
Co21 0.00098 -0.00054 0.00064
Co22 -0.00103 -0.00095 -0.00021
Co23 -0.00449 -0.00931 0.02123
Co24 -0.00069 0.00247 -0.00093
Pb1 -0.00064 -0.00157 -0.00073
Pb2 -0.00113 -0.00019 0.01826

O22 moved by -0.00007 0.00152 -0.01492; energy -168482.925182
O1 -0.00116 -0.00022 -0.00124
O2 -0.01125 -0.00728 -0.01006
O3 -0.00038 0.00055 -0.00148
O4 0.00699 -0.00528 0.01367
O5 0.01036 -0.00473 -0.00696
O6 -0.00029 -0.00001 -0.00122
O7 -0.00042 0.00026 -0.00104
O8 0.00098 0.00035 -0.00210
O9 -0.00135 0.00131 -0.00146
O10 -0.00031 -0.00197 0.01174
O11 0.00090 -0.00023 -0.00199
O12 -0.00019 -0.00059 -0.00166
O13 -0.01155 0.01182 -0.01108
O14 -0.00003 0.00023 -0.00067
O15 0.00067 -0.00057 -0.00052
O16 -0.00025 -0.00017 -0.00090
O17 0.00054 -0.00041 -0.00179
O18 0.00491 0.02932 -0.03111
O19 0.00147 -0.00109 -0.00245
O20 -0.00009 0.00010 -0.00039
O21 0.00148 -0.00119 -0.00122
O22 -0.01221 -0.02696 0.21069
O23 -0.00058 0.00025 -0.00210
O24 0.00139 0.00157 -0.00200
O25 0.00031 -0.00202 -0.00067
O26 -0.00057 -0.00030 -0.00113
O27 -0.00137 0.00040 -0.00145
O28 -0.00005 0.00042 -0.00196
O29 0.00026 0.00070 -0.00097
O30 0.00031 0.00081 -0.00091
O31 -0.00130 0.00198 0.00495
O32 0.01368 0.00743 -0.01343
O33 0.00018 0.00015 -0.00291
O34 -0.00300 -0.02305 -0.02113
O35 0.00016 -0.00066 -0.00063
O36 -0.00107 0.00156 -0.00245
O37 -0.00175 0.00056 -0.00066
O38 0.00302 -0.00342 0.00592
Co1 -0.00192 0.00050 0.00118
Co2 -0.00037 0.00061 0.00206
Co3 -0.00031 -0.00002 0.00357
Co4 0.00078 0.00083 0.00144
Co5 -0.01527 -0.00943 -0.04700
Co6 -0.00008 0.00215 0.00271
Co7 -0.00049 -0.00092 0.00108
Co8 0.00034 0.00039 0.00123
Co9 -0.00021 -0.00180 0.00424
Co10 0.00111 -0.00064 0.00300
Co11 0.00009 0.00009 0.00072
Co12 0.00075 -0.00012 0.00168
Co13 -0.00083 -0.00145 0.00164
Co14 0.00013 -0.00484 0.00547
Co15 0.00098 0.00245 0.00536
Co16 0.00037 0.00042 0.00233
Co17 0.01966 0.02735 -0.07515
Co18 0.00131 -0.00087 0.00104
Co19 -0.00001 0.00000 0.00106
Co20 -0.00003 0.00020 0.00336
Co21 0.00072 -0.00083 0.00378
Co22 -0.00166 -0.00030 0.00363
Co23 -0.00140 0.00586 -0.02307
Co24 -0.00018 0.00177 0.00043
Pb1 -0.00058 -0.00176 0.00299
Pb2 -0.00127 0.00070 -0.02400

O23 moved by 0.01500 -0.00001 0.00010; energy -168482.925138
O1 -0.00142 -0.00015 -0.00071
O2 -0.00104 0.00023 -0.00041
O3 -0.00062 0.00017 -0.00096
O4 -0.00027 0.00029 -0.00046
O5 0.00168 -0.00078 -0.00015
O6 -0.00038 -0.00008 -0.00032
O7 -0.00172 0.00075 0.00011
O8 0.00121 0.00043 -0.00215
O9 -0.00135 0.00170 -0.00061
O10 -0.00043 -0.00018 0.00042
O11 0.02888 -0.00154 -0.00220
O12 -0.00038 -0.00050 -0.00032
O13 -0.00010 0.00059 0.00123
O14 -0.00273 0.00346 0.00517
O15 0.00157 -0.00732 0.00705
O16 -0.00011 -0.00008 0.00014
O17 0.00110 -0.00015 -0.00079
O18 0.00156 -0.00052 0.00038
O19 -0.00779 -0.00130 -0.00057
O20 0.00011 0.00022 0.00069
O21 0.00156 -0.00092 -0.00184
O22 0.00191 0.00059 -0.00038
O23 -0.21775 -0.00798 -0.00820
O24 0.00042 0.00106 -0.00049
O25 0.00082 -0.00103 0.00098
O26 0.00624 0.02731 -0.00345
O27 -0.00014 0.00054 0.00089
O28 0.00669 -0.02318 0.00184
O29 -0.01603 0.00253 0.00149
O30 0.00203 -0.00217 0.00328
O31 -0.00130 0.00031 0.00235
O32 0.00106 -0.00031 -0.00004
O33 0.00330 0.00420 -0.00587
O34 -0.00069 -0.00029 0.00125
O35 0.00002 -0.00071 0.00019
O36 -0.00033 0.00741 -0.00628
O37 -0.00184 -0.00021 0.00142
O38 0.00023 0.00027 0.00245
Co1 -0.00142 0.00246 -0.00356
Co2 -0.00019 0.00019 0.00139
Co3 0.00090 -0.00032 -0.00072
Co4 -0.00021 -0.00083 0.00036
Co5 0.00272 0.00100 -0.00041
Co6 -0.00068 -0.00001 -0.00169
Co7 0.07558 -0.02373 -0.03297
Co8 0.00371 0.00203 0.00048
Co9 0.00045 -0.00072 -0.00073
Co10 0.08296 0.02265 0.03569
Co11 0.00025 0.00014 -0.00080
Co12 -0.00612 -0.00059 -0.00004
Co13 -0.00111 -0.00166 0.00098
Co14 -0.00047 -0.00159 0.00286
Co15 0.00084 0.00029 -0.00041
Co16 0.00018 0.00028 -0.00043
Co17 -0.00194 0.00064 0.00114
Co18 0.00089 -0.00090 -0.00008
Co19 0.00009 0.00006 -0.00067
Co20 0.04363 0.00061 0.00206
Co21 0.00131 -0.00043 0.00196
Co22 -0.00390 -0.00039 0.00387
Co23 -0.00252 -0.00126 -0.00098
Co24 -0.00057 0.00215 -0.00025
Pb1 0.00291 -0.00316 0.00063
Pb2 -0.00122 0.00036 -0.00280

O23 moved by -0.01500 0.00001 -0.00010; energy -168482.925157
O1 -0.00136 -0.00030 -0.00079
O2 0.00012 0.00052 -0.00046
O3 -0.00072 0.00041 -0.00109
O4 -0.00047 0.00034 -0.00049
O5 0.00152 -0.00071 -0.00002
O6 -0.00039 -0.00006 -0.00023
O7 0.00279 0.00081 0.00067
O8 0.00122 0.00046 -0.00209
O9 -0.00136 0.00147 0.00008
O10 -0.00043 -0.00020 0.00043
O11 -0.02695 0.00110 0.00080
O12 -0.00038 -0.00049 -0.00029
O13 -0.00011 0.00056 0.00128
O14 0.00305 -0.00228 -0.00334
O15 0.00010 0.00711 -0.00598
O16 -0.00004 -0.00013 0.00017
O17 0.00079 -0.00022 -0.00119
O18 0.00183 -0.00095 0.00063
O19 0.00893 -0.00131 0.00007
O20 0.00009 0.00028 0.00072
O21 0.00093 -0.00163 0.00061
O22 0.00181 0.00051 -0.00027
O23 0.21654 0.00216 -0.00293
O24 0.00042 0.00106 -0.00045
O25 0.00082 -0.00104 0.00101
O26 -0.00732 -0.02794 0.00380
O27 -0.00013 0.00054 0.00093
O28 -0.00688 0.02405 -0.00323
O29 0.01645 -0.00129 -0.00280
O30 -0.00159 0.00393 -0.00299
O31 -0.00130 0.00030 0.00235
O32 0.00106 -0.00031 0.00000
O33 -0.00298 -0.00402 0.00274
O34 -0.00071 -0.00027 0.00125
O35 -0.00003 -0.00078 0.00027
O36 -0.00166 -0.00683 0.00593
O37 -0.00164 0.00061 -0.00052
O38 0.00068 0.00005 0.00249
Co1 -0.00168 -0.00130 -0.00180
Co2 -0.00015 0.00034 0.00137
Co3 0.00090 -0.00033 -0.00075
Co4 0.00162 0.00147 -0.00004
Co5 0.00274 0.00100 -0.00048
Co6 -0.00069 -0.00001 -0.00172
Co7 -0.08114 0.02519 0.03651
Co8 -0.00292 -0.00025 -0.00067
Co9 0.00045 -0.00070 -0.00076
Co10 -0.07645 -0.02107 -0.02833
Co11 0.00025 0.00016 -0.00084
Co12 0.00714 0.00005 -0.00017
Co13 -0.00104 -0.00164 0.00101
Co14 -0.00068 0.00200 0.00102
Co15 -0.00139 0.00045 -0.00023
Co16 0.00018 0.00028 -0.00048
Co17 -0.00215 0.00066 0.00115
Co18 0.00168 -0.00077 -0.00003
Co19 0.00008 0.00006 -0.00073
Co20 -0.04318 -0.00031 -0.00045
Co21 0.00042 -0.00093 0.00242
Co22 0.00119 -0.00070 -0.00051
Co23 -0.00217 -0.00121 -0.00097
Co24 -0.00030 0.00210 -0.00028
Pb1 -0.00419 -0.00040 0.00156
Pb2 -0.00117 0.00031 -0.00288

O23 moved by -0.00741 0.01304 -0.00005; energy -168482.924426
O1 -0.00139 -0.00024 -0.00074
O2 0.00011 0.00111 -0.00040
O3 -0.00069 0.00033 -0.00100
O4 -0.00033 0.00032 -0.00049
O5 0.00168 -0.00048 0.00000
O6 -0.00038 -0.00007 -0.00034
O7 0.00148 0.00459 0.01042
O8 0.00121 0.00044 -0.00209
O9 -0.00115 0.00103 -0.00061
O10 -0.00044 -0.00020 0.00039
O11 -0.01232 -0.00462 -0.00772
O12 -0.00039 -0.00049 -0.00038
O13 -0.00010 0.00060 0.00125
O14 0.00404 -0.01495 -0.00025
O15 -0.00294 -0.00171 -0.00281
O16 -0.00009 -0.00011 0.00009
O17 0.00090 -0.00021 -0.00107
O18 0.00208 -0.00084 0.00035
O19 0.00477 -0.00811 -0.00449
O20 0.00008 0.00022 0.00062
O21 0.00119 -0.00127 -0.00008
O22 0.00190 0.00056 -0.00038
O23 0.10496 -0.30217 -0.04029
O24 0.00042 0.00106 -0.00056
O25 0.00082 -0.00103 0.00092
O26 0.01890 0.01965 0.00230
O27 -0.00013 0.00053 0.00083
O28 -0.02655 0.04379 0.00056
O29 0.00692 0.00685 0.00928
O30 -0.00487 0.00134 -0.00523
O31 -0.00135 0.00027 0.00235
O32 0.00107 -0.00031 -0.00006
O33 0.00715 -0.00603 -0.00646
O34 -0.00066 -0.00031 0.00123
O35 0.00002 -0.00073 0.00016
O36 0.00155 -0.00784 0.00220
O37 -0.00195 0.00048 0.00025
O38 0.00032 0.00002 0.00215
Co1 0.00146 -0.00149 -0.00201
Co2 -0.00018 0.00031 0.00142
Co3 0.00091 -0.00034 -0.00069
Co4 0.00168 -0.00330 0.00037
Co5 0.00273 0.00100 -0.00038
Co6 -0.00067 -0.00001 -0.00165
Co7 -0.05911 0.06207 0.03620
Co8 -0.00148 0.09159 0.03041
Co9 0.00045 -0.00069 -0.00069
Co10 -0.02333 0.03386 0.00555
Co11 0.00023 0.00014 -0.00072
Co12 0.00382 -0.00043 -0.00295
Co13 -0.00106 -0.00164 0.00101
Co14 -0.00382 -0.00039 0.00155
Co15 -0.00095 0.00309 -0.00046
Co16 0.00019 0.00028 -0.00028
Co17 -0.00217 0.00061 0.00142
Co18 0.00142 -0.00071 -0.00033
Co19 0.00009 0.00006 -0.00059
Co20 -0.01986 0.08487 -0.02857
Co21 0.00092 -0.00071 0.00236
Co22 -0.00021 0.00210 0.00069
Co23 -0.00229 -0.00120 -0.00092
Co24 -0.00039 0.00210 -0.00023
Pb1 -0.00295 -0.00308 0.00229
Pb2 -0.00118 0.00038 -0.00266

O23 moved by 0.00741 -0.01304 0.00005; energy -168482.924426
O1 -0.00137 -0.00020 -0.00079
O2 -0.00102 -0.00038 -0.00049
O3 -0.00064 0.00027 -0.00107
O4 -0.00041 0.00031 -0.00047
O5 0.00152 -0.00104 -0.00018
O6 -0.00038 -0.00008 -0.00025
O7 -0.00046 -0.00315 -0.00983
O8 0.00122 0.00045 -0.00215
O9 -0.00157 0.00214 0.00005
O10 -0.00042 -0.00018 0.00045
O11 0.01424 0.00424 0.00618
O12 -0.00038 -0.00050 -0.00027
O13 -0.00011 0.00055 0.00125
O14 -0.00398 0.01554 0.00153
O15 0.00447 0.00127 0.00402
O16 -0.00006 -0.00010 0.00019
O17 0.00098 -0.00017 -0.00094
O18 0.00131 -0.00063 0.00065
O19 -0.00337 0.00570 0.00355
O20 0.00012 0.00028 0.00076
O21 0.00132 -0.00129 -0.00117
O22 0.00182 0.00054 -0.00029
O23 -0.10097 0.30203 0.04227
O24 0.00042 0.00106 -0.00041
O25 0.00083 -0.00103 0.00104
O26 -0.01981 -0.02023 -0.00202
O27 -0.00014 0.00054 0.00095
O28 0.02603 -0.04233 -0.00188
O29 -0.00632 -0.00551 -0.01015
O30 0.00543 0.00034 0.00576
O31 -0.00126 0.00032 0.00233
O32 0.00106 -0.00031 -0.00001
O33 -0.00674 0.00615 0.00326
O34 -0.00074 -0.00026 0.00126
O35 -0.00002 -0.00075 0.00027
O36 -0.00346 0.00810 -0.00230
O37 -0.00154 -0.00006 0.00055
O38 0.00057 0.00032 0.00278
Co1 -0.00455 0.00274 -0.00331
Co2 -0.00016 0.00024 0.00135
Co3 0.00089 -0.00032 -0.00076
Co4 -0.00031 0.00396 -0.00015
Co5 0.00273 0.00099 -0.00048
Co6 -0.00069 -0.00002 -0.00174
Co7 0.05521 -0.06044 -0.03393
Co8 0.00141 -0.09785 -0.03432
Co9 0.00045 -0.00072 -0.00077
Co10 0.02444 -0.03507 -0.00252
Co11 0.00026 0.00015 -0.00087
Co12 -0.00287 -0.00024 0.00253
Co13 -0.00108 -0.00166 0.00101
Co14 0.00267 0.00091 0.00234
Co15 0.00040 -0.00242 -0.00018
Co16 0.00017 0.00028 -0.00054
Co17 -0.00192 0.00070 0.00090
Co18 0.00116 -0.00097 0.00026
Co19 0.00009 0.00006 -0.00075
Co20 0.01967 -0.07925 0.02690
Co21 0.00078 -0.00066 0.00209
Co22 -0.00253 -0.00329 0.00277
Co23 -0.00240 -0.00127 -0.00099
Co24 -0.00046 0.00213 -0.00027
Pb1 0.00173 -0.00027 -0.00002
Pb2 -0.00121 0.00029 -0.00297

O23 moved by 0.00007 -0.00152 0.01492; energy -168482.925038
O1 -0.00210 -0.00031 0.00049
O2 -0.00089 -0.00020 0.00159
O3 -0.00157 -0.00035 0.00024
O4 -0.00026 0.00038 0.00081
O5 0.00151 0.00069 0.00163
O6 -0.00051 -0.00018 0.00216
O7 0.00074 0.00644 0.00685
O8 0.00195 0.00072 -0.00219
O9 -0.00146 0.00259 0.00373
O10 -0.00041 -0.00043 0.00162
O11 0.00352 -0.00860 -0.01964
O12 -0.00043 -0.00052 0.00240
O13 -0.00015 -0.00024 0.00253
O14 0.00585 0.00140 -0.00879
O15 0.00504 -0.00504 0.00809
O16 0.00046 0.00004 0.00282
O17 0.00204 0.00046 0.00117
O18 0.00263 -0.00152 0.00165
O19 0.00008 -0.00480 -0.00555
O20 0.00055 0.00071 0.00340
O21 0.00112 -0.00184 0.00162
O22 0.00176 0.00058 0.00101
O23 -0.00250 -0.01717 -0.22958
O24 0.00032 0.00096 0.00259
O25 0.00090 -0.00102 0.00381
O26 -0.00629 -0.00098 -0.02044
O27 0.00000 0.00064 0.00379
O28 0.00548 -0.00209 -0.02032
O29 -0.00304 0.01825 0.01376
O30 0.00530 -0.00051 0.00607
O31 -0.00052 0.00079 0.00331
O32 0.00103 -0.00025 0.00172
O33 -0.00997 -0.00020 0.00828
O34 -0.00142 0.00021 0.00227
O35 -0.00051 -0.00103 0.00264
O36 -0.00416 -0.00519 0.00659
O37 -0.00184 -0.00071 0.00377
O38 -0.00037 -0.00011 0.00336
Co1 -0.00063 0.00189 -0.00482
Co2 0.00047 -0.00057 -0.00047
Co3 0.00089 0.00015 -0.00266
Co4 0.00066 0.00150 0.01161
Co5 0.00275 0.00105 -0.00285
Co6 -0.00114 -0.00030 -0.00381
Co7 -0.03337 0.01481 0.07290
Co8 0.00134 0.02446 0.02342
Co9 0.00090 -0.00100 -0.00277
Co10 0.03242 0.01839 0.07528
Co11 0.00069 0.00036 -0.00427
Co12 0.00099 -0.00103 0.00859
Co13 -0.00170 -0.00213 -0.00065
Co14 -0.00128 0.00169 0.00004
Co15 -0.00021 -0.00046 -0.00526
Co16 -0.00011 0.00025 -0.00660
Co17 -0.00210 0.00087 -0.00085
Co18 0.00127 -0.00083 -0.00339
Co19 0.00002 0.00001 -0.00438
Co20 0.00015 -0.03922 0.07937
Co21 0.00094 -0.00044 -0.00270
Co22 0.00005 -0.00151 -0.00671
Co23 -0.00236 -0.00115 -0.00406
Co24 -0.00110 0.00303 -0.00198
Pb1 -0.00014 -0.00162 -0.00588
Pb2 -0.00120 0.00016 -0.00634

O23 moved by -0.00007 0.00152 -0.01492; energy -168482.925117
O1 -0.00066 -0.00016 -0.00209
O2 -0.00001 0.00093 -0.00247
O3 0.00024 0.00098 -0.00235
O4 -0.00049 0.00027 -0.00178
O5 0.00169 -0.00220 -0.00175
O6 -0.00024 0.00005 -0.00285
O7 0.00030 -0.00510 -0.00616
O8 0.00048 0.00018 -0.00205
O9 -0.00123 0.00062 -0.00426
O10 -0.00044 0.00005 -0.00079
O11 -0.00174 0.00791 0.01794
O12 -0.00033 -0.00046 -0.00317
O13 -0.00005 0.00138 -0.00012
O14 -0.00549 -0.00035 0.00974
O15 -0.00357 0.00483 -0.00707
O16 -0.00061 -0.00028 -0.00265
O17 -0.00022 -0.00085 -0.00326
O18 0.00075 0.00007 -0.00058
O19 0.00104 0.00283 0.00506
O20 -0.00037 -0.00020 -0.00215
O21 0.00136 -0.00075 -0.00282
O22 0.00197 0.00054 -0.00169
O23 0.00060 0.00900 0.22735
O24 0.00053 0.00116 -0.00372
O25 0.00074 -0.00105 -0.00199
O26 0.00518 0.00017 0.02100
O27 -0.00027 0.00043 -0.00215
O28 -0.00547 0.00269 0.01906
O29 0.00338 -0.01648 -0.01430
O30 -0.00468 0.00221 -0.00550
O31 -0.00209 -0.00020 0.00129
O32 0.00110 -0.00038 -0.00184
O33 0.00990 0.00045 -0.01100
O34 0.00004 -0.00078 0.00012
O35 0.00051 -0.00046 -0.00230
O36 0.00219 0.00588 -0.00680
O37 -0.00161 0.00111 -0.00290
O38 0.00127 0.00045 0.00165
Co1 -0.00248 -0.00067 -0.00055
Co2 -0.00082 0.00118 0.00330
Co3 0.00092 -0.00085 0.00132
Co4 0.00073 -0.00094 -0.01143
Co5 0.00271 0.00096 0.00202
Co6 -0.00020 0.00031 0.00053
Co7 0.03146 -0.01469 -0.07088
Co8 -0.00055 -0.02333 -0.02422
Co9 -0.00002 -0.00038 0.00140
Co10 -0.02864 -0.01766 -0.06920
Co11 -0.00022 -0.00008 0.00285
Co12 0.00004 0.00039 -0.00922
Co13 -0.00042 -0.00113 0.00275
Co14 0.00015 -0.00121 0.00379
Co15 -0.00036 0.00113 0.00460
Co16 0.00047 0.00032 0.00606
Co17 -0.00198 0.00043 0.00318
Co18 0.00130 -0.00084 0.00337
Co19 0.00016 0.00011 0.00320
Co20 0.00044 0.04465 -0.08315
Co21 0.00075 -0.00096 0.00717
Co22 -0.00276 0.00029 0.00999
Co23 -0.00233 -0.00132 0.00218
Co24 0.00028 0.00114 0.00156
Pb1 -0.00106 -0.00179 0.00800
Pb2 -0.00120 0.00044 0.00073

O24 moved by 0.01500 -0.00001 0.00010; energy -168482.925220
O1 -0.00161 -0.00066 -0.00040
O2 -0.00044 0.00021 -0.00042
O3 -0.00076 0.00006 -0.00058
O4 -0.00068 0.00138 0.00026
O5 0.00169 -0.00071 -0.00003
O6 0.00228 0.00304 0.00550
O7 0.00052 0.00072 0.00023
O8 0.00142 0.00036 -0.00186
O9 -0.00131 0.00147 -0.00044
O10 0.00026 -0.00101 0.00104
O11 0.00090 -0.00022 -0.00086
O12 0.00389 -0.01282 -0.00689
O13 -0.00979 -0.00012 0.00066
O14 0.00006 0.00038 0.00044
O15 0.00080 -0.00018 0.00057
O16 -0.00249 0.00013 0.00066
O17 0.00097 -0.00002 -0.00085
O18 0.00180 -0.00056 0.00029
O19 0.00060 -0.00130 -0.00024
O20 0.00196 -0.00271 -0.00464
O21 0.00130 -0.00126 -0.00063
O22 0.00133 -0.00006 -0.00132
O23 -0.00064 0.00017 -0.00084
O24 -0.20790 0.00500 -0.00881
O25 0.00412 0.01206 0.00808
O26 -0.00051 -0.00024 0.00005
O27 0.02914 0.00190 -0.00061
O28 -0.00012 0.00042 -0.00074
O29 0.00020 0.00069 -0.00052
O30 0.00024 0.00082 0.00014
O31 0.00371 0.00869 0.01883
O32 -0.00744 0.00005 0.00027
O33 0.00013 0.00016 -0.00163
O34 0.00702 -0.00795 -0.01448
O35 -0.00020 -0.00060 0.00044
O36 -0.00098 0.00030 -0.00019
O37 -0.00174 0.00021 0.00034
O38 0.00055 0.00034 0.00251
Co1 -0.00162 0.00051 -0.00259
Co2 0.00088 -0.00120 0.00024
Co3 0.03897 -0.00233 0.00018
Co4 0.00071 0.00029 0.00017
Co5 -0.00121 0.00233 -0.00105
Co6 0.06290 0.01219 -0.03350
Co7 -0.00003 -0.00061 -0.00012
Co8 0.00038 0.00038 -0.00033
Co9 0.07399 -0.01865 0.03690
Co10 0.00068 -0.00042 0.00174
Co11 0.00908 -0.00017 0.00081
Co12 0.00051 -0.00027 -0.00009
Co13 -0.00043 -0.00061 0.00112
Co14 -0.00051 0.00005 0.00198
Co15 -0.00024 0.00043 -0.00022
Co16 -0.00460 0.00039 -0.00060
Co17 -0.00249 0.00038 0.00131
Co18 0.00141 -0.00085 -0.00003
Co19 -0.00392 -0.00012 -0.00101
Co20 0.00029 0.00032 0.00067
Co21 0.00062 -0.00049 0.00215
Co22 -0.00138 -0.00059 0.00183
Co23 -0.00047 -0.00047 -0.00056
Co24 -0.00156 0.00282 -0.00082
Pb1 -0.00063 -0.00167 0.00119
Pb2 0.00050 0.00016 -0.00269

O24 moved by -0.01500 0.00001 -0.00010; energy -168482.925209
O1 -0.00116 0.00020 -0.00111
O2 -0.00048 0.00054 -0.00041
O3 -0.00057 0.00053 -0.00149
O4 0.00001 -0.00082 -0.00121
O5 0.00151 -0.00080 -0.00015
O6 -0.00300 -0.00320 -0.00615
O7 0.00054 0.00074 0.00037
O8 0.00101 0.00053 -0.00237
O9 -0.00140 0.00170 -0.00010
O10 -0.00114 0.00074 -0.00023
O11 0.00090 -0.00022 -0.00071
O12 -0.00475 0.01224 0.00632
O13 0.00931 0.00153 0.00149
O14 0.00006 0.00038 0.00059
O15 0.00083 -0.00013 0.00064
O16 0.00234 -0.00038 -0.00021
O17 0.00091 -0.00035 -0.00115
O18 0.00157 -0.00090 0.00073
O19 0.00052 -0.00138 -0.00010
O20 -0.00177 0.00320 0.00598
O21 0.00121 -0.00131 -0.00060
O22 0.00232 0.00115 0.00071
O23 -0.00065 0.00016 -0.00068
O24 0.20850 0.00362 -0.00118
O25 -0.00245 -0.01450 -0.00663
O26 -0.00051 -0.00023 0.00022
O27 -0.02911 -0.00104 0.00254
O28 -0.00012 0.00043 -0.00056
O29 0.00019 0.00069 -0.00045
O30 0.00025 0.00085 0.00030
O31 -0.00646 -0.00841 -0.01418
O32 0.00978 -0.00156 0.00097
O33 0.00009 0.00020 -0.00142
O34 -0.00838 0.00792 0.01741
O35 0.00020 -0.00087 -0.00004
O36 -0.00098 0.00020 -0.00003
O37 -0.00177 0.00021 0.00049
O38 0.00037 0.00000 0.00243
Co1 -0.00152 0.00067 -0.00275
Co2 -0.00120 0.00174 0.00253
Co3 -0.03718 0.00131 -0.00163
Co4 0.00069 0.00020 -0.00002
Co5 0.00687 -0.00035 0.00029
Co6 -0.06959 -0.01471 0.03356
Co7 0.00003 -0.00055 -0.00029
Co8 0.00039 0.00038 -0.00053
Co9 -0.06774 0.01468 -0.03476
Co10 0.00063 -0.00038 0.00156
Co11 -0.00863 0.00014 -0.00135
Co12 0.00051 -0.00026 -0.00028
Co13 -0.00173 -0.00271 0.00089
Co14 -0.00060 0.00038 0.00191
Co15 -0.00030 0.00029 -0.00038
Co16 0.00504 0.00020 -0.00031
Co17 -0.00158 0.00091 0.00099
Co18 0.00116 -0.00083 -0.00007
Co19 0.00402 0.00016 -0.00036
Co20 0.00028 0.00032 0.00037
Co21 0.00109 -0.00086 0.00226
Co22 -0.00130 -0.00066 0.00156
Co23 -0.00422 -0.00208 -0.00165
Co24 0.00071 0.00143 0.00029
Pb1 -0.00059 -0.00167 0.00105
Pb2 -0.00289 0.00055 -0.00289

O24 moved by -0.00741 0.01304 -0.00005; energy -168482.925292
O1 -0.00138 0.00025 -0.00069
O2 -0.00034 0.00045 -0.00057
O3 -0.00067 0.00042 -0.00107
O4 -0.00029 0.00048 -0.00116
O5 0.00157 -0.00069 -0.00017
O6 0.00079 -0.00209 -0.00005
O7 0.00055 0.00078 0.00029
O8 0.00107 0.00080 -0.00201
O9 -0.00147 0.00178 -0.00026
O10 -0.00082 0.00084 0.00028
O11 0.00090 -0.00022 -0.00083
O12 -0.01298 0.02138 0.00076
O13 0.00493 0.01098 -0.01274
O14 0.00006 0.00036 0.00047
O15 0.00079 -0.00008 0.00055
O16 0.00076 0.00318 -0.00551
O17 0.00118 -0.00063 -0.00109
O18 0.00162 -0.00076 0.00046
O19 0.00053 -0.00138 -0.00026
O20 -0.00298 0.00103 0.00615
O21 0.00127 -0.00131 -0.00062
O22 0.00164 0.00136 -0.00022
O23 -0.00064 0.00017 -0.00081
O24 0.10092 -0.17092 -0.00286
O25 0.00879 0.00858 -0.00514
O26 -0.00051 -0.00023 0.00010
O27 -0.01551 -0.00375 0.00928
O28 -0.00012 0.00042 -0.00069
O29 0.00020 0.00069 -0.00050
O30 0.00025 0.00084 0.00019
O31 0.00310 -0.00631 0.00106
O32 0.00587 -0.01058 -0.00122
O33 0.00010 0.00019 -0.00157
O34 -0.01078 0.00091 0.01735
O35 0.00041 -0.00123 0.00017
O36 -0.00091 0.00030 -0.00016
O37 -0.00177 0.00026 0.00042
O38 0.00038 0.00006 0.00228
Co1 -0.00157 0.00060 -0.00262
Co2 -0.00133 0.00059 0.00178
Co3 -0.01820 0.06438 0.03322
Co4 0.00071 0.00026 0.00012
Co5 0.00293 -0.00436 0.00002
Co6 -0.01775 0.03557 -0.00130
Co7 -0.00002 -0.00059 -0.00017
Co8 0.00039 0.00038 -0.00038
Co9 -0.04498 0.04966 -0.03494
Co10 0.00068 -0.00041 0.00169
Co11 -0.00399 0.00771 -0.00098
Co12 0.00051 -0.00027 -0.00013
Co13 -0.00067 -0.00246 0.00106
Co14 -0.00064 0.00025 0.00204
Co15 -0.00034 0.00036 -0.00023
Co16 0.00257 -0.00452 -0.00027
Co17 -0.00190 0.00070 0.00119
Co18 0.00114 -0.00076 -0.00008
Co19 0.00197 -0.00292 -0.00032
Co20 0.00027 0.00033 0.00061
Co21 0.00109 -0.00124 0.00225
Co22 -0.00135 -0.00062 0.00177
Co23 -0.00303 -0.00196 -0.00091
Co24 -0.00012 0.00313 -0.00076
Pb1 -0.00061 -0.00167 0.00119
Pb2 -0.00218 0.00148 -0.00344

O24 moved by 0.00741 -0.01304 0.00005; energy -168482.925267
O1 -0.00140 -0.00071 -0.00082
O2 -0.00057 0.00030 -0.00027
O3 -0.00068 0.00017 -0.00099
O4 -0.00043 0.00010 0.00022
O5 0.00163 -0.00081 -0.00001
O6 -0.00148 0.00199 -0.00036
O7 0.00051 0.00068 0.00032
O8 0.00137 0.00010 -0.00221
O9 -0.00124 0.00140 -0.00028
O10 -0.00005 -0.00113 0.00056
O11 0.00090 -0.00022 -0.00075
O12 0.01223 -0.02192 -0.00112
O13 -0.00535 -0.00985 0.01541
O14 0.00006 0.00040 0.00055
O15 0.00084 -0.00022 0.00066
O16 -0.00091 -0.00338 0.00575
O17 0.00070 0.00025 -0.00091
O18 0.00175 -0.00068 0.00055
O19 0.00059 -0.00130 -0.00009
O20 0.00317 -0.00051 -0.00481
O21 0.00123 -0.00126 -0.00060
O22 0.00199 -0.00030 -0.00046
O23 -0.00065 0.00016 -0.00072
O24 -0.10581 0.17065 -0.00683
O25 -0.00730 -0.01079 0.00702
O26 -0.00050 -0.00023 0.00017
O27 0.01530 0.00491 -0.00779
O28 -0.00012 0.00043 -0.00061
O29 0.00019 0.00069 -0.00047
O30 0.00023 0.00082 0.00025
O31 -0.00594 0.00640 0.00301
O32 -0.00274 0.00996 0.00231
O33 0.00012 0.00017 -0.00148
O34 0.00956 -0.00147 -0.01483
O35 -0.00042 -0.00026 0.00025
O36 -0.00104 0.00020 -0.00006
O37 -0.00174 0.00015 0.00041
O38 0.00054 0.00028 0.00267
Co1 -0.00158 0.00058 -0.00272
Co2 0.00102 -0.00009 0.00096
Co3 0.01948 -0.05936 -0.03121
Co4 0.00070 0.00023 0.00004
Co5 0.00244 0.00638 -0.00080
Co6 0.01677 -0.03544 -0.00206
Co7 0.00002 -0.00057 -0.00025
Co8 0.00039 0.00038 -0.00047
Co9 0.05083 -0.05456 0.03711
Co10 0.00063 -0.00039 0.00160
Co11 0.00475 -0.00727 0.00042
Co12 0.00050 -0.00026 -0.00024
Co13 -0.00148 -0.00085 0.00094
Co14 -0.00047 0.00017 0.00186
Co15 -0.00020 0.00036 -0.00036
Co16 -0.00222 0.00507 -0.00062
Co17 -0.00219 0.00057 0.00112
Co18 0.00143 -0.00092 -0.00002
Co19 -0.00177 0.00305 -0.00105
Co20 0.00030 0.00031 0.00044
Co21 0.00062 -0.00013 0.00216
Co22 -0.00133 -0.00062 0.00163
Co23 -0.00153 -0.00054 -0.00127
Co24 -0.00075 0.00115 0.00023
Pb1 -0.00062 -0.00167 0.00106
Pb2 -0.00020 -0.00080 -0.00215

O24 moved by 0.00007 -0.00152 0.01492; energy -168482.924162
O1 -0.00191 -0.00020 0.00049
O2 -0.00048 0.00025 0.00068
O3 -0.00155 -0.00035 -0.00022
O4 -0.00120 0.00076 0.00078
O5 0.00162 0.00014 0.00053
O6 0.00945 0.00625 0.00643
O7 0.00052 0.00076 0.00298
O8 0.00186 0.00103 -0.00115
O9 -0.00123 0.00243 0.00310
O10 -0.00066 -0.00223 0.00215
O11 0.00085 -0.00019 0.00216
O12 -0.00337 -0.00795 -0.01822
O13 0.00206 -0.01591 0.01740
O14 0.00029 0.00079 0.00360
O15 0.00087 -0.00013 0.00320
O16 0.00066 -0.01044 0.00752
O17 0.00128 0.00005 0.00049
O18 0.00255 -0.00136 0.00116
O19 0.00059 -0.00146 0.00244
O20 -0.00807 0.00596 0.00700
O21 0.00061 -0.00157 0.00103
O22 0.00254 0.00082 0.00124
O23 -0.00069 0.00006 0.00245
O24 -0.00220 0.02223 -0.35076
O25 0.00648 -0.00595 -0.01707
O26 -0.00036 -0.00012 0.00334
O27 0.00009 0.00841 -0.01996
O28 -0.00015 0.00047 0.00253
O29 0.00004 0.00066 0.00079
O30 0.00001 0.00087 0.00318
O31 0.01001 0.01296 0.01810
O32 0.00136 -0.00188 -0.02857
O33 -0.00005 0.00025 0.00206
O34 -0.01644 0.00619 0.01640
O35 0.00001 -0.00085 -0.00414
O36 -0.00112 0.00028 0.00245
O37 -0.00190 -0.00084 0.00342
O38 -0.00044 -0.00018 0.00314
Co1 -0.00206 0.00076 -0.00443
Co2 0.00203 -0.00214 -0.00076
Co3 0.00321 0.01601 0.07399
Co4 0.00053 -0.00132 -0.00340
Co5 0.00366 0.00197 -0.00130
Co6 -0.02678 -0.01426 0.07987
Co7 0.00125 0.00035 -0.00348
Co8 0.00044 0.00034 -0.00423
Co9 0.02461 -0.02135 0.08565
Co10 -0.00055 0.00028 -0.00178
Co11 0.00030 -0.00119 0.10967
Co12 0.00053 -0.00028 -0.00397
Co13 -0.00406 -0.00377 0.00024
Co14 -0.00011 0.00050 0.00023
Co15 -0.00018 -0.00013 -0.00198
Co16 -0.00058 0.00028 0.01777
Co17 -0.00174 0.00073 -0.00094
Co18 0.00115 -0.00102 -0.00318
Co19 -0.00011 0.00079 0.00721
Co20 0.00030 0.00035 -0.00555
Co21 0.00177 0.00049 -0.00237
Co22 -0.00048 -0.00149 -0.00342
Co23 -0.00217 -0.00040 -0.00288
Co24 -0.00102 0.00524 -0.00282
Pb1 -0.00074 -0.00137 -0.00375
Pb2 -0.00107 0.00059 -0.00652

O24 moved by -0.00007 0.00152 -0.01492; energy -168482.924088
O1 -0.00084 -0.00030 -0.00215
O2 -0.00042 0.00050 -0.00156
O3 0.00019 0.00101 -0.00191
O4 0.00044 -0.00012 -0.00180
O5 0.00158 -0.00167 -0.00060
O6 -0.01037 -0.00647 -0.00730
O7 0.00053 0.00071 -0.00227
O8 0.00056 -0.00015 -0.00307
O9 -0.00142 0.00080 -0.00365
O10 -0.00019 0.00188 -0.00139
O11 0.00095 -0.00025 -0.00363
O12 0.00236 0.00710 0.01751
O13 -0.00237 0.01656 -0.01459
O14 -0.00016 -0.00002 -0.00248
O15 0.00077 -0.00017 -0.00190
O16 -0.00086 0.01036 -0.00753
O17 0.00054 -0.00046 -0.00260
O18 0.00078 -0.00006 -0.00005
O19 0.00052 -0.00123 -0.00268
O20 0.00830 -0.00554 -0.00584
O21 0.00185 -0.00101 -0.00222
O22 0.00115 0.00033 -0.00194
O23 -0.00061 0.00026 -0.00385
O24 0.00260 -0.01804 0.35386
O25 -0.00462 0.00361 0.01856
O26 -0.00065 -0.00034 -0.00295
O27 -0.00022 -0.00714 0.02147
O28 -0.00009 0.00038 -0.00371
O29 0.00035 0.00072 -0.00172
O30 0.00048 0.00080 -0.00265
O31 -0.01222 -0.01226 -0.01331
O32 0.00103 0.00090 0.02835
O33 0.00026 0.00012 -0.00498
O34 0.01454 -0.00627 -0.01346
O35 -0.00002 -0.00063 0.00455
O36 -0.00084 0.00023 -0.00257
O37 -0.00153 0.00123 -0.00255
O38 0.00141 0.00053 0.00189
Co1 -0.00112 0.00044 -0.00097
Co2 -0.00234 0.00280 0.00362
Co3 -0.00128 -0.01545 -0.07395
Co4 0.00086 0.00175 0.00344
Co5 0.00186 -0.00001 0.00064
Co6 0.02323 0.01287 -0.08073
Co7 -0.00122 -0.00146 0.00295
Co8 0.00034 0.00041 0.00323
Co9 -0.02136 0.01847 -0.08427
Co10 0.00182 -0.00106 0.00497
Co11 0.00018 0.00134 -0.12204
Co12 0.00049 -0.00025 0.00345
Co13 0.00200 0.00054 0.00185
Co14 -0.00095 -0.00006 0.00359
Co15 -0.00037 0.00081 0.00132
Co16 0.00103 0.00026 -0.01858
Co17 -0.00234 0.00057 0.00331
Co18 0.00143 -0.00064 0.00320
Co19 0.00024 -0.00067 -0.00861
Co20 0.00026 0.00029 0.00636
Co21 -0.00015 -0.00193 0.00684
Co22 -0.00224 0.00022 0.00670
Co23 -0.00250 -0.00209 0.00098
Co24 0.00025 -0.00107 0.00247
Pb1 -0.00046 -0.00195 0.00586
Pb2 -0.00137 -0.00003 0.00112

O25 moved by 0.01500 -0.00001 0.00010; energy -168482.924452
O1 -0.00151 0.00011 -0.00055
O2 -0.00047 0.00043 -0.00093
O3 -0.00067 0.00050 -0.00105
O4 -0.00109 0.00055 -0.00042
O5 0.00156 -0.00079 -0.00002
O6 -0.00966 0.00120 -0.00302
O7 0.00051 0.00077 0.00038
O8 0.00147 0.00038 -0.00149
O9 -0.00127 0.00180 -0.00018
O10 0.00009 -0.00079 -0.00019
O11 0.00090 -0.00022 -0.00069
O12 0.05299 -0.00199 0.00275
O13 0.00483 0.00841 0.01013
O14 0.00007 0.00041 0.00061
O15 0.00081 -0.00015 0.00065
O16 0.00071 0.00293 0.00388
O17 0.00024 -0.00065 -0.00110
O18 0.00157 -0.00086 0.00050
O19 0.00058 -0.00135 -0.00009
O20 -0.00975 0.00118 0.00271
O21 0.00117 -0.00136 -0.00055
O22 0.00250 0.00020 0.00012
O23 -0.00065 0.00016 -0.00066
O24 0.00373 0.01234 0.00618
O25 -0.31056 0.05726 0.03906
O26 -0.00050 -0.00023 0.00023
O27 0.00488 -0.02395 -0.00334
O28 -0.00012 0.00043 -0.00056
O29 0.00019 0.00069 -0.00044
O30 0.00021 0.00082 0.00032
O31 -0.01309 -0.00023 0.00438
O32 0.00413 -0.00680 -0.01132
O33 0.00014 0.00016 -0.00144
O34 -0.01796 0.00761 -0.00047
O35 0.00289 -0.00345 -0.00851
O36 -0.00101 0.00031 -0.00005
O37 -0.00177 0.00010 0.00063
O38 0.00051 0.00013 0.00258
Co1 -0.00166 0.00067 -0.00263
Co2 0.00085 -0.00010 0.00086
Co3 0.08023 0.01486 -0.02986
Co4 0.00070 0.00020 -0.00003
Co5 0.00314 0.00321 -0.00417
Co6 0.04551 0.00022 -0.00223
Co7 0.00003 -0.00055 -0.00030
Co8 0.00038 0.00038 -0.00054
Co9 -0.00288 -0.00045 -0.00030
Co10 0.00062 -0.00038 0.00154
Co11 -0.00145 -0.00218 0.00204
Co12 0.00051 -0.00028 -0.00031
Co13 -0.00327 -0.00270 0.00055
Co14 -0.00042 0.00021 0.00194
Co15 -0.00012 0.00022 -0.00031
Co16 0.08274 -0.02210 0.02766
Co17 -0.00182 0.00101 0.00113
Co18 0.00120 -0.00102 -0.00017
Co19 0.08139 -0.04609 -0.03502
Co20 0.00029 0.00033 0.00035
Co21 0.00147 -0.00039 0.00194
Co22 -0.00136 -0.00065 0.00157
Co23 -0.00170 -0.00156 0.00074
Co24 0.00016 0.00360 -0.00055
Pb1 -0.00063 -0.00159 0.00101
Pb2 -0.00048 -0.00099 -0.00292

O25 moved by -0.01500 0.00001 -0.00010; energy -168482.924404
O1 -0.00125 -0.00058 -0.00095
O2 -0.00043 0.00032 0.00001
O3 -0.00067 0.00007 -0.00102
O4 0.00033 0.00010 -0.00058
O5 0.00163 -0.00073 -0.00016
O6 0.00929 -0.00126 0.00242
O7 0.00055 0.00069 0.00021
O8 0.00098 0.00052 -0.00272
O9 -0.00143 0.00137 -0.00037
O10 -0.00099 0.00038 0.00100
O11 0.00091 -0.00022 -0.00089
O12 -0.05488 0.00099 -0.00331
O13 -0.00496 -0.00707 -0.00751
O14 0.00004 0.00035 0.00040
O15 0.00082 -0.00015 0.00055
O16 -0.00080 -0.00320 -0.00347
O17 0.00164 0.00028 -0.00091
O18 0.00179 -0.00059 0.00050
O19 0.00054 -0.00133 -0.00026
O20 0.00992 -0.00039 -0.00172
O21 0.00134 -0.00121 -0.00068
O22 0.00123 0.00093 -0.00083
O23 -0.00065 0.00017 -0.00087
O24 -0.00284 -0.00983 -0.00697
O25 0.31610 -0.05496 -0.03405
O26 -0.00051 -0.00023 0.00003
O27 -0.00505 0.02491 0.00504
O28 -0.00012 0.00042 -0.00076
O29 0.00021 0.00069 -0.00054
O30 0.00027 0.00084 0.00011
O31 0.01085 0.00090 0.00012
O32 -0.00189 0.00594 0.01111
O33 0.00009 0.00020 -0.00162
O34 0.01623 -0.00860 0.00349
O35 -0.00288 0.00197 0.00896
O36 -0.00095 0.00019 -0.00017
O37 -0.00173 0.00032 0.00019
O38 0.00041 0.00021 0.00235
Co1 -0.00150 0.00051 -0.00269
Co2 -0.00116 0.00063 0.00187
Co3 -0.08271 -0.01759 0.03111
Co4 0.00070 0.00030 0.00020
Co5 0.00230 -0.00129 0.00329
Co6 -0.04653 -0.00042 -0.00126
Co7 -0.00005 -0.00061 -0.00010
Co8 0.00039 0.00038 -0.00031
Co9 0.00363 -0.00093 -0.00113
Co10 0.00070 -0.00043 0.00176
Co11 0.00200 0.00238 -0.00376
Co12 0.00050 -0.00025 -0.00005
Co13 0.00109 -0.00058 0.00143
Co14 -0.00069 0.00021 0.00198
Co15 -0.00043 0.00049 -0.00026
Co16 -0.08689 0.02446 -0.03131
Co17 -0.00228 0.00031 0.00123
Co18 0.00138 -0.00067 0.00009
Co19 -0.07611 0.04228 0.03066
Co20 0.00027 0.00031 0.00072
Co21 0.00023 -0.00094 0.00248
Co22 -0.00133 -0.00059 0.00185
Co23 -0.00300 -0.00091 -0.00248
Co24 -0.00106 0.00063 -0.00004
Pb1 -0.00059 -0.00174 0.00125
Pb2 -0.00194 0.00160 -0.00264

O25 moved by -0.00741 0.01304 -0.00005; energy -168482.924404
O1 -0.00109 -0.00072 -0.00131
O2 -0.00048 0.00027 -0.00066
O3 -0.00079 -0.00003 -0.00128
O4 -0.00043 -0.00009 -0.00068
O5 0.00168 -0.00064 0.00001
O6 0.00298 0.00281 -0.00431
O7 0.00052 0.00084 0.00040
O8 0.00102 0.00019 -0.00306
O9 -0.00138 0.00118 -0.00029
O10 -0.00123 -0.00027 0.00015
O11 0.00090 -0.00022 -0.00082
O12 -0.02708 -0.00930 0.00341
O13 0.00073 -0.00677 -0.00402
O14 0.00004 0.00036 0.00047
O15 0.00083 -0.00007 0.00051
O16 0.00521 -0.00638 0.00223
O17 0.00142 0.00036 -0.00091
O18 0.00166 -0.00077 0.00060
O19 0.00048 -0.00140 -0.00024
O20 0.00554 -0.00770 -0.00162
O21 0.00129 -0.00117 -0.00067
O22 0.00063 0.00136 0.00035
O23 -0.00064 0.00017 -0.00080
O24 0.01022 0.01165 -0.00625
O25 0.20343 -0.24758 -0.03460
O26 -0.00051 -0.00023 0.00010
O27 -0.02450 0.04403 0.00078
O28 -0.00012 0.00042 -0.00068
O29 0.00020 0.00069 -0.00051
O30 0.00026 0.00084 0.00018
O31 0.00454 0.00795 -0.00727
O32 -0.00737 -0.00185 0.01020
O33 0.00008 0.00020 -0.00153
O34 0.01546 -0.00708 0.00463
O35 -0.00436 0.00038 0.00943
O36 -0.00086 0.00032 -0.00018
O37 -0.00176 0.00027 0.00020
O38 0.00032 -0.00018 0.00232
Co1 -0.00159 0.00056 -0.00265
Co2 -0.00111 0.00124 0.00255
Co3 -0.01990 0.03762 -0.00056
Co4 0.00070 0.00026 0.00012
Co5 0.00395 0.00208 0.00336
Co6 -0.02714 0.07482 0.02920
Co7 -0.00001 -0.00058 -0.00018
Co8 0.00039 0.00038 -0.00041
Co9 0.00356 -0.00287 -0.00061
Co10 0.00067 -0.00041 0.00169
Co11 -0.00115 -0.00214 -0.00406
Co12 0.00052 -0.00028 -0.00017
Co13 0.00018 0.00014 0.00102
Co14 -0.00068 0.00035 0.00202
Co15 -0.00046 0.00031 -0.00028
Co16 -0.06260 0.06152 -0.03150
Co17 -0.00200 0.00113 0.00100
Co18 0.00145 -0.00074 0.00012
Co19 -0.07497 0.04785 0.03123
Co20 0.00026 0.00035 0.00060
Co21 0.00011 -0.00038 0.00248
Co22 -0.00127 -0.00061 0.00171
Co23 -0.00280 -0.00146 -0.00129
Co24 0.00071 -0.00028 0.00114
Pb1 -0.00058 -0.00175 0.00116
Pb2 -0.00301 0.00102 -0.00193

O25 moved by 0.00741 -0.01304 0.00005; energy -168482.924464
O1 -0.00167 0.00025 -0.00019
O2 -0.00042 0.00049 -0.00025
O3 -0.00057 0.00060 -0.00079
O4 -0.00034 0.00075 -0.00033
O5 0.00151 -0.00088 -0.00018
O6 -0.00353 -0.00282 0.00368
O7 0.00054 0.00062 0.00019
O8 0.00142 0.00069 -0.00116
O9 -0.00131 0.00199 -0.00026
O10 0.00037 -0.00013 0.00062
O11 0.00090 -0.00022 -0.00076
O12 0.02624 0.00817 -0.00390
O13 -0.00093 0.00772 0.00625
O14 0.00007 0.00040 0.00054
O15 0.00081 -0.00024 0.00068
O16 -0.00520 0.00601 -0.00181
O17 0.00047 -0.00074 -0.00108
O18 0.00170 -0.00069 0.00041
O19 0.00064 -0.00128 -0.00012
O20 -0.00564 0.00804 0.00260
O21 0.00122 -0.00140 -0.00057
O22 0.00307 -0.00015 -0.00100
O23 -0.00065 0.00016 -0.00073
O24 -0.00967 -0.00987 0.00540
O25 -0.20373 0.23970 0.03902
O26 -0.00051 -0.00024 0.00016
O27 0.02387 -0.04250 0.00101
O28 -0.00012 0.00043 -0.00063
O29 0.00019 0.00069 -0.00047
O30 0.00022 0.00082 0.00025
O31 -0.00728 -0.00748 0.01204
O32 0.00978 0.00132 -0.01035
O33 0.00014 0.00015 -0.00154
O34 -0.01668 0.00773 -0.00113
O35 0.00442 -0.00181 -0.00895
O36 -0.00110 0.00018 -0.00005
O37 -0.00175 0.00014 0.00062
O38 0.00061 0.00052 0.00260
Co1 -0.00156 0.00061 -0.00267
Co2 0.00080 -0.00073 0.00018
Co3 0.02198 -0.03843 -0.00100
Co4 0.00071 0.00024 0.00006
Co5 0.00166 -0.00017 -0.00420
Co6 0.02536 -0.07011 -0.02979
Co7 0.00000 -0.00058 -0.00022
Co8 0.00039 0.00038 -0.00043
Co9 -0.00279 0.00154 -0.00082
Co10 0.00065 -0.00040 0.00163
Co11 0.00174 0.00246 0.00232
Co12 0.00049 -0.00025 -0.00019
Co13 -0.00237 -0.00340 0.00093
Co14 -0.00043 0.00008 0.00190
Co15 -0.00009 0.00041 -0.00028
Co16 0.05932 -0.05794 0.02794
Co17 -0.00207 0.00022 0.00134
Co18 0.00113 -0.00095 -0.00021
Co19 0.08117 -0.05043 -0.03575
Co20 0.00031 0.00029 0.00047
Co21 0.00158 -0.00096 0.00194
Co22 -0.00142 -0.00063 0.00171
Co23 -0.00191 -0.00104 -0.00043
Co24 -0.00159 0.00450 -0.00173
Pb1 -0.00064 -0.00158 0.00110
Pb2 0.00057 -0.00032 -0.00363

O25 moved by 0.00007 -0.00152 0.01492; energy -168482.925075
O1 -0.00210 -0.00059 0.00100
O2 -0.00054 0.00019 0.00129
O3 -0.00160 0.00000 0.00006
O4 -0.00027 0.00010 0.00075
O5 0.00168 0.00055 0.00017
O6 0.00203 -0.00651 0.00654
O7 0.00054 0.00081 0.00282
O8 0.00233 0.00041 -0.00256
O9 -0.00147 0.00220 0.00276
O10 -0.00013 -0.00052 0.00283
O11 0.00085 -0.00020 0.00192
O12 -0.00046 0.00782 -0.02255
O13 0.00465 0.00650 0.00804
O14 0.00028 0.00074 0.00337
O15 0.00088 -0.00010 0.00297
O16 0.00578 0.00057 0.00697
O17 0.00248 0.00045 0.00138
O18 0.00280 -0.00137 0.00101
O19 0.00059 -0.00146 0.00213
O20 0.00188 0.00077 -0.00603
O21 0.00075 -0.00151 0.00090
O22 0.00171 -0.00020 0.00113
O23 -0.00068 0.00008 0.00220
O24 0.00664 -0.00357 -0.01846
O25 0.03543 0.00163 -0.23307
O26 -0.00037 -0.00014 0.00308
O27 -0.00170 -0.00404 -0.01811
O28 -0.00014 0.00046 0.00228
O29 0.00006 0.00066 0.00069
O30 0.00004 0.00088 0.00297
O31 -0.00107 -0.00935 0.01247
O32 -0.01421 0.00874 0.01591
O33 -0.00006 0.00026 0.00179
O34 -0.00291 0.00199 -0.00985
O35 -0.00499 0.00168 0.00603
O36 -0.00109 0.00037 0.00214
O37 -0.00182 -0.00062 0.00302
O38 -0.00061 -0.00036 0.00290
Co1 -0.00195 0.00062 -0.00429
Co2 0.00067 -0.00108 -0.00253
Co3 -0.03242 -0.02281 0.07575
Co4 0.00055 -0.00120 -0.00313
Co5 0.00310 0.00062 -0.00539
Co6 -0.00149 0.02248 0.07079
Co7 0.00115 0.00027 -0.00323
Co8 0.00043 0.00035 -0.00395
Co9 -0.00225 0.00094 0.01037
Co10 -0.00047 0.00023 -0.00152
Co11 0.00165 0.00030 0.00762
Co12 0.00053 -0.00029 -0.00363
Co13 -0.00194 -0.00017 -0.00108
Co14 -0.00030 0.00032 0.00044
Co15 -0.00029 0.00003 -0.00187
Co16 0.03265 -0.02501 0.08028
Co17 -0.00186 0.00033 -0.00105
Co18 0.00129 -0.00069 -0.00307
Co19 -0.02718 0.01606 0.02575
Co20 0.00028 0.00035 -0.00506
Co21 0.00120 -0.00050 -0.00194
Co22 -0.00047 -0.00143 -0.00304
Co23 -0.00276 -0.00014 -0.00512
Co24 -0.00363 0.00328 -0.00181
Pb1 -0.00073 -0.00147 -0.00347
Pb2 -0.00087 0.00124 -0.00869

O25 moved by -0.00007 0.00152 -0.01492; energy -168482.924984
O1 -0.00066 0.00010 -0.00261
O2 -0.00036 0.00057 -0.00216
O3 0.00026 0.00061 -0.00216
O4 -0.00054 0.00059 -0.00177
O5 0.00152 -0.00207 -0.00026
O6 -0.00274 0.00668 -0.00761
O7 0.00052 0.00065 -0.00210
O8 0.00009 0.00049 -0.00167
O9 -0.00118 0.00101 -0.00327
O10 -0.00072 0.00009 -0.00203
O11 0.00095 -0.00025 -0.00337
O12 -0.00035 -0.00877 0.02184
O13 -0.00474 -0.00511 -0.00557
O14 -0.00015 0.00003 -0.00223
O15 0.00075 -0.00020 -0.00165
O16 -0.00607 -0.00073 -0.00692
O17 -0.00065 -0.00083 -0.00348
O18 0.00055 -0.00006 0.00008
O19 0.00052 -0.00123 -0.00237
O20 -0.00222 0.00001 0.00722
O21 0.00170 -0.00108 -0.00208
O22 0.00204 0.00139 -0.00179
O23 -0.00061 0.00024 -0.00358
O24 -0.00558 0.00571 0.01715
O25 -0.02616 -0.00664 0.23309
O26 -0.00063 -0.00032 -0.00268
O27 0.00168 0.00467 0.01978
O28 -0.00010 0.00039 -0.00345
O29 0.00033 0.00072 -0.00161
O30 0.00044 0.00079 -0.00242
O31 -0.00143 0.00956 -0.00764
O32 0.01611 -0.00935 -0.01590
O33 0.00027 0.00010 -0.00469
O34 0.00091 -0.00189 0.01246
O35 0.00513 -0.00321 -0.00580
O36 -0.00087 0.00014 -0.00224
O37 -0.00162 0.00099 -0.00212
O38 0.00156 0.00071 0.00211
Co1 -0.00123 0.00058 -0.00112
Co2 -0.00098 0.00169 0.00541
Co3 0.03129 0.02046 -0.07363
Co4 0.00084 0.00163 0.00314
Co5 0.00248 0.00121 0.00451
Co6 -0.00005 -0.02065 -0.07168
Co7 -0.00111 -0.00138 0.00268
Co8 0.00034 0.00041 0.00294
Co9 0.00300 -0.00227 -0.01164
Co10 0.00173 -0.00101 0.00468
Co11 -0.00111 -0.00006 -0.00915
Co12 0.00048 -0.00024 0.00310
Co13 -0.00018 -0.00307 0.00319
Co14 -0.00076 0.00011 0.00338
Co15 -0.00026 0.00065 0.00120
Co16 -0.03608 0.02783 -0.08525
Co17 -0.00220 0.00096 0.00341
Co18 0.00128 -0.00099 0.00304
Co19 0.02729 -0.01600 -0.02668
Co20 0.00029 0.00029 0.00584
Co21 0.00045 -0.00087 0.00637
Co22 -0.00224 0.00015 0.00629
Co23 -0.00195 -0.00232 0.00344
Co24 0.00284 0.00085 0.00139
Pb1 -0.00048 -0.00185 0.00555
Pb2 -0.00158 -0.00068 0.00310

O26 moved by 0.01500 -0.00001 0.00010; energy -168482.924404
O1 -0.00146 -0.00027 -0.00070
O2 -0.00024 0.00049 -0.00018
O3 -0.00073 0.00027 -0.00102
O4 -0.00031 0.00033 -0.00043
O5 0.00193 -0.00073 0.00018
O6 -0.00039 -0.00007 -0.00015
O7 0.00337 0.00368 -0.00966
O8 0.00126 0.00047 -0.00213
O9 -0.00172 0.00162 -0.00017
O10 -0.00041 -0.00015 0.00052
O11 0.00356 -0.01391 0.00689
O12 -0.00038 -0.00050 -0.00018
O13 -0.00010 0.00053 0.00130
O14 0.00398 -0.00770 0.00882
O15 -0.00649 -0.00009 0.00540
O16 -0.00005 -0.00010 0.00029
O17 0.00095 -0.00016 -0.00087
O18 0.00138 -0.00040 0.00064
O19 0.00102 -0.00533 0.00375
O20 0.00011 0.00027 0.00082
O21 0.00124 -0.00165 -0.00086
O22 0.00186 0.00060 -0.00026
O23 0.00619 0.02629 -0.00410
O24 0.00042 0.00106 -0.00032
O25 0.00083 -0.00103 0.00113
O26 -0.31535 -0.07456 0.03732
O27 -0.00012 0.00054 0.00104
O28 0.05532 0.00165 0.00285
O29 0.00320 0.00912 -0.01193
O30 -0.01151 -0.00264 0.00200
O31 -0.00124 0.00033 0.00238
O32 0.00106 -0.00030 0.00005
O33 -0.00635 0.00228 0.00121
O34 -0.00073 -0.00026 0.00129
O35 -0.00004 -0.00077 0.00036
O36 -0.01024 -0.00143 -0.00322
O37 -0.00122 -0.00015 0.00108
O38 0.00050 0.00062 0.00246
Co1 -0.00516 0.00199 -0.00323
Co2 -0.00012 0.00021 0.00127
Co3 0.00090 -0.00031 -0.00082
Co4 0.07041 -0.01370 -0.03616
Co5 0.00268 0.00100 -0.00053
Co6 -0.00070 -0.00002 -0.00180
Co7 -0.00439 -0.00204 -0.00006
Co8 0.08709 0.05180 -0.03551
Co9 0.00047 -0.00071 -0.00083
Co10 0.03818 0.00227 -0.00138
Co11 0.00026 0.00016 -0.00099
Co12 -0.00173 0.00237 0.00238
Co13 -0.00109 -0.00168 0.00094
Co14 0.00188 0.00105 0.00220
Co15 0.00119 -0.00247 -0.00011
Co16 0.00017 0.00028 -0.00074
Co17 -0.00191 0.00052 0.00076
Co18 0.00123 -0.00087 0.00018
Co19 0.00008 0.00006 -0.00088
Co20 0.08647 0.02313 0.03024
Co21 0.00103 -0.00052 0.00182
Co22 -0.00059 0.00215 0.00189
Co23 -0.00246 -0.00124 -0.00113
Co24 -0.00043 0.00219 -0.00036
Pb1 -0.00134 -0.00397 0.00030
Pb2 -0.00119 0.00037 -0.00301

O26 moved by -0.01500 0.00001 -0.00010; energy -168482.924408
O1 -0.00131 -0.00017 -0.00082
O2 -0.00064 0.00027 -0.00072
O3 -0.00059 0.00032 -0.00105
O4 -0.00044 0.00030 -0.00053
O5 0.00128 -0.00076 -0.00036
O6 -0.00038 -0.00007 -0.00044
O7 -0.00232 -0.00219 0.01023
O8 0.00117 0.00042 -0.00211
O9 -0.00100 0.00156 -0.00038
O10 -0.00045 -0.00023 0.00032
O11 -0.00173 0.01355 -0.00861
O12 -0.00038 -0.00049 -0.00046
O13 -0.00011 0.00062 0.00119
O14 -0.00384 0.00831 -0.00765
O15 0.00792 -0.00064 -0.00489
O16 -0.00010 -0.00011 0.00000
O17 0.00094 -0.00022 -0.00114
O18 0.00199 -0.00108 0.00035
O19 0.00017 0.00272 -0.00401
O20 0.00008 0.00023 0.00055
O21 0.00128 -0.00092 -0.00040
O22 0.00186 0.00050 -0.00040
O23 -0.00737 -0.02593 0.00245
O24 0.00042 0.00106 -0.00065
O25 0.00082 -0.00103 0.00083
O26 0.31734 0.07014 -0.03308
O27 -0.00015 0.00054 0.00074
O28 -0.05633 -0.00084 -0.00421
O29 -0.00270 -0.00811 0.01122
O30 0.01207 0.00434 -0.00124
O31 -0.00137 0.00027 0.00231
O32 0.00107 -0.00032 -0.00012
O33 0.00674 -0.00195 -0.00442
O34 -0.00066 -0.00030 0.00120
O35 0.00004 -0.00071 0.00007
O36 0.00851 0.00201 0.00313
O37 -0.00229 0.00057 -0.00029
O38 0.00041 -0.00028 0.00249
Co1 0.00195 -0.00090 -0.00209
Co2 -0.00022 0.00033 0.00150
Co3 0.00090 -0.00035 -0.00063
Co4 -0.07276 0.01602 0.03880
Co5 0.00278 0.00099 -0.00033
Co6 -0.00066 -0.00001 -0.00158
Co7 0.00421 0.00085 -0.00026
Co8 -0.08082 -0.04668 0.03171
Co9 0.00043 -0.00070 -0.00063
Co10 -0.03657 -0.00277 0.00455
Co11 0.00023 0.00013 -0.00061
Co12 0.00283 -0.00277 -0.00280
Co13 -0.00105 -0.00161 0.00108
Co14 -0.00293 -0.00060 0.00164
Co15 -0.00186 0.00318 -0.00049
Co16 0.00019 0.00029 -0.00009
Co17 -0.00218 0.00078 0.00157
Co18 0.00134 -0.00081 -0.00025
Co19 0.00009 0.00006 -0.00047
Co20 -0.09066 -0.02441 -0.03233
Co21 0.00067 -0.00085 0.00262
Co22 -0.00214 -0.00339 0.00157
Co23 -0.00223 -0.00123 -0.00078
Co24 -0.00044 0.00205 -0.00014
Pb1 0.00019 0.00067 0.00199
Pb2 -0.00120 0.00030 -0.00264

O26 moved by -0.00741 0.01304 -0.00005; energy -168482.925365
O1 -0.00130 -0.00016 -0.00078
O2 -0.00008 -0.00007 -0.00036
O3 -0.00062 0.00035 -0.00103
O4 -0.00037 0.00034 -0.00051
O5 0.00149 -0.00093 -0.00017
O6 -0.00039 -0.00008 -0.00029
O7 0.00170 -0.00092 -0.00005
O8 0.00121 0.00043 -0.00212
O9 -0.00130 0.00179 0.00010
O10 -0.00044 -0.00020 0.00051
O11 -0.01091 0.02247 -0.00310
O12 -0.00038 -0.00049 -0.00029
O13 -0.00010 0.00057 0.00126
O14 -0.00514 0.00090 -0.00434
O15 0.00484 -0.00817 0.00042
O16 -0.00006 -0.00011 0.00016
O17 0.00096 -0.00019 -0.00110
O18 0.00184 -0.00083 0.00057
O19 -0.00605 -0.00494 -0.00616
O20 0.00011 0.00027 0.00072
O21 0.00106 -0.00160 -0.00008
O22 0.00182 0.00054 -0.00030
O23 0.02002 0.02087 0.00363
O24 0.00042 0.00106 -0.00045
O25 0.00082 -0.00103 0.00101
O26 0.09514 -0.16241 -0.00778
O27 -0.00014 0.00054 0.00092
O28 -0.02802 -0.00761 -0.00597
O29 0.00522 -0.00979 0.00070
O30 0.00444 -0.00693 0.00155
O31 -0.00130 0.00030 0.00236
O32 0.00106 -0.00031 -0.00001
O33 0.00213 0.00542 0.00354
O34 -0.00071 -0.00027 0.00125
O35 -0.00003 -0.00076 0.00023
O36 0.00501 0.00434 0.00643
O37 -0.00206 0.00054 -0.00059
O38 0.00031 0.00048 0.00245
Co1 -0.00006 0.00158 -0.00172
Co2 -0.00018 0.00030 0.00139
Co3 0.00090 -0.00032 -0.00074
Co4 -0.05510 0.05188 0.03544
Co5 0.00273 0.00102 -0.00045
Co6 -0.00068 -0.00002 -0.00171
Co7 0.00093 -0.00153 0.00001
Co8 0.00128 0.00398 -0.00158
Co9 0.00045 -0.00071 -0.00076
Co10 -0.01336 0.05729 -0.02329
Co11 0.00026 0.00015 -0.00082
Co12 0.00392 -0.00589 -0.00018
Co13 -0.00107 -0.00163 0.00101
Co14 -0.00094 0.00113 0.00185
Co15 -0.00203 -0.00064 -0.00126
Co16 0.00017 0.00029 -0.00047
Co17 -0.00208 0.00072 0.00104
Co18 0.00149 -0.00087 -0.00005
Co19 0.00009 0.00006 -0.00071
Co20 -0.02224 0.04094 0.00027
Co21 0.00037 -0.00099 0.00247
Co22 0.00021 -0.00369 0.00068
Co23 -0.00229 -0.00126 -0.00099
Co24 -0.00044 0.00209 -0.00023
Pb1 -0.00130 0.00238 0.00136
Pb2 -0.00119 0.00032 -0.00284

O26 moved by 0.00741 -0.01304 0.00005; energy -168482.925365
O1 -0.00147 -0.00028 -0.00073
O2 -0.00083 0.00083 -0.00051
O3 -0.00071 0.00023 -0.00102
O4 -0.00037 0.00029 -0.00044
O5 0.00171 -0.00055 -0.00001
O6 -0.00038 -0.00007 -0.00026
O7 -0.00074 0.00231 0.00083
O8 0.00123 0.00046 -0.00212
O9 -0.00140 0.00141 -0.00059
O10 -0.00042 -0.00018 0.00035
O11 0.01261 -0.02261 0.00152
O12 -0.00039 -0.00049 -0.00031
O13 -0.00011 0.00057 0.00125
O14 0.00524 -0.00007 0.00524
O15 -0.00326 0.00783 0.00064
O16 -0.00009 -0.00010 0.00016
O17 0.00094 -0.00017 -0.00087
O18 0.00155 -0.00064 0.00044
O19 0.00712 0.00218 0.00569
O20 0.00009 0.00023 0.00069
O21 0.00145 -0.00096 -0.00117
O22 0.00191 0.00056 -0.00035
O23 -0.02130 -0.02050 -0.00521
O24 0.00042 0.00106 -0.00048
O25 0.00083 -0.00103 0.00099
O26 -0.09133 0.16445 -0.00016
O27 -0.00013 0.00054 0.00090
O28 0.02786 0.00846 0.00458
O29 -0.00453 0.01083 -0.00201
O30 -0.00412 0.00845 -0.00058
O31 -0.00130 0.00030 0.00235
O32 0.00106 -0.00031 -0.00003
O33 -0.00193 -0.00515 -0.00675
O34 -0.00070 -0.00028 0.00125
O35 0.00002 -0.00073 0.00023
O36 -0.00707 -0.00383 -0.00677
O37 -0.00145 -0.00015 0.00143
O38 0.00059 -0.00015 0.00250
Co1 -0.00306 -0.00044 -0.00363
Co2 -0.00015 0.00022 0.00136
Co3 0.00090 -0.00033 -0.00073
Co4 0.05206 -0.04799 -0.03154
Co5 0.00273 0.00097 -0.00044
Co6 -0.00068 -0.00001 -0.00170
Co7 -0.00105 0.00034 -0.00027
Co8 -0.00132 -0.00375 0.00145
Co9 0.00045 -0.00070 -0.00074
Co10 0.01503 -0.06328 0.02997
Co11 0.00024 0.00015 -0.00082
Co12 -0.00291 0.00539 -0.00001
Co13 -0.00108 -0.00167 0.00098
Co14 -0.00018 -0.00072 0.00198
Co15 0.00147 0.00141 0.00066
Co16 0.00019 0.00028 -0.00044
Co17 -0.00201 0.00058 0.00125
Co18 0.00108 -0.00081 -0.00007
Co19 0.00009 0.00006 -0.00069
Co20 0.02313 -0.04018 0.00140
Co21 0.00134 -0.00037 0.00189
Co22 -0.00297 0.00239 0.00270
Co23 -0.00241 -0.00121 -0.00096
Co24 -0.00044 0.00216 -0.00029
Pb1 0.00022 -0.00564 0.00089
Pb2 -0.00119 0.00035 -0.00284

O26 moved by 0.00007 -0.00152 0.01492; energy -168482.924993
O1 -0.00210 -0.00030 0.00051
O2 -0.00043 0.00078 0.00148
O3 -0.00157 -0.00036 0.00023
O4 -0.00028 0.00028 0.00082
O5 0.00198 0.00070 0.00121
O6 -0.00050 -0.00017 0.00215
O7 -0.00484 -0.00254 0.00799
O8 0.00195 0.00072 -0.00218
O9 -0.00165 0.00250 0.00347
O10 -0.00044 -0.00041 0.00163
O11 0.00871 0.00325 -0.01968
O12 -0.00043 -0.00052 0.00237
O13 -0.00014 -0.00024 0.00252
O14 0.00562 -0.00524 0.00861
O15 0.00468 0.00264 -0.00466
O16 0.00045 0.00004 0.00280
O17 0.00201 0.00045 0.00123
O18 0.00287 -0.00104 0.00159
O19 0.00753 -0.00128 0.00710
O20 0.00053 0.00068 0.00337
O21 0.00087 -0.00158 0.00119
O22 0.00179 0.00061 0.00092
O23 -0.00677 -0.00304 -0.02171
O24 0.00032 0.00097 0.00257
O25 0.00090 -0.00101 0.00379
O26 0.04444 0.04030 -0.23126
O27 -0.00001 0.00064 0.00376
O28 -0.00088 -0.00307 -0.02200
O29 -0.01586 -0.00925 0.01546
O30 0.00194 0.00636 -0.01002
O31 -0.00051 0.00080 0.00332
O32 0.00104 -0.00025 0.00169
O33 -0.00160 0.00716 0.00666
O34 -0.00141 0.00020 0.00224
O35 -0.00049 -0.00102 0.00262
O36 0.00102 0.00599 0.00615
O37 -0.00146 -0.00039 0.00445
O38 -0.00035 -0.00037 0.00373
Co1 -0.00243 -0.00171 -0.00478
Co2 0.00047 -0.00057 -0.00047
Co3 0.00089 0.00015 -0.00265
Co4 -0.02961 0.00762 0.07219
Co5 0.00270 0.00104 -0.00284
Co6 -0.00113 -0.00030 -0.00379
Co7 -0.00130 -0.00009 0.01092
Co8 -0.03483 -0.02103 0.03009
Co9 0.00089 -0.00101 -0.00275
Co10 -0.00281 -0.03719 0.07111
Co11 0.00068 0.00036 -0.00425
Co12 0.00044 0.00067 0.00903
Co13 -0.00170 -0.00213 -0.00064
Co14 -0.00003 0.00030 -0.00290
Co15 -0.00213 0.00088 -0.00197
Co16 -0.00010 0.00025 -0.00655
Co17 -0.00182 0.00099 -0.00078
Co18 0.00116 -0.00099 -0.00348
Co19 0.00002 0.00001 -0.00435
Co20 0.02929 0.01164 0.08025
Co21 0.00114 -0.00037 -0.00286
Co22 -0.00026 -0.00071 -0.00607
Co23 -0.00245 -0.00111 -0.00396
Co24 -0.00109 0.00303 -0.00198
Pb1 -0.00152 -0.00282 -0.00640
Pb2 -0.00130 0.00005 -0.00625

O26 moved by -0.00007 0.00152 -0.01492; energy -168482.925055
O1 -0.00067 -0.00016 -0.00210
O2 -0.00045 -0.00002 -0.00236
O3 0.00024 0.00098 -0.00233
O4 -0.00048 0.00036 -0.00179
O5 0.00122 -0.00219 -0.00132
O6 -0.00025 0.00004 -0.00285
O7 0.00600 0.00407 -0.00737
O8 0.00048 0.00018 -0.00206
O9 -0.00104 0.00071 -0.00398
O10 -0.00041 0.00003 -0.00080
O11 -0.00674 -0.00334 0.01785
O12 -0.00033 -0.00046 -0.00314
O13 -0.00006 0.00138 -0.00010
O14 -0.00533 0.00584 -0.00735
O15 -0.00366 -0.00333 0.00570
O16 -0.00060 -0.00028 -0.00263
O17 -0.00017 -0.00084 -0.00331
O18 0.00051 -0.00043 -0.00052
O19 -0.00662 -0.00152 -0.00751
O20 -0.00036 -0.00017 -0.00211
O21 0.00161 -0.00101 -0.00241
O22 0.00194 0.00051 -0.00159
O23 0.00569 0.00368 0.02029
O24 0.00052 0.00115 -0.00369
O25 0.00074 -0.00106 -0.00197
O26 -0.04047 -0.03675 0.22982
O27 -0.00026 0.00043 -0.00212
O28 0.00100 0.00392 0.02074
O29 0.01592 0.01017 -0.01585
O30 -0.00160 -0.00466 0.01042
O31 -0.00210 -0.00021 0.00128
O32 0.00109 -0.00038 -0.00181
O33 0.00176 -0.00666 -0.00956
O34 0.00003 -0.00077 0.00016
O35 0.00049 -0.00047 -0.00228
O36 -0.00310 -0.00558 -0.00639
O37 -0.00198 0.00078 -0.00359
O38 0.00128 0.00070 0.00127
Co1 -0.00076 0.00285 -0.00061
Co2 -0.00081 0.00118 0.00330
Co3 0.00092 -0.00085 0.00130
Co4 0.02904 -0.00616 -0.06967
Co5 0.00276 0.00097 0.00201
Co6 -0.00021 0.00031 0.00050
Co7 0.00121 -0.00108 -0.01131
Co8 0.03640 0.02215 -0.03094
Co9 -0.00002 -0.00037 0.00138
Co10 0.00385 0.03300 -0.06452
Co11 -0.00021 -0.00008 0.00282
Co12 0.00067 -0.00114 -0.00961
Co13 -0.00042 -0.00113 0.00274
Co14 -0.00101 0.00015 0.00671
Co15 0.00152 -0.00017 0.00132
Co16 0.00046 0.00032 0.00600
Co17 -0.00227 0.00031 0.00311
Co18 0.00141 -0.00068 0.00346
Co19 0.00016 0.00011 0.00316
Co20 -0.03181 -0.01268 -0.08324
Co21 0.00054 -0.00103 0.00731
Co22 -0.00248 -0.00056 0.00935
Co23 -0.00223 -0.00135 0.00207
Co24 0.00027 0.00115 0.00156
Pb1 0.00037 -0.00048 0.00852
Pb2 -0.00110 0.00055 0.00063

O27 moved by 0.01500 -0.00001 0.00010; energy -168482.925203
O1 -0.00151 0.00007 -0.00102
O2 -0.00051 0.00036 -0.00007
O3 -0.00045 0.00035 -0.00144
O4 -0.00064 0.00015 -0.00167
O5 0.00148 -0.00062 -0.00005
O6 0.00013 -0.00794 -0.00708
O7 0.00065 0.00076 0.00037
O8 0.00097 0.00076 -0.00222
O9 -0.00142 0.00172 -0.00003
O10 -0.00086 -0.00018 0.00047
O11 0.00090 -0.00022 -0.00065
O12 0.00634 0.02542 0.00449
O13 -0.00608 0.00138 0.00266
O14 0.00007 0.00038 0.00066
O15 0.00082 -0.00015 0.00081
O16 -0.00783 -0.00038 -0.00034
O17 0.00075 -0.00025 -0.00119
O18 0.00161 -0.00070 0.00071
O19 0.00058 -0.00133 -0.00007
O20 0.00100 0.00680 0.00712
O21 0.00120 -0.00131 -0.00056
O22 0.00141 0.00093 0.00097
O23 -0.00065 0.00016 -0.00060
O24 0.02941 -0.00004 -0.00069
O25 0.00572 -0.02637 -0.00366
O26 -0.00049 -0.00023 0.00029
O27 -0.20968 0.00254 -0.00349
O28 -0.00011 0.00043 -0.00049
O29 0.00019 0.00069 -0.00042
O30 0.00024 0.00085 0.00037
O31 0.00161 -0.00513 -0.00179
O32 -0.01002 0.00128 0.00090
O33 0.00008 0.00020 -0.00133
O34 0.00415 0.00659 0.00669
O35 -0.00215 -0.00118 0.00000
O36 -0.00101 0.00022 -0.00002
O37 -0.00179 0.00016 0.00056
O38 0.00055 0.00028 0.00217
Co1 -0.00161 0.00042 -0.00267
Co2 -0.00019 0.00207 0.00270
Co3 -0.00124 -0.00126 -0.00070
Co4 0.00069 0.00017 -0.00010
Co5 0.00508 0.00084 -0.00156
Co6 0.07439 -0.02511 0.02857
Co7 0.00006 -0.00053 -0.00037
Co8 0.00039 0.00038 -0.00061
Co9 0.07350 0.02007 -0.03015
Co10 0.00060 -0.00037 0.00148
Co11 -0.00572 0.00027 -0.00033
Co12 0.00052 -0.00027 -0.00034
Co13 -0.00093 -0.00327 0.00087
Co14 -0.00052 0.00009 0.00189
Co15 -0.00038 0.00039 -0.00034
Co16 0.04281 0.00236 -0.00046
Co17 -0.00140 0.00079 0.00138
Co18 0.00112 -0.00083 -0.00013
Co19 0.00474 -0.00021 0.00000
Co20 0.00025 0.00032 0.00021
Co21 0.00124 -0.00079 0.00223
Co22 -0.00129 -0.00068 0.00145
Co23 -0.00343 -0.00177 -0.00193
Co24 0.00038 0.00180 0.00017
Pb1 -0.00060 -0.00165 0.00094
Pb2 -0.00305 0.00031 -0.00254

O27 moved by -0.01500 0.00001 -0.00010; energy -168482.925204
O1 -0.00126 -0.00054 -0.00048
O2 -0.00040 0.00039 -0.00081
O3 -0.00088 0.00025 -0.00060
O4 -0.00017 0.00043 0.00074
O5 0.00172 -0.00088 -0.00013
O6 -0.00093 0.00770 0.00638
O7 0.00042 0.00071 0.00025
O8 0.00146 0.00015 -0.00202
O9 -0.00129 0.00147 -0.00048
O10 -0.00002 -0.00028 0.00039
O11 0.00090 -0.00022 -0.00091
O12 -0.00711 -0.02620 -0.00498
O13 0.00549 -0.00117 0.00108
O14 0.00005 0.00038 0.00038
O15 0.00082 -0.00015 0.00041
O16 0.00765 0.00009 0.00049
O17 0.00115 -0.00011 -0.00078
O18 0.00175 -0.00075 0.00031
O19 0.00055 -0.00135 -0.00027
O20 -0.00078 -0.00634 -0.00581
O21 0.00130 -0.00126 -0.00066
O22 0.00234 0.00018 -0.00160
O23 -0.00064 0.00017 -0.00091
O24 -0.02881 0.00219 -0.00021
O25 -0.00421 0.02370 0.00516
O26 -0.00052 -0.00024 -0.00001
O27 0.20986 0.00460 -0.00417
O28 -0.00013 0.00042 -0.00079
O29 0.00020 0.00069 -0.00054
O30 0.00024 0.00082 0.00009
O31 -0.00408 0.00556 0.00618
O32 0.01246 -0.00178 -0.00132
O33 0.00014 0.00016 -0.00169
O34 -0.00551 -0.00634 -0.00394
O35 0.00216 -0.00041 0.00058
O36 -0.00094 0.00029 -0.00019
O37 -0.00172 0.00026 0.00028
O38 0.00036 0.00004 0.00277
Co1 -0.00154 0.00076 -0.00267
Co2 -0.00018 -0.00154 0.00004
Co3 0.00305 0.00048 -0.00063
Co4 0.00072 0.00032 0.00024
Co5 0.00038 0.00146 0.00065
Co6 -0.07042 0.02268 -0.02812
Co7 -0.00006 -0.00062 -0.00006
Co8 0.00038 0.00038 -0.00027
Co9 -0.07807 -0.02363 0.03244
Co10 0.00070 -0.00043 0.00180
Co11 0.00620 0.00005 -0.00119
Co12 0.00049 -0.00026 -0.00005
Co13 -0.00119 -0.00005 0.00109
Co14 -0.00059 0.00033 0.00200
Co15 -0.00017 0.00033 -0.00026
Co16 -0.04227 -0.00150 0.00019
Co17 -0.00270 0.00050 0.00094
Co18 0.00146 -0.00084 0.00000
Co19 -0.00466 -0.00063 -0.00070
Co20 0.00031 0.00032 0.00079
Co21 0.00046 -0.00057 0.00215
Co22 -0.00139 -0.00057 0.00192
Co23 -0.00125 -0.00069 0.00010
Co24 -0.00123 0.00246 -0.00076
Pb1 -0.00062 -0.00168 0.00128
Pb2 0.00063 0.00030 -0.00311

O27 moved by -0.00741 0.01304 -0.00005; energy -168482.924501
O1 -0.00097 -0.00015 -0.00032
O2 -0.00045 0.00039 -0.00068
O3 -0.00091 0.00023 -0.00039
O4 -0.00045 0.00146 0.00017
O5 0.00164 -0.00072 -0.00011
O6 -0.00439 -0.00150 0.00405
O7 0.00047 0.00069 0.00032
O8 0.00147 0.00074 -0.00120
O9 -0.00122 0.00169 -0.00033
O10 -0.00022 -0.00095 0.00075
O11 0.00090 -0.00022 -0.00076
O12 0.01893 0.01731 -0.00482
O13 0.00357 -0.01677 -0.00107
O14 0.00008 0.00042 0.00054
O15 0.00081 -0.00019 0.00058
O16 0.00321 -0.00775 0.00370
O17 0.00057 -0.00022 -0.00063
O18 0.00181 -0.00085 0.00037
O19 0.00055 -0.00136 -0.00016
O20 0.00202 -0.00753 -0.00306
O21 0.00121 -0.00135 -0.00056
O22 0.00180 0.00102 -0.00079
O23 -0.00064 0.00016 -0.00075
O24 -0.01285 -0.00208 0.00610
O25 -0.02270 0.04198 0.00249
O26 -0.00051 -0.00024 0.00015
O27 0.09964 -0.29238 0.03770
O28 -0.00012 0.00042 -0.00064
O29 0.00019 0.00069 -0.00047
O30 0.00020 0.00081 0.00025
O31 -0.01116 0.00035 0.01090
O32 0.00512 0.00489 -0.01112
O33 0.00016 0.00013 -0.00155
O34 0.00459 -0.00772 0.00469
O35 0.00153 0.00342 -0.00894
O36 -0.00097 0.00025 -0.00008
O37 -0.00175 0.00015 0.00057
O38 0.00035 0.00009 0.00259
Co1 -0.00156 0.00073 -0.00269
Co2 0.00150 -0.00163 -0.00087
Co3 0.00202 -0.00357 -0.00018
Co4 0.00072 0.00024 0.00007
Co5 0.00209 0.00029 -0.00232
Co6 -0.04987 0.05934 -0.02934
Co7 0.00001 -0.00058 -0.00022
Co8 0.00038 0.00038 -0.00045
Co9 -0.02215 0.03750 -0.00206
Co10 0.00064 -0.00040 0.00162
Co11 0.00355 0.00005 0.00197
Co12 0.00050 -0.00026 -0.00022
Co13 -0.00350 -0.00186 0.00014
Co14 -0.00056 0.00034 0.00193
Co15 -0.00020 0.00034 -0.00030
Co16 -0.01908 0.07878 0.02732
Co17 -0.00215 0.00088 0.00076
Co18 0.00132 -0.00098 -0.00021
Co19 -0.00171 0.09204 -0.03374
Co20 0.00030 0.00032 0.00050
Co21 0.00089 -0.00030 0.00161
Co22 -0.00135 -0.00061 0.00169
Co23 -0.00122 -0.00062 0.00114
Co24 -0.00100 0.00411 -0.00139
Pb1 -0.00066 -0.00161 0.00106
Pb2 -0.00035 0.00168 -0.00337

O27 moved by 0.00741 -0.01304 0.00005; energy -168482.924466
O1 -0.00182 -0.00031 -0.00121
O2 -0.00047 0.00037 -0.00023
O3 -0.00042 0.00036 -0.00165
O4 -0.00030 -0.00080 -0.00119
O5 0.00156 -0.00080 -0.00007
O6 0.00382 0.00157 -0.00466
O7 0.00059 0.00076 0.00027
O8 0.00096 0.00016 -0.00303
O9 -0.00148 0.00149 -0.00022
O10 -0.00064 0.00054 0.00004
O11 0.00090 -0.00022 -0.00083
O12 -0.01988 -0.01829 0.00425
O13 -0.00352 0.01791 0.00402
O14 0.00004 0.00034 0.00047
O15 0.00082 -0.00012 0.00062
O16 -0.00366 0.00745 -0.00385
O17 0.00133 -0.00017 -0.00136
O18 0.00155 -0.00060 0.00063
O19 0.00057 -0.00132 -0.00020
O20 -0.00189 0.00830 0.00464
O21 0.00129 -0.00122 -0.00068
O22 0.00196 0.00011 0.00011
O23 -0.00065 0.00017 -0.00079
O24 0.01345 0.00404 -0.00696
O25 0.02466 -0.04514 -0.00078
O26 -0.00050 -0.00023 0.00011
O27 -0.10495 0.29439 -0.03276
O28 -0.00012 0.00042 -0.00068
O29 0.00020 0.00069 -0.00051
O30 0.00028 0.00085 0.00018
O31 0.00843 0.00021 -0.00609
O32 -0.00297 -0.00534 0.01098
O33 0.00006 0.00023 -0.00151
O34 -0.00618 0.00779 -0.00218
O35 -0.00148 -0.00486 0.00939
O36 -0.00099 0.00026 -0.00014
O37 -0.00176 0.00027 0.00025
O38 0.00058 0.00025 0.00233
Co1 -0.00159 0.00045 -0.00262
Co2 -0.00187 0.00212 0.00364
Co3 -0.00022 0.00280 -0.00123
Co4 0.00069 0.00026 0.00011
Co5 0.00343 0.00175 0.00149
Co6 0.05220 -0.06206 0.02852
Co7 -0.00002 -0.00058 -0.00019
Co8 0.00039 0.00038 -0.00039
Co9 0.02301 -0.03859 0.00046
Co10 0.00067 -0.00041 0.00169
Co11 -0.00302 0.00037 -0.00370
Co12 0.00051 -0.00027 -0.00014
Co13 0.00138 -0.00154 0.00180
Co14 -0.00054 0.00008 0.00198
Co15 -0.00035 0.00038 -0.00027
Co16 0.02025 -0.08327 -0.03098
Co17 -0.00192 0.00044 0.00159
Co18 0.00126 -0.00070 0.00012
Co19 0.00264 -0.08529 0.02940
Co20 0.00027 0.00032 0.00056
Co21 0.00081 -0.00107 0.00281
Co22 -0.00133 -0.00063 0.00173
Co23 -0.00349 -0.00186 -0.00290
Co24 0.00015 0.00016 0.00080
Pb1 -0.00056 -0.00173 0.00120
Pb2 -0.00205 -0.00105 -0.00217

O27 moved by 0.00007 -0.00152 0.01492; energy -168482.924999
O1 -0.00191 -0.00011 0.00042
O2 -0.00044 0.00022 0.00123
O3 -0.00167 -0.00039 0.00058
O4 0.00109 -0.00068 0.00185
O5 0.00173 0.00064 0.00024
O6 -0.00349 0.00609 0.00592
O7 0.00048 0.00087 0.00293
O8 0.00217 0.00107 -0.00234
O9 -0.00156 0.00236 0.00289
O10 -0.00075 -0.00030 0.00167
O11 0.00085 -0.00020 0.00197
O12 -0.00043 -0.00764 -0.01969
O13 -0.00124 0.00336 -0.01064
O14 0.00028 0.00074 0.00342
O15 0.00086 -0.00004 0.00295
O16 -0.00019 0.00410 -0.00634
O17 0.00237 0.00064 0.00128
O18 0.00278 -0.00150 0.00090
O19 0.00055 -0.00149 0.00215
O20 0.00346 0.00633 0.00755
O21 0.00076 -0.00152 0.00093
O22 0.00232 0.00063 0.00200
O23 -0.00069 0.00008 0.00226
O24 -0.00112 0.01055 -0.02136
O25 -0.00082 -0.00738 -0.01843
O26 -0.00038 -0.00014 0.00314
O27 0.00107 0.07808 -0.23561
O28 -0.00014 0.00046 0.00234
O29 0.00005 0.00066 0.00071
O30 0.00005 0.00089 0.00302
O31 -0.00686 0.00312 0.00803
O32 0.00367 -0.01870 0.01822
O33 -0.00008 0.00028 0.00186
O34 0.00687 0.00321 0.00869
O35 -0.00062 -0.00755 0.00799
O36 -0.00107 0.00037 0.00223
O37 -0.00185 -0.00065 0.00314
O38 -0.00077 -0.00071 0.00301
Co1 -0.00191 0.00069 -0.00437
Co2 -0.00082 -0.00170 -0.00101
Co3 0.00111 -0.00315 0.01066
Co4 0.00054 -0.00123 -0.00320
Co5 0.00082 0.00192 -0.00447
Co6 0.03031 -0.02537 0.07221
Co7 0.00117 0.00029 -0.00329
Co8 0.00043 0.00035 -0.00404
Co9 -0.03010 -0.02574 0.07745
Co10 -0.00048 0.00024 -0.00158
Co11 0.00154 0.00102 0.00743
Co12 0.00053 -0.00029 -0.00371
Co13 -0.00015 -0.00310 -0.00105
Co14 -0.00028 0.00037 0.00041
Co15 -0.00021 -0.00005 -0.00199
Co16 -0.00004 0.02346 0.07507
Co17 -0.00260 0.00110 -0.00133
Co18 0.00114 -0.00064 -0.00305
Co19 0.00007 -0.04404 0.03140
Co20 0.00029 0.00036 -0.00516
Co21 0.00113 -0.00060 -0.00207
Co22 -0.00046 -0.00145 -0.00312
Co23 -0.00422 -0.00209 -0.00577
Co24 -0.00121 0.00337 -0.00443
Pb1 -0.00072 -0.00146 -0.00354
Pb2 -0.00114 0.00189 -0.00859

O27 moved by -0.00007 0.00152 -0.01492; energy -168482.924929
O1 -0.00087 -0.00038 -0.00202
O2 -0.00046 0.00054 -0.00209
O3 0.00033 0.00102 -0.00268
O4 -0.00192 0.00133 -0.00282
O5 0.00147 -0.00215 -0.00032
O6 0.00285 -0.00639 -0.00687
O7 0.00057 0.00059 -0.00220
O8 0.00026 -0.00015 -0.00189
O9 -0.00109 0.00087 -0.00340
O10 -0.00010 -0.00014 -0.00086
O11 0.00095 -0.00024 -0.00342
O12 -0.00030 0.00710 0.01908
O13 0.00063 -0.00285 0.01303
O14 -0.00015 0.00004 -0.00228
O15 0.00078 -0.00026 -0.00163
O16 0.00001 -0.00483 0.00640
O17 -0.00054 -0.00104 -0.00338
O18 0.00057 0.00007 0.00020
O19 0.00055 -0.00120 -0.00238
O20 -0.00336 -0.00600 -0.00645
O21 0.00170 -0.00107 -0.00210
O22 0.00143 0.00054 -0.00266
O23 -0.00061 0.00025 -0.00364
O24 0.00175 -0.00807 0.01975
O25 0.00226 0.00512 0.01985
O26 -0.00063 -0.00032 -0.00273
O27 -0.00116 -0.07163 0.23328
O28 -0.00010 0.00039 -0.00350
O29 0.00033 0.00072 -0.00163
O30 0.00043 0.00078 -0.00247
O31 0.00411 -0.00270 -0.00350
O32 -0.00127 0.01761 -0.01784
O33 0.00029 0.00008 -0.00476
O34 -0.00799 -0.00318 -0.00593
O35 0.00066 0.00623 -0.00781
O36 -0.00089 0.00014 -0.00232
O37 -0.00159 0.00102 -0.00224
O38 0.00171 0.00105 0.00201
Co1 -0.00127 0.00050 -0.00105
Co2 0.00047 0.00232 0.00388
Co3 0.00069 0.00232 -0.01189
Co4 0.00085 0.00166 0.00321
Co5 0.00468 0.00033 0.00356
Co6 -0.02894 0.02354 -0.07181
Co7 -0.00113 -0.00140 0.00273
Co8 0.00034 0.00041 0.00301
Co9 0.02837 0.02273 -0.07534
Co10 0.00175 -0.00102 0.00473
Co11 -0.00111 -0.00065 -0.00890
Co12 0.00048 -0.00025 0.00316
Co13 -0.00197 -0.00019 0.00313
Co14 -0.00079 0.00007 0.00340
Co15 -0.00035 0.00073 0.00132
Co16 0.00060 -0.02555 -0.07855
Co17 -0.00149 0.00022 0.00368
Co18 0.00144 -0.00103 0.00301
Co19 0.00006 0.04551 -0.03252
Co20 0.00028 0.00029 0.00593
Co21 0.00053 -0.00081 0.00649
Co22 -0.00225 0.00017 0.00636
Co23 -0.00046 -0.00039 0.00403
Co24 0.00043 0.00081 0.00402
Pb1 -0.00048 -0.00185 0.00561
Pb2 -0.00131 -0.00134 0.00302

O28 moved by 0.01500 -0.00001 0.00010; energy -168482.924408
O1 -0.00142 -0.00019 -0.00074
O2 -0.00053 -0.00019 -0.00035
O3 -0.00065 0.00029 -0.00112
O4 -0.00023 0.00030 -0.00048
O5 0.00183 -0.00031 -0.00010
O6 -0.00038 -0.00007 -0.00028
O7 0.00346 -0.00210 0.01006
O8 0.00119 0.00044 -0.00212
O9 -0.00127 0.00186 0.00008
O10 -0.00041 -0.00020 0.00041
O11 0.00347 0.01288 -0.00726
O12 -0.00039 -0.00048 -0.00032
O13 -0.00010 0.00058 0.00126
O14 0.00335 0.00773 -0.00690
O15 -0.00785 0.00133 0.00313
O16 -0.00007 -0.00011 0.00014
O17 0.00091 -0.00017 -0.00105
O18 0.00198 -0.00071 0.00041
O19 0.00091 0.00234 -0.00354
O20 0.00009 0.00025 0.00068
O21 0.00171 -0.00148 -0.00086
O22 0.00188 0.00052 -0.00039
O23 0.00611 -0.02621 0.00184
O24 0.00042 0.00106 -0.00050
O25 0.00082 -0.00103 0.00097
O26 0.05571 -0.00063 -0.00116
O27 -0.00013 0.00054 0.00089
O28 -0.31584 0.06007 -0.04244
O29 0.00201 -0.01117 0.01091
O30 -0.00694 -0.00063 -0.00147
O31 -0.00134 0.00028 0.00237
O32 0.00106 -0.00031 -0.00003
O33 -0.01513 0.00442 -0.00146
O34 -0.00067 -0.00030 0.00128
O35 -0.00001 -0.00075 0.00023
O36 -0.00944 -0.00019 -0.00412
O37 -0.00225 0.00012 0.00030
O38 0.00023 0.00002 0.00213
Co1 0.00098 -0.00039 -0.00295
Co2 -0.00015 0.00026 0.00137
Co3 0.00091 -0.00033 -0.00072
Co4 0.07806 0.01909 0.03166
Co5 0.00274 0.00102 -0.00040
Co6 -0.00068 -0.00001 -0.00169
Co7 0.04334 0.00165 0.00241
Co8 0.08053 -0.04487 0.03312
Co9 0.00046 -0.00070 -0.00074
Co10 -0.00347 0.00158 0.00174
Co11 0.00024 0.00015 -0.00079
Co12 -0.00127 -0.00258 -0.00260
Co13 -0.00106 -0.00167 0.00104
Co14 -0.00378 -0.00144 0.00254
Co15 0.00089 0.00337 -0.00061
Co16 0.00018 0.00028 -0.00040
Co17 -0.00215 0.00072 0.00140
Co18 0.00127 -0.00113 -0.00027
Co19 0.00008 0.00006 -0.00067
Co20 0.08419 -0.02130 -0.02731
Co21 0.00072 -0.00064 0.00216
Co22 0.00035 -0.00313 0.00132
Co23 -0.00241 -0.00124 -0.00099
Co24 -0.00037 0.00214 -0.00028
Pb1 -0.00049 0.00095 0.00395
Pb2 -0.00115 0.00036 -0.00270

O28 moved by -0.01500 0.00001 -0.00010; energy -168482.924427
O1 -0.00134 -0.00025 -0.00079
O2 -0.00039 0.00096 -0.00054
O3 -0.00067 0.00030 -0.00095
O4 -0.00051 0.00033 -0.00048
O5 0.00138 -0.00118 -0.00008
O6 -0.00038 -0.00008 -0.00031
O7 -0.00243 0.00360 -0.00947
O8 0.00123 0.00045 -0.00212
O9 -0.00146 0.00132 -0.00064
O10 -0.00045 -0.00018 0.00043
O11 -0.00167 -0.01321 0.00561
O12 -0.00037 -0.00050 -0.00032
O13 -0.00010 0.00057 0.00123
O14 -0.00329 -0.00710 0.00805
O15 0.00915 -0.00164 -0.00195
O16 -0.00008 -0.00010 0.00014
O17 0.00096 -0.00021 -0.00096
O18 0.00139 -0.00074 0.00059
O19 0.00016 -0.00495 0.00327
O20 0.00011 0.00025 0.00069
O21 0.00080 -0.00111 -0.00037
O22 0.00185 0.00058 -0.00027
O23 -0.00746 0.02656 -0.00345
O24 0.00042 0.00106 -0.00048
O25 0.00082 -0.00103 0.00098
O26 -0.05600 0.00027 0.00164
O27 -0.00014 0.00054 0.00089
O28 0.31256 -0.06375 0.04435
O29 -0.00175 0.01219 -0.01167
O30 0.00734 0.00220 0.00171
O31 -0.00127 0.00032 0.00232
O32 0.00107 -0.00031 -0.00004
O33 0.01540 -0.00383 -0.00120
O34 -0.00072 -0.00026 0.00120
O35 0.00000 -0.00073 0.00020
O36 0.00752 0.00038 0.00340
O37 -0.00125 0.00033 0.00049
O38 0.00067 0.00031 0.00280
Co1 -0.00418 0.00156 -0.00243
Co2 -0.00019 0.00029 0.00141
Co3 0.00089 -0.00033 -0.00072
Co4 -0.07242 -0.01670 -0.02881
Co5 0.00272 0.00097 -0.00047
Co6 -0.00067 -0.00001 -0.00169
Co7 -0.04368 -0.00240 -0.00305
Co8 -0.08523 0.04990 -0.03718
Co9 0.00044 -0.00070 -0.00073
Co10 0.00494 -0.00243 0.00163
Co11 0.00025 0.00014 -0.00080
Co12 0.00222 0.00218 0.00219
Co13 -0.00108 -0.00162 0.00098
Co14 0.00271 0.00179 0.00135
Co15 -0.00135 -0.00266 0.00002
Co16 0.00018 0.00028 -0.00042
Co17 -0.00193 0.00058 0.00093
Co18 0.00131 -0.00055 0.00021
Co19 0.00009 0.00006 -0.00067
Co20 -0.07927 0.02023 0.02570
Co21 0.00098 -0.00073 0.00229
Co22 -0.00297 0.00191 0.00212
Co23 -0.00228 -0.00123 -0.00093
Co24 -0.00049 0.00209 -0.00022
Pb1 -0.00078 -0.00428 -0.00167
Pb2 -0.00123 0.00031 -0.00294

O28 moved by -0.00741 0.01304 -0.00005; energy -168482.924391
O1 -0.00140 -0.00024 -0.00080
O2 -0.00063 0.00052 -0.00044
O3 -0.00068 0.00027 -0.00103
O4 -0.00047 0.00032 -0.00047
O5 0.00143 -0.00125 -0.00007
O6 -0.00038 -0.00007 -0.00027
O7 -0.00336 0.00164 -0.00956
O8 0.00122 0.00045 -0.00214
O9 -0.00131 0.00191 -0.00007
O10 -0.00045 -0.00019 0.00048
O11 0.01427 0.01066 0.00887
O12 -0.00038 -0.00050 -0.00029
O13 -0.00010 0.00055 0.00125
O14 0.00102 -0.00596 0.00385
O15 0.00320 0.00215 0.00405
O16 -0.00007 -0.00010 0.00017
O17 0.00103 -0.00017 -0.00092
O18 0.00155 -0.00063 0.00065
O19 0.00648 -0.00789 -0.00329
O20 0.00011 0.00026 0.00073
O21 0.00079 -0.00141 -0.00129
O22 0.00183 0.00057 -0.00029
O23 -0.02447 0.04436 -0.00073
O24 0.00042 0.00106 -0.00044
O25 0.00082 -0.00104 0.00101
O26 -0.02697 -0.00740 -0.00301
O27 -0.00014 0.00054 0.00092
O28 0.20979 -0.24628 0.05434
O29 -0.01239 -0.00314 -0.01440
O30 0.00393 0.00622 0.00727
O31 -0.00127 0.00031 0.00234
O32 0.00107 -0.00031 0.00000
O33 0.01241 -0.00514 -0.00259
O34 -0.00073 -0.00026 0.00123
O35 0.00001 -0.00073 0.00024
O36 0.00324 -0.00654 0.00359
O37 -0.00158 0.00017 0.00048
O38 0.00048 0.00043 0.00280
Co1 -0.00367 0.00240 -0.00244
Co2 -0.00016 0.00023 0.00137
Co3 0.00089 -0.00033 -0.00075
Co4 -0.01881 0.03597 -0.00356
Co5 0.00273 0.00101 -0.00049
Co6 -0.00068 -0.00001 -0.00172
Co7 -0.02608 0.07877 -0.03571
Co8 -0.08520 0.05285 -0.03772
Co9 0.00045 -0.00070 -0.00076
Co10 0.00373 -0.00288 0.00140
Co11 0.00025 0.00015 -0.00084
Co12 -0.00062 -0.00335 0.00217
Co13 -0.00108 -0.00165 0.00100
Co14 0.00115 0.00286 0.00223
Co15 0.00018 -0.00356 -0.00086
Co16 0.00017 0.00029 -0.00049
Co17 -0.00192 0.00070 0.00086
Co18 0.00116 -0.00075 0.00024
Co19 0.00009 0.00006 -0.00072
Co20 -0.05622 0.05600 0.02574
Co21 0.00092 -0.00057 0.00205
Co22 -0.00427 -0.00091 0.00249
Co23 -0.00231 -0.00126 -0.00099
Co24 -0.00047 0.00214 -0.00026
Pb1 0.00271 -0.00092 -0.00141
Pb2 -0.00124 0.00031 -0.00299

O28 moved by 0.00741 -0.01304 0.00005; energy -168482.924361
O1 -0.00137 -0.00020 -0.00072
O2 -0.00029 0.00024 -0.00045
O3 -0.00065 0.00032 -0.00104
O4 -0.00027 0.00031 -0.00049
O5 0.00178 -0.00024 -0.00012
O6 -0.00038 -0.00007 -0.00032
O7 0.00438 -0.00018 0.01013
O8 0.00121 0.00043 -0.00209
O9 -0.00141 0.00127 -0.00048
O10 -0.00042 -0.00018 0.00036
O11 -0.01245 -0.01105 -0.01045
O12 -0.00038 -0.00049 -0.00035
O13 -0.00010 0.00060 0.00124
O14 -0.00081 0.00681 -0.00314
O15 -0.00174 -0.00250 -0.00284
O16 -0.00008 -0.00011 0.00011
O17 0.00085 -0.00021 -0.00109
O18 0.00182 -0.00083 0.00036
O19 -0.00551 0.00542 0.00302
O20 0.00009 0.00023 0.00065
O21 0.00171 -0.00119 0.00012
O22 0.00189 0.00053 -0.00037
O23 0.02328 -0.04449 -0.00051
O24 0.00042 0.00106 -0.00053
O25 0.00082 -0.00103 0.00095
O26 0.02599 0.00699 0.00325
O27 -0.00013 0.00054 0.00086
O28 -0.20757 0.25253 -0.05290
O29 0.01293 0.00470 0.01364
O30 -0.00338 -0.00447 -0.00673
O31 -0.00134 0.00029 0.00235
O32 0.00106 -0.00032 -0.00006
O33 -0.01235 0.00504 0.00022
O34 -0.00067 -0.00030 0.00126
O35 -0.00001 -0.00075 0.00019
O36 -0.00492 0.00719 -0.00429
O37 -0.00192 0.00027 0.00029
O38 0.00042 -0.00010 0.00214
Co1 0.00048 -0.00120 -0.00293
Co2 -0.00018 0.00032 0.00140
Co3 0.00091 -0.00033 -0.00070
Co4 0.01975 -0.03543 0.00360
Co5 0.00273 0.00099 -0.00037
Co6 -0.00068 -0.00002 -0.00167
Co7 0.02657 -0.08502 0.03801
Co8 0.07949 -0.04927 0.03363
Co9 0.00045 -0.00071 -0.00071
Co10 -0.00227 0.00196 0.00197
Co11 0.00024 0.00015 -0.00075
Co12 0.00152 0.00282 -0.00261
Co13 -0.00106 -0.00165 0.00101
Co14 -0.00220 -0.00251 0.00164
Co15 -0.00065 0.00427 0.00028
Co16 0.00019 0.00028 -0.00034
Co17 -0.00217 0.00060 0.00146
Co18 0.00143 -0.00091 -0.00031
Co19 0.00009 0.00006 -0.00064
Co20 0.06044 -0.05823 -0.02737
Co21 0.00077 -0.00080 0.00240
Co22 0.00163 -0.00042 0.00095
Co23 -0.00238 -0.00122 -0.00092
Co24 -0.00039 0.00209 -0.00024
Pb1 -0.00402 -0.00231 0.00370
Pb2 -0.00114 0.00036 -0.00265

O28 moved by 0.00007 -0.00152 0.01492; energy -168482.924934
O1 -0.00207 -0.00031 0.00044
O2 -0.00081 0.00059 0.00125
O3 -0.00159 -0.00036 0.00018
O4 -0.00029 0.00029 0.00078
O5 0.00124 0.00046 0.00105
O6 -0.00051 -0.00017 0.00212
O7 0.00581 -0.00223 0.00857
O8 0.00195 0.00071 -0.00220
O9 -0.00109 0.00278 0.00411
O10 -0.00035 -0.00047 0.00154
O11 -0.01018 0.00077 -0.02191
O12 -0.00043 -0.00052 0.00236
O13 -0.00013 -0.00023 0.00250
O14 -0.00389 -0.00491 0.00701
O15 -0.00242 0.00533 0.00701
O16 0.00046 0.00004 0.00279
O17 0.00210 0.00049 0.00121
O18 0.00294 -0.00116 0.00205
O19 -0.00620 -0.00149 0.00677
O20 0.00054 0.00070 0.00336
O21 0.00108 -0.00127 0.00087
O22 0.00191 0.00055 0.00096
O23 0.00427 -0.00060 -0.02015
O24 0.00032 0.00097 0.00255
O25 0.00090 -0.00100 0.00378
O26 0.00306 -0.00335 -0.02108
O27 -0.00001 0.00064 0.00375
O28 -0.05150 0.06564 -0.23559
O29 0.01975 -0.00784 0.01911
O30 0.00038 0.00632 0.00791
O31 -0.00050 0.00081 0.00328
O32 0.00105 -0.00025 0.00170
O33 -0.00557 -0.00366 -0.01118
O34 -0.00140 0.00020 0.00223
O35 -0.00049 -0.00101 0.00260
O36 -0.00419 0.00325 -0.00604
O37 -0.00169 -0.00062 0.00362
O38 -0.00037 -0.00049 0.00341
Co1 -0.00203 0.00081 -0.00752
Co2 0.00046 -0.00057 -0.00044
Co3 0.00089 0.00014 -0.00264
Co4 0.03236 0.01089 0.06742
Co5 0.00267 0.00103 -0.00286
Co6 -0.00112 -0.00031 -0.00378
Co7 0.00498 -0.05077 0.08241
Co8 0.03778 -0.02350 0.03124
Co9 0.00089 -0.00100 -0.00274
Co10 0.00115 -0.00044 0.01387
Co11 0.00068 0.00036 -0.00422
Co12 -0.00035 -0.00004 0.00844
Co13 -0.00168 -0.00212 -0.00062
Co14 0.00015 -0.00198 -0.00010
Co15 0.00138 0.00090 -0.00209
Co16 -0.00010 0.00025 -0.00652
Co17 -0.00222 0.00111 -0.00061
Co18 0.00128 -0.00099 -0.00350
Co19 0.00002 0.00001 -0.00433
Co20 -0.02381 0.00944 0.07371
Co21 0.00075 -0.00047 -0.00272
Co22 -0.00121 -0.00240 -0.00658
Co23 -0.00243 -0.00114 -0.00399
Co24 -0.00111 0.00302 -0.00195
Pb1 -0.00020 -0.00094 -0.00627
Pb2 -0.00121 0.00004 -0.00637

O28 moved by -0.00007 0.00152 -0.01492; energy -168482.925028
O1 -0.00069 -0.00016 -0.00205
O2 -0.00010 0.00016 -0.00212
O3 0.00025 0.00099 -0.00230
O4 -0.00047 0.00036 -0.00175
O5 0.00197 -0.00196 -0.00116
O6 -0.00024 0.00004 -0.00282
O7 -0.00489 0.00377 -0.00796
O8 0.00048 0.00019 -0.00204
O9 -0.00160 0.00043 -0.00463
O10 -0.00050 0.00009 -0.00071
O11 0.01161 -0.00086 0.01995
O12 -0.00033 -0.00046 -0.00313
O13 -0.00007 0.00137 -0.00009
O14 0.00403 0.00547 -0.00598
O15 0.00417 -0.00577 -0.00588
O16 -0.00061 -0.00027 -0.00262
O17 -0.00027 -0.00088 -0.00330
O18 0.00042 -0.00029 -0.00098
O19 0.00754 -0.00123 -0.00723
O20 -0.00036 -0.00019 -0.00210
O21 0.00139 -0.00132 -0.00203
O22 0.00182 0.00057 -0.00163
O23 -0.00590 0.00129 0.01892
O24 0.00053 0.00115 -0.00367
O25 0.00074 -0.00106 -0.00196
O26 -0.00452 0.00298 0.02163
O27 -0.00026 0.00043 -0.00211
O28 0.04695 -0.05983 0.23134
O29 -0.01875 0.00877 -0.01924
O30 0.00024 -0.00456 -0.00741
O31 -0.00211 -0.00022 0.00131
O32 0.00108 -0.00037 -0.00182
O33 0.00601 0.00355 0.00832
O34 0.00001 -0.00077 0.00016
O35 0.00049 -0.00048 -0.00226
O36 0.00268 -0.00303 0.00583
O37 -0.00177 0.00104 -0.00279
O38 0.00128 0.00083 0.00160
Co1 -0.00116 0.00038 0.00212
Co2 -0.00080 0.00118 0.00327
Co3 0.00092 -0.00084 0.00130
Co4 -0.02881 -0.00971 -0.06471
Co5 0.00279 0.00098 0.00203
Co6 -0.00022 0.00032 0.00050
Co7 -0.00495 0.04555 -0.07922
Co8 -0.03794 0.02472 -0.03217
Co9 -0.00001 -0.00038 0.00137
Co10 0.00023 -0.00041 -0.01054
Co11 -0.00021 -0.00008 0.00280
Co12 0.00129 -0.00045 -0.00903
Co13 -0.00044 -0.00115 0.00272
Co14 -0.00122 0.00239 0.00393
Co15 -0.00190 -0.00020 0.00144
Co16 0.00047 0.00032 0.00598
Co17 -0.00187 0.00019 0.00294
Co18 0.00130 -0.00068 0.00348
Co19 0.00016 0.00011 0.00315
Co20 0.02699 -0.01027 -0.07643
Co21 0.00093 -0.00094 0.00719
Co22 -0.00142 0.00106 0.00981
Co23 -0.00226 -0.00133 0.00210
Co24 0.00029 0.00115 0.00154
Pb1 -0.00114 -0.00229 0.00840
Pb2 -0.00119 0.00056 0.00075

O29 moved by 0.01500 -0.00001 0.00010; energy -168482.924906
O1 -0.00093 -0.00025 -0.00102
O2 -0.00047 0.00040 -0.00056
O3 -0.00063 0.00052 -0.00116
O4 -0.00037 0.00031 -0.00054
O5 0.00155 -0.00082 -0.00017
O6 -0.00039 -0.00007 -0.00044
O7 0.00104 0.00055 0.00032
O8 0.00125 0.00041 -0.00210
O9 -0.00009 0.00114 0.00094
O10 -0.00042 -0.00018 0.00036
O11 0.00292 -0.00427 -0.00368
O12 -0.00038 -0.00049 -0.00044
O13 -0.00010 0.00061 0.00119
O14 0.03017 0.00138 0.00328
O15 0.00132 0.00074 0.00066
O16 -0.00010 -0.00011 0.00003
O17 0.00093 -0.00005 -0.00077
O18 0.00168 -0.00072 0.00051
O19 0.00002 -0.00126 -0.00031
O20 0.00008 0.00027 0.00057
O21 0.00288 0.00163 -0.00049
O22 0.00188 0.00054 -0.00039
O23 -0.01690 -0.00113 -0.00366
O24 0.00042 0.00106 -0.00063
O25 0.00081 -0.00103 0.00086
O26 0.00245 0.00694 -0.01500
O27 -0.00014 0.00053 0.00077
O28 0.00173 -0.01315 0.01736
O29 -0.24983 0.01695 0.01540
O30 0.00200 -0.01325 0.00561
O31 -0.00134 0.00028 0.00230
O32 0.00107 -0.00031 -0.00011
O33 0.00078 0.01676 -0.01103
O34 -0.00067 -0.00030 0.00120
O35 0.00002 -0.00072 0.00010
O36 -0.00080 -0.00001 -0.00069
O37 0.00205 0.00051 -0.00390
O38 0.00051 0.00014 0.00238
Co1 -0.00145 0.00059 -0.00269
Co2 -0.00023 0.00029 0.00153
Co3 0.00090 -0.00035 -0.00064
Co4 0.05215 0.00149 0.00088
Co5 0.00273 0.00099 -0.00033
Co6 -0.00066 0.00000 -0.00160
Co7 0.07866 0.01626 0.04080
Co8 -0.00306 0.00119 -0.00066
Co9 0.00043 -0.00069 -0.00064
Co10 0.10017 -0.02795 -0.04956
Co11 0.00023 0.00013 -0.00063
Co12 0.00079 -0.00066 0.00073
Co13 -0.00094 -0.00153 0.00108
Co14 -0.00052 0.00003 0.00212
Co15 -0.00009 0.00049 -0.00011
Co16 0.00019 0.00028 -0.00014
Co17 -0.00209 0.00065 0.00126
Co18 0.00255 -0.00121 -0.00168
Co19 0.00010 0.00006 -0.00052
Co20 0.00369 -0.00072 0.00013
Co21 -0.00017 -0.00172 0.00286
Co22 -0.00478 -0.00007 0.00266
Co23 -0.00235 -0.00124 -0.00083
Co24 -0.00049 0.00202 -0.00012
Pb1 -0.00851 -0.00228 0.00201
Pb2 -0.00118 0.00034 -0.00268

O29 moved by -0.01500 0.00001 -0.00010; energy -168482.924900
O1 -0.00185 -0.00020 -0.00049
O2 -0.00045 0.00036 -0.00032
O3 -0.00071 0.00006 -0.00090
O4 -0.00037 0.00031 -0.00042
O5 0.00165 -0.00068 -0.00002
O6 -0.00037 -0.00007 -0.00013
O7 0.00002 0.00091 0.00034
O8 0.00118 0.00048 -0.00214
O9 -0.00261 0.00203 -0.00148
O10 -0.00044 -0.00020 0.00049
O11 -0.00143 0.00264 0.00084
O12 -0.00039 -0.00049 -0.00019
O13 -0.00011 0.00054 0.00131
O14 -0.02975 -0.00105 -0.00277
O15 0.00034 -0.00103 0.00055
O16 -0.00004 -0.00010 0.00027
O17 0.00096 -0.00033 -0.00123
O18 0.00170 -0.00074 0.00050
O19 0.00111 -0.00146 -0.00008
O20 0.00012 0.00023 0.00082
O21 -0.00041 -0.00420 -0.00073
O22 0.00185 0.00056 -0.00027
O23 0.01551 0.00193 0.00277
O24 0.00042 0.00106 -0.00033
O25 0.00083 -0.00103 0.00112
O26 -0.00350 -0.00759 0.01526
O27 -0.00013 0.00055 0.00103
O28 -0.00193 0.01397 -0.01881
O29 0.24982 -0.00739 -0.00666
O30 -0.00160 0.01514 -0.00513
O31 -0.00127 0.00032 0.00240
O32 0.00106 -0.00031 0.00005
O33 -0.00051 -0.01642 0.00807
O34 -0.00073 -0.00026 0.00130
O35 -0.00002 -0.00076 0.00035
O36 -0.00119 0.00053 0.00046
O37 -0.00560 -0.00011 0.00481
O38 0.00040 0.00020 0.00254
Co1 -0.00167 0.00058 -0.00264
Co2 -0.00010 0.00025 0.00124
Co3 0.00090 -0.00031 -0.00082
Co4 -0.05072 -0.00153 -0.00052
Co5 0.00273 0.00100 -0.00055
Co6 -0.00070 -0.00003 -0.00180
Co7 -0.08477 -0.02037 -0.04559
Co8 0.00384 -0.00043 -0.00023
Co9 0.00047 -0.00072 -0.00083
Co10 -0.09219 0.02365 0.04827
Co11 0.00026 0.00016 -0.00099
Co12 0.00022 0.00008 -0.00091
Co13 -0.00121 -0.00177 0.00092
Co14 -0.00061 0.00038 0.00179
Co15 -0.00046 0.00025 -0.00047
Co16 0.00017 0.00029 -0.00073
Co17 -0.00199 0.00065 0.00105
Co18 0.00004 -0.00046 0.00165
Co19 0.00008 0.00006 -0.00086
Co20 -0.00311 0.00140 0.00070
Co21 0.00190 0.00037 0.00155
Co22 0.00208 -0.00114 0.00083
Co23 -0.00234 -0.00123 -0.00110
Co24 -0.00037 0.00222 -0.00039
Pb1 0.00729 -0.00112 0.00025
Pb2 -0.00120 0.00033 -0.00298

O29 moved by -0.00741 0.01304 -0.00005; energy -168482.924827
O1 -0.00168 -0.00027 -0.00058
O2 -0.00047 0.00030 -0.00039
O3 -0.00074 0.00010 -0.00086
O4 -0.00037 0.00032 -0.00046
O5 0.00161 -0.00072 -0.00003
O6 -0.00038 -0.00006 -0.00022
O7 0.00037 0.00133 0.00026
O8 0.00122 0.00047 -0.00208
O9 -0.00264 0.00189 -0.00158
O10 -0.00044 -0.00019 0.00044
O11 -0.00253 0.00656 -0.00014
O12 -0.00038 -0.00049 -0.00028
O13 -0.00011 0.00056 0.00127
O14 -0.01700 -0.00786 -0.00994
O15 0.00096 -0.00092 0.00081
O16 -0.00008 -0.00011 0.00019
O17 0.00085 -0.00034 -0.00131
O18 0.00168 -0.00076 0.00047
O19 0.00066 -0.00073 -0.00042
O20 0.00011 0.00023 0.00073
O21 0.00172 -0.00127 0.00045
O22 0.00185 0.00056 -0.00031
O23 0.00897 0.00808 0.01667
O24 0.00042 0.00106 -0.00043
O25 0.00083 -0.00103 0.00102
O26 0.00533 -0.00990 -0.00123
O27 -0.00013 0.00054 0.00094
O28 -0.01106 -0.00258 -0.01781
O29 0.13035 -0.22539 0.00061
O30 -0.01273 0.02399 0.00001
O31 -0.00129 0.00030 0.00236
O32 0.00106 -0.00031 -0.00001
O33 0.01564 0.01107 0.00980
O34 -0.00071 -0.00027 0.00126
O35 -0.00001 -0.00076 0.00026
O36 -0.00170 0.00024 0.00027
O37 -0.00432 -0.00117 0.00250
O38 0.00044 0.00021 0.00248
Co1 -0.00155 0.00075 -0.00262
Co2 -0.00014 0.00031 0.00132
Co3 0.00090 -0.00032 -0.00075
Co4 -0.02776 0.09130 -0.05040
Co5 0.00274 0.00100 -0.00047
Co6 -0.00069 -0.00002 -0.00173
Co7 -0.02382 0.04336 -0.00320
Co8 0.00185 -0.00331 -0.00023
Co9 0.00046 -0.00071 -0.00077
Co10 -0.06578 0.06712 0.05223
Co11 0.00024 0.00015 -0.00086
Co12 0.00068 0.00028 -0.00042
Co13 -0.00115 -0.00170 0.00094
Co14 -0.00064 0.00039 0.00199
Co15 -0.00030 0.00034 -0.00051
Co16 0.00018 0.00029 -0.00052
Co17 -0.00203 0.00063 0.00112
Co18 0.00086 0.00079 0.00011
Co19 0.00008 0.00006 -0.00073
Co20 -0.00098 0.00411 0.00050
Co21 0.00147 -0.00012 0.00195
Co22 -0.00031 -0.00392 0.00173
Co23 -0.00233 -0.00124 -0.00101
Co24 -0.00035 0.00214 -0.00029
Pb1 0.00431 -0.00473 0.00079
Pb2 -0.00119 0.00035 -0.00287

O29 moved by 0.00741 -0.01304 0.00005; energy -168482.924813
O1 -0.00109 -0.00018 -0.00093
O2 -0.00044 0.00046 -0.00049
O3 -0.00059 0.00048 -0.00120
O4 -0.00037 0.00030 -0.00049
O5 0.00159 -0.00078 -0.00016
O6 -0.00039 -0.00008 -0.00035
O7 0.00068 0.00012 0.00039
O8 0.00121 0.00042 -0.00216
O9 -0.00007 0.00130 0.00106
O10 -0.00042 -0.00019 0.00040
O11 0.00516 -0.00618 -0.00280
O12 -0.00038 -0.00049 -0.00035
O13 -0.00010 0.00058 0.00123
O14 0.01692 0.00859 0.01094
O15 0.00070 0.00063 0.00036
O16 -0.00007 -0.00010 0.00012
O17 0.00104 -0.00003 -0.00068
O18 0.00170 -0.00070 0.00053
O19 0.00046 -0.00198 0.00008
O20 0.00009 0.00027 0.00067
O21 0.00079 -0.00130 -0.00171
O22 0.00188 0.00054 -0.00035
O23 -0.01015 -0.00766 -0.01830
O24 0.00042 0.00106 -0.00052
O25 0.00082 -0.00103 0.00095
O26 -0.00682 0.00937 0.00207
O27 -0.00014 0.00054 0.00086
O28 0.01095 0.00341 0.01644
O29 -0.13738 0.22259 0.00881
O30 0.01338 -0.02208 0.00022
O31 -0.00131 0.00029 0.00233
O32 0.00107 -0.00031 -0.00005
O33 -0.01566 -0.01086 -0.01292
O34 -0.00069 -0.00029 0.00123
O35 0.00000 -0.00072 0.00019
O36 -0.00028 0.00028 -0.00050
O37 0.00084 0.00154 -0.00171
O38 0.00047 0.00012 0.00245
Co1 -0.00159 0.00041 -0.00272
Co2 -0.00020 0.00022 0.00144
Co3 0.00090 -0.00033 -0.00070
Co4 0.02898 -0.08335 0.04599
Co5 0.00272 0.00099 -0.00041
Co6 -0.00068 -0.00001 -0.00167
Co7 0.02428 -0.04434 0.00295
Co8 -0.00108 0.00409 -0.00063
Co9 0.00044 -0.00070 -0.00071
Co10 0.07374 -0.07221 -0.05371
Co11 0.00025 0.00014 -0.00075
Co12 0.00034 -0.00078 0.00023
Co13 -0.00099 -0.00159 0.00107
Co14 -0.00048 0.00003 0.00191
Co15 -0.00025 0.00040 -0.00007
Co16 0.00018 0.00028 -0.00035
Co17 -0.00206 0.00067 0.00119
Co18 0.00173 -0.00245 -0.00017
Co19 0.00009 0.00006 -0.00064
Co20 0.00153 -0.00351 0.00034
Co21 0.00023 -0.00125 0.00247
Co22 -0.00245 0.00263 0.00175
Co23 -0.00236 -0.00123 -0.00092
Co24 -0.00051 0.00211 -0.00022
Pb1 -0.00537 0.00143 0.00145
Pb2 -0.00119 0.00032 -0.00278

O29 moved by 0.00007 -0.00152 0.01492; energy -168482.924862
O1 -0.00197 0.00020 0.00017
O2 -0.00049 0.00034 0.00027
O3 -0.00099 -0.00018 -0.00039
O4 -0.00035 0.00030 0.00000
O5 0.00162 -0.00029 0.00036
O6 -0.00041 -0.00013 0.00073
O7 0.00060 0.00070 0.00212
O8 0.00153 0.00055 -0.00208
O9 0.00130 -0.00007 0.00111
O10 -0.00044 -0.00029 0.00087
O11 -0.00229 -0.00138 -0.02445
O12 -0.00041 -0.00051 0.00080
O13 -0.00012 0.00028 0.00179
O14 -0.00122 -0.00895 -0.01348
O15 0.00052 -0.00025 0.00204
O16 0.00011 0.00000 0.00125
O17 0.00156 0.00025 0.00013
O18 0.00209 -0.00095 0.00094
O19 0.00050 -0.00112 0.00126
O20 0.00028 0.00034 0.00180
O21 0.00528 0.00322 -0.00073
O22 0.00185 0.00054 0.00016
O23 0.00114 0.01147 0.01248
O24 0.00038 0.00102 0.00079
O25 0.00086 -0.00103 0.00214
O26 -0.01280 -0.00430 0.01606
O27 -0.00008 0.00059 0.00208
O28 0.01193 -0.00807 0.01825
O29 0.01060 0.02671 -0.25075
O30 0.00627 0.00208 -0.00962
O31 -0.00100 0.00050 0.00277
O32 0.00105 -0.00029 0.00065
O33 -0.01176 0.00225 -0.01938
O34 -0.00097 -0.00009 0.00168
O35 -0.00009 -0.00077 0.00117
O36 -0.00072 0.00018 0.00112
O37 -0.00946 0.00056 0.00613
O38 0.00009 -0.00004 0.00289
Co1 -0.00182 0.00066 -0.00370
Co2 0.00006 -0.00018 0.00055
Co3 0.00089 -0.00012 -0.00152
Co4 0.00405 -0.04896 0.09535
Co5 0.00272 0.00100 -0.00138
Co6 -0.00087 -0.00014 -0.00256
Co7 0.03136 0.00966 0.08370
Co8 -0.00020 0.00057 0.00018
Co9 0.00063 -0.00084 -0.00157
Co10 -0.03444 0.01827 0.09028
Co11 0.00042 0.00022 -0.00226
Co12 0.00028 -0.00048 -0.00412
Co13 -0.00138 -0.00197 0.00017
Co14 -0.00033 0.00024 0.00101
Co15 -0.00023 0.00015 -0.00123
Co16 0.00006 0.00027 -0.00299
Co17 -0.00204 0.00078 0.00042
Co18 0.00029 -0.00263 -0.00885
Co19 0.00006 0.00004 -0.00219
Co20 0.00090 0.00002 -0.00338
Co21 0.00156 -0.00034 -0.00091
Co22 -0.00167 0.00047 0.00505
Co23 -0.00236 -0.00120 -0.00210
Co24 -0.00081 0.00257 -0.00111
Pb1 0.00013 -0.00179 0.00418
Pb2 -0.00121 0.00029 -0.00414

O29 moved by -0.00007 0.00152 -0.01492; energy -168482.924862
O1 -0.00082 -0.00063 -0.00167
O2 -0.00042 0.00041 -0.00113
O3 -0.00035 0.00076 -0.00165
O4 -0.00040 0.00033 -0.00095
O5 0.00158 -0.00119 -0.00052
O6 -0.00036 -0.00002 -0.00129
O7 0.00046 0.00076 -0.00146
O8 0.00091 0.00035 -0.00216
O9 -0.00391 0.00320 -0.00162
O10 -0.00043 -0.00010 -0.00002
O11 0.00392 0.00115 0.02294
O12 -0.00036 -0.00047 -0.00142
O13 -0.00009 0.00086 0.00072
O14 0.00126 0.00974 0.01434
O15 0.00113 -0.00006 -0.00079
O16 -0.00026 -0.00021 -0.00093
O17 0.00034 -0.00061 -0.00211
O18 0.00130 -0.00052 0.00008
O19 0.00062 -0.00158 -0.00155
O20 -0.00007 0.00016 -0.00039
O21 -0.00276 -0.00566 -0.00048
O22 0.00187 0.00056 -0.00081
O23 -0.00242 -0.01151 -0.01434
O24 0.00046 0.00109 -0.00173
O25 0.00078 -0.00104 -0.00016
O26 0.01218 0.00423 -0.01633
O27 -0.00018 0.00049 -0.00027
O28 -0.01265 0.00914 -0.02010
O29 -0.01008 -0.02758 0.25673
O30 -0.00575 -0.00059 0.00998
O31 -0.00160 0.00011 0.00193
O32 0.00107 -0.00033 -0.00070
O33 0.01204 -0.00192 0.01617
O34 -0.00043 -0.00046 0.00081
O35 0.00009 -0.00071 -0.00071
O36 -0.00125 0.00034 -0.00129
O37 0.00575 -0.00017 -0.00513
O38 0.00081 0.00037 0.00206
Co1 -0.00134 0.00052 -0.00167
Co2 -0.00039 0.00071 0.00220
Co3 0.00091 -0.00053 0.00006
Co4 -0.00254 0.05343 -0.09779
Co5 0.00274 0.00100 0.00048
Co6 -0.00050 0.00012 -0.00085
Co7 -0.03317 -0.01190 -0.08582
Co8 0.00097 0.00019 -0.00111
Co9 0.00027 -0.00057 0.00008
Co10 0.03765 -0.02010 -0.08817
Co11 0.00007 0.00007 0.00063
Co12 0.00072 -0.00005 0.00378
Co13 -0.00077 -0.00133 0.00182
Co14 -0.00077 0.00018 0.00286
Co15 -0.00032 0.00056 0.00062
Co16 0.00029 0.00030 0.00210
Co17 -0.00205 0.00052 0.00187
Co18 0.00227 0.00092 0.00855
Co19 0.00011 0.00008 0.00080
Co20 -0.00032 0.00060 0.00421
Co21 0.00017 -0.00103 0.00525
Co22 -0.00102 -0.00170 -0.00145
Co23 -0.00233 -0.00126 0.00014
Co24 -0.00006 0.00167 0.00059
Pb1 -0.00134 -0.00150 -0.00171
Pb2 -0.00118 0.00037 -0.00155

O30 moved by 0.01500 -0.00001 0.00010; energy -168482.925123
O1 -0.00113 -0.00033 -0.00152
O2 -0.00045 0.00040 -0.00054
O3 -0.00050 0.00068 -0.00178
O4 -0.00037 0.00032 -0.00054
O5 0.00160 -0.00080 -0.00014
O6 -0.00029 -0.00007 -0.00051
O7 0.00040 0.00085 0.00022
O8 0.00121 0.00036 -0.00208
O9 -0.00659 0.00333 -0.00303
O10 -0.00043 -0.00018 0.00036
O11 0.00546 0.00644 -0.01024
O12 -0.00035 -0.00048 -0.00050
O13 -0.00010 0.00061 0.00116
O14 0.00703 0.02175 0.00103
O15 0.00088 -0.00029 0.00028
O16 0.00001 -0.00014 -0.00015
O17 0.00053 -0.00062 -0.00152
O18 0.00163 -0.00072 0.00047
O19 0.00044 -0.00179 -0.00019
O20 0.00014 0.00050 0.00060
O21 -0.00326 0.00460 0.00176
O22 0.00187 0.00056 -0.00039
O23 0.00116 -0.00475 0.00375
O24 0.00042 0.00107 -0.00069
O25 0.00080 -0.00102 0.00081
O26 -0.01234 -0.00203 0.00154
O27 -0.00013 0.00050 0.00073
O28 -0.00738 0.00064 -0.00045
O29 0.00197 -0.01333 0.00412
O30 -0.22118 -0.03741 0.05739
O31 -0.00134 0.00027 0.00227
O32 0.00106 -0.00031 -0.00013
O33 0.04774 0.00295 -0.00041
O34 -0.00066 -0.00030 0.00117
O35 -0.00036 -0.00094 0.00024
O36 -0.00092 0.00009 -0.00048
O37 0.00011 0.00396 0.00280
O38 0.00047 0.00019 0.00243
Co1 -0.00150 0.00054 -0.00254
Co2 -0.00027 0.00053 0.00159
Co3 0.00090 -0.00036 -0.00060
Co4 0.04972 -0.01693 -0.02161
Co5 0.00273 0.00100 -0.00031
Co6 -0.00066 0.00001 -0.00157
Co7 0.00050 0.00115 -0.00197
Co8 0.00010 -0.00163 -0.00186
Co9 0.00043 -0.00068 -0.00061
Co10 0.03337 -0.00239 -0.00218
Co11 0.00029 0.00012 -0.00050
Co12 0.00069 0.00005 0.00095
Co13 -0.00074 -0.00161 0.00144
Co14 -0.00060 0.00016 0.00204
Co15 -0.00023 0.00043 -0.00023
Co16 0.00014 0.00033 0.00006
Co17 -0.00205 0.00063 0.00126
Co18 0.00121 -0.00137 0.00060
Co19 0.00007 0.00005 -0.00051
Co20 0.00080 0.00199 0.00001
Co21 0.00035 -0.00137 0.00332
Co22 0.02775 0.00514 0.01753
Co23 -0.00235 -0.00124 -0.00081
Co24 -0.00036 0.00184 0.00007
Pb1 0.07386 0.02867 -0.04872
Pb2 -0.00119 0.00032 -0.00265

O30 moved by -0.01500 0.00001 -0.00010; energy -168482.925121
O1 -0.00165 -0.00012 0.00002
O2 -0.00047 0.00035 -0.00034
O3 -0.00084 -0.00009 -0.00027
O4 -0.00037 0.00031 -0.00042
O5 0.00160 -0.00070 -0.00005
O6 -0.00047 -0.00007 -0.00004
O7 0.00066 0.00061 0.00039
O8 0.00123 0.00055 -0.00214
O9 0.00387 -0.00019 0.00233
O10 -0.00043 -0.00020 0.00048
O11 -0.00374 -0.00672 0.00848
O12 -0.00041 -0.00051 -0.00012
O13 -0.00011 0.00054 0.00134
O14 -0.00709 -0.02112 -0.00017
O15 0.00074 -0.00002 0.00094
O16 -0.00015 -0.00007 0.00046
O17 0.00132 0.00025 -0.00049
O18 0.00175 -0.00074 0.00054
O19 0.00068 -0.00090 -0.00014
O20 0.00006 0.00000 0.00080
O21 0.00559 -0.00732 -0.00299
O22 0.00185 0.00054 -0.00027
O23 -0.00243 0.00512 -0.00534
O24 0.00042 0.00105 -0.00026
O25 0.00085 -0.00104 0.00117
O26 0.01123 0.00149 -0.00162
O27 -0.00014 0.00058 0.00108
O28 0.00692 0.00025 -0.00079
O29 -0.00164 0.01464 -0.00495
O30 0.22078 0.04166 -0.06022
O31 -0.00126 0.00033 0.00243
O32 0.00106 -0.00031 0.00008
O33 -0.04728 -0.00250 -0.00307
O34 -0.00074 -0.00026 0.00133
O35 0.00035 -0.00055 0.00021
O36 -0.00104 0.00040 0.00026
O37 -0.00366 -0.00365 -0.00189
O38 0.00044 0.00014 0.00250
Co1 -0.00165 0.00064 -0.00280
Co2 -0.00007 0.00002 0.00116
Co3 0.00090 -0.00030 -0.00086
Co4 -0.04545 0.01628 0.01993
Co5 0.00273 0.00100 -0.00057
Co6 -0.00070 -0.00004 -0.00184
Co7 -0.00055 -0.00238 0.00163
Co8 0.00064 0.00237 0.00102
Co9 0.00047 -0.00073 -0.00088
Co10 -0.03193 0.00195 0.00532
Co11 0.00020 0.00017 -0.00113
Co12 0.00032 -0.00058 -0.00135
Co13 -0.00140 -0.00169 0.00056
Co14 -0.00050 0.00026 0.00186
Co15 -0.00031 0.00029 -0.00036
Co16 0.00022 0.00024 -0.00094
Co17 -0.00204 0.00067 0.00104
Co18 0.00138 -0.00027 -0.00072
Co19 0.00010 0.00007 -0.00087
Co20 -0.00017 -0.00135 0.00100
Co21 0.00141 0.00000 0.00110
Co22 -0.02821 -0.00519 -0.01196
Co23 -0.00234 -0.00123 -0.00112
Co24 -0.00048 0.00240 -0.00060
Pb1 -0.07879 -0.03470 0.05513
Pb2 -0.00119 0.00035 -0.00301

O30 moved by -0.00741 0.01304 -0.00005; energy -168482.925640
O1 -0.00074 0.00014 -0.00113
O2 -0.00047 0.00038 -0.00038
O3 -0.00074 0.00049 -0.00077
O4 -0.00037 0.00031 -0.00044
O5 0.00159 -0.00070 -0.00005
O6 -0.00047 -0.00015 -0.00038
O7 0.00066 0.00047 0.00070
O8 0.00128 0.00035 -0.00240
O9 0.00126 0.00527 0.01035
O10 -0.00043 -0.00020 0.00046
O11 0.00408 -0.00461 -0.00128
O12 -0.00039 -0.00050 -0.00019
O13 -0.00010 0.00054 0.00131
O14 0.01694 0.01901 0.00083
O15 0.00077 0.00019 0.00068
O16 -0.00008 -0.00007 0.00022
O17 0.00226 -0.00018 -0.00052
O18 0.00175 -0.00074 0.00054
O19 0.00064 -0.00104 -0.00033
O20 0.00023 0.00045 0.00095
O21 -0.00510 -0.00055 -0.00028
O22 0.00186 0.00055 -0.00029
O23 -0.00419 0.00158 -0.00428
O24 0.00041 0.00106 -0.00036
O25 0.00083 -0.00103 0.00110
O26 0.00240 -0.00874 0.00294
O27 -0.00012 0.00055 0.00102
O28 0.00211 0.00498 0.00450
O29 -0.01297 0.02348 0.00004
O30 0.07350 -0.13291 -0.01250
O31 -0.00128 0.00032 0.00239
O32 0.00107 -0.00031 0.00004
O33 -0.02152 -0.00780 -0.00376
O34 -0.00073 -0.00027 0.00129
O35 0.00008 -0.00060 0.00019
O36 -0.00136 0.00049 0.00013
O37 -0.00022 0.00701 -0.00280
O38 0.00045 0.00013 0.00248
Co1 -0.00154 0.00058 -0.00280
Co2 -0.00010 0.00026 0.00154
Co3 0.00090 -0.00031 -0.00081
Co4 -0.03232 0.05215 0.01755
Co5 0.00273 0.00100 -0.00053
Co6 -0.00070 -0.00002 -0.00178
Co7 0.00084 -0.00392 0.00063
Co8 -0.00061 0.00297 -0.00061
Co9 0.00047 -0.00072 -0.00083
Co10 -0.01697 0.03213 -0.00433
Co11 0.00034 0.00010 -0.00092
Co12 0.00047 -0.00032 -0.00015
Co13 -0.00113 -0.00155 0.00085
Co14 -0.00059 0.00019 0.00187
Co15 -0.00029 0.00042 -0.00028
Co16 0.00010 0.00032 -0.00072
Co17 -0.00205 0.00066 0.00109
Co18 0.00283 -0.00119 0.00048
Co19 0.00012 0.00005 -0.00080
Co20 0.00139 -0.00212 0.00036
Co21 -0.00342 -0.00258 0.00343
Co22 -0.00613 0.00424 -0.00467
Co23 -0.00235 -0.00123 -0.00107
Co24 -0.00099 0.00207 -0.00006
Pb1 -0.00262 0.00909 -0.00453
Pb2 -0.00119 0.00034 -0.00295

O30 moved by 0.00741 -0.01304 0.00005; energy -168482.925618
O1 -0.00203 -0.00059 -0.00041
O2 -0.00044 0.00038 -0.00052
O3 -0.00059 0.00011 -0.00130
O4 -0.00038 0.00032 -0.00054
O5 0.00160 -0.00081 -0.00015
O6 -0.00029 0.00001 -0.00022
O7 0.00041 0.00100 -0.00014
O8 0.00115 0.00054 -0.00183
O9 -0.00398 -0.00221 -0.01097
O10 -0.00043 -0.00018 0.00037
O11 -0.00236 0.00430 -0.00014
O12 -0.00037 -0.00048 -0.00047
O13 -0.00010 0.00061 0.00118
O14 -0.01673 -0.01823 0.00017
O15 0.00085 -0.00050 0.00048
O16 -0.00007 -0.00014 0.00005
O17 -0.00038 -0.00020 -0.00151
O18 0.00162 -0.00072 0.00045
O19 0.00048 -0.00165 -0.00006
O20 -0.00004 0.00004 0.00041
O21 0.00753 -0.00195 -0.00084
O22 0.00186 0.00055 -0.00039
O23 0.00287 -0.00128 0.00276
O24 0.00043 0.00106 -0.00063
O25 0.00082 -0.00103 0.00084
O26 -0.00313 0.00835 -0.00322
O27 -0.00015 0.00053 0.00074
O28 -0.00242 -0.00411 -0.00580
O29 0.01351 -0.02237 -0.00118
O30 -0.07586 0.13417 0.01919
O31 -0.00134 0.00028 0.00229
O32 0.00106 -0.00031 -0.00012
O33 0.02161 0.00816 0.00076
O34 -0.00066 -0.00030 0.00118
O35 -0.00008 -0.00088 0.00023
O36 -0.00061 0.00001 -0.00040
O37 -0.00332 -0.00656 0.00363
O38 0.00047 0.00021 0.00244
Co1 -0.00160 0.00060 -0.00250
Co2 -0.00024 0.00029 0.00124
Co3 0.00091 -0.00036 -0.00062
Co4 0.03676 -0.05430 -0.02019
Co5 0.00273 0.00100 -0.00032
Co6 -0.00065 -0.00001 -0.00159
Co7 -0.00079 0.00282 -0.00113
Co8 0.00132 -0.00224 -0.00022
Co9 0.00042 -0.00068 -0.00063
Co10 0.01758 -0.02998 0.00578
Co11 0.00015 0.00019 -0.00066
Co12 0.00054 -0.00020 -0.00015
Co13 -0.00101 -0.00174 0.00117
Co14 -0.00052 0.00023 0.00206
Co15 -0.00026 0.00030 -0.00028
Co16 0.00026 0.00025 -0.00007
Co17 -0.00204 0.00063 0.00124
Co18 -0.00025 -0.00047 -0.00059
Co19 0.00006 0.00007 -0.00053
Co20 -0.00075 0.00277 0.00078
Co21 0.00516 0.00117 0.00110
Co22 0.00316 -0.00562 0.00774
Co23 -0.00234 -0.00124 -0.00082
Co24 0.00013 0.00215 -0.00043
Pb1 0.00202 -0.01213 0.00593
Pb2 -0.00119 0.00033 -0.00266

O30 moved by 0.00007 -0.00152 0.01492; energy -168482.925510
O1 -0.00221 0.00019 0.00048
O2 -0.00055 0.00024 0.00114
O3 -0.00127 -0.00126 -0.00009
O4 -0.00032 0.00027 0.00062
O5 0.00162 0.00025 0.00097
O6 -0.00057 -0.00024 0.00178
O7 0.00072 0.00083 0.00343
O8 0.00174 0.00050 -0.00266
O9 0.00317 0.01201 0.01630
O10 -0.00044 -0.00040 0.00146
O11 -0.01159 -0.00762 0.01408
O12 -0.00044 -0.00054 0.00227
O13 -0.00013 -0.00012 0.00248
O14 -0.00396 -0.00624 -0.01417
O15 0.00082 -0.00008 0.00436
O16 0.00022 0.00019 0.00261
O17 0.00403 0.00106 0.00202
O18 0.00254 -0.00122 0.00154
O19 0.00045 -0.00154 0.00282
O20 0.00061 0.00066 0.00334
O21 0.00829 -0.00190 -0.00817
O22 0.00183 0.00052 0.00080
O23 0.00273 -0.00421 0.00472
O24 0.00032 0.00098 0.00240
O25 0.00091 -0.00102 0.00364
O26 0.00153 0.00296 -0.01016
O27 -0.00002 0.00065 0.00362
O28 -0.00161 0.00697 0.00715
O29 0.00695 0.00155 -0.01016
O30 0.06271 0.03352 -0.16319
O31 -0.00061 0.00075 0.00330
O32 0.00104 -0.00025 0.00154
O33 -0.00171 -0.00194 -0.01910
O34 -0.00133 0.00014 0.00224
O35 -0.00021 -0.00076 0.00232
O36 -0.00138 0.00036 0.00293
O37 -0.00509 -0.00410 -0.00064
O38 -0.00031 -0.00022 0.00345
Co1 -0.00230 0.00093 -0.00490
Co2 0.00053 -0.00120 -0.00028
Co3 0.00088 0.00015 -0.00255
Co4 -0.01278 0.01024 0.04577
Co5 0.00270 0.00100 -0.00260
Co6 -0.00112 -0.00030 -0.00367
Co7 -0.00456 -0.00500 0.00770
Co8 -0.00144 -0.00038 -0.00572
Co9 0.00088 -0.00101 -0.00264
Co10 0.00108 -0.00785 0.03321
Co11 0.00070 0.00027 -0.00407
Co12 0.00021 -0.00076 -0.00530
Co13 -0.00176 -0.00213 -0.00050
Co14 0.00011 0.00049 -0.00005
Co15 -0.00018 -0.00040 -0.00243
Co16 -0.00013 0.00029 -0.00629
Co17 -0.00202 0.00094 -0.00061
Co18 -0.00025 -0.00161 -0.00032
Co19 0.00006 0.00001 -0.00411
Co20 0.00273 0.00150 -0.00731
Co21 -0.00093 0.00077 -0.00461
Co22 0.00991 -0.00094 0.04148
Co23 -0.00237 -0.00116 -0.00355
Co24 -0.00179 0.00338 -0.00179
Pb1 -0.05535 -0.02849 0.06957
Pb2 -0.00122 0.00024 -0.00585

O30 moved by -0.00007 0.00152 -0.01492; energy -168482.925546
O1 -0.00060 -0.00065 -0.00203
O2 -0.00036 0.00051 -0.00198
O3 -0.00008 0.00181 -0.00196
O4 -0.00044 0.00037 -0.00157
O5 0.00158 -0.00174 -0.00109
O6 -0.00019 0.00010 -0.00240
O7 0.00034 0.00063 -0.00272
O8 0.00070 0.00040 -0.00158
O9 -0.00576 -0.00849 -0.01636
O10 -0.00041 0.00001 -0.00061
O11 0.01368 0.00743 -0.01601
O12 -0.00032 -0.00044 -0.00295
O13 -0.00007 0.00125 -0.00002
O14 0.00395 0.00670 0.01511
O15 0.00081 -0.00023 -0.00306
O16 -0.00037 -0.00042 -0.00236
O17 -0.00208 -0.00140 -0.00402
O18 0.00084 -0.00024 -0.00048
O19 0.00067 -0.00114 -0.00306
O20 -0.00042 -0.00015 -0.00199
O21 -0.00588 -0.00076 0.00687
O22 0.00190 0.00059 -0.00145
O23 -0.00406 0.00463 -0.00624
O24 0.00052 0.00114 -0.00342
O25 0.00074 -0.00105 -0.00173
O26 -0.00244 -0.00350 0.01076
O27 -0.00025 0.00042 -0.00188
O28 0.00143 -0.00616 -0.00842
O29 -0.00676 -0.00043 0.00951
O30 -0.06252 -0.03216 0.16451
O31 -0.00199 -0.00015 0.00134
O32 0.00108 -0.00037 -0.00161
O33 0.00169 0.00234 0.01589
O34 -0.00007 -0.00070 0.00020
O35 0.00021 -0.00072 -0.00192
O36 -0.00057 0.00014 -0.00305
O37 0.00157 0.00420 0.00144
O38 0.00123 0.00056 0.00154
Co1 -0.00088 0.00025 -0.00051
Co2 -0.00086 0.00176 0.00306
Co3 0.00092 -0.00083 0.00114
Co4 0.01595 -0.01034 -0.04781
Co5 0.00276 0.00100 0.00172
Co6 -0.00023 0.00029 0.00032
Co7 0.00458 0.00386 -0.00816
Co8 0.00220 0.00114 0.00477
Co9 0.00001 -0.00038 0.00121
Co10 0.00043 0.00895 -0.03209
Co11 -0.00021 0.00001 0.00253
Co12 0.00079 0.00024 0.00475
Co13 -0.00038 -0.00115 0.00254
Co14 -0.00118 -0.00006 0.00388
Co15 -0.00037 0.00109 0.00178
Co16 0.00048 0.00028 0.00555
Co17 -0.00207 0.00037 0.00291
Co18 0.00280 -0.00003 0.00024
Co19 0.00011 0.00011 0.00282
Co20 -0.00214 -0.00087 0.00818
Co21 0.00262 -0.00216 0.00899
Co22 -0.01129 0.00038 -0.03649
Co23 -0.00232 -0.00131 0.00161
Co24 0.00094 0.00083 0.00131
Pb1 0.05128 0.02378 -0.06559
Pb2 -0.00117 0.00039 0.00018

O31 moved by 0.01500 -0.00001 0.00010; energy -168482.924826
O1 -0.00154 -0.00022 -0.00045
O2 -0.00050 -0.00004 0.00079
O3 -0.00084 0.00013 -0.00078
O4 -0.00481 0.00033 -0.00240
O5 0.00139 -0.00180 0.00078
O6 -0.00012 -0.00016 0.00050
O7 0.00062 0.00058 0.00096
O8 0.00132 0.00052 -0.00208
O9 -0.00134 0.00177 0.00047
O10 0.01419 -0.00744 0.02119
O11 0.00088 -0.00022 -0.00005
O12 -0.01475 -0.00975 0.00152
O13 0.00988 0.02552 0.00102
O14 0.00011 0.00048 0.00125
O15 0.00060 0.00003 0.00185
O16 -0.00007 -0.00020 0.00084
O17 0.00115 -0.00007 -0.00053
O18 0.00210 -0.00012 0.00215
O19 0.00043 -0.00144 0.00107
O20 -0.00003 0.00022 0.00157
O21 0.00111 -0.00135 -0.00024
O22 0.00274 0.00237 -0.00020
O23 -0.00065 0.00012 0.00004
O24 0.00562 0.00937 0.01170
O25 -0.01104 -0.00112 0.00135
O26 -0.00044 -0.00019 0.00095
O27 0.00276 -0.00912 -0.00562
O28 -0.00016 0.00045 0.00017
O29 0.00016 0.00068 -0.00018
O30 0.00019 0.00084 0.00093
O31 -0.25770 -0.01910 -0.09420
O32 0.00219 -0.01280 -0.00801
O33 0.00007 0.00020 -0.00066
O34 0.04684 -0.00286 0.00012
O35 -0.00004 -0.00064 0.00046
O36 -0.00063 0.00022 0.00106
O37 -0.00176 -0.00002 0.00108
O38 0.00101 0.00047 0.00399
Co1 -0.00135 0.00094 -0.00402
Co2 0.00001 0.00007 0.00093
Co3 0.09843 -0.01340 0.03017
Co4 0.00066 -0.00012 -0.00077
Co5 0.06061 0.03668 0.02908
Co6 -0.00116 -0.00091 0.00137
Co7 0.00028 -0.00035 -0.00101
Co8 0.00042 0.00036 -0.00139
Co9 0.04758 0.00363 0.00198
Co10 0.00038 -0.00025 0.00082
Co11 0.00064 0.00011 -0.00192
Co12 0.00058 -0.00027 -0.00133
Co13 -0.00129 -0.00179 0.00064
Co14 -0.00083 0.00104 0.00049
Co15 -0.00074 -0.00004 -0.00171
Co16 0.00145 0.00241 -0.00101
Co17 -0.00029 -0.00455 0.00121
Co18 0.00127 -0.00083 -0.00074
Co19 -0.00138 -0.00238 0.00088
Co20 0.00020 0.00036 -0.00122
Co21 0.00094 -0.00057 0.00122
Co22 -0.00115 -0.00083 0.00051
Co23 -0.00522 0.00653 0.00244
Co24 -0.00053 0.00240 -0.00072
Pb1 -0.00063 -0.00161 -0.00003
Pb2 0.00220 -0.00233 0.00175

O31 moved by -0.01500 0.00001 -0.00010; energy -168482.924846
O1 -0.00122 -0.00022 -0.00105
O2 -0.00040 0.00076 -0.00166
O3 -0.00050 0.00046 -0.00128
O4 0.00380 0.00033 0.00130
O5 0.00183 0.00025 -0.00095
O6 -0.00061 0.00003 -0.00103
O7 0.00043 0.00088 -0.00035
O8 0.00111 0.00037 -0.00215
O9 -0.00136 0.00141 -0.00100
O10 -0.01505 0.00655 -0.01983
O11 0.00092 -0.00022 -0.00152
O12 0.01326 0.00942 -0.00332
O13 -0.00957 -0.02415 0.00147
O14 0.00001 0.00029 -0.00022
O15 0.00102 -0.00032 -0.00063
O16 -0.00007 -0.00005 -0.00054
O17 0.00074 -0.00030 -0.00146
O18 0.00128 -0.00130 -0.00115
O19 0.00068 -0.00125 -0.00140
O20 0.00022 0.00031 -0.00018
O21 0.00140 -0.00122 -0.00099
O22 0.00077 -0.00120 -0.00056
O23 -0.00064 0.00022 -0.00155
O24 -0.00463 -0.00693 -0.01247
O25 0.01286 -0.00098 0.00075
O26 -0.00057 -0.00028 -0.00067
O27 -0.00296 0.01008 0.00730
O28 -0.00008 0.00040 -0.00147
O29 0.00023 0.00070 -0.00079
O30 0.00029 0.00082 -0.00048
O31 0.25840 0.01336 0.10075
O32 -0.00003 0.01173 0.00780
O33 0.00015 0.00016 -0.00237
O34 -0.04910 0.00251 0.00174
O35 0.00003 -0.00085 -0.00002
O36 -0.00131 0.00028 -0.00126
O37 -0.00175 0.00043 -0.00025
O38 -0.00009 -0.00012 0.00100
Co1 -0.00179 0.00026 -0.00133
Co2 -0.00034 0.00045 0.00182
Co3 -0.10230 0.01568 -0.03523
Co4 0.00075 0.00061 0.00092
Co5 -0.05141 -0.03164 -0.02804
Co6 -0.00027 0.00094 -0.00473
Co7 -0.00029 -0.00080 0.00059
Co8 0.00036 0.00040 0.00053
Co9 -0.04644 -0.00516 -0.00328
Co10 0.00093 -0.00055 0.00247
Co11 -0.00010 0.00018 0.00015
Co12 0.00043 -0.00027 0.00094
Co13 -0.00087 -0.00151 0.00137
Co14 -0.00029 -0.00060 0.00340
Co15 0.00017 0.00075 0.00111
Co16 -0.00126 -0.00186 0.00016
Co17 -0.00388 0.00569 0.00109
Co18 0.00130 -0.00085 0.00063
Co19 0.00167 0.00257 -0.00219
Co20 0.00036 0.00028 0.00225
Co21 0.00077 -0.00079 0.00318
Co22 -0.00153 -0.00042 0.00288
Co23 0.00059 -0.00876 -0.00408
Co24 -0.00035 0.00185 0.00019
Pb1 -0.00059 -0.00173 0.00227
Pb2 -0.00506 0.00288 -0.00658

O31 moved by -0.00741 0.01304 -0.00005; energy -168482.925026
O1 -0.00135 -0.00022 -0.00071
O2 -0.00062 0.00098 -0.00087
O3 -0.00069 0.00029 -0.00095
O4 0.00831 0.01387 0.01948
O5 0.00277 -0.00081 0.00106
O6 -0.00066 0.00018 -0.00031
O7 0.00040 0.00073 0.00051
O8 0.00126 0.00042 -0.00216
O9 -0.00138 0.00159 -0.00022
O10 -0.01551 0.00005 -0.01866
O11 0.00090 -0.00021 -0.00074
O12 -0.00113 -0.00355 -0.00474
O13 0.01094 0.01710 0.00182
O14 0.00006 0.00039 0.00056
O15 0.00096 -0.00038 0.00048
O16 -0.00015 -0.00006 0.00026
O17 0.00104 -0.00009 -0.00086
O18 0.00120 -0.00175 -0.00015
O19 0.00064 -0.00138 0.00001
O20 -0.00014 0.00051 0.00050
O21 0.00125 -0.00129 -0.00059
O22 0.00676 0.00234 -0.00167
O23 -0.00064 0.00017 -0.00072
O24 0.00527 -0.00482 0.00463
O25 0.00633 0.00639 -0.00662
O26 -0.00052 -0.00024 0.00018
O27 -0.00617 0.00278 0.00644
O28 -0.00012 0.00041 -0.00060
O29 0.00019 0.00069 -0.00046
O30 0.00024 0.00083 0.00027
O31 0.11545 -0.20410 0.00497
O32 -0.00912 0.01775 -0.00400
O33 0.00011 0.00018 -0.00147
O34 -0.02538 -0.00546 0.00323
O35 -0.00003 -0.00108 0.00046
O36 -0.00104 0.00024 -0.00021
O37 -0.00176 0.00020 0.00045
O38 -0.00002 -0.00055 0.00312
Co1 -0.00180 0.00106 -0.00293
Co2 -0.00010 0.00018 0.00136
Co3 -0.07579 0.06209 -0.04138
Co4 0.00070 0.00022 0.00003
Co5 0.00376 0.01159 0.00763
Co6 -0.00122 -0.00085 -0.00225
Co7 0.00002 -0.00056 -0.00026
Co8 0.00039 0.00038 -0.00052
Co9 -0.01544 0.07861 0.03123
Co10 0.00063 -0.00039 0.00159
Co11 0.00054 0.00025 -0.00215
Co12 0.00050 -0.00032 -0.00025
Co13 -0.00107 -0.00165 0.00094
Co14 -0.00045 0.00032 0.00184
Co15 -0.00007 0.00021 -0.00056
Co16 0.00102 -0.00231 -0.00024
Co17 -0.00633 0.00719 -0.00008
Co18 0.00128 -0.00082 -0.00012
Co19 -0.00030 0.00323 -0.00171
Co20 0.00030 0.00039 0.00047
Co21 0.00084 -0.00071 0.00209
Co22 -0.00131 -0.00063 0.00161
Co23 0.00054 -0.01019 0.00341
Co24 -0.00055 0.00219 -0.00030
Pb1 -0.00062 -0.00167 0.00104
Pb2 -0.00303 0.01008 -0.00220

O31 moved by 0.00741 -0.01304 0.00005; energy -168482.924998
O1 -0.00141 -0.00022 -0.00080
O2 -0.00028 -0.00024 -0.00005
O3 -0.00063 0.00030 -0.00111
O4 -0.00858 -0.01331 -0.02034
O5 0.00041 -0.00072 -0.00122
O6 -0.00008 -0.00032 -0.00022
O7 0.00066 0.00073 0.00009
O8 0.00118 0.00048 -0.00207
O9 -0.00132 0.00159 -0.00032
O10 0.01478 -0.00026 0.01963
O11 0.00090 -0.00023 -0.00083
O12 -0.00064 0.00266 0.00249
O13 -0.01173 -0.01585 0.00061
O14 0.00006 0.00037 0.00046
O15 0.00068 0.00008 0.00073
O16 0.00001 -0.00017 0.00003
O17 0.00084 -0.00028 -0.00114
O18 0.00218 0.00032 0.00109
O19 0.00048 -0.00129 -0.00036
O20 0.00035 0.00002 0.00089
O21 0.00126 -0.00128 -0.00064
O22 -0.00301 -0.00112 0.00088
O23 -0.00065 0.00016 -0.00080
O24 -0.00439 0.00751 -0.00497
O25 -0.00460 -0.00854 0.00866
O26 -0.00050 -0.00023 0.00009
O27 0.00599 -0.00156 -0.00456
O28 -0.00012 0.00043 -0.00070
O29 0.00020 0.00069 -0.00051
O30 0.00024 0.00083 0.00017
O31 -0.11172 0.20802 0.00857
O32 0.01149 -0.01880 0.00386
O33 0.00011 0.00018 -0.00158
O34 0.02365 0.00522 -0.00076
O35 0.00000 -0.00041 -0.00004
O36 -0.00092 0.00026 0.00000
O37 -0.00175 0.00021 0.00037
O38 0.00094 0.00092 0.00184
Co1 -0.00137 0.00011 -0.00240
Co2 -0.00023 0.00034 0.00140
Co3 0.07140 -0.05876 0.03576
Co4 0.00070 0.00027 0.00013
Co5 0.00173 -0.01069 -0.00878
Co6 -0.00015 0.00078 -0.00124
Co7 -0.00002 -0.00059 -0.00016
Co8 0.00039 0.00038 -0.00034
Co9 0.01706 -0.08694 -0.03658
Co10 0.00068 -0.00042 0.00170
Co11 -0.00003 0.00006 0.00044
Co12 0.00051 -0.00021 -0.00013
Co13 -0.00108 -0.00165 0.00108
Co14 -0.00064 0.00009 0.00207
Co15 -0.00048 0.00051 -0.00001
Co16 -0.00090 0.00276 -0.00064
Co17 0.00228 -0.00591 0.00252
Co18 0.00129 -0.00086 0.00002
Co19 0.00071 -0.00297 0.00031
Co20 0.00027 0.00025 0.00057
Co21 0.00087 -0.00065 0.00232
Co22 -0.00138 -0.00061 0.00179
Co23 -0.00534 0.00778 -0.00519
Co24 -0.00033 0.00206 -0.00022
Pb1 -0.00060 -0.00166 0.00121
Pb2 0.00063 -0.00965 -0.00311

O31 moved by 0.00007 -0.00152 0.01492; energy -168482.925353
O1 -0.00163 -0.00021 -0.00008
O2 -0.00082 -0.00005 0.00151
O3 -0.00098 -0.00001 -0.00050
O4 0.00104 0.01791 0.01992
O5 0.00242 0.00172 -0.00082
O6 -0.00034 -0.00024 0.00141
O7 0.00059 0.00089 0.00115
O8 0.00148 0.00057 -0.00210
O9 -0.00141 0.00183 0.00091
O10 0.01917 -0.00698 0.02440
O11 0.00088 -0.00021 0.00016
O12 0.00283 -0.00055 -0.01174
O13 0.00206 -0.00359 -0.00821
O14 0.00014 0.00051 0.00154
O15 0.00096 -0.00033 0.00132
O16 0.00010 0.00047 0.00157
O17 0.00141 0.00009 -0.00002
O18 0.00247 -0.00104 0.00303
O19 0.00089 -0.00133 0.00025
O20 0.00029 0.00038 0.00174
O21 0.00108 -0.00137 -0.00006
O22 0.00494 -0.00283 -0.00320
O23 -0.00066 0.00017 0.00027
O24 0.01571 0.00957 0.01464
O25 0.00281 -0.01167 0.01076
O26 -0.00048 -0.00021 0.00117
O27 -0.00354 0.00821 0.00704
O28 -0.00010 0.00043 0.00035
O29 0.00014 0.00068 -0.00006
O30 0.00016 0.00085 0.00121
O31 -0.09440 -0.03198 -0.19791
O32 -0.00310 -0.00484 -0.01082
O33 0.00005 0.00021 -0.00034
O34 0.00249 0.00002 -0.01010
O35 -0.00013 -0.00080 0.00111
O36 -0.00102 0.00059 0.00027
O37 -0.00184 -0.00011 0.00141
O38 -0.00089 -0.00044 0.00063
Co1 -0.00178 0.00003 -0.00329
Co2 0.00011 -0.00027 0.00043
Co3 0.03670 -0.02037 0.07457
Co4 0.00066 -0.00028 -0.00106
Co5 0.01080 0.01661 0.02684
Co6 -0.00080 0.00025 0.00172
Co7 0.00042 -0.00028 -0.00127
Co8 0.00039 0.00036 -0.00168
Co9 0.00087 0.02212 0.06796
Co10 0.00025 -0.00016 0.00052
Co11 0.00108 0.00012 -0.00218
Co12 0.00051 -0.00028 -0.00113
Co13 -0.00143 -0.00184 0.00016
Co14 -0.00037 0.00009 0.00081
Co15 -0.00060 0.00048 -0.00130
Co16 -0.00104 0.00004 -0.00532
Co17 -0.00335 -0.00010 -0.00416
Co18 0.00127 -0.00081 -0.00125
Co19 0.00064 -0.00038 -0.00331
Co20 0.00034 0.00030 -0.00130
Co21 0.00103 -0.00048 0.00055
Co22 -0.00100 -0.00092 -0.00004
Co23 0.00323 0.00301 0.00305
Co24 -0.00089 0.00269 -0.00124
Pb1 -0.00067 -0.00159 -0.00054
Pb2 0.00088 0.00529 0.00064

O31 moved by -0.00007 0.00152 -0.01492; energy -168482.925230
O1 -0.00115 -0.00024 -0.00144
O2 -0.00009 0.00079 -0.00244
O3 -0.00037 0.00060 -0.00155
O4 -0.00169 -0.01653 -0.02052
O5 0.00079 -0.00322 0.00067
O6 -0.00041 0.00011 -0.00197
O7 0.00046 0.00058 -0.00045
O8 0.00097 0.00033 -0.00214
O9 -0.00129 0.00138 -0.00137
O10 -0.01919 0.00641 -0.02301
O11 0.00092 -0.00023 -0.00163
O12 -0.00400 -0.00034 0.01090
O13 -0.00211 0.00488 0.01037
O14 -0.00001 0.00026 -0.00041
O15 0.00068 0.00002 -0.00002
O16 -0.00024 -0.00072 -0.00128
O17 0.00048 -0.00045 -0.00196
O18 0.00093 -0.00038 -0.00203
O19 0.00023 -0.00135 -0.00051
O20 -0.00010 0.00014 -0.00035
O21 0.00139 -0.00121 -0.00112
O22 -0.00141 0.00387 0.00227
O23 -0.00064 0.00015 -0.00167
O24 -0.01524 -0.00743 -0.01588
O25 -0.00128 0.00976 -0.00905
O26 -0.00053 -0.00025 -0.00078
O27 0.00338 -0.00723 -0.00545
O28 -0.00014 0.00042 -0.00153
O29 0.00024 0.00070 -0.00086
O30 0.00032 0.00082 -0.00066
O31 0.09584 0.03236 0.20511
O32 0.00546 0.00416 0.01070
O33 0.00016 0.00015 -0.00257
O34 -0.00358 -0.00047 0.01220
O35 0.00012 -0.00069 -0.00067
O36 -0.00094 -0.00007 -0.00040
O37 -0.00165 0.00049 -0.00050
O38 0.00180 0.00078 0.00427
Co1 -0.00141 0.00114 -0.00206
Co2 -0.00043 0.00081 0.00233
Co3 -0.03863 0.02115 -0.07890
Co4 0.00074 0.00071 0.00109
Co5 -0.00525 -0.01439 -0.02724
Co6 -0.00055 -0.00029 -0.00500
Co7 -0.00038 -0.00084 0.00074
Co8 0.00038 0.00039 0.00068
Co9 -0.00039 -0.02562 -0.07093
Co10 0.00102 -0.00062 0.00265
Co11 -0.00057 0.00020 0.00045
Co12 0.00051 -0.00026 0.00062
Co13 -0.00072 -0.00146 0.00186
Co14 -0.00070 0.00031 0.00305
Co15 0.00005 0.00023 0.00070
Co16 0.00130 0.00048 0.00452
Co17 -0.00078 0.00143 0.00658
Co18 0.00130 -0.00086 0.00111
Co19 -0.00038 0.00055 0.00198
Co20 0.00023 0.00034 0.00212
Co21 0.00067 -0.00089 0.00377
Co22 -0.00168 -0.00036 0.00327
Co23 -0.00768 -0.00536 -0.00457
Co24 0.00003 0.00154 0.00073
Pb1 -0.00054 -0.00173 0.00262
Pb2 -0.00418 -0.00501 -0.00441

O32 moved by 0.01500 -0.00001 0.00010; energy -168482.925075
O1 -0.00138 -0.00019 -0.00078
O2 -0.00277 0.00031 -0.00055
O3 -0.00064 0.00028 -0.00098
O4 0.00213 -0.00286 0.01196
O5 0.00183 -0.00076 -0.00011
O6 -0.00031 0.00028 -0.00055
O7 0.00059 0.00055 0.00030
O8 0.00126 0.00044 -0.00208
O9 -0.00136 0.00160 -0.00030
O10 -0.00340 -0.00012 -0.00065
O11 0.00090 -0.00022 -0.00081
O12 0.00148 0.00606 0.01409
O13 0.02409 0.00231 0.00006
O14 0.00006 0.00038 0.00049
O15 0.00080 -0.00017 0.00064
O16 -0.00062 -0.00034 0.00002
O17 0.00098 -0.00021 -0.00095
O18 0.00186 -0.00064 0.00037
O19 0.00057 -0.00134 -0.00014
O20 0.00053 -0.00033 0.00135
O21 0.00126 -0.00129 -0.00062
O22 0.00508 0.00444 -0.01225
O23 -0.00065 0.00017 -0.00079
O24 -0.00829 0.00156 -0.00107
O25 0.00383 -0.00933 -0.01516
O26 -0.00051 -0.00024 0.00012
O27 -0.01131 -0.00141 0.00350
O28 -0.00012 0.00042 -0.00066
O29 0.00020 0.00069 -0.00049
O30 0.00024 0.00083 0.00021
O31 -0.00020 -0.01113 -0.00316
O32 -0.22790 -0.00289 0.00250
O33 0.00012 0.00018 -0.00155
O34 -0.00126 0.01265 0.00736
O35 0.00048 -0.00065 0.00023
O36 -0.00102 0.00025 -0.00023
O37 -0.00175 0.00023 0.00039
O38 0.00065 -0.00016 0.00272
Co1 -0.00169 0.00054 -0.00237
Co2 -0.00016 0.00037 0.00140
Co3 0.03980 -0.00139 -0.00006
Co4 0.00070 0.00025 0.00010
Co5 0.00131 -0.00098 0.00038
Co6 0.07585 0.02050 -0.03233
Co7 -0.00001 -0.00058 -0.00018
Co8 0.00041 0.00037 -0.00041
Co9 0.07612 -0.01649 0.02665
Co10 0.00066 -0.00040 0.00167
Co11 0.00041 0.00097 -0.00077
Co12 0.00051 -0.00027 -0.00015
Co13 -0.00101 -0.00181 0.00078
Co14 -0.00067 0.00052 0.00157
Co15 -0.00077 0.00052 -0.00034
Co16 0.00397 -0.00002 -0.00034
Co17 -0.00609 0.00096 0.00098
Co18 0.00129 -0.00083 -0.00004
Co19 -0.00324 0.00031 -0.00054
Co20 0.00026 0.00033 0.00057
Co21 0.00083 -0.00073 0.00220
Co22 -0.00134 -0.00062 0.00173
Co23 0.03139 -0.00215 -0.00075
Co24 -0.00020 0.00208 -0.00027
Pb1 -0.00061 -0.00167 0.00115
Pb2 -0.00306 0.00084 -0.00304

O32 moved by -0.01500 0.00001 -0.00010; energy -168482.925043
O1 -0.00139 -0.00026 -0.00074
O2 0.00186 0.00040 -0.00034
O3 -0.00069 0.00031 -0.00109
O4 -0.00295 0.00342 -0.01276
O5 0.00137 -0.00075 -0.00008
O6 -0.00047 -0.00044 -0.00004
O7 0.00047 0.00091 0.00029
O8 0.00117 0.00045 -0.00216
O9 -0.00134 0.00158 -0.00025
O10 0.00252 -0.00018 0.00143
O11 0.00090 -0.00022 -0.00078
O12 -0.00216 -0.00679 -0.01452
O13 -0.02456 -0.00109 0.00236
O14 0.00006 0.00038 0.00051
O15 0.00083 -0.00014 0.00055
O16 0.00046 0.00018 0.00027
O17 0.00090 -0.00016 -0.00105
O18 0.00152 -0.00083 0.00064
O19 0.00056 -0.00134 -0.00022
O20 -0.00031 0.00081 0.00004
O21 0.00125 -0.00128 -0.00061
O22 -0.00138 -0.00342 0.01174
O23 -0.00065 0.00016 -0.00075
O24 0.00894 0.00144 -0.00110
O25 -0.00225 0.00689 0.01677
O26 -0.00050 -0.00023 0.00014
O27 0.01120 0.00223 -0.00145
O28 -0.00012 0.00042 -0.00065
O29 0.00019 0.00069 -0.00048
O30 0.00024 0.00083 0.00022
O31 -0.00240 0.01145 0.00790
O32 0.23015 -0.00375 0.00525
O33 0.00011 0.00018 -0.00151
O34 -0.00024 -0.01282 -0.00447
O35 -0.00048 -0.00083 0.00024
O36 -0.00094 0.00025 0.00000
O37 -0.00175 0.00020 0.00041
O38 0.00027 0.00050 0.00222
Co1 -0.00147 0.00065 -0.00295
Co2 -0.00018 0.00018 0.00137
Co3 -0.03797 0.00098 -0.00152
Co4 0.00070 0.00025 0.00008
Co5 0.00433 0.00295 -0.00119
Co6 -0.07186 -0.01798 0.02548
Co7 0.00000 -0.00058 -0.00021
Co8 0.00037 0.00039 -0.00043
Co9 -0.08049 0.01767 -0.03187
Co10 0.00065 -0.00040 0.00164
Co11 0.00005 -0.00064 -0.00067
Co12 0.00050 -0.00026 -0.00020
Co13 -0.00113 -0.00148 0.00122
Co14 -0.00043 -0.00007 0.00234
Co15 0.00023 0.00019 -0.00023
Co16 -0.00354 0.00060 -0.00067
Co17 0.00203 0.00032 0.00142
Co18 0.00128 -0.00084 -0.00004
Co19 0.00333 -0.00023 -0.00085
Co20 0.00031 0.00031 0.00051
Co21 0.00087 -0.00065 0.00223
Co22 -0.00135 -0.00063 0.00169
Co23 -0.03593 -0.00019 -0.00141
Co24 -0.00066 0.00215 -0.00023
Pb1 -0.00061 -0.00167 0.00112
Pb2 0.00065 -0.00023 -0.00253

O32 moved by -0.00741 0.01304 -0.00005; energy -168482.925179
O1 -0.00141 -0.00025 -0.00070
O2 0.00066 0.00053 0.00078
O3 -0.00069 0.00028 -0.00106
O4 -0.00832 0.00359 -0.01241
O5 0.00145 -0.00120 -0.00029
O6 0.00005 -0.00057 -0.00038
O7 0.00053 0.00072 0.00026
O8 0.00116 0.00039 -0.00221
O9 -0.00135 0.00158 -0.00022
O10 0.00053 0.01365 0.01185
O11 0.00090 -0.00022 -0.00073
O12 0.00539 -0.00715 0.00101
O13 -0.01335 -0.00636 0.00689
O14 0.00006 0.00039 0.00056
O15 0.00076 -0.00020 0.00069
O16 0.00029 0.00057 0.00066
O17 0.00097 -0.00014 -0.00093
O18 0.00137 -0.00039 0.00060
O19 0.00058 -0.00131 -0.00010
O20 -0.00025 0.00029 0.00026
O21 0.00124 -0.00128 -0.00059
O22 0.00644 0.00002 -0.00096
O23 -0.00065 0.00016 -0.00070
O24 0.00494 -0.00882 -0.00327
O25 -0.00632 -0.00174 0.01629
O26 -0.00050 -0.00023 0.00019
O27 0.00693 0.00731 -0.01564
O28 -0.00012 0.00043 -0.00060
O29 0.00019 0.00069 -0.00047
O30 0.00024 0.00083 0.00027
O31 -0.01249 0.01792 0.00233
O32 0.11706 -0.17784 0.01442
O33 0.00011 0.00018 -0.00147
O34 0.00936 0.00609 -0.00444
O35 -0.00031 -0.00035 0.00031
O36 -0.00096 0.00019 0.00003
O37 -0.00175 0.00020 0.00045
O38 0.00059 0.00077 0.00246
Co1 -0.00122 0.00054 -0.00278
Co2 -0.00009 0.00034 0.00135
Co3 -0.02020 0.05216 0.01705
Co4 0.00070 0.00023 0.00003
Co5 0.00517 -0.00109 0.00000
Co6 -0.02150 0.03937 -0.00011
Co7 0.00002 -0.00057 -0.00026
Co8 0.00038 0.00038 -0.00049
Co9 -0.05697 0.05698 -0.03102
Co10 0.00064 -0.00039 0.00159
Co11 -0.00048 -0.00043 -0.00036
Co12 0.00050 -0.00025 -0.00024
Co13 -0.00117 -0.00143 0.00099
Co14 -0.00082 -0.00004 0.00214
Co15 0.00001 0.00061 -0.00021
Co16 -0.00174 0.00413 -0.00112
Co17 -0.00014 -0.00329 0.00057
Co18 0.00130 -0.00083 -0.00010
Co19 0.00172 -0.00313 -0.00097
Co20 0.00030 0.00030 0.00040
Co21 0.00083 -0.00069 0.00215
Co22 -0.00132 -0.00064 0.00162
Co23 -0.01797 0.01189 -0.00355
Co24 -0.00060 0.00215 -0.00011
Pb1 -0.00061 -0.00167 0.00105
Pb2 0.00000 -0.00339 -0.00077

O32 moved by 0.00741 -0.01304 0.00005; energy -168482.925208
O1 -0.00136 -0.00020 -0.00082
O2 -0.00149 0.00022 -0.00175
O3 -0.00064 0.00032 -0.00101
O4 0.00755 -0.00286 0.01167
O5 0.00175 -0.00029 0.00011
O6 -0.00086 0.00040 -0.00022
O7 0.00053 0.00075 0.00033
O8 0.00127 0.00050 -0.00202
O9 -0.00136 0.00159 -0.00034
O10 -0.00135 -0.01398 -0.01082
O11 0.00090 -0.00022 -0.00085
O12 -0.00599 0.00655 -0.00117
O13 0.01311 0.00742 -0.00414
O14 0.00006 0.00037 0.00044
O15 0.00088 -0.00010 0.00048
O16 -0.00045 -0.00076 -0.00038
O17 0.00092 -0.00024 -0.00108
O18 0.00200 -0.00106 0.00040
O19 0.00054 -0.00137 -0.00026
O20 0.00047 0.00020 0.00112
O21 0.00127 -0.00128 -0.00065
O22 -0.00280 0.00107 0.00024
O23 -0.00065 0.00017 -0.00084
O24 -0.00498 0.01099 0.00122
O25 0.00787 -0.00028 -0.01438
O26 -0.00052 -0.00024 0.00006
O27 -0.00705 -0.00622 0.01732
O28 -0.00012 0.00042 -0.00072
O29 0.00020 0.00069 -0.00051
O30 0.00024 0.00083 0.00016
O31 0.00986 -0.01766 0.00214
O32 -0.10964 0.17874 -0.00752
O33 0.00012 0.00018 -0.00160
O34 -0.01063 -0.00651 0.00701
O35 0.00031 -0.00113 0.00015
O36 -0.00099 0.00032 -0.00025
O37 -0.00175 0.00022 0.00036
O38 0.00032 -0.00044 0.00247
Co1 -0.00195 0.00066 -0.00255
Co2 -0.00026 0.00020 0.00142
Co3 0.02254 -0.05777 -0.02137
Co4 0.00071 0.00028 0.00015
Co5 0.00021 0.00307 -0.00087
Co6 0.01979 -0.03961 -0.00329
Co7 -0.00003 -0.00059 -0.00014
Co8 0.00039 0.00038 -0.00035
Co9 0.05316 -0.05492 0.02596
Co10 0.00068 -0.00041 0.00173
Co11 0.00094 0.00072 -0.00108
Co12 0.00051 -0.00028 -0.00011
Co13 -0.00096 -0.00187 0.00102
Co14 -0.00028 0.00048 0.00177
Co15 -0.00056 0.00008 -0.00036
Co16 0.00212 -0.00357 0.00014
Co17 -0.00392 0.00459 0.00182
Co18 0.00127 -0.00085 0.00002
Co19 -0.00155 0.00324 -0.00040
Co20 0.00027 0.00034 0.00068
Co21 0.00087 -0.00068 0.00228
Co22 -0.00137 -0.00060 0.00181
Co23 0.01324 -0.01449 0.00138
Co24 -0.00026 0.00208 -0.00040
Pb1 -0.00061 -0.00167 0.00123
Pb2 -0.00240 0.00406 -0.00487

O32 moved by 0.00007 -0.00152 0.01492; energy -168482.924699
O1 -0.00177 -0.00031 0.00002
O2 -0.00052 -0.00048 0.00718
O3 -0.00113 -0.00010 -0.00032
O4 0.01734 -0.01172 0.01295
O5 0.00175 0.00001 0.00031
O6 -0.00071 -0.00019 0.00136
O7 0.00062 0.00054 0.00169
O8 0.00164 0.00059 -0.00213
O9 -0.00138 0.00197 0.00148
O10 -0.00108 0.02417 0.00809
O11 0.00087 -0.00022 0.00081
O12 0.00738 0.00854 0.01592
O13 -0.00153 0.01331 -0.01089
O14 0.00019 0.00060 0.00218
O15 0.00034 -0.00008 0.00288
O16 0.00013 -0.00015 0.00188
O17 0.00164 0.00017 0.00030
O18 0.00261 -0.00122 0.00235
O19 0.00069 -0.00146 0.00169
O20 0.00050 0.00034 0.00261
O21 0.00095 -0.00142 0.00026
O22 -0.01610 -0.01276 0.01250
O23 -0.00068 0.00012 0.00104
O24 -0.00001 0.00021 -0.02890
O25 -0.00957 0.00471 0.01623
O26 -0.00043 -0.00018 0.00192
O27 0.00070 -0.01195 0.01922
O28 -0.00012 0.00046 0.00114
O29 0.00011 0.00067 0.00020
O30 0.00013 0.00086 0.00183
O31 -0.00779 -0.01023 -0.00908
O32 0.00073 0.03114 -0.27663
O33 0.00001 0.00022 0.00042
O34 0.00863 -0.00599 -0.00933
O35 -0.00026 -0.00091 0.00232
O36 -0.00093 -0.00018 0.00192
O37 -0.00180 -0.00029 0.00195
O38 -0.00034 -0.00056 0.00434
Co1 -0.00041 0.00069 -0.00510
Co2 0.00008 -0.00025 0.00020
Co3 0.00229 0.00789 0.06035
Co4 0.00061 -0.00060 -0.00182
Co5 0.00146 -0.00098 0.01337
Co6 -0.02504 -0.01793 0.07452
Co7 0.00068 -0.00008 -0.00201
Co8 0.00043 0.00035 -0.00266
Co9 0.02576 -0.01824 0.07708
Co10 0.00000 -0.00004 -0.00022
Co11 0.00069 0.00040 -0.00358
Co12 0.00055 -0.00019 -0.00216
Co13 -0.00132 -0.00190 -0.00022
Co14 -0.00193 0.00017 -0.00045
Co15 -0.00011 0.00129 -0.00295
Co16 0.00023 0.00017 -0.00724
Co17 -0.00313 -0.00200 -0.00618
Co18 0.00127 -0.00079 -0.00171
Co19 -0.00005 0.00032 -0.00088
Co20 0.00024 0.00027 -0.00309
Co21 0.00101 -0.00044 -0.00017
Co22 -0.00086 -0.00109 -0.00105
Co23 -0.00173 -0.00424 0.02493
Co24 -0.00080 0.00265 -0.00151
Pb1 -0.00067 -0.00154 -0.00154
Pb2 0.00006 0.00785 0.00243

O32 moved by -0.00007 0.00152 -0.01492; energy -168482.924669
O1 -0.00101 -0.00014 -0.00152
O2 -0.00040 0.00122 -0.00785
O3 -0.00021 0.00068 -0.00172
O4 -0.01757 0.01201 -0.01360
O5 0.00145 -0.00151 -0.00047
O6 -0.00008 0.00003 -0.00191
O7 0.00043 0.00092 -0.00103
O8 0.00081 0.00031 -0.00211
O9 -0.00132 0.00123 -0.00196
O10 0.00017 -0.02392 -0.00715
O11 0.00093 -0.00022 -0.00232
O12 -0.00854 -0.00954 -0.01679
O13 0.00116 -0.01226 0.01349
O14 -0.00006 0.00017 -0.00110
O15 0.00130 -0.00023 -0.00161
O16 -0.00028 -0.00004 -0.00155
O17 0.00026 -0.00053 -0.00226
O18 0.00078 -0.00024 -0.00128
O19 0.00043 -0.00123 -0.00197
O20 -0.00027 0.00016 -0.00117
O21 0.00154 -0.00116 -0.00146
O22 0.01938 0.01357 -0.01286
O23 -0.00061 0.00020 -0.00250
O24 0.00054 0.00231 0.02795
O25 0.01163 -0.00716 -0.01489
O26 -0.00058 -0.00029 -0.00158
O27 -0.00084 0.01349 -0.01796
O28 -0.00012 0.00039 -0.00238
O29 0.00028 0.00071 -0.00115
O30 0.00035 0.00080 -0.00132
O31 0.00529 0.01065 0.01362
O32 0.00185 -0.03417 0.27740
O33 0.00021 0.00014 -0.00339
O34 -0.01020 0.00565 0.01203
O35 0.00025 -0.00058 -0.00183
O36 -0.00103 0.00069 -0.00207
O37 -0.00171 0.00069 -0.00107
O38 0.00123 0.00089 0.00068
Co1 -0.00273 0.00051 -0.00031
Co2 -0.00041 0.00079 0.00254
Co3 -0.00046 -0.00975 -0.06330
Co4 0.00079 0.00106 0.00191
Co5 0.00402 0.00289 -0.01374
Co6 0.02602 0.01931 -0.08026
Co7 -0.00066 -0.00106 0.00153
Co8 0.00034 0.00041 0.00172
Co9 -0.02726 0.01839 -0.08122
Co10 0.00129 -0.00075 0.00345
Co11 -0.00021 -0.00009 0.00205
Co12 0.00047 -0.00034 0.00170
Co13 -0.00083 -0.00140 0.00221
Co14 0.00082 0.00027 0.00428
Co15 -0.00043 -0.00059 0.00229
Co16 0.00020 0.00038 0.00619
Co17 -0.00098 0.00324 0.00840
Co18 0.00130 -0.00088 0.00157
Co19 0.00016 -0.00019 -0.00054
Co20 0.00032 0.00037 0.00401
Co21 0.00070 -0.00093 0.00452
Co22 -0.00182 -0.00017 0.00435
Co23 -0.00296 0.00206 -0.02154
Co24 -0.00007 0.00159 0.00098
Pb1 -0.00055 -0.00179 0.00369
Pb2 -0.00244 -0.00707 -0.00778

O33 moved by 0.01500 -0.00001 0.00010; energy -168482.925321
O1 -0.00117 -0.00054 0.00009
O2 -0.00043 0.00037 -0.00049
O3 -0.00128 0.00023 0.00073
O4 -0.00038 0.00032 -0.00055
O5 0.00160 -0.00084 -0.00018
O6 -0.00048 -0.00003 -0.00025
O7 0.00046 0.00061 -0.00041
O8 0.00141 0.00065 -0.00183
O9 -0.00603 0.00183 0.00409
O10 -0.00043 -0.00018 0.00037
O11 0.00899 -0.00892 0.01439
O12 -0.00042 -0.00051 -0.00042
O13 -0.00010 0.00062 0.00119
O14 0.00763 -0.02116 0.00378
O15 0.00057 -0.00021 0.00065
O16 -0.00027 -0.00009 0.00016
O17 0.00076 -0.00059 -0.00060
O18 0.00161 -0.00071 0.00044
O19 0.00041 -0.00079 -0.00030
O20 0.00005 -0.00007 0.00049
O21 -0.00932 -0.00170 -0.00160
O22 0.00186 0.00056 -0.00039
O23 0.00254 0.00996 -0.00981
O24 0.00044 0.00106 -0.00061
O25 0.00085 -0.00105 0.00084
O26 -0.00695 -0.00152 -0.00155
O27 -0.00016 0.00058 0.00073
O28 -0.01532 0.00590 -0.00609
O29 0.00081 0.01904 -0.01064
O30 0.04771 0.00293 -0.00173
O31 -0.00134 0.00028 0.00230
O32 0.00107 -0.00031 -0.00012
O33 -0.19358 0.01698 -0.02866
O34 -0.00067 -0.00031 0.00119
O35 0.00058 -0.00033 -0.00018
O36 -0.00068 0.00030 -0.00001
O37 -0.00258 0.00111 0.00229
O38 0.00049 0.00022 0.00241
Co1 -0.00165 0.00064 -0.00254
Co2 -0.00021 0.00042 0.00134
Co3 0.00090 -0.00036 -0.00064
Co4 0.05784 0.00694 0.03480
Co5 0.00272 0.00099 -0.00032
Co6 -0.00064 0.00000 -0.00159
Co7 0.04683 0.00127 0.00455
Co8 -0.00035 0.00266 0.00283
Co9 0.00042 -0.00069 -0.00064
Co10 -0.00076 -0.00408 0.00415
Co11 0.00013 0.00013 -0.00073
Co12 0.00088 -0.00034 -0.00107
Co13 -0.00143 -0.00153 0.00035
Co14 -0.00044 0.00025 0.00203
Co15 -0.00024 0.00023 -0.00012
Co16 0.00027 0.00025 -0.00027
Co17 -0.00204 0.00063 0.00124
Co18 0.00174 0.00361 -0.00238
Co19 0.00013 0.00008 -0.00040
Co20 0.00103 -0.00195 0.00218
Co21 0.00303 -0.00039 0.00095
Co22 0.03562 -0.02111 -0.02807
Co23 -0.00235 -0.00124 -0.00082
Co24 -0.00057 0.00198 -0.00036
Pb1 0.02213 -0.01245 0.01852
Pb2 -0.00119 0.00034 -0.00266

O33 moved by -0.01500 0.00001 -0.00010; energy -168482.925297
O1 -0.00161 0.00009 -0.00159
O2 -0.00048 0.00039 -0.00039
O3 -0.00006 0.00036 -0.00278
O4 -0.00037 0.00031 -0.00041
O5 0.00160 -0.00067 -0.00001
O6 -0.00028 -0.00011 -0.00032
O7 0.00060 0.00085 0.00101
O8 0.00104 0.00025 -0.00241
O9 0.00325 0.00137 -0.00454
O10 -0.00043 -0.00020 0.00047
O11 -0.00712 0.00875 -0.01632
O12 -0.00035 -0.00047 -0.00021
O13 -0.00010 0.00054 0.00131
O14 -0.00753 0.02217 -0.00286
O15 0.00105 -0.00012 0.00053
O16 0.00012 -0.00012 0.00014
O17 0.00112 0.00022 -0.00138
O18 0.00176 -0.00074 0.00056
O19 0.00071 -0.00190 -0.00004
O20 0.00015 0.00056 0.00090
O21 0.01171 -0.00097 0.00036
O22 0.00186 0.00054 -0.00027
O23 -0.00382 -0.00950 0.00807
O24 0.00040 0.00106 -0.00035
O25 0.00080 -0.00101 0.00113
O26 0.00608 0.00115 0.00195
O27 -0.00011 0.00050 0.00106
O28 0.01514 -0.00521 0.00441
O29 -0.00049 -0.01779 0.00978
O30 -0.04735 -0.00144 0.00192
O31 -0.00127 0.00032 0.00239
O32 0.00106 -0.00031 0.00006
O33 0.19724 -0.01485 0.02464
O34 -0.00073 -0.00026 0.00129
O35 -0.00058 -0.00114 0.00062
O36 -0.00127 0.00021 -0.00021
O37 -0.00099 -0.00063 -0.00153
O38 0.00043 0.00011 0.00251
Co1 -0.00149 0.00053 -0.00279
Co2 -0.00013 0.00012 0.00143
Co3 0.00090 -0.00030 -0.00081
Co4 -0.06006 -0.00819 -0.03689
Co5 0.00273 0.00100 -0.00055
Co6 -0.00072 -0.00003 -0.00181
Co7 -0.04692 -0.00248 -0.00457
Co8 0.00117 -0.00191 -0.00364
Co9 0.00048 -0.00072 -0.00083
Co10 0.00209 0.00319 -0.00073
Co11 0.00036 0.00017 -0.00087
Co12 0.00014 -0.00018 0.00069
Co13 -0.00072 -0.00177 0.00165
Co14 -0.00067 0.00017 0.00187
Co15 -0.00031 0.00049 -0.00046
Co16 0.00009 0.00031 -0.00058
Co17 -0.00205 0.00067 0.00107
Co18 0.00086 -0.00522 0.00225
Co19 0.00005 0.00004 -0.00096
Co20 -0.00053 0.00257 -0.00113
Co21 -0.00127 -0.00094 0.00345
Co22 -0.03925 0.02087 0.03345
Co23 -0.00234 -0.00123 -0.00110
Co24 -0.00030 0.00226 -0.00016
Pb1 -0.02202 0.00787 -0.01448
Pb2 -0.00119 0.00033 -0.00299

O33 moved by -0.00741 0.01304 -0.00005; energy -168482.925104
O1 -0.00156 0.00026 -0.00209
O2 -0.00047 0.00033 -0.00040
O3 0.00044 0.00046 -0.00364
O4 -0.00037 0.00031 -0.00042
O5 0.00160 -0.00069 -0.00002
O6 -0.00025 -0.00013 -0.00042
O7 0.00039 0.00061 0.00059
O8 0.00088 0.00014 -0.00260
O9 0.00379 -0.00035 -0.00518
O10 -0.00043 -0.00019 0.00048
O11 -0.01120 -0.00148 -0.01504
O12 -0.00033 -0.00047 -0.00022
O13 -0.00010 0.00054 0.00131
O14 -0.02202 0.03670 -0.00128
O15 0.00147 0.00004 0.00101
O16 0.00020 -0.00009 0.00005
O17 0.00109 0.00029 -0.00128
O18 0.00175 -0.00080 0.00057
O19 0.00085 -0.00140 -0.00042
O20 0.00021 0.00072 0.00096
O21 0.00829 -0.00361 -0.01960
O22 0.00185 0.00054 -0.00027
O23 0.00131 -0.00878 0.00310
O24 0.00039 0.00106 -0.00036
O25 0.00079 -0.00101 0.00113
O26 0.00448 0.00668 0.00760
O27 -0.00010 0.00048 0.00106
O28 0.01111 -0.00506 -0.00198
O29 0.01427 0.01077 0.00826
O30 -0.02081 -0.00690 -0.00150
O31 -0.00127 0.00032 0.00239
O32 0.00106 -0.00031 0.00005
O33 0.11008 -0.19447 0.06750
O34 -0.00073 -0.00026 0.00129
O35 -0.00075 -0.00125 0.00069
O36 -0.00098 0.00041 0.00003
O37 -0.00021 0.00227 0.00027
O38 0.00040 0.00013 0.00252
Co1 -0.00151 0.00064 -0.00274
Co2 -0.00014 -0.00001 0.00150
Co3 0.00090 -0.00030 -0.00081
Co4 -0.02031 0.02937 -0.00960
Co5 0.00273 0.00100 -0.00055
Co6 -0.00072 -0.00003 -0.00181
Co7 -0.02405 0.08987 -0.04858
Co8 0.00371 0.00055 -0.00331
Co9 0.00048 -0.00072 -0.00083
Co10 -0.00031 -0.00104 -0.00015
Co11 0.00041 0.00016 -0.00084
Co12 -0.00001 -0.00044 0.00072
Co13 -0.00062 -0.00176 0.00207
Co14 -0.00063 0.00032 0.00181
Co15 -0.00029 0.00035 -0.00043
Co16 0.00004 0.00034 -0.00054
Co17 -0.00205 0.00066 0.00106
Co18 -0.00030 -0.00740 0.00190
Co19 0.00004 0.00004 -0.00098
Co20 -0.00265 0.00116 -0.00102
Co21 -0.00143 -0.00072 0.00346
Co22 -0.03610 0.03653 0.03476
Co23 -0.00234 -0.00123 -0.00109
Co24 -0.00032 0.00232 -0.00006
Pb1 -0.01840 0.01415 -0.01514
Pb2 -0.00119 0.00033 -0.00298

O33 moved by 0.00741 -0.01304 0.00005; energy -168482.925133
O1 -0.00122 -0.00073 0.00057
O2 -0.00044 0.00042 -0.00048
O3 -0.00179 0.00013 0.00159
O4 -0.00038 0.00032 -0.00054
O5 0.00160 -0.00081 -0.00017
O6 -0.00051 -0.00001 -0.00015
O7 0.00066 0.00086 0.00001
O8 0.00158 0.00077 -0.00164
O9 -0.00662 0.00353 0.00474
O10 -0.00043 -0.00018 0.00037
O11 0.01299 0.00091 0.01334
O12 -0.00043 -0.00052 -0.00041
O13 -0.00011 0.00061 0.00119
O14 0.02221 -0.03575 0.00178
O15 0.00015 -0.00036 0.00020
O16 -0.00034 -0.00012 0.00025
O17 0.00078 -0.00067 -0.00071
O18 0.00163 -0.00066 0.00043
O19 0.00029 -0.00128 0.00005
O20 -0.00001 -0.00021 0.00043
O21 -0.00606 0.00118 0.01847
O22 0.00187 0.00056 -0.00039
O23 -0.00270 0.00895 -0.00432
O24 0.00045 0.00106 -0.00061
O25 0.00086 -0.00105 0.00083
O26 -0.00555 -0.00729 -0.00748
O27 -0.00017 0.00060 0.00073
O28 -0.01115 0.00653 -0.00021
O29 -0.01389 -0.00935 -0.00922
O30 0.02137 0.00851 0.00182
O31 -0.00134 0.00028 0.00230
O32 0.00107 -0.00031 -0.00011
O33 -0.10967 0.18866 -0.07051
O34 -0.00067 -0.00030 0.00119
O35 0.00075 -0.00023 -0.00025
O36 -0.00098 0.00008 -0.00022
O37 -0.00332 -0.00171 0.00051
O38 0.00051 0.00021 0.00241
Co1 -0.00164 0.00054 -0.00259
Co2 -0.00021 0.00055 0.00127
Co3 0.00090 -0.00036 -0.00064
Co4 0.02174 -0.02927 0.00991
Co5 0.00273 0.00099 -0.00032
Co6 -0.00064 0.00000 -0.00159
Co7 0.02345 -0.08508 0.04472
Co8 -0.00285 0.00013 0.00249
Co9 0.00042 -0.00069 -0.00064
Co10 0.00174 0.00023 0.00353
Co11 0.00008 0.00013 -0.00077
Co12 0.00104 -0.00011 -0.00115
Co13 -0.00152 -0.00154 -0.00007
Co14 -0.00048 0.00011 0.00209
Co15 -0.00026 0.00036 -0.00016
Co16 0.00032 0.00023 -0.00031
Co17 -0.00204 0.00064 0.00125
Co18 0.00288 0.00580 -0.00202
Co19 0.00013 0.00008 -0.00038
Co20 0.00315 -0.00037 0.00206
Co21 0.00320 -0.00062 0.00094
Co22 0.03198 -0.03684 -0.02901
Co23 -0.00235 -0.00124 -0.00084
Co24 -0.00053 0.00191 -0.00045
Pb1 0.01904 -0.01862 0.01956
Pb2 -0.00119 0.00034 -0.00267

O33 moved by 0.00007 -0.00152 0.01492; energy -168482.924787
O1 -0.00106 -0.00103 0.00016
O2 -0.00047 0.00023 0.00150
O3 -0.00203 0.00122 0.00022
O4 -0.00033 0.00029 0.00085
O5 0.00167 0.00050 0.00126
O6 -0.00060 -0.00015 0.00248
O7 0.00048 0.00095 0.00418
O8 0.00189 0.00060 -0.00210
O9 0.00246 0.00175 -0.00605
O10 -0.00044 -0.00045 0.00168
O11 0.02009 -0.00780 0.01972
O12 -0.00041 -0.00050 0.00267
O13 -0.00014 -0.00027 0.00269
O14 0.00230 -0.00009 -0.01723
O15 0.00102 -0.00013 0.00437
O16 0.00078 -0.00016 0.00306
O17 0.00073 -0.00018 -0.00061
O18 0.00271 -0.00128 0.00178
O19 0.00048 -0.00177 0.00365
O20 0.00057 0.00106 0.00360
O21 -0.00637 -0.02058 0.04867
O22 0.00182 0.00053 0.00104
O23 -0.00544 -0.00721 0.00821
O24 0.00029 0.00095 0.00294
O25 0.00089 -0.00098 0.00414
O26 0.00195 0.00645 0.00827
O27 0.00002 0.00062 0.00413
O28 -0.00078 -0.00065 -0.01021
O29 -0.01067 0.00602 -0.01767
O30 0.00177 -0.00013 -0.01731
O31 -0.00046 0.00084 0.00345
O32 0.00103 -0.00025 0.00185
O33 -0.02574 0.08357 -0.25149
O34 -0.00145 0.00024 0.00240
O35 -0.00109 -0.00143 0.00316
O36 -0.00131 0.00040 0.00442
O37 -0.00130 0.00207 -0.00417
O38 -0.00048 -0.00028 0.00373
Co1 -0.00246 0.00077 -0.00526
Co2 0.00068 0.00021 -0.00036
Co3 0.00089 0.00023 -0.00287
Co4 0.01468 -0.00106 0.05451
Co5 0.00270 0.00101 -0.00305
Co6 -0.00121 -0.00036 -0.00404
Co7 0.00143 -0.05138 0.07891
Co8 0.00093 -0.00004 -0.00732
Co9 0.00096 -0.00105 -0.00297
Co10 0.00629 -0.00336 0.01053
Co11 0.00077 0.00045 -0.00456
Co12 0.00131 -0.00031 -0.00596
Co13 -0.00150 -0.00198 -0.00067
Co14 0.00031 0.00065 -0.00069
Co15 -0.00042 -0.00057 -0.00291
Co16 -0.00014 0.00023 -0.00716
Co17 -0.00198 0.00099 -0.00100
Co18 0.00548 0.00244 0.00072
Co19 -0.00003 -0.00001 -0.00489
Co20 -0.00110 0.00135 -0.00950
Co21 -0.00337 -0.00334 0.00177
Co22 -0.02238 0.00773 0.05550
Co23 -0.00236 -0.00114 -0.00410
Co24 -0.00022 0.00269 -0.00178
Pb1 0.01968 -0.01733 0.05021
Pb2 -0.00124 0.00017 -0.00649

O33 moved by -0.00007 0.00152 -0.01492; energy -168482.924893
O1 -0.00172 0.00054 -0.00173
O2 -0.00044 0.00052 -0.00233
O3 0.00064 -0.00060 -0.00232
O4 -0.00044 0.00037 -0.00181
O5 0.00153 -0.00198 -0.00134
O6 -0.00015 0.00003 -0.00316
O7 0.00058 0.00052 -0.00341
O8 0.00059 0.00033 -0.00215
O9 -0.00560 0.00164 0.00601
O10 -0.00041 0.00006 -0.00084
O11 -0.01892 0.00765 -0.02180
O12 -0.00035 -0.00047 -0.00344
O13 -0.00006 0.00140 -0.00029
O14 -0.00203 0.00061 0.01800
O15 0.00062 -0.00019 -0.00301
O16 -0.00092 -0.00009 -0.00289
O17 0.00108 -0.00022 -0.00148
O18 0.00066 -0.00017 -0.00068
O19 0.00064 -0.00092 -0.00385
O20 -0.00039 -0.00053 -0.00233
O21 0.00852 0.01713 -0.04776
O22 0.00191 0.00060 -0.00170
O23 0.00406 0.00777 -0.00956
O24 0.00055 0.00117 -0.00406
O25 0.00075 -0.00109 -0.00232
O26 -0.00306 -0.00701 -0.00787
O27 -0.00029 0.00045 -0.00248
O28 0.00033 0.00195 0.00886
O29 0.01145 -0.00490 0.01719
O30 -0.00100 0.00195 0.01748
O31 -0.00214 -0.00025 0.00114
O32 0.00110 -0.00038 -0.00196
O33 0.02874 -0.08745 0.24839
O34 0.00006 -0.00080 -0.00001
O35 0.00109 -0.00006 -0.00281
O36 -0.00064 0.00010 -0.00447
O37 -0.00224 -0.00141 0.00505
O38 0.00140 0.00062 0.00129
Co1 -0.00073 0.00042 -0.00018
Co2 -0.00101 0.00041 0.00318
Co3 0.00092 -0.00093 0.00153
Co4 -0.01477 0.00119 -0.05621
Co5 0.00276 0.00100 0.00220
Co6 -0.00013 0.00037 0.00075
Co7 -0.00185 0.05469 -0.08282
Co8 -0.00005 0.00073 0.00628
Co9 -0.00009 -0.00032 0.00161
Co10 -0.00496 0.00252 -0.00728
Co11 -0.00029 -0.00016 0.00313
Co12 -0.00030 -0.00022 0.00532
Co13 -0.00063 -0.00130 0.00275
Co14 -0.00137 -0.00021 0.00447
Co15 -0.00014 0.00125 0.00222
Co16 0.00050 0.00034 0.00661
Co17 -0.00210 0.00032 0.00330
Co18 -0.00285 -0.00400 -0.00077
Co19 0.00021 0.00013 0.00371
Co20 0.00158 -0.00063 0.01022
Co21 0.00507 0.00196 0.00264
Co22 0.01800 -0.00794 -0.05005
Co23 -0.00233 -0.00132 0.00218
Co24 -0.00058 0.00146 0.00136
Pb1 -0.01914 0.01288 -0.04654
Pb2 -0.00116 0.00041 0.00084

O34 moved by 0.01500 -0.00001 0.00010; energy -168482.924873
O1 -0.00130 -0.00022 -0.00101
O2 -0.00038 0.00087 -0.00113
O3 -0.00054 0.00040 -0.00129
O4 -0.00130 -0.00077 -0.00021
O5 0.00155 0.00031 -0.00114
O6 -0.00060 0.00009 -0.00073
O7 0.00065 0.00100 -0.00037
O8 0.00104 0.00044 -0.00207
O9 -0.00133 0.00145 -0.00092
O10 0.01416 0.00768 -0.01584
O11 0.00092 -0.00022 -0.00142
O12 -0.01207 0.00129 -0.00156
O13 0.00828 -0.02350 -0.00057
O14 0.00001 0.00029 -0.00014
O15 0.00100 0.00007 -0.00034
O16 -0.00037 0.00020 -0.00050
O17 0.00065 -0.00034 -0.00150
O18 0.00256 -0.00074 -0.00099
O19 0.00041 -0.00128 -0.00120
O20 0.00026 0.00035 0.00005
O21 0.00138 -0.00123 -0.00095
O22 -0.00498 -0.00059 0.00200
O23 -0.00063 0.00021 -0.00148
O24 0.00803 -0.00601 -0.01662
O25 -0.01600 0.00808 -0.00051
O26 -0.00054 -0.00026 -0.00058
O27 0.00466 0.00943 0.00923
O28 -0.00009 0.00041 -0.00135
O29 0.00023 0.00070 -0.00075
O30 0.00028 0.00082 -0.00041
O31 0.04718 -0.00044 0.00473
O32 0.00053 0.01060 0.01043
O33 0.00015 0.00016 -0.00228
O34 -0.25398 0.01809 0.09118
O35 0.00006 -0.00097 -0.00031
O36 -0.00089 0.00020 -0.00118
O37 -0.00175 0.00039 -0.00016
O38 0.00134 -0.00095 0.00080
Co1 -0.00175 -0.00016 -0.00124
Co2 -0.00027 0.00048 0.00174
Co3 0.09671 0.01287 -0.03122
Co4 0.00073 0.00057 0.00082
Co5 0.06072 -0.03242 -0.02747
Co6 0.05093 -0.00354 -0.00233
Co7 -0.00027 -0.00077 0.00050
Co8 0.00039 0.00040 0.00045
Co9 -0.00008 0.00063 -0.00442
Co10 0.00091 -0.00054 0.00239
Co11 0.00067 -0.00036 0.00088
Co12 0.00055 -0.00031 0.00083
Co13 -0.00092 -0.00159 0.00145
Co14 -0.00060 -0.00005 0.00331
Co15 -0.00136 0.00050 0.00089
Co16 0.00119 -0.00222 -0.00012
Co17 -0.00031 0.00561 0.00154
Co18 0.00129 -0.00087 0.00058
Co19 -0.00062 0.00253 -0.00143
Co20 0.00016 0.00033 0.00204
Co21 0.00080 -0.00075 0.00311
Co22 -0.00154 -0.00044 0.00277
Co23 -0.00349 -0.01006 -0.00564
Co24 -0.00019 0.00193 0.00000
Pb1 -0.00059 -0.00171 0.00215
Pb2 -0.00159 0.00388 -0.01049

O34 moved by -0.01500 0.00001 -0.00010; energy -168482.924913
O1 -0.00147 -0.00022 -0.00051
O2 -0.00052 -0.00017 0.00031
O3 -0.00079 0.00019 -0.00077
O4 0.00097 0.00138 -0.00094
O5 0.00163 -0.00186 0.00096
O6 -0.00017 -0.00021 0.00015
O7 0.00041 0.00045 0.00097
O8 0.00139 0.00045 -0.00217
O9 -0.00137 0.00173 0.00038
O10 -0.01513 -0.00878 0.01728
O11 0.00089 -0.00023 -0.00015
O12 0.01088 -0.00222 0.00088
O13 -0.00909 0.02525 0.00298
O14 0.00011 0.00047 0.00116
O15 0.00063 -0.00038 0.00156
O16 0.00022 -0.00045 0.00079
O17 0.00124 -0.00003 -0.00050
O18 0.00080 -0.00071 0.00206
O19 0.00072 -0.00139 0.00086
O20 -0.00009 0.00016 0.00137
O21 0.00112 -0.00134 -0.00028
O22 0.00909 0.00179 -0.00278
O23 -0.00066 0.00012 -0.00004
O24 -0.00738 0.00850 0.01586
O25 0.01820 -0.00950 0.00155
O26 -0.00048 -0.00021 0.00086
O27 -0.00497 -0.00854 -0.00760
O28 -0.00015 0.00044 0.00005
O29 0.00016 0.00068 -0.00022
O30 0.00020 0.00085 0.00085
O31 -0.04871 0.00145 -0.00059
O32 0.00163 -0.01174 -0.01066
O33 0.00007 0.00019 -0.00077
O34 0.24941 -0.02450 -0.08724
O35 -0.00005 -0.00052 0.00073
O36 -0.00108 0.00030 0.00097
O37 -0.00176 0.00003 0.00099
O38 -0.00045 0.00137 0.00416
Co1 -0.00138 0.00135 -0.00413
Co2 -0.00006 0.00006 0.00103
Co3 -0.08952 -0.01084 0.02662
Co4 0.00067 -0.00008 -0.00066
Co5 -0.05880 0.03685 0.02837
Co6 -0.05250 0.00332 -0.00083
Co7 0.00026 -0.00039 -0.00092
Co8 0.00039 0.00036 -0.00130
Co9 0.00098 -0.00200 0.00306
Co10 0.00040 -0.00027 0.00091
Co11 -0.00018 0.00066 -0.00263
Co12 0.00046 -0.00022 -0.00121
Co13 -0.00123 -0.00172 0.00056
Co14 -0.00051 0.00048 0.00056
Co15 0.00086 0.00023 -0.00148
Co16 -0.00073 0.00281 -0.00070
Co17 -0.00368 -0.00459 0.00070
Co18 0.00128 -0.00081 -0.00068
Co19 0.00071 -0.00235 0.00016
Co20 0.00041 0.00031 -0.00100
Co21 0.00091 -0.00061 0.00130
Co22 -0.00115 -0.00080 0.00063
Co23 -0.00149 0.00811 0.00401
Co24 -0.00067 0.00232 -0.00052
Pb1 -0.00063 -0.00162 0.00009
Pb2 -0.00015 -0.00339 0.00555

O34 moved by -0.00741 0.01304 -0.00005; energy -168482.924689
O1 -0.00152 -0.00016 -0.00045
O2 0.00005 0.00037 0.00144
O3 -0.00081 0.00014 -0.00083
O4 -0.00329 0.00222 -0.00200
O5 0.00054 -0.00173 0.00190
O6 -0.00007 -0.00002 0.00025
O7 0.00044 0.00055 0.00099
O8 0.00135 0.00058 -0.00205
O9 -0.00134 0.00177 0.00047
O10 0.00004 -0.00713 0.00187
O11 0.00089 -0.00023 -0.00008
O12 0.00750 0.00621 -0.00632
O13 -0.02274 0.04095 0.00325
O14 0.00011 0.00047 0.00122
O15 0.00058 -0.00027 0.00162
O16 0.00027 -0.00030 0.00095
O17 0.00112 -0.00010 -0.00061
O18 0.00126 -0.00167 0.00273
O19 0.00058 -0.00141 0.00110
O20 0.00001 0.00052 0.00129
O21 0.00111 -0.00135 -0.00025
O22 0.00157 0.01505 0.01974
O23 -0.00067 0.00011 0.00003
O24 -0.01050 0.00186 0.01277
O25 0.01617 -0.00967 0.00191
O26 -0.00048 -0.00021 0.00092
O27 0.00307 -0.00840 -0.00085
O28 -0.00016 0.00044 0.00013
O29 0.00016 0.00068 -0.00019
O30 0.00020 0.00084 0.00090
O31 -0.02739 -0.00564 0.00041
O32 0.01265 0.00690 -0.00914
O33 0.00007 0.00020 -0.00069
O34 0.14459 -0.23824 -0.10677
O35 -0.00015 -0.00080 0.00023
O36 -0.00102 -0.00001 0.00116
O37 -0.00177 -0.00002 0.00108
O38 0.00035 0.00026 0.00356
Co1 -0.00127 0.00140 -0.00450
Co2 -0.00009 0.00003 0.00098
Co3 -0.02446 0.04493 -0.00497
Co4 0.00066 -0.00011 -0.00073
Co5 -0.05908 0.05224 0.03906
Co6 -0.03509 0.09603 0.03512
Co7 0.00029 -0.00037 -0.00098
Co8 0.00040 0.00037 -0.00139
Co9 0.00015 -0.00277 0.00225
Co10 0.00038 -0.00026 0.00084
Co11 0.00035 0.00045 -0.00226
Co12 0.00045 -0.00025 -0.00125
Co13 -0.00134 -0.00181 0.00075
Co14 -0.00055 0.00103 0.00011
Co15 0.00049 0.00012 -0.00210
Co16 -0.00243 0.00081 -0.00072
Co17 0.00127 0.00113 -0.00092
Co18 0.00125 -0.00084 -0.00071
Co19 0.00287 -0.00028 0.00143
Co20 0.00045 0.00035 -0.00114
Co21 0.00101 -0.00053 0.00126
Co22 -0.00115 -0.00082 0.00054
Co23 -0.00626 -0.00111 0.00457
Co24 -0.00061 0.00232 -0.00072
Pb1 -0.00063 -0.00160 0.00001
Pb2 0.00029 0.00674 0.00378

O34 moved by 0.00741 -0.01304 0.00005; energy -168482.924666
O1 -0.00125 -0.00027 -0.00106
O2 -0.00094 0.00034 -0.00228
O3 -0.00052 0.00044 -0.00122
O4 0.00287 -0.00157 0.00080
O5 0.00263 0.00014 -0.00207
O6 -0.00066 -0.00010 -0.00082
O7 0.00061 0.00089 -0.00038
O8 0.00108 0.00032 -0.00218
O9 -0.00137 0.00141 -0.00100
O10 -0.00083 0.00607 -0.00086
O11 0.00091 -0.00022 -0.00149
O12 -0.00817 -0.00706 0.00562
O13 0.02211 -0.03972 -0.00125
O14 0.00001 0.00029 -0.00020
O15 0.00105 -0.00004 -0.00040
O16 -0.00046 0.00009 -0.00066
O17 0.00077 -0.00028 -0.00138
O18 0.00207 0.00022 -0.00165
O19 0.00054 -0.00126 -0.00143
O20 0.00017 0.00000 0.00016
O21 0.00140 -0.00122 -0.00098
O22 0.00274 -0.01361 -0.02004
O23 -0.00063 0.00022 -0.00154
O24 0.01101 0.00014 -0.01369
O25 -0.01481 0.00579 -0.00176
O26 -0.00053 -0.00026 -0.00064
O27 -0.00336 0.00959 0.00286
O28 -0.00008 0.00041 -0.00142
O29 0.00023 0.00070 -0.00078
O30 0.00029 0.00082 -0.00045
O31 0.02465 0.00675 0.00398
O32 -0.01011 -0.00725 0.00900
O33 0.00015 0.00016 -0.00235
O34 -0.14179 0.24351 0.11148
O35 0.00018 -0.00069 0.00018
O36 -0.00095 0.00051 -0.00136
O37 -0.00174 0.00044 -0.00025
O38 0.00057 0.00016 0.00141
Co1 -0.00186 -0.00021 -0.00086
Co2 -0.00025 0.00050 0.00178
Co3 0.02636 -0.04525 0.00337
Co4 0.00074 0.00060 0.00089
Co5 0.05955 -0.04803 -0.03729
Co6 0.03416 -0.10296 -0.04208
Co7 -0.00029 -0.00079 0.00056
Co8 0.00038 0.00039 0.00052
Co9 0.00059 0.00114 -0.00367
Co10 0.00093 -0.00055 0.00245
Co11 0.00014 -0.00010 0.00048
Co12 0.00056 -0.00029 0.00086
Co13 -0.00081 -0.00152 0.00125
Co14 -0.00055 -0.00059 0.00377
Co15 -0.00099 0.00060 0.00151
Co16 0.00289 -0.00048 -0.00015
Co17 -0.00521 -0.00005 0.00317
Co18 0.00132 -0.00083 0.00060
Co19 -0.00288 0.00053 -0.00272
Co20 0.00012 0.00029 0.00217
Co21 0.00070 -0.00083 0.00314
Co22 -0.00153 -0.00042 0.00285
Co23 0.00121 -0.00088 -0.00617
Co24 -0.00025 0.00193 0.00018
Pb1 -0.00059 -0.00173 0.00223
Pb2 -0.00221 -0.00637 -0.00870

O34 moved by 0.00007 -0.00152 0.01492; energy -168482.925423
O1 -0.00161 -0.00015 -0.00011
O2 -0.00040 0.00001 0.00120
O3 -0.00097 0.00000 -0.00048
O4 -0.00082 -0.00294 -0.00395
O5 0.00059 0.00147 -0.00096
O6 -0.00090 -0.00042 0.00084
O7 0.00072 0.00088 0.00116
O8 0.00150 0.00055 -0.00215
O9 -0.00143 0.00185 0.00094
O10 -0.01845 -0.00583 0.01725
O11 0.00089 -0.00021 0.00020
O12 -0.00343 -0.01010 0.00825
O13 -0.00194 -0.00330 -0.00868
O14 0.00014 0.00052 0.00157
O15 0.00097 -0.00021 0.00124
O16 0.00010 0.00014 0.00129
O17 0.00148 0.00006 -0.00002
O18 0.00298 -0.00199 -0.00143
O19 0.00063 -0.00131 0.00035
O20 0.00027 0.00034 0.00247
O21 0.00107 -0.00137 -0.00004
O22 0.00223 0.02080 0.02172
O23 -0.00065 0.00015 0.00032
O24 -0.01453 0.01074 0.01462
O25 -0.00182 0.00146 -0.01030
O26 -0.00047 -0.00020 0.00119
O27 0.00452 0.00791 0.00863
O28 -0.00009 0.00042 0.00039
O29 0.00014 0.00068 -0.00005
O30 0.00016 0.00085 0.00125
O31 -0.00161 0.00293 -0.00869
O32 0.00561 -0.00500 -0.01057
O33 0.00005 0.00021 -0.00030
O34 0.08417 -0.04732 -0.18985
O35 -0.00012 -0.00076 0.00122
O36 -0.00108 0.00039 0.00045
O37 -0.00184 -0.00010 0.00143
O38 -0.00044 0.00061 0.00519
Co1 -0.00186 0.00063 -0.00407
Co2 -0.00001 -0.00021 0.00056
Co3 -0.02988 -0.01805 0.06909
Co4 0.00065 -0.00029 -0.00110
Co5 -0.00777 0.01561 0.02574
Co6 -0.00167 0.02711 0.07352
Co7 0.00043 -0.00027 -0.00131
Co8 0.00040 0.00036 -0.00172
Co9 -0.00038 -0.00140 0.00337
Co10 0.00023 -0.00016 0.00048
Co11 0.00021 0.00077 -0.00215
Co12 0.00053 -0.00028 -0.00122
Co13 -0.00138 -0.00202 0.00008
Co14 -0.00049 -0.00036 0.00161
Co15 0.00027 0.00041 -0.00119
Co16 0.00146 0.00016 -0.00534
Co17 -0.00061 0.00053 -0.00354
Co18 0.00125 -0.00080 -0.00128
Co19 -0.00037 -0.00001 -0.00346
Co20 0.00022 0.00030 -0.00139
Co21 0.00106 -0.00052 0.00050
Co22 -0.00097 -0.00093 -0.00010
Co23 -0.01093 0.00190 0.00259
Co24 -0.00078 0.00261 -0.00116
Pb1 -0.00067 -0.00159 -0.00059
Pb2 -0.00450 0.00468 -0.00354

O34 moved by -0.00007 0.00152 -0.01492; energy -168482.925328
O1 -0.00117 -0.00030 -0.00141
O2 -0.00050 0.00073 -0.00213
O3 -0.00038 0.00058 -0.00158
O4 0.00027 0.00350 0.00271
O5 0.00259 -0.00297 0.00081
O6 0.00015 0.00030 -0.00142
O7 0.00034 0.00059 -0.00046
O8 0.00095 0.00035 -0.00208
O9 -0.00126 0.00136 -0.00140
O10 0.01699 0.00532 -0.01609
O11 0.00092 -0.00023 -0.00167
O12 0.00266 0.00937 -0.00917
O13 0.00140 0.00485 0.01063
O14 -0.00001 0.00026 -0.00045
O15 0.00067 -0.00009 0.00005
O16 -0.00025 -0.00038 -0.00100
O17 0.00041 -0.00043 -0.00197
O18 0.00041 0.00055 0.00242
O19 0.00048 -0.00138 -0.00062
O20 -0.00008 0.00018 -0.00105
O21 0.00141 -0.00121 -0.00114
O22 0.00136 -0.01881 -0.02194
O23 -0.00064 0.00017 -0.00173
O24 0.01573 -0.00863 -0.01592
O25 0.00375 -0.00376 0.01188
O26 -0.00054 -0.00026 -0.00080
O27 -0.00468 -0.00709 -0.00687
O28 -0.00015 0.00042 -0.00158
O29 0.00024 0.00070 -0.00088
O30 0.00032 0.00082 -0.00071
O31 -0.00114 -0.00229 0.01310
O32 -0.00372 0.00425 0.01050
O33 0.00016 0.00015 -0.00261
O34 -0.08921 0.04739 0.19556
O35 0.00011 -0.00073 -0.00079
O36 -0.00088 0.00012 -0.00058
O37 -0.00164 0.00048 -0.00053
O38 0.00135 -0.00026 -0.00027
Co1 -0.00133 0.00053 -0.00130
Co2 -0.00032 0.00076 0.00220
Co3 0.03507 0.01877 -0.07316
Co4 0.00075 0.00073 0.00113
Co5 0.01308 -0.01369 -0.02617
Co6 0.00092 -0.02965 -0.07850
Co7 -0.00039 -0.00085 0.00078
Co8 0.00037 0.00039 0.00072
Co9 0.00127 -0.00002 -0.00474
Co10 0.00104 -0.00062 0.00270
Co11 0.00028 -0.00046 0.00043
Co12 0.00049 -0.00026 0.00071
Co13 -0.00076 -0.00128 0.00194
Co14 -0.00058 0.00078 0.00227
Co15 -0.00084 0.00029 0.00060
Co16 -0.00102 0.00030 0.00455
Co17 -0.00340 0.00081 0.00595
Co18 0.00132 -0.00087 0.00114
Co19 0.00046 0.00021 0.00215
Co20 0.00034 0.00035 0.00221
Co21 0.00064 -0.00086 0.00383
Co22 -0.00170 -0.00035 0.00334
Co23 0.00595 -0.00428 -0.00417
Co24 -0.00008 0.00163 0.00065
Pb1 -0.00054 -0.00173 0.00268
Pb2 0.00265 -0.00433 -0.00071

O35 moved by 0.01500 -0.00001 0.00010; energy -168482.925333
O1 0.00528 -0.00338 -0.01442
O2 -0.00045 0.00039 -0.00063
O3 -0.00643 -0.00453 0.00159
O4 -0.00039 0.00033 -0.00060
O5 0.00160 -0.00088 -0.00020
O6 0.00355 -0.01201 -0.00421
O7 0.00053 0.00072 -0.00009
O8 -0.02575 -0.00875 0.01211
O9 0.00121 0.00396 -0.00097
O10 -0.00041 -0.00015 0.00027
O11 0.00088 -0.00022 -0.00117
O12 0.00197 0.00207 0.00350
O13 -0.00047 0.00067 0.00104
O14 0.00014 0.00069 0.00016
O15 0.00080 -0.00016 0.00022
O16 0.02639 -0.00033 -0.00270
O17 0.00617 0.00904 0.01341
O18 0.00157 -0.00066 0.00039
O19 0.00056 -0.00132 -0.00055
O20 0.00192 0.00941 0.00635
O21 0.00111 -0.00161 -0.00043
O22 0.00187 0.00056 -0.00050
O23 -0.00061 0.00020 -0.00126
O24 0.00021 0.00141 -0.00045
O25 0.00369 -0.00440 -0.00441
O26 -0.00054 -0.00029 -0.00036
O27 -0.00228 0.00103 0.00029
O28 -0.00012 0.00043 -0.00114
O29 0.00022 0.00070 -0.00057
O30 -0.00011 0.00072 0.00000
O31 -0.00134 0.00026 0.00221
O32 0.00155 -0.00039 -0.00029
O33 0.00070 -0.00035 -0.00267
O34 -0.00064 -0.00044 0.00112
O35 -0.19198 0.00973 -0.01157
O36 -0.00095 0.00024 -0.00048
O37 -0.00131 0.00014 0.00184
O38 0.00057 0.00022 0.00237
Co1 -0.00149 0.00058 -0.00241
Co2 0.06321 -0.01537 0.03126
Co3 -0.00066 -0.00062 -0.00036
Co4 0.00093 0.00054 0.00066
Co5 0.00273 0.00095 -0.00011
Co6 0.00046 0.00161 -0.00071
Co7 -0.00021 -0.00085 0.00042
Co8 0.00037 0.00039 0.00016
Co9 0.00095 -0.00172 -0.00111
Co10 0.00080 -0.00046 0.00214
Co11 -0.00410 -0.00072 -0.00110
Co12 0.00050 -0.00026 0.00036
Co13 0.07149 0.02225 -0.03182
Co14 -0.00062 0.00018 0.00219
Co15 -0.00027 0.00043 -0.00005
Co16 -0.00468 0.00183 -0.00037
Co17 -0.00207 0.00061 0.00139
Co18 0.00235 -0.00205 -0.00124
Co19 0.00710 -0.00042 0.00444
Co20 0.00029 0.00031 0.00143
Co21 -0.00217 0.00065 0.00031
Co22 -0.00163 -0.00040 0.00249
Co23 -0.00227 -0.00127 -0.00062
Co24 0.04261 -0.00839 -0.00360
Pb1 -0.00106 -0.00126 0.00152
Pb2 -0.00117 0.00032 -0.00242

O35 moved by -0.01500 0.00001 -0.00010; energy -168482.925326
O1 -0.00808 0.00308 0.01283
O2 -0.00046 0.00037 -0.00026
O3 0.00527 0.00471 -0.00321
O4 -0.00035 0.00029 -0.00036
O5 0.00160 -0.00063 0.00001
O6 -0.00437 0.01172 0.00349
O7 0.00053 0.00074 0.00067
O8 0.02778 0.01036 -0.01690
O9 -0.00391 -0.00077 0.00041
O10 -0.00045 -0.00023 0.00056
O11 0.00092 -0.00022 -0.00042
O12 -0.00275 -0.00306 -0.00412
O13 0.00026 0.00048 0.00145
O14 -0.00002 0.00007 0.00083
O15 0.00083 -0.00015 0.00096
O16 -0.02658 0.00040 0.00276
O17 -0.00398 -0.00933 -0.01538
O18 0.00180 -0.00080 0.00061
O19 0.00056 -0.00136 0.00018
O20 -0.00166 -0.00906 -0.00486
O21 0.00142 -0.00096 -0.00082
O22 0.00185 0.00054 -0.00018
O23 -0.00068 0.00013 -0.00029
O24 0.00062 0.00069 -0.00049
O25 -0.00203 0.00234 0.00640
O26 -0.00047 -0.00018 0.00060
O27 0.00202 0.00016 0.00135
O28 -0.00012 0.00042 -0.00019
O29 0.00018 0.00069 -0.00040
O30 0.00059 0.00094 0.00042
O31 -0.00127 0.00033 0.00247
O32 0.00058 -0.00023 0.00021
O33 -0.00047 0.00071 -0.00041
O34 -0.00075 -0.00012 0.00137
O35 0.19356 -0.01706 0.02006
O36 -0.00100 0.00026 0.00024
O37 -0.00220 0.00028 -0.00099
O38 0.00035 0.00012 0.00255
Co1 -0.00165 0.00060 -0.00290
Co2 -0.06853 0.01864 -0.03218
Co3 0.00245 -0.00005 -0.00107
Co4 0.00048 -0.00003 -0.00047
Co5 0.00274 0.00105 -0.00074
Co6 -0.00178 -0.00163 -0.00267
Co7 0.00019 -0.00032 -0.00080
Co8 0.00040 0.00037 -0.00098
Co9 -0.00010 0.00031 -0.00035
Co10 0.00052 -0.00035 0.00118
Co11 0.00463 0.00109 -0.00053
Co12 0.00051 -0.00027 -0.00069
Co13 -0.07006 -0.02377 0.03111
Co14 -0.00049 0.00024 0.00173
Co15 -0.00028 0.00029 -0.00052
Co16 0.00496 -0.00133 -0.00047
Co17 -0.00202 0.00069 0.00093
Co18 0.00026 0.00038 0.00113
Co19 -0.00702 0.00082 -0.00672
Co20 0.00028 0.00033 -0.00033
Co21 0.00373 -0.00210 0.00404
Co22 -0.00104 -0.00085 0.00094
Co23 -0.00242 -0.00120 -0.00128
Co24 -0.04342 0.01311 0.00296
Pb1 -0.00018 -0.00206 0.00076
Pb2 -0.00122 0.00035 -0.00321

O35 moved by -0.00741 0.01304 -0.00005; energy -168482.925137
O1 -0.00971 0.00255 0.01409
O2 -0.00046 0.00038 -0.00043
O3 0.00413 0.01274 -0.01543
O4 -0.00040 0.00032 -0.00048
O5 0.00160 -0.00075 -0.00010
O6 -0.01456 0.02188 -0.00385
O7 0.00053 0.00073 0.00030
O8 0.00338 -0.00284 -0.00426
O9 -0.00205 0.00140 -0.00056
O10 -0.00044 -0.00017 0.00045
O11 0.00089 -0.00022 -0.00079
O12 0.00028 -0.00229 0.00017
O13 0.00012 0.00054 0.00135
O14 0.00006 0.00035 0.00053
O15 0.00082 -0.00016 0.00060
O16 -0.01446 -0.00362 0.00910
O17 0.00851 -0.00648 0.00207
O18 0.00170 -0.00074 0.00051
O19 0.00056 -0.00134 -0.00017
O20 0.00876 0.01043 -0.00616
O21 0.00127 -0.00164 -0.00042
O22 0.00184 0.00053 -0.00033
O23 -0.00063 0.00018 -0.00077
O24 0.00064 0.00045 -0.00070
O25 -0.00300 0.00045 0.00581
O26 -0.00052 -0.00023 0.00013
O27 0.00062 0.00423 -0.00444
O28 -0.00013 0.00042 -0.00065
O29 0.00021 0.00068 -0.00047
O30 0.00024 0.00095 0.00034
O31 -0.00120 0.00004 0.00232
O32 0.00091 0.00017 0.00000
O33 0.00018 0.00013 -0.00162
O34 -0.00092 -0.00038 0.00127
O35 0.10959 -0.18811 -0.00241
O36 -0.00098 0.00025 -0.00011
O37 -0.00193 0.00131 -0.00005
O38 0.00044 0.00017 0.00246
Co1 -0.00157 0.00059 -0.00267
Co2 -0.05682 0.05545 -0.03289
Co3 0.00170 0.00105 -0.00143
Co4 0.00078 0.00025 0.00012
Co5 0.00278 0.00105 -0.00047
Co6 0.00008 -0.00146 -0.00156
Co7 -0.00001 -0.00063 -0.00019
Co8 0.00039 0.00038 -0.00042
Co9 -0.00116 -0.00085 -0.00018
Co10 0.00064 -0.00039 0.00163
Co11 0.00218 -0.00187 -0.00033
Co12 0.00050 -0.00027 -0.00018
Co13 -0.01262 0.02538 0.00009
Co14 -0.00056 0.00022 0.00195
Co15 -0.00028 0.00036 -0.00029
Co16 0.00343 -0.00596 -0.00113
Co17 -0.00202 0.00063 0.00113
Co18 0.00066 -0.00009 -0.00173
Co19 -0.00360 0.00735 -0.00061
Co20 0.00029 0.00032 0.00053
Co21 0.00339 -0.00590 0.00239
Co22 -0.00077 -0.00072 0.00138
Co23 -0.00230 -0.00121 -0.00099
Co24 -0.02907 0.07547 0.04072
Pb1 -0.00066 -0.00186 0.00071
Pb2 -0.00120 0.00035 -0.00284

O35 moved by 0.00741 -0.01304 0.00005; energy -168482.925138
O1 0.00835 -0.00234 -0.01645
O2 -0.00045 0.00038 -0.00045
O3 -0.00552 -0.01203 0.01355
O4 -0.00034 0.00031 -0.00048
O5 0.00160 -0.00075 -0.00009
O6 0.01244 -0.02146 0.00133
O7 0.00053 0.00073 0.00030
O8 -0.00121 -0.00058 -0.00421
O9 -0.00084 0.00179 -0.00001
O10 -0.00042 -0.00021 0.00039
O11 0.00091 -0.00022 -0.00078
O12 -0.00103 0.00129 -0.00072
O13 -0.00032 0.00060 0.00116
O14 0.00005 0.00039 0.00050
O15 0.00082 -0.00015 0.00060
O16 0.01453 0.00360 -0.00848
O17 -0.00397 0.00629 -0.00237
O18 0.00168 -0.00072 0.00049
O19 0.00056 -0.00134 -0.00018
O20 -0.00885 -0.00955 0.00852
O21 0.00116 -0.00088 -0.00087
O22 0.00188 0.00057 -0.00034
O23 -0.00066 0.00016 -0.00076
O24 0.00021 0.00164 -0.00044
O25 0.00453 -0.00236 -0.00373
O26 -0.00050 -0.00023 0.00014
O27 -0.00095 -0.00327 0.00625
O28 -0.00011 0.00043 -0.00065
O29 0.00019 0.00070 -0.00050
O30 0.00024 0.00078 0.00017
O31 -0.00142 0.00057 0.00236
O32 0.00123 -0.00077 -0.00005
O33 0.00005 0.00023 -0.00146
O34 -0.00049 -0.00022 0.00122
O35 -0.10429 0.19326 0.01394
O36 -0.00098 0.00025 -0.00011
O37 -0.00160 -0.00058 0.00072
O38 0.00046 0.00017 0.00247
Co1 -0.00158 0.00059 -0.00266
Co2 0.05152 -0.05143 0.03242
Co3 0.00010 -0.00164 -0.00006
Co4 0.00066 0.00024 0.00006
Co5 0.00268 0.00094 -0.00040
Co6 -0.00149 0.00141 -0.00182
Co7 0.00000 -0.00055 -0.00021
Co8 0.00039 0.00038 -0.00043
Co9 0.00209 -0.00062 -0.00131
Co10 0.00067 -0.00040 0.00166
Co11 -0.00143 0.00220 -0.00103
Co12 0.00051 -0.00027 -0.00018
Co13 0.01005 -0.02852 0.00141
Co14 -0.00055 0.00021 0.00195
Co15 -0.00027 0.00036 -0.00029
Co16 -0.00327 0.00619 0.00049
Co17 -0.00207 0.00067 0.00117
Co18 0.00195 -0.00131 0.00135
Co19 0.00373 -0.00742 -0.00210
Co20 0.00028 0.00032 0.00052
Co21 -0.00215 0.00369 0.00174
Co22 -0.00163 -0.00058 0.00192
Co23 -0.00238 -0.00126 -0.00093
Co24 0.02658 -0.07843 -0.04299
Pb1 -0.00061 -0.00158 0.00159
Pb2 -0.00119 0.00032 -0.00282

O35 moved by 0.00007 -0.00152 0.01492; energy -168482.924338
O1 -0.01489 0.00449 0.01453
O2 -0.00051 0.00031 0.00061
O3 -0.00376 -0.01449 0.01427
O4 -0.00018 0.00018 0.00040
O5 0.00164 0.00001 0.00041
O6 -0.00465 -0.00528 -0.01696
O7 0.00054 0.00078 0.00240
O8 0.00995 0.01021 -0.02852
O9 -0.00034 0.00211 0.00280
O10 -0.00050 -0.00026 0.00123
O11 0.00088 -0.00020 0.00150
O12 0.00771 0.00438 0.00646
O13 0.00026 0.00044 0.00220
O14 0.00019 0.00054 0.00292
O15 0.00088 -0.00012 0.00263
O16 0.00479 0.00675 -0.01785
O17 0.01325 0.01020 0.01327
O18 0.00237 -0.00115 0.00099
O19 0.00059 -0.00145 0.00182
O20 0.00570 -0.00129 -0.01401
O21 0.00126 -0.00097 0.00043
O22 0.00178 0.00042 0.00051
O23 -0.00071 0.00007 0.00177
O24 0.00067 0.00119 -0.00488
O25 -0.00766 0.00458 0.00721
O26 -0.00037 -0.00015 0.00266
O27 -0.00046 -0.01065 0.00836
O28 -0.00012 0.00046 0.00185
O29 0.00007 0.00066 0.00047
O30 0.00026 0.00082 0.00238
O31 -0.00108 0.00075 0.00325
O32 0.00104 -0.00028 0.00204
O33 -0.00035 0.00052 0.00161
O34 -0.00120 -0.00054 0.00220
O35 -0.01516 0.00189 -0.33042
O36 -0.00110 0.00030 0.00186
O37 -0.00166 -0.00105 0.00284
O38 -0.00021 -0.00017 0.00295
Co1 -0.00198 0.00067 -0.00400
Co2 0.03379 -0.01776 0.08041
Co3 0.00110 0.00351 -0.00253
Co4 0.00041 -0.00100 -0.00271
Co5 0.00265 0.00087 -0.00239
Co6 -0.00439 -0.00201 -0.00371
Co7 0.00099 0.00021 -0.00286
Co8 0.00043 0.00035 -0.00342
Co9 0.00414 -0.00276 -0.00271
Co10 -0.00026 0.00013 -0.00103
Co11 -0.00034 0.00052 0.00509
Co12 0.00053 -0.00028 -0.00313
Co13 -0.03570 -0.02221 0.05433
Co14 -0.00021 0.00036 0.00068
Co15 -0.00026 -0.00002 -0.00157
Co16 0.00039 0.00113 0.01516
Co17 -0.00207 0.00088 -0.00020
Co18 0.00187 -0.00022 -0.00161
Co19 0.00308 0.00123 0.11724
Co20 0.00028 0.00034 -0.00423
Co21 -0.00287 -0.00198 0.00131
Co22 -0.00124 -0.00152 -0.00233
Co23 -0.00239 -0.00121 -0.00307
Co24 0.00485 0.02763 0.07704
Pb1 -0.00050 -0.00148 -0.00278
Pb2 -0.00114 0.00054 -0.00521

O35 moved by -0.00007 0.00152 -0.01492; energy -168482.924306
O1 0.01238 -0.00522 -0.01628
O2 -0.00040 0.00045 -0.00147
O3 0.00226 0.01547 -0.01668
O4 -0.00057 0.00046 -0.00137
O5 0.00156 -0.00151 -0.00055
O6 0.00415 0.00503 0.01633
O7 0.00052 0.00068 -0.00171
O8 -0.00781 -0.00921 0.02456
O9 -0.00234 0.00111 -0.00335
O10 -0.00035 -0.00012 -0.00039
O11 0.00092 -0.00024 -0.00299
O12 -0.00842 -0.00531 -0.00704
O13 -0.00045 0.00070 0.00024
O14 -0.00007 0.00023 -0.00181
O15 0.00076 -0.00019 -0.00135
O16 -0.00480 -0.00718 0.01811
O17 -0.01181 -0.01069 -0.01567
O18 0.00100 -0.00030 0.00006
O19 0.00052 -0.00123 -0.00209
O20 -0.00559 0.00197 0.01529
O21 0.00122 -0.00162 -0.00162
O22 0.00194 0.00070 -0.00118
O23 -0.00059 0.00025 -0.00320
O24 0.00017 0.00092 0.00378
O25 0.00923 -0.00660 -0.00529
O26 -0.00064 -0.00032 -0.00230
O27 0.00017 0.01158 -0.00657
O28 -0.00012 0.00039 -0.00306
O29 0.00032 0.00072 -0.00141
O30 0.00022 0.00085 -0.00186
O31 -0.00153 -0.00015 0.00137
O32 0.00109 -0.00035 -0.00214
O33 0.00057 -0.00016 -0.00456
O34 -0.00020 -0.00004 0.00022
O35 0.01629 -0.00454 0.32585
O36 -0.00086 0.00020 -0.00200
O37 -0.00178 0.00146 -0.00194
O38 0.00113 0.00051 0.00203
Co1 -0.00119 0.00052 -0.00139
Co2 -0.03682 0.02009 -0.08032
Co3 0.00071 -0.00420 0.00115
Co4 0.00098 0.00145 0.00277
Co5 0.00281 0.00113 0.00155
Co6 0.00305 0.00203 0.00038
Co7 -0.00097 -0.00134 0.00235
Co8 0.00034 0.00041 0.00246
Co9 -0.00326 0.00137 0.00129
Co10 0.00154 -0.00092 0.00423
Co11 0.00082 -0.00020 -0.00642
Co12 0.00049 -0.00026 0.00264
Co13 0.03520 0.01995 -0.05397
Co14 -0.00087 0.00007 0.00316
Co15 -0.00029 0.00071 0.00093
Co16 -0.00002 -0.00056 -0.01561
Co17 -0.00202 0.00043 0.00251
Co18 0.00071 -0.00146 0.00147
Co19 -0.00263 -0.00073 -0.10771
Co20 0.00028 0.00030 0.00509
Co21 0.00448 0.00053 0.00303
Co22 -0.00146 0.00024 0.00562
Co23 -0.00230 -0.00126 0.00116
Co24 -0.00571 -0.02529 -0.07884
Pb1 -0.00071 -0.00183 0.00491
Pb2 -0.00125 0.00008 -0.00042

O36 moved by 0.01500 -0.00001 0.00010; energy -168482.924437
O1 -0.00135 -0.00021 -0.00081
O2 0.00137 -0.00881 0.01008
O3 -0.00062 0.00032 -0.00109
O4 -0.00119 0.00071 -0.00046
O5 0.00467 0.00618 -0.00838
O6 -0.00038 -0.00007 -0.00040
O7 0.00468 0.01367 -0.00480
O8 0.00118 0.00043 -0.00212
O9 -0.00133 0.00153 -0.00049
O10 0.00061 -0.00117 0.00114
O11 0.00314 -0.00295 0.00798
O12 -0.00039 -0.00050 -0.00044
O13 0.00013 0.00046 0.00105
O14 0.00030 0.00068 0.00028
O15 0.05197 0.00108 0.00080
O16 -0.00010 -0.00011 0.00003
O17 0.00089 -0.00021 -0.00110
O18 -0.01543 0.00586 0.00175
O19 0.00746 -0.02696 0.00226
O20 0.00008 0.00022 0.00057
O21 0.00124 -0.00125 -0.00072
O22 0.00186 -0.00007 -0.00027
O23 0.00002 0.00338 -0.00363
O24 0.00042 0.00113 -0.00060
O25 0.00079 -0.00091 0.00090
O26 -0.00972 0.00143 0.00245
O27 -0.00017 0.00053 0.00081
O28 -0.00861 0.00049 -0.00387
O29 0.00039 -0.00002 -0.00028
O30 0.00031 0.00044 -0.00021
O31 -0.00094 0.00043 0.00230
O32 0.00102 -0.00031 0.00005
O33 0.00042 0.00035 -0.00183
O34 -0.00062 -0.00026 0.00114
O35 0.00002 -0.00072 0.00011
O36 -0.31007 0.06211 -0.04280
O37 -0.00178 0.00022 0.00028
O38 -0.00819 -0.00316 -0.00137
Co1 -0.00472 0.00144 -0.00262
Co2 -0.00020 0.00031 0.00147
Co3 0.00095 -0.00036 -0.00070
Co4 0.00166 0.00321 0.00018
Co5 0.00238 0.00112 -0.00074
Co6 -0.00060 -0.00014 -0.00164
Co7 -0.00326 -0.00187 0.00065
Co8 -0.00138 -0.00208 -0.00361
Co9 0.00040 -0.00073 -0.00071
Co10 0.00324 -0.00157 0.00170
Co11 0.00022 0.00014 -0.00066
Co12 0.08049 -0.04731 0.03456
Co13 -0.00104 -0.00162 0.00108
Co14 0.04424 0.00206 0.00500
Co15 0.07782 0.01639 0.03143
Co16 0.00020 0.00028 -0.00015
Co17 -0.00055 0.00298 0.00331
Co18 0.00128 -0.00084 0.00009
Co19 0.00009 0.00006 -0.00051
Co20 0.08065 -0.02219 -0.02773
Co21 0.00088 -0.00069 0.00243
Co22 -0.00137 -0.00062 0.00206
Co23 -0.00144 -0.00102 -0.00191
Co24 -0.00040 0.00207 -0.00017
Pb1 -0.00059 -0.00172 0.00164
Pb2 -0.00088 -0.00137 -0.00274

O36 moved by -0.01500 0.00001 -0.00010; energy -168482.924445
O1 -0.00141 -0.00023 -0.00071
O2 -0.00216 0.00956 -0.01090
O3 -0.00071 0.00027 -0.00098
O4 0.00041 -0.00005 -0.00047
O5 -0.00141 -0.00758 0.00813
O6 -0.00038 -0.00008 -0.00018
O7 -0.00361 -0.01201 0.00530
O8 0.00125 0.00046 -0.00212
O9 -0.00138 0.00165 -0.00007
O10 -0.00147 0.00074 -0.00031
O11 -0.00133 0.00247 -0.00956
O12 -0.00037 -0.00048 -0.00019
O13 -0.00034 0.00066 0.00144
O14 -0.00019 0.00006 0.00072
O15 -0.05156 -0.00116 0.00066
O16 -0.00005 -0.00010 0.00027
O17 0.00099 -0.00016 -0.00091
O18 0.01865 -0.00754 -0.00114
O19 -0.00626 0.02427 -0.00253
O20 0.00012 0.00028 0.00081
O21 0.00127 -0.00132 -0.00051
O22 0.00190 0.00122 -0.00035
O23 -0.00126 -0.00313 0.00200
O24 0.00042 0.00098 -0.00037
O25 0.00085 -0.00115 0.00106
O26 0.00909 -0.00189 -0.00220
O27 -0.00010 0.00055 0.00097
O28 0.00835 0.00069 0.00307
O29 0.00001 0.00139 -0.00069
O30 0.00018 0.00123 0.00064
O31 -0.00164 0.00018 0.00237
O32 0.00110 -0.00030 -0.00008
O33 -0.00018 0.00000 -0.00125
O34 -0.00079 -0.00029 0.00134
O35 -0.00002 -0.00076 0.00033
O36 0.31204 -0.05739 0.03955
O37 -0.00173 0.00021 0.00052
O38 0.00976 0.00344 0.00630
Co1 0.00144 -0.00026 -0.00276
Co2 -0.00014 0.00023 0.00130
Co3 0.00086 -0.00031 -0.00075
Co4 -0.00035 -0.00271 0.00001
Co5 0.00308 0.00088 -0.00018
Co6 -0.00076 0.00011 -0.00176
Co7 0.00320 0.00079 -0.00104
Co8 0.00222 0.00272 0.00286
Co9 0.00049 -0.00067 -0.00077
Co10 -0.00187 0.00076 0.00167
Co11 0.00027 0.00015 -0.00094
Co12 -0.07446 0.04282 -0.03188
Co13 -0.00110 -0.00167 0.00093
Co14 -0.04502 -0.00178 -0.00108
Co15 -0.08284 -0.01785 -0.03485
Co16 0.00016 0.00028 -0.00069
Co17 -0.00350 -0.00177 -0.00100
Co18 0.00130 -0.00084 -0.00018
Co19 0.00008 0.00006 -0.00084
Co20 -0.08473 0.02460 0.03154
Co21 0.00083 -0.00068 0.00200
Co22 -0.00133 -0.00062 0.00137
Co23 -0.00325 -0.00143 -0.00021
Co24 -0.00046 0.00216 -0.00033
Pb1 -0.00063 -0.00162 0.00063
Pb2 -0.00150 0.00196 -0.00304

O36 moved by -0.00741 0.01304 -0.00005; energy -168482.924406
O1 -0.00141 -0.00023 -0.00072
O2 -0.00946 -0.00114 -0.01373
O3 -0.00070 0.00027 -0.00099
O4 0.00133 -0.00113 -0.00009
O5 0.00067 -0.00721 0.00439
O6 -0.00039 -0.00008 -0.00019
O7 0.01110 0.01115 0.00841
O8 0.00125 0.00046 -0.00212
O9 -0.00136 0.00165 -0.00009
O10 -0.00144 0.00091 0.00110
O11 -0.00254 0.00078 -0.00981
O12 -0.00037 -0.00050 -0.00025
O13 -0.00020 0.00082 0.00120
O14 -0.00026 -0.00014 0.00076
O15 -0.02438 -0.00885 -0.00498
O16 -0.00005 -0.00010 0.00024
O17 0.00099 -0.00016 -0.00092
O18 0.01704 -0.00914 -0.00344
O19 -0.02361 0.04234 0.00032
O20 0.00011 0.00027 0.00079
O21 0.00126 -0.00132 -0.00055
O22 0.00117 0.00153 -0.00148
O23 0.00533 -0.00600 -0.00472
O24 0.00047 0.00109 -0.00039
O25 0.00089 -0.00098 0.00113
O26 0.00270 0.00220 0.00437
O27 -0.00015 0.00052 0.00104
O28 0.00367 -0.00659 0.00333
O29 -0.00012 0.00088 -0.00067
O30 0.00008 0.00119 0.00053
O31 -0.00150 0.00021 0.00264
O32 0.00109 -0.00037 -0.00044
O33 0.00001 0.00027 -0.00125
O34 -0.00079 -0.00057 0.00138
O35 -0.00002 -0.00076 0.00032
O36 0.20350 -0.24901 0.03553
O37 -0.00173 0.00021 0.00051
O38 0.00466 0.00863 0.01252
Co1 0.00064 -0.00167 -0.00255
Co2 -0.00014 0.00024 0.00132
Co3 0.00076 -0.00023 -0.00074
Co4 0.00125 -0.00374 -0.00100
Co5 0.00296 0.00114 -0.00013
Co6 -0.00079 0.00014 -0.00177
Co7 0.00162 0.00207 -0.00003
Co8 -0.00047 -0.00269 0.00220
Co9 0.00056 -0.00087 -0.00070
Co10 -0.00136 0.00168 0.00178
Co11 0.00027 0.00015 -0.00092
Co12 -0.07374 0.04878 -0.03381
Co13 -0.00109 -0.00166 0.00095
Co14 -0.02724 0.07412 -0.02821
Co15 -0.02063 0.03844 0.00087
Co16 0.00017 0.00028 -0.00065
Co17 -0.00009 0.00239 -0.00202
Co18 0.00129 -0.00084 -0.00016
Co19 0.00008 0.00007 -0.00083
Co20 -0.06149 0.06247 0.03079
Co21 0.00083 -0.00069 0.00202
Co22 -0.00135 -0.00062 0.00143
Co23 -0.00486 -0.00190 0.00108
Co24 -0.00046 0.00215 -0.00032
Pb1 -0.00061 -0.00157 0.00064
Pb2 -0.00291 0.00125 -0.00295

O36 moved by 0.00741 -0.01304 0.00005; energy -168482.924407
O1 -0.00136 -0.00021 -0.00080
O2 0.00840 0.00175 0.01273
O3 -0.00063 0.00032 -0.00108
O4 -0.00205 0.00177 -0.00082
O5 0.00232 0.00562 -0.00412
O6 -0.00037 -0.00007 -0.00039
O7 -0.00999 -0.00979 -0.00773
O8 0.00118 0.00043 -0.00212
O9 -0.00135 0.00153 -0.00046
O10 0.00058 -0.00133 -0.00024
O11 0.00439 -0.00122 0.00824
O12 -0.00040 -0.00049 -0.00039
O13 -0.00001 0.00032 0.00128
O14 0.00036 0.00088 0.00024
O15 0.02595 0.00846 0.00619
O16 -0.00010 -0.00011 0.00004
O17 0.00089 -0.00021 -0.00109
O18 -0.01356 0.00854 0.00354
O19 0.02460 -0.04450 -0.00097
O20 0.00008 0.00023 0.00059
O21 0.00125 -0.00125 -0.00069
O22 0.00249 -0.00034 0.00077
O23 -0.00648 0.00612 0.00312
O24 0.00038 0.00103 -0.00058
O25 0.00075 -0.00108 0.00083
O26 -0.00353 -0.00263 -0.00412
O27 -0.00012 0.00056 0.00075
O28 -0.00417 0.00732 -0.00416
O29 0.00053 0.00049 -0.00030
O30 0.00041 0.00047 -0.00011
O31 -0.00110 0.00039 0.00204
O32 0.00104 -0.00025 0.00040
O33 0.00023 0.00008 -0.00183
O34 -0.00062 0.00001 0.00111
O35 0.00002 -0.00072 0.00012
O36 -0.20721 0.24418 -0.03859
O37 -0.00177 0.00022 0.00030
O38 -0.00383 -0.00847 -0.00771
Co1 -0.00392 0.00292 -0.00286
Co2 -0.00019 0.00030 0.00146
Co3 0.00104 -0.00044 -0.00070
Co4 0.00009 0.00424 0.00119
Co5 0.00253 0.00088 -0.00075
Co6 -0.00056 -0.00016 -0.00162
Co7 -0.00168 -0.00316 -0.00034
Co8 0.00133 0.00344 -0.00298
Co9 0.00033 -0.00053 -0.00077
Co10 0.00272 -0.00251 0.00158
Co11 0.00022 0.00014 -0.00068
Co12 0.08083 -0.05213 0.03668
Co13 -0.00105 -0.00163 0.00107
Co14 0.02571 -0.06906 0.02949
Co15 0.02038 -0.03785 -0.00136
Co16 0.00019 0.00029 -0.00018
Co17 -0.00387 -0.00107 0.00433
Co18 0.00128 -0.00084 0.00008
Co19 0.00010 0.00005 -0.00053
Co20 0.05826 -0.05894 -0.02697
Co21 0.00088 -0.00068 0.00241
Co22 -0.00134 -0.00062 0.00200
Co23 0.00021 -0.00057 -0.00314
Co24 -0.00040 0.00208 -0.00019
Pb1 -0.00061 -0.00177 0.00163
Pb2 0.00048 -0.00054 -0.00279

O36 moved by 0.00007 -0.00152 0.01492; energy -168482.924930
O1 -0.00195 -0.00030 0.00025
O2 0.01663 -0.00836 0.01945
O3 -0.00140 -0.00024 0.00002
O4 -0.00158 0.00140 0.00073
O5 -0.00199 -0.00509 0.00673
O6 -0.00048 -0.00015 0.00163
O7 -0.00983 0.00154 -0.01971
O8 0.00179 0.00067 -0.00215
O9 -0.00124 0.00241 0.00280
O10 -0.00061 -0.00123 0.00284
O11 0.00567 -0.00308 0.00682
O12 -0.00041 -0.00049 0.00182
O13 -0.00011 -0.00070 0.00217
O14 -0.00014 0.00089 0.00356
O15 0.00258 -0.00396 -0.01906
O16 0.00033 0.00001 0.00224
O17 0.00182 0.00034 0.00076
O18 -0.00118 -0.00095 -0.00969
O19 0.00628 -0.00261 -0.01778
O20 0.00045 0.00059 0.00281
O21 0.00052 -0.00160 0.00112
O22 0.00058 0.00111 0.00220
O23 -0.00761 -0.00018 0.00664
O24 0.00032 0.00095 0.00197
O25 0.00086 -0.00109 0.00311
O26 -0.00362 0.00522 0.00650
O27 -0.00006 0.00062 0.00312
O28 -0.00404 0.00378 -0.00648
O29 -0.00035 0.00082 0.00076
O30 -0.00013 0.00091 0.00323
O31 -0.00014 0.00084 0.00266
O32 0.00094 -0.00021 0.00201
O33 0.00017 0.00035 0.00296
O34 -0.00177 0.00058 0.00180
O35 -0.00037 -0.00095 0.00209
O36 -0.04548 0.04264 -0.23855
O37 -0.00161 -0.00077 0.00326
O38 0.00192 0.00720 0.01041
Co1 -0.00001 -0.00098 0.00733
Co2 0.00033 -0.00040 -0.00008
Co3 0.00088 -0.00014 -0.00233
Co4 0.00223 -0.00013 -0.00315
Co5 0.00286 0.00150 -0.00336
Co6 -0.00095 -0.00017 -0.00342
Co7 0.00140 -0.00199 -0.00354
Co8 -0.00061 0.00059 0.00787
Co9 0.00065 -0.00080 -0.00250
Co10 -0.00010 0.00004 -0.00410
Co11 0.00059 0.00032 -0.00354
Co12 0.03783 -0.02493 0.03139
Co13 -0.00157 -0.00202 -0.00031
Co14 0.00546 -0.03546 0.07373
Co15 0.02840 0.01268 0.07173
Co16 -0.00004 0.00026 -0.00526
Co17 -0.00203 0.00112 -0.00350
Co18 0.00122 -0.00074 -0.00268
Co19 0.00003 0.00001 -0.00354
Co20 -0.02971 0.01280 0.08109
Co21 0.00104 -0.00043 -0.00174
Co22 -0.00044 -0.00157 -0.00366
Co23 0.00089 -0.00090 -0.00613
Co24 -0.00097 0.00283 -0.00162
Pb1 -0.00079 -0.00123 -0.00399
Pb2 -0.00121 -0.00123 -0.00972

O36 moved by -0.00007 0.00152 -0.01492; energy -168482.924960
O1 -0.00082 -0.00016 -0.00182
O2 -0.01820 0.00921 -0.02086
O3 0.00007 0.00084 -0.00211
O4 0.00081 -0.00074 -0.00166
O5 0.00511 0.00391 -0.00678
O6 -0.00028 0.00001 -0.00228
O7 0.01132 -0.00018 0.02081
O8 0.00064 0.00023 -0.00208
O9 -0.00144 0.00080 -0.00333
O10 -0.00023 0.00079 -0.00204
O11 -0.00375 0.00256 -0.00823
O12 -0.00036 -0.00049 -0.00254
O13 -0.00009 0.00183 0.00027
O14 0.00025 -0.00013 -0.00249
O15 -0.00098 0.00390 0.02059
O16 -0.00048 -0.00024 -0.00203
O17 0.00002 -0.00072 -0.00282
O18 0.00417 0.00051 0.01047
O19 -0.00472 -0.00044 0.01720
O20 -0.00026 -0.00008 -0.00150
O21 0.00196 -0.00098 -0.00233
O22 0.00312 0.00006 -0.00291
O23 0.00608 0.00051 -0.00784
O24 0.00052 0.00117 -0.00303
O25 0.00078 -0.00098 -0.00124
O26 0.00251 -0.00556 -0.00601
O27 -0.00020 0.00045 -0.00142
O28 0.00337 -0.00262 0.00538
O29 0.00075 0.00057 -0.00170
O30 0.00062 0.00077 -0.00274
O31 -0.00246 -0.00025 0.00196
O32 0.00118 -0.00041 -0.00208
O33 0.00005 0.00001 -0.00592
O34 0.00037 -0.00115 0.00061
O35 0.00037 -0.00054 -0.00171
O36 0.04800 -0.04703 0.24194
O37 -0.00187 0.00117 -0.00240
O38 -0.00065 -0.00732 -0.00578
Co1 -0.00326 0.00218 -0.01281
Co2 -0.00067 0.00098 0.00288
Co3 0.00093 -0.00055 0.00095
Co4 -0.00087 0.00059 0.00324
Co5 0.00263 0.00052 0.00250
Co6 -0.00040 0.00017 0.00010
Co7 -0.00138 0.00088 0.00305
Co8 0.00145 0.00015 -0.00872
Co9 0.00023 -0.00058 0.00109
Co10 0.00142 -0.00086 0.00733
Co11 -0.00011 -0.00003 0.00205
Co12 -0.03586 0.02397 -0.03183
Co13 -0.00055 -0.00125 0.00238
Co14 -0.00654 0.03959 -0.07386
Co15 -0.03106 -0.01292 -0.07511
Co16 0.00040 0.00031 0.00460
Co17 -0.00191 0.00014 0.00591
Co18 0.00135 -0.00094 0.00262
Co19 0.00015 0.00011 0.00229
Co20 0.02748 -0.01076 -0.07676
Co21 0.00065 -0.00095 0.00618
Co22 -0.00225 0.00030 0.00698
Co23 -0.00555 -0.00156 0.00403
Co24 0.00014 0.00137 0.00116
Pb1 -0.00042 -0.00209 0.00616
Pb2 -0.00122 0.00189 0.00407

O37 moved by 0.01500 -0.00001 0.00010; energy -168482.925491
O1 0.00430 -0.00218 -0.00611
O2 -0.00045 0.00038 -0.00039
O3 -0.00115 0.00124 -0.00495
O4 -0.00039 0.00034 -0.00047
O5 0.00160 -0.00073 0.00001
O6 0.00027 0.00019 0.00037
O7 0.00052 0.00074 0.00046
O8 0.00149 -0.00035 -0.00117
O9 0.03907 0.01685 -0.01087
O10 -0.00041 -0.00020 0.00042
O11 0.00136 0.00036 -0.00059
O12 -0.00035 -0.00045 -0.00044
O13 -0.00009 0.00055 0.00117
O14 0.00291 0.00166 0.01543
O15 0.00085 -0.00014 0.00075
O16 -0.00059 -0.00014 0.00055
O17 -0.00763 0.00110 0.02609
O18 0.00169 -0.00072 0.00060
O19 0.00056 -0.00137 0.00001
O20 -0.00049 0.00008 0.00086
O21 0.01437 -0.00495 0.00030
O22 0.00187 0.00058 -0.00032
O23 -0.00074 -0.00012 -0.00087
O24 0.00043 0.00105 -0.00066
O25 0.00080 -0.00105 0.00088
O26 0.00004 -0.00029 0.00043
O27 -0.00017 0.00052 0.00076
O28 -0.00063 0.00033 -0.00058
O29 0.00407 -0.00010 -0.00823
O30 0.00222 0.00374 -0.00285
O31 -0.00130 0.00029 0.00225
O32 0.00106 -0.00031 -0.00007
O33 -0.00065 0.00149 -0.00094
O34 -0.00069 -0.00029 0.00114
O35 0.00045 -0.00069 0.00030
O36 -0.00101 0.00026 0.00005
O37 -0.16817 -0.02612 -0.02793
O38 0.00046 0.00017 0.00256
Co1 -0.00162 0.00060 -0.00278
Co2 -0.00086 -0.00198 -0.00020
Co3 0.00092 -0.00035 -0.00063
Co4 0.00007 -0.00120 0.00073
Co5 0.00273 0.00102 -0.00042
Co6 -0.00068 0.00000 -0.00160
Co7 0.00398 0.00025 0.00010
Co8 0.00046 0.00039 -0.00099
Co9 0.00044 -0.00068 -0.00064
Co10 -0.00403 -0.00007 0.00193
Co11 0.00017 0.00024 -0.00090
Co12 0.00050 -0.00023 -0.00035
Co13 0.00100 -0.00024 0.00267
Co14 -0.00049 0.00023 0.00183
Co15 -0.00028 0.00031 -0.00040
Co16 0.00022 0.00018 -0.00001
Co17 -0.00204 0.00065 0.00114
Co18 0.02995 0.00064 0.00611
Co19 0.00010 0.00008 -0.00065
Co20 0.00025 0.00024 0.00014
Co21 0.04825 0.02163 -0.02167
Co22 0.00868 0.00790 0.01129
Co23 -0.00235 -0.00122 -0.00097
Co24 -0.00266 0.00161 -0.00129
Pb1 0.02307 -0.02200 0.02245
Pb2 -0.00121 0.00024 -0.00284

O37 moved by -0.01500 0.00001 -0.00010; energy -168482.925579
O1 -0.00707 0.00174 0.00442
O2 -0.00046 0.00038 -0.00048
O3 -0.00009 -0.00041 0.00287
O4 -0.00035 0.00029 -0.00049
O5 0.00160 -0.00077 -0.00018
O6 -0.00103 -0.00032 -0.00095
O7 0.00054 0.00072 0.00017
O8 0.00097 0.00124 -0.00308
O9 -0.04235 -0.01427 0.01073
O10 -0.00045 -0.00018 0.00042
O11 0.00044 -0.00079 -0.00096
O12 -0.00041 -0.00054 -0.00023
O13 -0.00011 0.00060 0.00131
O14 -0.00252 -0.00086 -0.01439
O15 0.00078 -0.00017 0.00048
O16 0.00048 -0.00010 -0.00030
O17 0.00927 -0.00140 -0.02833
O18 0.00168 -0.00074 0.00042
O19 0.00056 -0.00131 -0.00034
O20 0.00067 0.00049 0.00050
O21 -0.01202 0.00265 -0.00152
O22 0.00185 0.00053 -0.00034
O23 -0.00055 0.00046 -0.00063
O24 0.00041 0.00107 -0.00033
O25 0.00084 -0.00102 0.00105
O26 -0.00104 -0.00018 -0.00013
O27 -0.00010 0.00055 0.00099
O28 0.00038 0.00052 -0.00069
O29 -0.00363 0.00148 0.00718
O30 -0.00162 -0.00193 0.00329
O31 -0.00131 0.00030 0.00242
O32 0.00106 -0.00031 0.00000
O33 0.00092 -0.00119 -0.00210
O34 -0.00070 -0.00028 0.00133
O35 -0.00046 -0.00080 0.00013
O36 -0.00095 0.00025 -0.00025
O37 0.16203 0.02682 0.02621
O38 0.00045 0.00017 0.00239
Co1 -0.00153 0.00058 -0.00257
Co2 0.00052 0.00263 0.00300
Co3 0.00089 -0.00032 -0.00080
Co4 0.00135 0.00169 -0.00059
Co5 0.00273 0.00098 -0.00044
Co6 -0.00068 -0.00002 -0.00177
Co7 -0.00397 -0.00142 -0.00055
Co8 0.00032 0.00037 0.00010
Co9 0.00045 -0.00072 -0.00081
Co10 0.00525 -0.00075 0.00131
Co11 0.00032 0.00006 -0.00066
Co12 0.00051 -0.00031 -0.00005
Co13 -0.00312 -0.00305 -0.00059
Co14 -0.00061 0.00020 0.00206
Co15 -0.00027 0.00040 -0.00020
Co16 0.00013 0.00039 -0.00076
Co17 -0.00205 0.00065 0.00117
Co18 -0.02306 -0.00169 -0.00418
Co19 0.00007 0.00003 -0.00067
Co20 0.00032 0.00040 0.00085
Co21 -0.04751 -0.02438 0.02779
Co22 -0.01164 -0.01014 -0.00824
Co23 -0.00235 -0.00124 -0.00095
Co24 0.00190 0.00251 0.00081
Pb1 -0.02450 0.02002 -0.02102
Pb2 -0.00118 0.00041 -0.00281

O37 moved by -0.00741 0.01304 -0.00005; energy -168482.926146
O1 0.00013 0.00129 -0.00171
O2 -0.00044 0.00040 -0.00089
O3 0.00082 0.00770 -0.00220
O4 -0.00038 0.00031 -0.00078
O5 0.00159 -0.00104 -0.00042
O6 -0.00055 -0.00084 -0.00168
O7 0.00054 0.00070 -0.00066
O8 0.00099 0.00078 -0.00239
O9 -0.00730 0.00308 0.00547
O10 -0.00044 -0.00013 0.00013
O11 0.00162 -0.00088 -0.00236
O12 -0.00037 -0.00055 -0.00092
O13 -0.00008 0.00076 0.00093
O14 -0.00216 -0.00414 -0.00682
O15 0.00080 -0.00014 -0.00037
O16 -0.00013 0.00000 -0.00139
O17 0.00967 -0.01193 -0.00591
O18 0.00145 -0.00060 0.00019
O19 0.00055 -0.00133 -0.00114
O20 0.00042 0.00056 0.00044
O21 -0.01234 0.02158 -0.00437
O22 0.00187 0.00055 -0.00065
O23 -0.00095 0.00038 -0.00148
O24 0.00042 0.00112 -0.00132
O25 0.00074 -0.00101 0.00030
O26 -0.00109 -0.00004 -0.00049
O27 -0.00016 0.00046 0.00019
O28 0.00003 0.00036 -0.00141
O29 -0.00145 -0.00011 0.00353
O30 0.00270 0.00822 -0.00113
O31 -0.00150 0.00018 0.00210
O32 0.00108 -0.00031 -0.00045
O33 0.00131 0.00190 -0.00001
O34 -0.00054 -0.00042 0.00101
O35 -0.00027 0.00023 -0.00081
O36 -0.00095 0.00024 -0.00103
O37 0.05749 -0.06754 0.04268
O38 0.00067 0.00028 0.00216
Co1 -0.00136 0.00053 -0.00204
Co2 -0.00119 0.00281 0.00244
Co3 0.00089 -0.00043 -0.00024
Co4 -0.00095 0.00118 0.00036
Co5 0.00274 0.00099 0.00016
Co6 -0.00060 0.00009 -0.00118
Co7 -0.00277 0.00038 -0.00109
Co8 0.00039 0.00043 0.00091
Co9 0.00036 -0.00064 -0.00026
Co10 0.00697 -0.00364 0.00420
Co11 0.00046 -0.00032 0.00025
Co12 0.00056 -0.00028 0.00134
Co13 -0.00076 -0.00091 0.00031
Co14 -0.00076 0.00014 0.00256
Co15 -0.00027 0.00056 0.00032
Co16 -0.00002 0.00059 0.00102
Co17 -0.00206 0.00057 0.00164
Co18 -0.00925 0.01128 -0.00529
Co19 0.00026 0.00000 0.00030
Co20 0.00025 0.00030 0.00253
Co21 -0.01412 0.00092 -0.00309
Co22 -0.00829 -0.00114 -0.00179
Co23 -0.00234 -0.00126 -0.00024
Co24 -0.00272 0.00096 0.00222
Pb1 -0.01797 0.02635 -0.01969
Pb2 -0.00118 0.00039 -0.00199

O37 moved by 0.00741 -0.01304 0.00005; energy -168482.926107
O1 -0.00278 -0.00172 -0.00007
O2 -0.00047 0.00035 0.00001
O3 -0.00207 -0.00709 0.00024
O4 -0.00037 0.00032 -0.00018
O5 0.00161 -0.00047 0.00024
O6 -0.00026 0.00074 0.00100
O7 0.00052 0.00076 0.00126
O8 0.00145 0.00002 -0.00185
O9 0.00473 0.00023 -0.00612
O10 -0.00042 -0.00025 0.00070
O11 0.00019 0.00043 0.00077
O12 -0.00039 -0.00043 0.00025
O13 -0.00012 0.00039 0.00154
O14 0.00246 0.00473 0.00794
O15 0.00083 -0.00017 0.00158
O16 -0.00001 -0.00020 0.00164
O17 -0.00757 0.01161 0.00371
O18 0.00192 -0.00085 0.00082
O19 0.00056 -0.00135 0.00079
O20 -0.00026 -0.00007 0.00096
O21 0.01427 -0.02422 0.00323
O22 0.00186 0.00056 -0.00002
O23 -0.00034 -0.00004 -0.00003
O24 0.00042 0.00100 0.00031
O25 0.00090 -0.00105 0.00162
O26 0.00007 -0.00043 0.00077
O27 -0.00011 0.00062 0.00156
O28 -0.00029 0.00048 0.00011
O29 0.00182 0.00151 -0.00447
O30 -0.00207 -0.00631 0.00137
O31 -0.00111 0.00041 0.00256
O32 0.00105 -0.00031 0.00037
O33 -0.00096 -0.00162 -0.00297
O34 -0.00085 -0.00015 0.00145
O35 0.00028 -0.00163 0.00127
O36 -0.00100 0.00026 0.00081
O37 -0.05916 0.06484 -0.03797
O38 0.00024 0.00007 0.00277
Co1 -0.00179 0.00065 -0.00329
Co2 0.00082 -0.00222 0.00032
Co3 0.00091 -0.00024 -0.00118
Co4 0.00234 -0.00066 -0.00018
Co5 0.00271 0.00101 -0.00101
Co6 -0.00075 -0.00011 -0.00219
Co7 0.00278 -0.00155 0.00065
Co8 0.00039 0.00032 -0.00177
Co9 0.00053 -0.00076 -0.00119
Co10 -0.00564 0.00275 -0.00088
Co11 0.00004 0.00060 -0.00180
Co12 0.00046 -0.00025 -0.00171
Co13 -0.00135 -0.00232 0.00172
Co14 -0.00034 0.00029 0.00134
Co15 -0.00027 0.00015 -0.00090
Co16 0.00037 -0.00002 -0.00178
Co17 -0.00203 0.00073 0.00068
Co18 0.01229 -0.01260 0.00527
Co19 -0.00008 0.00013 -0.00161
Co20 0.00031 0.00034 -0.00150
Co21 0.01591 -0.00225 0.00700
Co22 0.00518 -0.00090 0.00486
Co23 -0.00236 -0.00121 -0.00166
Co24 0.00178 0.00323 -0.00273
Pb1 0.01453 -0.02636 0.01924
Pb2 -0.00121 0.00026 -0.00364

O37 moved by 0.00007 -0.00152 0.01492; energy -168482.925183
O1 -0.00898 0.00144 0.00504
O2 -0.00052 0.00030 0.00106
O3 -0.00472 -0.00716 0.00228
O4 -0.00031 0.00026 0.00059
O5 0.00164 0.00025 0.00087
O6 0.00056 0.00002 0.00292
O7 0.00050 0.00080 0.00348
O8 0.00042 0.00108 -0.00179
O9 0.00062 -0.00239 -0.01751
O10 -0.00045 -0.00039 0.00143
O11 -0.00034 0.00101 0.00309
O12 -0.00051 -0.00059 0.00227
O13 -0.00016 -0.00008 0.00251
O14 0.02068 0.00742 0.02726
O15 0.00093 -0.00012 0.00370
O16 0.00031 0.00056 0.00254
O17 0.00635 -0.00064 0.03504
O18 0.00253 -0.00121 0.00144
O19 0.00060 -0.00149 0.00291
O20 0.00071 -0.00064 0.00335
O21 0.00633 -0.00744 -0.00590
O22 0.00183 0.00050 0.00076
O23 0.00033 0.00053 0.00272
O24 0.00032 0.00102 0.00257
O25 0.00103 -0.00115 0.00360
O26 0.00018 -0.00101 0.00415
O27 -0.00001 0.00082 0.00368
O28 -0.00023 0.00049 0.00267
O29 -0.00415 0.00077 0.00509
O30 0.00220 -0.00244 -0.00070
O31 -0.00062 0.00073 0.00335
O32 0.00104 -0.00026 0.00153
O33 0.00205 0.00078 -0.00625
O34 -0.00130 0.00016 0.00228
O35 0.00141 -0.00048 0.00266
O36 -0.00112 0.00030 0.00285
O37 -0.02280 0.04122 -0.20819
O38 -0.00032 -0.00022 0.00337
Co1 -0.00223 0.00074 -0.00470
Co2 0.00030 -0.00321 -0.00163
Co3 0.00086 0.00013 -0.00257
Co4 0.00165 0.00163 -0.00223
Co5 0.00270 0.00098 -0.00256
Co6 -0.00109 -0.00029 -0.00370
Co7 0.00237 -0.00343 -0.00448
Co8 0.00060 0.00038 -0.00470
Co9 0.00087 -0.00101 -0.00269
Co10 -0.00639 -0.00129 -0.00338
Co11 0.00045 0.00023 -0.00494
Co12 0.00046 -0.00022 -0.00479
Co13 -0.00372 -0.00332 -0.00066
Co14 0.00006 0.00044 -0.00003
Co15 -0.00026 -0.00025 -0.00225
Co16 -0.00011 0.00045 -0.00663
Co17 -0.00201 0.00093 -0.00055
Co18 0.01493 -0.00137 0.02483
Co19 -0.00001 0.00008 -0.00412
Co20 0.00015 0.00028 -0.00660
Co21 -0.01164 -0.01549 0.07919
Co22 -0.00319 0.00181 0.03672
Co23 -0.00237 -0.00117 -0.00348
Co24 -0.00290 0.00463 -0.00338
Pb1 0.00578 -0.01473 0.03238
Pb2 -0.00121 0.00030 -0.00577

O37 moved by -0.00007 0.00152 -0.01492; energy -168482.925237
O1 0.00602 -0.00134 -0.00644
O2 -0.00039 0.00046 -0.00192
O3 0.00355 0.00675 -0.00346
O4 -0.00044 0.00038 -0.00155
O5 0.00156 -0.00174 -0.00103
O6 -0.00138 -0.00020 -0.00386
O7 0.00056 0.00066 -0.00282
O8 0.00197 -0.00039 -0.00255
O9 -0.00464 0.00540 0.01552
O10 -0.00041 0.00001 -0.00058
O11 0.00215 -0.00147 -0.00462
O12 -0.00026 -0.00040 -0.00291
O13 -0.00005 0.00123 -0.00004
O14 -0.02115 -0.00690 -0.02713
O15 0.00071 -0.00019 -0.00245
O16 -0.00056 -0.00063 -0.00228
O17 -0.00226 0.00098 -0.03484
O18 0.00085 -0.00025 -0.00041
O19 0.00052 -0.00119 -0.00321
O20 -0.00043 0.00102 -0.00187
O21 -0.00399 0.00479 0.00489
O22 0.00190 0.00061 -0.00142
O23 -0.00163 -0.00020 -0.00420
O24 0.00052 0.00111 -0.00360
O25 0.00061 -0.00091 -0.00168
O26 -0.00121 0.00057 -0.00384
O27 -0.00026 0.00027 -0.00193
O28 -0.00002 0.00036 -0.00392
O29 0.00462 0.00061 -0.00608
O30 -0.00173 0.00427 0.00127
O31 -0.00198 -0.00013 0.00130
O32 0.00109 -0.00036 -0.00160
O33 -0.00163 -0.00055 0.00320
O34 -0.00010 -0.00073 0.00017
O35 -0.00138 -0.00084 -0.00239
O36 -0.00084 0.00020 -0.00301
O37 0.02430 -0.03888 0.20279
O38 0.00124 0.00056 0.00159
Co1 -0.00093 0.00045 -0.00067
Co2 -0.00074 0.00355 0.00454
Co3 0.00094 -0.00079 0.00116
Co4 -0.00016 -0.00115 0.00237
Co5 0.00276 0.00102 0.00170
Co6 -0.00027 0.00028 0.00034
Co7 -0.00242 0.00227 0.00405
Co8 0.00017 0.00038 0.00377
Co9 0.00002 -0.00040 0.00124
Co10 0.00780 0.00050 0.00661
Co11 0.00008 -0.00001 0.00341
Co12 0.00055 -0.00032 0.00435
Co13 0.00142 0.00014 0.00246
Co14 -0.00115 -0.00001 0.00389
Co15 -0.00028 0.00095 0.00163
Co16 0.00042 0.00013 0.00580
Co17 -0.00207 0.00038 0.00286
Co18 -0.01191 0.00007 -0.02468
Co19 0.00022 0.00003 0.00285
Co20 0.00043 0.00037 0.00752
Co21 0.00991 0.01105 -0.06745
Co22 0.00062 -0.00354 -0.03396
Co23 -0.00232 -0.00130 0.00156
Co24 0.00124 -0.00026 0.00301
Pb1 -0.00849 0.01293 -0.03155
Pb2 -0.00118 0.00034 0.00011

O38 moved by 0.01500 -0.00001 0.00010; energy -168482.924838
O1 -0.00122 -0.00021 -0.00113
O2 -0.00043 -0.00960 0.00998
O3 -0.00046 0.00048 -0.00137
O4 -0.00872 -0.00226 0.00158
O5 0.00137 0.02029 0.00348
O6 -0.00032 -0.00003 -0.00100
O7 0.00813 0.00901 -0.01501
O8 0.00104 0.00038 -0.00211
O9 -0.00135 0.00139 -0.00112
O10 0.01421 -0.00203 -0.01542
O11 0.00086 -0.00008 -0.00155
O12 -0.00053 -0.00037 -0.00135
O13 -0.00058 0.00057 0.00096
O14 0.00001 0.00028 -0.00032
O15 -0.01549 -0.00741 0.00104
O16 -0.00019 -0.00017 -0.00062
O17 0.00064 -0.00035 -0.00159
O18 0.03717 -0.00657 0.00246
O19 0.00410 -0.01012 0.00766
O20 -0.00003 0.00017 -0.00009
O21 0.00141 -0.00122 -0.00104
O22 0.00455 0.00807 -0.00277
O23 -0.00086 -0.00013 -0.00161
O24 0.00052 0.00102 -0.00141
O25 0.00088 -0.00117 -0.00013
O26 -0.00043 -0.00036 -0.00072
O27 -0.00003 0.00046 -0.00036
O28 -0.00032 0.00034 -0.00148
O29 0.00026 0.00071 -0.00085
O30 0.00026 0.00084 -0.00055
O31 -0.00071 0.00008 0.00095
O32 0.00127 -0.00002 -0.00079
O33 0.00015 0.00013 -0.00248
O34 0.00017 0.00009 0.00042
O35 0.00011 -0.00069 -0.00045
O36 -0.00999 -0.00006 0.00104
O37 -0.00174 0.00046 -0.00035
O38 -0.25889 0.00242 0.09985
Co1 0.05329 0.00109 -0.00552
Co2 -0.00032 0.00053 0.00188
Co3 0.00087 -0.00056 0.00053
Co4 0.00081 0.00065 0.00093
Co5 0.00438 -0.00158 0.00060
Co6 -0.00108 0.00030 -0.00078
Co7 -0.00037 -0.00086 0.00073
Co8 0.00091 0.00098 0.00152
Co9 0.00075 -0.00008 0.00049
Co10 0.00103 -0.00057 0.00261
Co11 0.00012 0.00009 0.00022
Co12 -0.00065 -0.00213 -0.00029
Co13 -0.00090 -0.00151 0.00148
Co14 -0.00099 -0.00001 -0.00096
Co15 0.09184 -0.01399 -0.03449
Co16 0.00022 0.00030 0.00145
Co17 0.07417 0.00831 -0.04051
Co18 0.00130 -0.00086 0.00075
Co19 0.00012 0.00006 0.00048
Co20 0.00155 0.00220 0.00126
Co21 0.00076 -0.00080 0.00335
Co22 -0.00158 -0.00039 0.00307
Co23 -0.00629 0.00292 -0.00641
Co24 -0.00024 0.00184 0.00025
Pb1 -0.00059 -0.00173 0.00245
Pb2 0.00610 0.00141 -0.00683

O38 moved by -0.01500 0.00001 -0.00010; energy -168482.924821
O1 -0.00155 -0.00023 -0.00039
O2 -0.00039 0.01025 -0.01089
O3 -0.00087 0.00011 -0.00070
O4 0.00803 0.00264 -0.00232
O5 0.00165 -0.02217 -0.00364
O6 -0.00045 -0.00011 0.00042
O7 -0.00693 -0.00751 0.01557
O8 0.00139 0.00051 -0.00213
O9 -0.00136 0.00178 0.00057
O10 -0.01501 0.00191 0.01628
O11 0.00091 -0.00038 -0.00002
O12 -0.00023 -0.00062 0.00071
O13 0.00034 0.00058 0.00153
O14 0.00011 0.00048 0.00133
O15 0.01585 0.00821 0.00207
O16 0.00004 -0.00004 0.00091
O17 0.00124 -0.00002 -0.00041
O18 -0.03428 0.00560 -0.00095
O19 -0.00281 0.00742 -0.00784
O20 0.00023 0.00033 0.00147
O21 0.00110 -0.00135 -0.00019
O22 -0.00004 -0.00640 0.00147
O23 -0.00042 0.00042 0.00009
O24 0.00032 0.00110 0.00044
O25 0.00076 -0.00090 0.00207
O26 -0.00054 -0.00010 0.00093
O27 -0.00024 0.00062 0.00214
O28 0.00012 0.00054 0.00019
O29 0.00014 0.00068 -0.00013
O30 0.00022 0.00083 0.00098
O31 -0.00185 0.00054 0.00372
O32 0.00088 -0.00054 0.00071
O33 0.00008 0.00023 -0.00059
O34 -0.00160 -0.00068 0.00210
O35 -0.00012 -0.00079 0.00088
O36 0.00800 0.00022 -0.00173
O37 -0.00177 -0.00004 0.00116
O38 0.26163 -0.00778 -0.09542
Co1 -0.05627 -0.00050 -0.00001
Co2 -0.00002 0.00001 0.00089
Co3 0.00095 -0.00009 -0.00196
Co4 0.00057 -0.00014 -0.00076
Co5 0.00115 0.00363 -0.00151
Co6 -0.00029 -0.00033 -0.00261
Co7 0.00035 -0.00030 -0.00114
Co8 -0.00011 -0.00024 -0.00222
Co9 0.00015 -0.00132 -0.00195
Co10 0.00029 -0.00026 0.00071
Co11 0.00037 0.00020 -0.00182
Co12 0.00187 0.00169 -0.00007
Co13 -0.00124 -0.00179 0.00053
Co14 -0.00027 0.00051 0.00495
Co15 -0.09862 0.01713 0.03701
Co16 0.00014 0.00027 -0.00228
Co17 -0.07248 -0.00448 0.03972
Co18 0.00127 -0.00082 -0.00084
Co19 0.00006 0.00006 -0.00184
Co20 -0.00132 -0.00153 -0.00018
Co21 0.00094 -0.00057 0.00108
Co22 -0.00111 -0.00085 0.00036
Co23 0.00121 -0.00564 0.00421
Co24 -0.00063 0.00239 -0.00076
Pb1 -0.00063 -0.00161 -0.00018
Pb2 -0.00888 -0.00076 0.00030

O38 moved by -0.00741 0.01304 -0.00005; energy -168482.924853
O1 -0.00139 -0.00022 -0.00074
O2 -0.01035 0.01529 -0.00026
O3 -0.00068 0.00028 -0.00101
O4 0.00968 0.01768 -0.02546
O5 0.00963 0.00801 -0.00645
O6 -0.00038 -0.00008 -0.00024
O7 0.00530 -0.00421 -0.00103
O8 0.00122 0.00045 -0.00212
O9 -0.00136 0.00160 -0.00023
O10 -0.01903 0.00011 0.01971
O11 0.00094 -0.00047 -0.00035
O12 -0.00022 -0.00074 -0.00030
O13 0.00058 0.00097 0.00038
O14 0.00007 0.00039 0.00056
O15 0.00091 -0.00614 0.00818
O16 -0.00007 -0.00011 0.00019
O17 0.00096 -0.00018 -0.00097
O18 -0.01097 -0.00756 0.00525
O19 -0.00275 0.00228 -0.00541
O20 0.00009 0.00026 0.00073
O21 0.00124 -0.00129 -0.00059
O22 0.00042 -0.00849 0.00312
O23 -0.00045 0.00019 -0.00064
O24 0.00052 0.00105 -0.00034
O25 0.00076 -0.00132 0.00102
O26 -0.00016 0.00032 0.00009
O27 -0.00008 0.00055 0.00075
O28 -0.00012 0.00067 -0.00079
O29 0.00015 0.00071 -0.00048
O30 0.00026 0.00080 0.00025
O31 -0.00132 -0.00017 0.00242
O32 0.00069 -0.00001 -0.00022
O33 0.00015 0.00019 -0.00147
O34 -0.00213 -0.00100 0.00200
O35 -0.00001 -0.00074 0.00026
O36 0.00041 0.00701 0.00609
O37 -0.00176 0.00020 0.00044
O38 0.13602 -0.21832 -0.00399
Co1 -0.02004 0.07572 -0.03074
Co2 -0.00016 0.00025 0.00135
Co3 0.00109 -0.00018 -0.00086
Co4 0.00065 0.00043 0.00019
Co5 0.00059 0.00554 0.00033
Co6 -0.00077 0.00011 -0.00152
Co7 -0.00004 -0.00067 -0.00032
Co8 0.00002 -0.00024 -0.00002
Co9 0.00003 -0.00053 -0.00067
Co10 0.00066 -0.00052 0.00148
Co11 0.00026 0.00014 -0.00088
Co12 0.00009 0.00152 -0.00057
Co13 -0.00108 -0.00166 0.00098
Co14 0.00042 -0.00067 0.00195
Co15 -0.07002 0.06872 0.03599
Co16 0.00013 0.00030 -0.00053
Co17 -0.02809 0.04899 -0.00459
Co18 0.00128 -0.00084 -0.00009
Co19 0.00013 0.00003 -0.00071
Co20 0.00051 -0.00214 0.00029
Co21 0.00086 -0.00068 0.00215
Co22 -0.00133 -0.00063 0.00164
Co23 0.00337 -0.00992 -0.00061
Co24 -0.00045 0.00214 -0.00028
Pb1 -0.00061 -0.00166 0.00107
Pb2 -0.00420 0.00840 -0.00334

O38 moved by 0.00741 -0.01304 0.00005; energy -168482.924869
O1 -0.00137 -0.00022 -0.00079
O2 0.01024 -0.01491 -0.00136
O3 -0.00065 0.00031 -0.00105
O4 -0.01027 -0.01716 0.02435
O5 -0.00700 -0.01013 0.00587
O6 -0.00039 -0.00006 -0.00034
O7 -0.00475 0.00622 0.00172
O8 0.00121 0.00044 -0.00212
O9 -0.00135 0.00158 -0.00032
O10 0.01840 -0.00051 -0.01929
O11 0.00085 0.00003 -0.00124
O12 -0.00054 -0.00024 -0.00033
O13 -0.00079 0.00022 0.00212
O14 0.00003 0.00037 0.00044
O15 -0.00089 0.00774 -0.00633
O16 -0.00008 -0.00010 0.00010
O17 0.00092 -0.00020 -0.00104
O18 0.01476 0.00669 -0.00379
O19 0.00471 -0.00450 0.00572
O20 0.00011 0.00023 0.00065
O21 0.00126 -0.00128 -0.00064
O22 0.00344 0.00956 -0.00394
O23 -0.00087 0.00012 -0.00096
O24 0.00032 0.00107 -0.00063
O25 0.00088 -0.00072 0.00095
O26 -0.00091 -0.00089 0.00010
O27 -0.00020 0.00052 0.00105
O28 -0.00009 0.00019 -0.00050
O29 0.00025 0.00067 -0.00049
O30 0.00023 0.00087 0.00018
O31 -0.00128 0.00079 0.00224
O32 0.00144 -0.00063 0.00022
O33 0.00008 0.00017 -0.00160
O34 0.00077 0.00044 0.00050
O35 0.00001 -0.00074 0.00018
O36 -0.00265 -0.00698 -0.00666
O37 -0.00175 0.00023 0.00036
O38 -0.12920 0.21837 0.00147
Co1 0.01728 -0.08065 0.02873
Co2 -0.00018 0.00029 0.00142
Co3 0.00072 -0.00048 -0.00061
Co4 0.00074 0.00007 -0.00002
Co5 0.00489 -0.00362 -0.00138
Co6 -0.00056 -0.00017 -0.00189
Co7 0.00003 -0.00048 -0.00008
Co8 0.00074 0.00106 -0.00080
Co9 0.00085 -0.00088 -0.00081
Co10 0.00067 -0.00028 0.00187
Co11 0.00022 0.00015 -0.00072
Co12 0.00108 -0.00203 0.00022
Co13 -0.00106 -0.00164 0.00104
Co14 -0.00161 0.00120 0.00220
Co15 0.06314 -0.06412 -0.03267
Co16 0.00023 0.00027 -0.00031
Co17 0.02437 -0.04703 0.00763
Co18 0.00129 -0.00084 0.00000
Co19 0.00004 0.00009 -0.00064
Co20 0.00001 0.00292 0.00091
Co21 0.00084 -0.00069 0.00228
Co22 -0.00137 -0.00061 0.00179
Co23 -0.00790 0.00745 -0.00129
Co24 -0.00041 0.00209 -0.00022
Pb1 -0.00061 -0.00167 0.00120
Pb2 0.00173 -0.00798 -0.00263

O38 moved by 0.00007 -0.00152 0.01492; energy -168482.924928
O1 -0.00154 -0.00025 -0.00052
O2 0.00793 0.00076 -0.01284
O3 -0.00088 0.00016 -0.00075
O4 -0.00961 -0.02335 0.02944
O5 0.00688 -0.00604 -0.00526
O6 -0.00039 -0.00007 0.00016
O7 -0.01898 -0.00784 0.01839
O8 0.00138 0.00051 -0.00213
O9 -0.00130 0.00185 0.00063
O10 -0.01700 0.00317 0.01807
O11 0.00095 -0.00021 0.00016
O12 -0.00035 -0.00028 0.00027
O13 -0.00147 -0.00248 0.00290
O14 0.00009 0.00050 0.00155
O15 -0.00206 0.00429 -0.01434
O16 0.00003 -0.00010 0.00063
O17 0.00117 -0.00004 -0.00055
O18 -0.00075 0.00710 -0.00879
O19 0.00468 -0.01057 0.00818
O20 0.00018 0.00034 0.00118
O21 0.00102 -0.00138 -0.00011
O22 -0.00899 -0.00034 -0.00416
O23 -0.00070 -0.00020 0.00004
O24 0.00044 0.00086 0.00012
O25 0.00093 -0.00109 0.00139
O26 -0.00058 -0.00035 0.00137
O27 -0.00045 0.00052 0.00145
O28 -0.00044 0.00059 0.00032
O29 0.00012 0.00066 -0.00007
O30 0.00020 0.00084 0.00119
O31 0.00017 0.00194 0.00075
O32 0.00134 -0.00023 0.00187
O33 0.00005 0.00022 -0.00029
O34 -0.00224 0.00007 0.00394
O35 -0.00009 -0.00080 0.00068
O36 -0.00468 0.00879 0.00813
O37 -0.00167 -0.00010 0.00128
O38 0.09797 0.07745 -0.24057
Co1 -0.00733 -0.03656 0.06711
Co2 -0.00003 0.00012 0.00102
Co3 0.00092 -0.00023 -0.00201
Co4 0.00068 -0.00036 -0.00118
Co5 0.00559 0.00100 -0.00804
Co6 -0.00101 0.00024 -0.00358
Co7 0.00040 -0.00020 -0.00132
Co8 -0.00025 0.00007 -0.00180
Co9 0.00077 -0.00071 -0.00200
Co10 0.00031 -0.00006 0.00047
Co11 0.00033 0.00018 -0.00148
Co12 0.00012 -0.00033 -0.00356
Co13 -0.00120 -0.00173 0.00070
Co14 -0.00250 0.00027 0.00591
Co15 -0.02771 0.00671 0.06867
Co16 0.00012 0.00029 -0.00152
Co17 -0.01560 -0.01583 0.06731
Co18 0.00126 -0.00081 -0.00077
Co19 0.00000 0.00004 -0.00121
Co20 0.00150 0.00122 -0.00328
Co21 0.00089 -0.00063 0.00108
Co22 -0.00115 -0.00090 0.00008
Co23 -0.00600 -0.00184 0.00357
Co24 -0.00056 0.00228 -0.00057
Pb1 -0.00060 -0.00158 -0.00048
Pb2 -0.00021 -0.00563 0.00319

O38 moved by -0.00007 0.00152 -0.01492; energy -168482.924881
O1 -0.00121 -0.00019 -0.00103
O2 -0.00794 -0.00015 0.01125
O3 -0.00044 0.00044 -0.00134
O4 0.00933 0.02503 -0.03129
O5 -0.00405 0.00457 0.00502
O6 -0.00037 -0.00007 -0.00080
O7 0.01895 0.00933 -0.01690
O8 0.00104 0.00038 -0.00211
O9 -0.00140 0.00132 -0.00123
O10 0.01688 -0.00367 -0.01763
O11 0.00086 -0.00022 -0.00177
O12 -0.00041 -0.00070 -0.00096
O13 0.00130 0.00366 -0.00046
O14 0.00002 0.00026 -0.00057
O15 0.00325 -0.00358 0.01497
O16 -0.00019 -0.00011 -0.00041
O17 0.00069 -0.00034 -0.00150
O18 0.00456 -0.00842 0.01028
O19 -0.00304 0.00794 -0.00792
O20 0.00001 0.00015 0.00013
O21 0.00149 -0.00119 -0.00114
O22 0.01325 0.00162 0.00352
O23 -0.00062 0.00052 -0.00164
O24 0.00040 0.00126 -0.00116
O25 0.00070 -0.00097 0.00050
O26 -0.00045 -0.00016 -0.00117
O27 0.00018 0.00055 0.00028
O28 0.00020 0.00026 -0.00166
O29 0.00028 0.00072 -0.00092
O30 0.00028 0.00082 -0.00079
O31 -0.00278 -0.00135 0.00396
O32 0.00079 -0.00040 -0.00195
O33 0.00018 0.00014 -0.00281
O34 0.00090 -0.00063 -0.00151
O35 0.00010 -0.00068 -0.00029
O36 0.00247 -0.00841 -0.00836
O37 -0.00183 0.00053 -0.00051
O38 -0.09606 -0.07736 0.24595
Co1 0.00348 0.03471 -0.06973
Co2 -0.00032 0.00044 0.00180
Co3 0.00088 -0.00045 0.00060
Co4 0.00073 0.00086 0.00137
Co5 -0.00019 0.00104 0.00716
Co6 -0.00031 -0.00027 0.00024
Co7 -0.00042 -0.00096 0.00096
Co8 0.00099 0.00070 0.00103
Co9 0.00010 -0.00070 0.00057
Co10 0.00104 -0.00074 0.00288
Co11 0.00015 0.00010 -0.00003
Co12 0.00091 -0.00023 0.00317
Co13 -0.00093 -0.00155 0.00136
Co14 0.00137 0.00022 -0.00206
Co15 0.02462 -0.00560 -0.06746
Co16 0.00025 0.00028 0.00083
Co17 0.01326 0.01818 -0.06699
Co18 0.00131 -0.00086 0.00074
Co19 0.00017 0.00009 -0.00005
Co20 -0.00088 -0.00048 0.00443
Co21 0.00081 -0.00075 0.00342
Co22 -0.00156 -0.00034 0.00339
Co23 0.00150 -0.00061 -0.00562
Co24 -0.00029 0.00193 0.00011
Pb1 -0.00062 -0.00176 0.00280
Pb2 -0.00332 0.00581 -0.01094

Co1 moved by 0.01500 -0.00001 0.00010; energy -168482.922937
O1 -0.00125 -0.00020 -0.00099
O2 0.08721 -0.02348 -0.03036
O3 -0.00050 0.00041 -0.00127
O4 -0.00593 -0.00174 0.00015
O5 0.08273 0.01304 0.02339
O6 -0.00036 -0.00006 -0.00070
O7 0.06979 -0.01408 -0.02150
O8 0.00109 0.00039 -0.00211
O9 -0.00139 0.00140 -0.00095
O10 0.00070 -0.00719 0.00101
O11 0.00167 -0.00152 -0.00449
O12 -0.00035 -0.00026 -0.00065
O13 -0.00034 -0.00008 0.00158
O14 0.00008 0.00024 -0.00038
O15 0.04255 0.00670 -0.00248
O16 -0.00017 -0.00013 -0.00031
O17 0.00074 -0.00030 -0.00140
O18 0.00081 -0.00100 0.00261
O19 0.07589 0.01437 0.02729
O20 0.00003 0.00017 0.00024
O21 0.00143 -0.00122 -0.00098
O22 0.00934 0.00258 0.00019
O23 -0.00052 0.00368 0.00049
O24 0.00038 0.00104 -0.00099
O25 0.00075 -0.00109 0.00058
O26 -0.00405 -0.00053 -0.00075
O27 -0.00018 0.00053 0.00054
O28 0.00246 -0.00049 -0.00125
O29 0.00031 0.00078 -0.00074
O30 0.00032 0.00091 -0.00052
O31 -0.00107 0.00018 0.00212
O32 0.00095 0.00004 0.00116
O33 0.00004 0.00021 -0.00244
O34 -0.00089 -0.00004 0.00096
O35 0.00008 -0.00069 -0.00020
O36 -0.00405 0.00115 0.00169
O37 -0.00180 0.00045 -0.00026
O38 0.05539 0.00936 -0.00154
Co1 -0.51107 0.03705 -0.01342
Co2 -0.00028 0.00042 0.00171
Co3 0.00084 -0.00053 -0.00054
Co4 0.00086 -0.00033 0.00150
Co5 0.00266 0.00162 -0.00126
Co6 -0.00043 0.00019 -0.00179
Co7 0.00101 -0.00061 0.00046
Co8 0.00062 0.00134 -0.01270
Co9 0.00029 -0.00093 -0.00077
Co10 -0.00058 -0.00043 0.00215
Co11 0.00017 0.00011 -0.00024
Co12 -0.00137 0.01540 -0.00206
Co13 -0.00096 -0.00157 0.00130
Co14 0.10407 0.00238 0.00186
Co15 0.01054 -0.05274 0.01197
Co16 0.00023 0.00030 0.00058
Co17 -0.01614 0.01939 0.00514
Co18 0.00131 -0.00086 0.00054
Co19 0.00008 0.00005 -0.00005
Co20 0.00584 -0.01507 0.02174
Co21 0.00080 -0.00075 0.00311
Co22 -0.00149 -0.00045 0.00286
Co23 -0.00745 0.00047 -0.01688
Co24 -0.00031 0.00195 0.00005
Pb1 -0.00061 -0.00169 0.00223
Pb2 -0.00046 -0.00831 0.00581

Co1 moved by -0.01500 0.00001 -0.00010; energy -168482.922973
O1 -0.00150 -0.00024 -0.00055
O2 -0.08176 0.02054 0.02538
O3 -0.00082 0.00018 -0.00081
O4 0.00512 0.00246 -0.00107
O5 -0.08556 -0.01721 -0.02786
O6 -0.00040 -0.00009 0.00009
O7 -0.07493 0.01909 0.02594
O8 0.00133 0.00049 -0.00212
O9 -0.00132 0.00176 0.00036
O10 -0.00156 0.00679 -0.00012
O11 0.00013 0.00106 0.00286
O12 -0.00041 -0.00073 -0.00003
O13 0.00014 0.00119 0.00086
O14 0.00003 0.00051 0.00135
O15 -0.04100 -0.00690 0.00381
O16 0.00001 -0.00009 0.00056
O17 0.00112 -0.00008 -0.00063
O18 0.00263 -0.00053 -0.00141
O19 -0.06888 -0.01472 -0.02293
O20 0.00016 0.00033 0.00110
O21 0.00109 -0.00134 -0.00027
O22 -0.00566 -0.00146 -0.00074
O23 -0.00075 -0.00339 -0.00207
O24 0.00047 0.00108 -0.00001
O25 0.00090 -0.00097 0.00134
O26 0.00306 0.00004 0.00098
O27 -0.00010 0.00055 0.00121
O28 -0.00271 0.00135 -0.00010
O29 0.00008 0.00061 -0.00026
O30 0.00016 0.00075 0.00091
O31 -0.00149 0.00045 0.00252
O32 0.00118 -0.00067 -0.00122
O33 0.00019 0.00015 -0.00068
O34 -0.00055 -0.00048 0.00147
O35 -0.00008 -0.00079 0.00060
O36 0.00213 -0.00059 -0.00193
O37 -0.00171 -0.00001 0.00103
O38 -0.05423 -0.00942 0.00694
Co1 0.50779 -0.03512 0.00772
Co2 -0.00006 0.00013 0.00109
Co3 0.00096 -0.00014 -0.00089
Co4 0.00055 0.00086 -0.00127
Co5 0.00282 0.00037 0.00028
Co6 -0.00091 -0.00023 -0.00157
Co7 -0.00104 -0.00057 -0.00081
Co8 0.00008 -0.00057 0.01194
Co9 0.00059 -0.00046 -0.00069
Co10 0.00192 -0.00039 0.00121
Co11 0.00031 0.00018 -0.00131
Co12 0.00246 -0.01595 0.00172
Co13 -0.00117 -0.00172 0.00074
Co14 -0.10534 -0.00192 0.00200
Co15 -0.01113 0.05346 -0.01260
Co16 0.00013 0.00027 -0.00134
Co17 0.01193 -0.01813 -0.00292
Co18 0.00127 -0.00082 -0.00059
Co19 0.00010 0.00007 -0.00126
Co20 -0.00521 0.01581 -0.02036
Co21 0.00090 -0.00062 0.00138
Co22 -0.00122 -0.00078 0.00063
Co23 0.00299 -0.00298 0.01474
Co24 -0.00054 0.00227 -0.00053
Pb1 -0.00061 -0.00165 0.00010
Pb2 -0.00199 0.00889 -0.01192

Co1 moved by -0.00741 0.01304 -0.00005; energy -168482.923062
O1 -0.00146 -0.00023 -0.00062
O2 -0.05708 0.06074 0.02642
O3 -0.00077 0.00022 -0.00089
O4 0.00038 -0.00589 0.00260
O5 -0.02003 0.05116 0.00328
O6 -0.00039 -0.00007 -0.00005
O7 -0.05189 0.05408 0.02715
O8 0.00130 0.00048 -0.00212
O9 -0.00133 0.00171 0.00016
O10 -0.00299 0.00671 0.00152
O11 -0.00057 -0.00029 0.00245
O12 -0.00034 -0.00051 -0.00008
O13 -0.00022 -0.00023 0.00157
O14 0.00004 0.00057 0.00106
O15 -0.01896 0.06568 -0.02382
O16 -0.00002 -0.00010 0.00042
O17 0.00106 -0.00011 -0.00076
O18 0.00210 -0.00030 -0.00081
O19 -0.01774 0.03898 0.00340
O20 0.00014 0.00029 0.00097
O21 0.00114 -0.00133 -0.00039
O22 -0.00411 -0.00209 -0.00056
O23 0.00093 -0.00280 -0.00044
O24 0.00037 0.00104 -0.00012
O25 0.00093 -0.00098 0.00117
O26 0.00253 0.00162 -0.00130
O27 -0.00026 0.00060 0.00113
O28 -0.00227 0.00219 -0.00007
O29 0.00015 0.00082 -0.00030
O30 0.00016 0.00076 0.00084
O31 -0.00109 0.00101 0.00200
O32 0.00108 -0.00057 -0.00054
O33 0.00020 0.00024 -0.00097
O34 -0.00128 0.00005 0.00145
O35 -0.00005 -0.00077 0.00047
O36 0.00130 -0.00209 -0.00257
O37 -0.00173 0.00005 0.00082
O38 -0.02621 0.07752 -0.02028
Co1 0.28072 -0.41099 0.00415
Co2 -0.00010 0.00018 0.00119
Co3 0.00079 -0.00009 -0.00107
Co4 0.00008 0.00115 -0.00039
Co5 0.00373 0.00013 -0.00256
Co6 -0.00090 -0.00002 -0.00202
Co7 -0.00065 -0.00076 -0.00128
Co8 0.00081 0.00051 0.01205
Co9 0.00047 -0.00107 -0.00095
Co10 0.00140 -0.00147 0.00158
Co11 0.00029 0.00017 -0.00116
Co12 0.01480 0.00651 0.00266
Co13 -0.00114 -0.00170 0.00083
Co14 -0.05338 -0.01929 -0.01122
Co15 -0.05111 0.08889 0.00144
Co16 0.00015 0.00027 -0.00101
Co17 0.02540 -0.00234 -0.00291
Co18 0.00127 -0.00082 -0.00041
Co19 0.00006 0.00005 -0.00101
Co20 -0.01600 -0.00167 -0.02034
Co21 0.00088 -0.00065 0.00166
Co22 -0.00127 -0.00076 0.00098
Co23 0.00096 -0.00230 0.01379
Co24 -0.00050 0.00221 -0.00043
Pb1 -0.00055 -0.00161 0.00045
Pb2 -0.00915 -0.00277 -0.01621

Co1 moved by 0.00741 -0.01304 0.00005; energy -168482.923035
O1 -0.00129 -0.00021 -0.00091
O2 0.06249 -0.06350 -0.03135
O3 -0.00055 0.00038 -0.00120
O4 -0.00123 0.00651 -0.00352
O5 0.02327 -0.05300 -0.00371
O6 -0.00038 -0.00007 -0.00057
O7 0.04718 -0.04896 -0.02299
O8 0.00113 0.00041 -0.00212
O9 -0.00138 0.00145 -0.00076
O10 0.00215 -0.00713 -0.00058
O11 0.00238 -0.00013 -0.00406
O12 -0.00042 -0.00048 -0.00058
O13 0.00002 0.00133 0.00092
O14 0.00007 0.00018 -0.00010
O15 0.02130 -0.07175 0.02924
O16 -0.00014 -0.00012 -0.00016
O17 0.00081 -0.00027 -0.00127
O18 0.00134 -0.00114 0.00197
O19 0.01953 -0.04146 -0.00324
O20 0.00005 0.00020 0.00038
O21 0.00137 -0.00124 -0.00087
O22 0.00770 0.00320 -0.00001
O23 -0.00221 0.00308 -0.00115
O24 0.00047 0.00107 -0.00088
O25 0.00071 -0.00108 0.00076
O26 -0.00352 -0.00212 0.00150
O27 -0.00001 0.00047 0.00062
O28 0.00199 -0.00135 -0.00129
O29 0.00025 0.00056 -0.00069
O30 0.00032 0.00090 -0.00045
O31 -0.00147 -0.00040 0.00264
O32 0.00106 -0.00005 0.00049
O33 0.00003 0.00012 -0.00215
O34 -0.00014 -0.00059 0.00102
O35 0.00005 -0.00071 -0.00006
O36 -0.00325 0.00252 0.00237
O37 -0.00178 0.00039 -0.00005
O38 0.02614 -0.07040 0.02182
Co1 -0.28486 0.41106 -0.00973
Co2 -0.00025 0.00037 0.00160
Co3 0.00102 -0.00058 -0.00036
Co4 0.00134 -0.00061 0.00061
Co5 0.00172 0.00188 0.00159
Co6 -0.00045 0.00000 -0.00136
Co7 0.00061 -0.00042 0.00094
Co8 -0.00007 0.00033 -0.01278
Co9 0.00041 -0.00032 -0.00052
Co10 -0.00005 0.00066 0.00179
Co11 0.00019 0.00012 -0.00040
Co12 -0.01376 -0.00716 -0.00300
Co13 -0.00100 -0.00159 0.00120
Co14 0.05221 0.01974 0.01514
Co15 0.05055 -0.08812 -0.00214
Co16 0.00021 0.00030 0.00025
Co17 -0.02938 0.00389 0.00507
Co18 0.00130 -0.00085 0.00036
Co19 0.00011 0.00007 -0.00030
Co20 0.01663 0.00237 0.02171
Co21 0.00082 -0.00072 0.00283
Co22 -0.00143 -0.00047 0.00252
Co23 -0.00544 -0.00023 -0.01587
Co24 -0.00035 0.00201 -0.00005
Pb1 -0.00067 -0.00173 0.00189
Pb2 0.00660 0.00331 0.01004

Co1 moved by 0.00007 -0.00152 0.01492; energy -168482.923388
O1 -0.00099 -0.00018 -0.00149
O2 -0.02958 0.01368 0.07594
O3 -0.00015 0.00068 -0.00177
O4 -0.00244 -0.00087 -0.00473
O5 0.02608 0.00816 0.06691
O6 -0.00031 -0.00001 -0.00167
O7 -0.03345 0.01787 0.07966
O8 0.00081 0.00029 -0.00209
O9 -0.00142 0.00103 -0.00241
O10 0.00109 -0.00020 -0.00494
O11 0.00166 -0.00042 -0.00298
O12 -0.00038 -0.00050 -0.00193
O13 0.00001 0.00292 0.00074
O14 -0.00005 0.00009 -0.00182
O15 -0.00068 -0.04029 0.07327
O16 -0.00036 -0.00019 -0.00136
O17 0.00031 -0.00056 -0.00226
O18 0.00422 -0.00306 0.00462
O19 0.02932 0.01266 0.07489
O20 -0.00015 0.00002 -0.00082
O21 0.00172 -0.00110 -0.00174
O22 0.00446 -0.00294 -0.00448
O23 -0.00168 0.00059 -0.00296
O24 0.00052 0.00117 -0.00228
O25 0.00085 -0.00101 -0.00066
O26 -0.00124 0.00033 -0.00166
O27 -0.00011 0.00049 -0.00084
O28 -0.00025 0.00041 -0.00555
O29 0.00017 0.00072 -0.00152
O30 0.00039 0.00074 -0.00205
O31 -0.00264 -0.00083 0.00162
O32 0.00137 -0.00026 -0.00242
O33 0.00025 0.00016 -0.00411
O34 0.00080 -0.00159 -0.00032
O35 0.00026 -0.00060 -0.00112
O36 -0.00106 0.00068 0.01025
O37 -0.00184 0.00089 -0.00158
O38 -0.00249 -0.04207 0.06862
Co1 -0.01566 0.04892 -0.44858
Co2 -0.00052 0.00076 0.00242
Co3 0.00076 -0.00047 0.00118
Co4 0.00163 0.00159 0.00290
Co5 0.00272 -0.00091 0.00453
Co6 -0.00059 0.00024 0.00021
Co7 -0.00077 -0.00202 0.00256
Co8 -0.00543 0.00362 0.00737
Co9 0.00029 -0.00061 0.00121
Co10 0.00117 -0.00051 0.00370
Co11 0.00000 0.00003 0.00119
Co12 -0.00707 0.00182 0.00355
Co13 -0.00071 -0.00138 0.00195
Co14 0.00230 -0.01272 -0.03584
Co15 0.01862 -0.00012 -0.03868
Co16 0.00034 0.00032 0.00307
Co17 -0.01489 0.00841 0.01477
Co18 0.00134 -0.00089 0.00180
Co19 0.00013 0.00009 0.00134
Co20 0.02373 -0.01204 0.02812
Co21 0.00070 -0.00088 0.00497
Co22 -0.00183 0.00000 0.00534
Co23 -0.00762 0.00201 0.01167
Co24 -0.00004 0.00160 0.00073
Pb1 -0.00064 -0.00185 0.00470
Pb2 0.00909 -0.00195 0.02087

Co1 moved by -0.00007 0.00152 -0.01492; energy -168482.923448
O1 -0.00176 -0.00027 -0.00008
O2 0.03145 -0.01449 -0.07881
O3 -0.00116 -0.00007 -0.00033
O4 0.00164 0.00165 0.00369
O5 -0.02536 -0.01126 -0.06910
O6 -0.00045 -0.00012 0.00101
O7 0.03161 -0.01474 -0.07688
O8 0.00160 0.00059 -0.00215
O9 -0.00128 0.00214 0.00179
O10 -0.00201 -0.00023 0.00595
O11 0.00012 -0.00002 0.00138
O12 -0.00038 -0.00048 0.00120
O13 -0.00020 -0.00182 0.00168
O14 0.00017 0.00067 0.00278
O15 0.00281 0.03477 -0.06781
O16 0.00020 -0.00003 0.00156
O17 0.00154 0.00017 0.00020
O18 -0.00082 0.00159 -0.00336
O19 -0.02506 -0.01381 -0.07239
O20 0.00033 0.00048 0.00212
O21 0.00079 -0.00147 0.00048
O22 -0.00087 0.00412 0.00397
O23 0.00041 -0.00022 0.00146
O24 0.00032 0.00095 0.00121
O25 0.00079 -0.00105 0.00252
O26 0.00021 -0.00080 0.00192
O27 -0.00016 0.00058 0.00252
O28 -0.00002 0.00046 0.00413
O29 0.00021 0.00067 0.00053
O30 0.00010 0.00093 0.00244
O31 0.00009 0.00145 0.00296
O32 0.00075 -0.00035 0.00237
O33 -0.00002 0.00020 0.00100
O34 -0.00225 0.00105 0.00274
O35 -0.00025 -0.00087 0.00148
O36 -0.00085 -0.00019 -0.01032
O37 -0.00166 -0.00045 0.00235
O38 0.00361 0.04735 -0.06628
Co1 0.01130 -0.04751 0.44131
Co2 0.00017 -0.00019 0.00040
Co3 0.00105 -0.00022 -0.00257
Co4 -0.00020 -0.00106 -0.00268
Co5 0.00273 0.00296 -0.00550
Co6 -0.00075 -0.00025 -0.00354
Co7 0.00074 0.00082 -0.00292
Co8 0.00599 -0.00272 -0.00813
Co9 0.00058 -0.00077 -0.00262
Co10 0.00014 -0.00031 -0.00038
Co11 0.00048 0.00026 -0.00268
Co12 0.00815 -0.00237 -0.00386
Co13 -0.00141 -0.00190 0.00012
Co14 -0.00343 0.01318 0.03958
Co15 -0.01933 0.00086 0.03797
Co16 0.00002 0.00025 -0.00371
Co17 0.01059 -0.00703 -0.01287
Co18 0.00123 -0.00079 -0.00182
Co19 0.00005 0.00003 -0.00257
Co20 -0.02255 0.01219 -0.02646
Co21 0.00099 -0.00050 -0.00045
Co22 -0.00088 -0.00123 -0.00184
Co23 0.00340 -0.00469 -0.01391
Co24 -0.00080 0.00260 -0.00117
Pb1 -0.00058 -0.00149 -0.00236
Pb2 -0.01181 0.00274 -0.02731

Co2 moved by 0.01500 -0.00001 0.00010; energy -168482.923132
O1 -0.00457 -0.00357 -0.00253
O2 -0.00047 0.00036 -0.00018
O3 0.08887 0.01977 -0.02606
O4 -0.00037 0.00031 -0.00028
O5 0.00161 -0.00057 0.00005
O6 0.03768 0.00760 0.00582
O7 0.00053 0.00074 0.00083
O8 0.08862 -0.02123 0.02767
O9 0.00027 0.00302 0.00157
O10 -0.00044 -0.00024 0.00061
O11 0.00091 -0.00021 -0.00018
O12 -0.00246 -0.00027 0.00027
O13 -0.00006 0.00040 0.00163
O14 0.00008 0.00049 0.00117
O15 0.00083 -0.00015 0.00112
O16 0.06013 0.01798 -0.02721
O17 0.04723 -0.00241 -0.00032
O18 0.00184 -0.00082 0.00065
O19 0.00057 -0.00137 0.00033
O20 -0.00192 0.00121 -0.00108
O21 0.00037 -0.00083 -0.00047
O22 0.00185 0.00052 -0.00013
O23 -0.00067 0.00015 -0.00012
O24 0.00144 0.00030 0.00161
O25 0.00183 -0.00156 0.00173
O26 -0.00046 -0.00022 0.00078
O27 -0.00013 0.00249 0.00045
O28 -0.00011 0.00045 -0.00002
O29 0.00013 0.00068 -0.00027
O30 0.00014 0.00085 0.00090
O31 -0.00113 0.00047 0.00263
O32 0.00107 -0.00021 0.00022
O33 0.00007 0.00019 -0.00067
O34 -0.00080 -0.00025 0.00140
O35 0.06832 -0.02755 0.03540
O36 -0.00101 0.00026 0.00039
O37 -0.00242 -0.00136 0.00076
O38 0.00031 0.00010 0.00260
Co1 -0.00168 0.00061 -0.00301
Co2 -0.48570 0.03682 -0.00258
Co3 0.00092 -0.00050 -0.00157
Co4 0.00064 -0.00009 -0.00060
Co5 0.00273 0.00105 -0.00084
Co6 -0.00049 0.00000 -0.00228
Co7 0.00026 -0.00040 -0.00085
Co8 0.00040 0.00037 -0.00119
Co9 -0.00012 -0.00081 -0.00094
Co10 0.00041 -0.00025 0.00096
Co11 -0.00259 0.01308 0.00107
Co12 0.00051 -0.00027 -0.00094
Co13 0.09563 -0.00292 0.00383
Co14 -0.00046 0.00025 0.00162
Co15 -0.00027 0.00026 -0.00062
Co16 0.00499 -0.01218 -0.01761
Co17 -0.00204 0.00070 0.00084
Co18 0.00138 -0.00502 -0.00142
Co19 0.00024 0.00070 0.00787
Co20 0.00028 0.00033 -0.00069
Co21 -0.00819 0.01726 -0.00239
Co22 -0.00113 -0.00107 0.00004
Co23 -0.00233 -0.00121 -0.00140
Co24 0.01123 -0.04119 -0.00580
Pb1 -0.00107 -0.00147 0.00081
Pb2 -0.00117 0.00035 -0.00337

Co2 moved by -0.01500 0.00001 -0.00010; energy -168482.923135
O1 0.00163 0.00289 0.00100
O2 -0.00044 0.00039 -0.00069
O3 -0.08489 -0.01554 0.01970
O4 -0.00037 0.00032 -0.00068
O5 0.00159 -0.00093 -0.00024
O6 -0.03870 -0.00758 -0.00605
O7 0.00053 0.00072 -0.00022
O8 -0.09130 0.02609 -0.03592
O9 -0.00298 0.00012 -0.00217
O10 -0.00043 -0.00014 0.00023
O11 0.00090 -0.00023 -0.00138
O12 0.00167 -0.00072 -0.00088
O13 -0.00015 0.00075 0.00087
O14 0.00004 0.00028 -0.00015
O15 0.00080 -0.00016 0.00010
O16 -0.06501 -0.02029 0.03214
O17 -0.04579 0.00166 -0.00178
O18 0.00153 -0.00064 0.00036
O19 0.00055 -0.00131 -0.00067
O20 0.00208 -0.00065 0.00250
O21 0.00209 -0.00172 -0.00071
O22 0.00187 0.00058 -0.00053
O23 -0.00062 0.00019 -0.00139
O24 -0.00060 0.00183 -0.00259
O25 -0.00017 -0.00053 0.00023
O26 -0.00055 -0.00025 -0.00049
O27 -0.00015 -0.00136 0.00139
O28 -0.00013 0.00040 -0.00127
O29 0.00026 0.00070 -0.00070
O30 0.00034 0.00080 -0.00048
O31 -0.00148 0.00013 0.00206
O32 0.00106 -0.00041 -0.00028
O33 0.00016 0.00015 -0.00235
O34 -0.00060 -0.00031 0.00109
O35 -0.06339 0.02240 -0.03104
O36 -0.00095 0.00024 -0.00060
O37 -0.00101 0.00174 0.00006
O38 0.00060 0.00024 0.00233
Co1 -0.00147 0.00057 -0.00233
Co2 0.48555 -0.03788 0.00484
Co3 0.00088 -0.00016 0.00013
Co4 0.00076 0.00057 0.00075
Co5 0.00273 0.00095 -0.00003
Co6 -0.00087 -0.00002 -0.00113
Co7 -0.00026 -0.00075 0.00042
Co8 0.00038 0.00039 0.00032
Co9 0.00103 -0.00060 -0.00054
Co10 0.00089 -0.00056 0.00233
Co11 0.00299 -0.01273 -0.00264
Co12 0.00050 -0.00026 0.00055
Co13 -0.09782 -0.00050 -0.00197
Co14 -0.00065 0.00017 0.00227
Co15 -0.00028 0.00046 0.00003
Co16 -0.00466 0.01273 0.01701
Co17 -0.00205 0.00060 0.00147
Co18 0.00123 0.00324 0.00127
Co19 -0.00003 -0.00054 -0.00919
Co20 0.00028 0.00031 0.00171
Co21 0.01012 -0.01850 0.00674
Co22 -0.00164 -0.00015 0.00337
Co23 -0.00237 -0.00126 -0.00053
Co24 -0.01186 0.04555 0.00524
Pb1 -0.00011 -0.00186 0.00139
Pb2 -0.00121 0.00032 -0.00229

Co2 moved by -0.00741 0.01304 -0.00005; energy -168482.923370
O1 -0.00140 -0.00053 0.00328
O2 -0.00043 0.00041 -0.00091
O3 -0.02852 0.03201 -0.00667
O4 -0.00043 0.00037 -0.00087
O5 0.00159 -0.00109 -0.00028
O6 -0.01538 0.05633 0.02316
O7 0.00053 0.00071 -0.00059
O8 -0.06642 0.06359 -0.03459
O9 -0.00322 -0.00008 -0.00281
O10 -0.00039 -0.00009 0.00003
O11 0.00100 -0.00024 -0.00178
O12 0.00237 0.00150 0.00009
O13 -0.00010 0.00086 0.00060
O14 -0.00033 0.00013 -0.00088
O15 0.00079 -0.00017 -0.00027
O16 -0.01268 0.03507 -0.00397
O17 -0.02056 0.04927 0.01302
O18 0.00138 -0.00053 0.00031
O19 0.00054 -0.00130 -0.00103
O20 0.00208 -0.00147 0.00595
O21 0.00139 -0.00069 0.00026
O22 0.00188 0.00061 -0.00073
O23 -0.00070 0.00017 -0.00183
O24 -0.00135 0.00104 -0.00372
O25 0.00005 0.00003 -0.00054
O26 -0.00058 -0.00023 -0.00093
O27 0.00143 -0.00138 -0.00075
O28 -0.00013 0.00036 -0.00172
O29 0.00025 0.00075 -0.00097
O30 0.00053 0.00094 -0.00139
O31 -0.00155 0.00003 0.00170
O32 0.00115 -0.00025 -0.00061
O33 0.00026 -0.00004 -0.00203
O34 -0.00046 -0.00043 0.00071
O35 -0.04458 0.05473 -0.02606
O36 -0.00093 0.00023 -0.00095
O37 -0.00332 0.00236 -0.00256
O38 0.00076 0.00031 0.00228
Co1 -0.00140 0.00056 -0.00210
Co2 0.27268 -0.36565 0.01806
Co3 0.00045 0.00008 0.00011
Co4 0.00053 0.00068 0.00115
Co5 0.00277 0.00102 0.00037
Co6 -0.00070 0.00007 -0.00003
Co7 -0.00032 -0.00061 0.00079
Co8 0.00037 0.00039 0.00084
Co9 0.00063 -0.00149 -0.00021
Co10 0.00124 -0.00072 0.00293
Co11 0.01584 0.00811 -0.00348
Co12 0.00051 -0.00026 0.00108
Co13 -0.04619 -0.01860 0.00803
Co14 -0.00070 0.00015 0.00249
Co15 -0.00029 0.00052 0.00025
Co16 -0.01675 -0.00373 0.01845
Co17 -0.00205 0.00055 0.00178
Co18 -0.00666 -0.00029 0.00720
Co19 0.00106 0.00050 -0.01059
Co20 0.00028 0.00032 0.00255
Co21 0.02507 0.00426 0.00513
Co22 -0.00278 0.00047 0.00438
Co23 -0.00231 -0.00126 -0.00005
Co24 -0.05561 0.08395 -0.01240
Pb1 0.00112 -0.00258 0.00304
Pb2 -0.00123 0.00020 -0.00172

Co2 moved by 0.00741 -0.01304 0.00005; energy -168482.923393
O1 -0.00161 -0.00009 -0.00483
O2 -0.00048 0.00035 0.00004
O3 0.02648 -0.03091 0.00466
O4 -0.00032 0.00026 -0.00009
O5 0.00161 -0.00041 0.00012
O6 0.01375 -0.05120 -0.01959
O7 0.00053 0.00075 0.00122
O8 0.06300 -0.05867 0.02589
O9 0.00052 0.00330 0.00223
O10 -0.00046 -0.00029 0.00080
O11 0.00080 -0.00020 0.00024
O12 -0.00321 -0.00251 -0.00074
O13 -0.00011 0.00028 0.00188
O14 0.00045 0.00063 0.00193
O15 0.00084 -0.00014 0.00150
O16 0.01261 -0.03496 0.00448
O17 0.02305 -0.05549 -0.01817
O18 0.00200 -0.00093 0.00071
O19 0.00058 -0.00139 0.00071
O20 -0.00180 0.00214 -0.00466
O21 0.00108 -0.00190 -0.00144
O22 0.00185 0.00049 0.00006
O23 -0.00060 0.00016 0.00034
O24 0.00219 0.00106 0.00273
O25 0.00165 -0.00210 0.00245
O26 -0.00044 -0.00024 0.00123
O27 -0.00172 0.00250 0.00251
O28 -0.00011 0.00049 0.00045
O29 0.00014 0.00063 0.00001
O30 -0.00004 0.00073 0.00185
O31 -0.00105 0.00056 0.00296
O32 0.00098 -0.00038 0.00053
O33 -0.00004 0.00039 -0.00097
O34 -0.00093 -0.00013 0.00175
O35 0.04982 -0.05996 0.03048
O36 -0.00103 0.00027 0.00076
O37 -0.00004 -0.00191 0.00341
O38 0.00015 0.00002 0.00267
Co1 -0.00175 0.00062 -0.00325
Co2 -0.27150 0.36580 -0.01642
Co3 0.00135 -0.00076 -0.00153
Co4 0.00086 -0.00020 -0.00103
Co5 0.00269 0.00098 -0.00123
Co6 -0.00065 -0.00008 -0.00332
Co7 0.00033 -0.00053 -0.00124
Co8 0.00041 0.00037 -0.00174
Co9 0.00025 0.00009 -0.00124
Co10 0.00006 -0.00008 0.00034
Co11 -0.01545 -0.00776 0.00190
Co12 0.00051 -0.00027 -0.00149
Co13 0.04402 0.01523 -0.00592
Co14 -0.00040 0.00028 0.00139
Co15 -0.00026 0.00020 -0.00085
Co16 0.01713 0.00435 -0.01895
Co17 -0.00204 0.00075 0.00053
Co18 0.00933 -0.00147 -0.00738
Co19 -0.00089 -0.00042 0.00938
Co20 0.00029 0.00032 -0.00157
Co21 -0.02337 -0.00586 -0.00064
Co22 0.00004 -0.00173 -0.00101
Co23 -0.00238 -0.00120 -0.00186
Co24 0.05486 -0.07961 0.01184
Pb1 -0.00232 -0.00074 -0.00086
Pb2 -0.00115 0.00045 -0.00392

Co2 moved by 0.00007 -0.00152 0.01492; energy -168482.923872
O1 -0.00051 0.00219 0.00190
O2 -0.00042 0.00043 -0.00122
O3 -0.04583 -0.03463 0.06006
O4 -0.00045 0.00039 -0.00111
O5 0.00158 -0.00130 -0.00045
O6 0.00366 0.01565 0.04805
O7 0.00052 0.00070 -0.00119
O8 0.04928 -0.02912 0.07235
O9 -0.00228 0.00047 -0.00233
O10 -0.00039 -0.00009 -0.00018
O11 0.00094 -0.00026 -0.00245
O12 0.00073 -0.00066 -0.00302
O13 -0.00007 0.00094 0.00020
O14 -0.00022 -0.00004 -0.00135
O15 0.00078 -0.00018 -0.00085
O16 -0.02323 -0.02495 0.06634
O17 0.00866 0.03006 0.05190
O18 0.00120 -0.00043 0.00015
O19 0.00054 -0.00126 -0.00160
O20 0.00168 0.00037 0.00633
O21 0.00163 -0.00075 -0.00231
O22 0.00190 0.00064 -0.00097
O23 -0.00062 0.00021 -0.00255
O24 -0.00054 0.00093 -0.00242
O25 0.00041 -0.00009 -0.00285
O26 -0.00060 -0.00028 -0.00166
O27 0.00102 -0.00115 -0.00151
O28 -0.00012 0.00040 -0.00242
O29 0.00034 0.00069 -0.00127
O30 0.00044 0.00110 -0.00129
O31 -0.00172 0.00004 0.00141
O32 0.00109 -0.00036 -0.00117
O33 0.00006 0.00031 -0.00326
O34 -0.00035 -0.00052 0.00043
O35 0.03493 -0.02680 0.08179
O36 -0.00089 0.00022 -0.00152
O37 -0.00304 0.00038 -0.00224
O38 0.00093 0.00040 0.00212
Co1 -0.00129 0.00053 -0.00172
Co2 -0.00678 0.05831 -0.38330
Co3 0.00042 -0.00093 0.00073
Co4 0.00083 0.00108 0.00203
Co5 0.00280 0.00102 0.00089
Co6 -0.00032 0.00075 -0.00016
Co7 -0.00071 -0.00106 0.00164
Co8 0.00036 0.00040 0.00169
Co9 0.00021 -0.00057 0.00060
Co10 0.00137 -0.00076 0.00358
Co11 0.00868 -0.00155 0.00569
Co12 0.00049 -0.00026 0.00192
Co13 -0.00345 0.00955 -0.02933
Co14 -0.00080 0.00010 0.00286
Co15 -0.00029 0.00062 0.00062
Co16 -0.01956 0.00886 0.02394
Co17 -0.00205 0.00051 0.00213
Co18 -0.00442 0.00425 0.00728
Co19 0.00418 -0.00340 0.00743
Co20 0.00028 0.00031 0.00390
Co21 0.00816 -0.00296 0.01573
Co22 -0.00100 -0.00030 0.00479
Co23 -0.00233 -0.00126 0.00053
Co24 -0.01465 -0.00467 -0.02799
Pb1 0.00014 -0.00247 0.00576
Pb2 -0.00125 0.00017 -0.00108

Co2 moved by -0.00007 0.00152 -0.01492; energy -168482.923883
O1 -0.00232 -0.00272 -0.00346
O2 -0.00049 0.00033 0.00033
O3 0.04712 0.03819 -0.06446
O4 -0.00030 0.00024 0.00014
O5 0.00162 -0.00021 0.00027
O6 -0.00485 -0.01292 -0.04569
O7 0.00054 0.00076 0.00179
O8 -0.05067 0.03300 -0.07907
O9 -0.00028 0.00272 0.00181
O10 -0.00047 -0.00029 0.00101
O11 0.00087 -0.00018 0.00088
O12 -0.00151 -0.00033 0.00237
O13 -0.00015 0.00021 0.00226
O14 0.00034 0.00080 0.00237
O15 0.00086 -0.00013 0.00205
O16 0.01994 0.02293 -0.06242
O17 -0.00738 -0.03306 -0.05495
O18 0.00217 -0.00102 0.00086
O19 0.00058 -0.00142 0.00125
O20 -0.00166 0.00004 -0.00459
O21 0.00084 -0.00186 0.00108
O22 0.00183 0.00047 0.00030
O23 -0.00068 0.00012 0.00103
O24 0.00140 0.00120 0.00146
O25 0.00130 -0.00204 0.00459
O26 -0.00041 -0.00019 0.00193
O27 -0.00128 0.00226 0.00333
O28 -0.00011 0.00045 0.00112
O29 0.00005 0.00069 0.00030
O30 0.00005 0.00054 0.00169
O31 -0.00089 0.00055 0.00325
O32 0.00105 -0.00028 0.00107
O33 0.00016 0.00005 0.00023
O34 -0.00102 -0.00003 0.00202
O35 -0.03104 0.02262 -0.07771
O36 -0.00106 0.00028 0.00130
O37 -0.00036 0.00007 0.00323
O38 0.00000 -0.00006 0.00282
Co1 -0.00186 0.00065 -0.00362
Co2 0.00730 -0.05859 0.38125
Co3 0.00134 0.00021 -0.00211
Co4 0.00055 -0.00059 -0.00187
Co5 0.00266 0.00097 -0.00173
Co6 -0.00102 -0.00071 -0.00318
Co7 0.00071 -0.00009 -0.00206
Co8 0.00042 0.00036 -0.00255
Co9 0.00068 -0.00082 -0.00206
Co10 -0.00006 -0.00005 -0.00028
Co11 -0.00840 0.00177 -0.00724
Co12 0.00052 -0.00027 -0.00230
Co13 0.00140 -0.01328 0.03149
Co14 -0.00030 0.00032 0.00104
Co15 -0.00026 0.00009 -0.00121
Co16 0.01929 -0.00779 -0.02421
Co17 -0.00203 0.00079 0.00020
Co18 0.00717 -0.00625 -0.00747
Co19 -0.00379 0.00341 -0.00857
Co20 0.00028 0.00034 -0.00287
Co21 -0.00628 0.00140 -0.01155
Co22 -0.00182 -0.00095 -0.00133
Co23 -0.00236 -0.00121 -0.00242
Co24 0.01465 0.00880 0.02688
Pb1 -0.00134 -0.00082 -0.00351
Pb2 -0.00114 0.00048 -0.00453

Co3 moved by 0.01500 -0.00001 0.00010; energy -168482.923299
O1 -0.00128 -0.00037 -0.00073
O2 -0.00097 0.00043 -0.00040
O3 -0.00067 0.00042 -0.00105
O4 -0.00040 -0.00245 -0.00208
O5 0.00169 -0.00091 -0.00006
O6 0.00109 -0.00103 0.00111
O7 0.00065 0.00074 0.00029
O8 0.00141 0.00043 -0.00213
O9 -0.00134 0.00155 -0.00030
O10 -0.00954 0.00018 -0.00107
O11 0.00091 -0.00022 -0.00081
O12 0.07814 -0.02037 0.03015
O13 0.00004 0.00091 0.00147
O14 0.00006 0.00038 0.00049
O15 0.00102 -0.00019 0.00059
O16 0.00115 -0.00008 0.00047
O17 0.00099 -0.00018 -0.00107
O18 0.00130 -0.00062 0.00054
O19 0.00051 -0.00137 -0.00021
O20 0.00084 0.00158 -0.00151
O21 0.00126 -0.00128 -0.00062
O22 0.00169 0.00328 0.00108
O23 -0.00065 0.00017 -0.00077
O24 0.03850 0.00100 0.00193
O25 0.08472 0.02263 -0.03042
O26 -0.00051 -0.00023 0.00012
O27 -0.00228 0.00067 0.00119
O28 -0.00011 0.00042 -0.00066
O29 0.00020 0.00069 -0.00049
O30 0.00024 0.00083 0.00020
O31 0.10202 -0.02955 0.03965
O32 0.03996 -0.00243 0.00176
O33 0.00011 0.00018 -0.00154
O34 0.08963 0.02139 -0.02703
O35 -0.00157 -0.00072 0.00042
O36 -0.00093 0.00011 -0.00015
O37 -0.00174 0.00021 0.00037
O38 0.00045 0.00038 0.00251
Co1 -0.00163 0.00043 -0.00282
Co2 -0.00014 -0.00024 0.00087
Co3 -0.46439 0.00588 -0.01138
Co4 0.00070 0.00025 0.00010
Co5 0.03079 0.00073 -0.00012
Co6 0.01064 0.05066 0.01088
Co7 0.00000 -0.00058 -0.00019
Co8 0.00040 0.00038 -0.00041
Co9 0.01192 -0.05105 -0.01434
Co10 0.00066 -0.00040 0.00167
Co11 0.00138 0.00041 -0.00118
Co12 0.00050 -0.00026 -0.00015
Co13 -0.00099 -0.00119 0.00158
Co14 -0.00059 0.00030 0.00212
Co15 -0.00085 0.00039 -0.00023
Co16 -0.02020 -0.00050 -0.00051
Co17 -0.00251 0.00127 0.00163
Co18 0.00131 -0.00085 -0.00001
Co19 0.02695 0.00005 -0.00132
Co20 0.00024 0.00031 0.00056
Co21 0.00084 -0.00063 0.00225
Co22 -0.00136 -0.00061 0.00173
Co23 -0.00498 -0.00170 -0.00137
Co24 -0.00152 0.00226 -0.00023
Pb1 -0.00060 -0.00167 0.00114
Pb2 -0.01305 -0.00025 -0.00147

Co3 moved by -0.01500 0.00001 -0.00010; energy -168482.923276
O1 -0.00149 -0.00009 -0.00077
O2 0.00006 0.00033 -0.00049
O3 -0.00068 0.00015 -0.00100
O4 -0.00036 0.00310 0.00099
O5 0.00151 -0.00067 -0.00006
O6 -0.00187 0.00091 -0.00170
O7 0.00041 0.00072 0.00034
O8 0.00103 0.00046 -0.00211
O9 -0.00137 0.00163 -0.00021
O10 0.00870 -0.00043 0.00177
O11 0.00089 -0.00022 -0.00073
O12 -0.08385 0.02265 -0.03450
O13 -0.00025 0.00019 0.00091
O14 0.00006 0.00039 0.00055
O15 0.00061 -0.00012 0.00064
O16 -0.00129 -0.00010 -0.00008
O17 0.00091 -0.00018 -0.00090
O18 0.00203 -0.00080 0.00050
O19 0.00061 -0.00132 -0.00011
O20 -0.00061 -0.00105 0.00291
O21 0.00124 -0.00129 -0.00059
O22 0.00203 -0.00216 -0.00187
O23 -0.00064 0.00016 -0.00072
O24 -0.03761 0.00064 -0.00327
O25 -0.07820 -0.02156 0.02881
O26 -0.00051 -0.00023 0.00018
O27 0.00201 0.00052 0.00057
O28 -0.00013 0.00043 -0.00061
O29 0.00019 0.00069 -0.00047
O30 0.00024 0.00083 0.00027
O31 -0.09863 0.02612 -0.03058
O32 -0.03778 0.00232 -0.00100
O33 0.00011 0.00018 -0.00148
O34 -0.09661 -0.02567 0.03335
O35 0.00155 -0.00079 0.00004
O36 -0.00102 0.00039 -0.00004
O37 -0.00177 0.00020 0.00048
O38 0.00052 -0.00001 0.00245
Co1 -0.00152 0.00076 -0.00252
Co2 -0.00018 0.00077 0.00186
Co3 0.46580 -0.00486 0.00805
Co4 0.00070 0.00023 0.00003
Co5 -0.02537 0.00107 -0.00010
Co6 -0.01203 -0.05078 -0.01427
Co7 0.00001 -0.00057 -0.00025
Co8 0.00038 0.00038 -0.00048
Co9 -0.01101 0.04954 0.01286
Co10 0.00064 -0.00039 0.00160
Co11 -0.00087 -0.00019 -0.00038
Co12 0.00052 -0.00027 -0.00026
Co13 -0.00117 -0.00212 0.00039
Co14 -0.00051 0.00013 0.00177
Co15 0.00030 0.00032 -0.00035
Co16 0.02054 0.00088 -0.00042
Co17 -0.00157 0.00002 0.00077
Co18 0.00127 -0.00083 -0.00012
Co19 -0.02678 0.00029 -0.00049
Co20 0.00032 0.00033 0.00043
Co21 0.00087 -0.00073 0.00212
Co22 -0.00132 -0.00064 0.00162
Co23 0.00030 -0.00078 -0.00060
Co24 0.00065 0.00200 -0.00031
Pb1 -0.00062 -0.00166 0.00106
Pb2 0.01064 0.00075 -0.00346

Co3 moved by -0.00741 0.01304 -0.00005; energy -168482.923147
O1 -0.00157 -0.00041 -0.00045
O2 -0.00027 0.00031 -0.00180
O3 -0.00087 0.00013 -0.00066
O4 -0.00336 0.00468 0.00009
O5 0.00151 -0.00055 -0.00022
O6 -0.00370 -0.00218 -0.00123
O7 0.00044 0.00075 0.00070
O8 0.00126 0.00041 -0.00243
O9 -0.00142 0.00164 0.00025
O10 0.00413 -0.00866 0.00332
O11 0.00089 -0.00021 -0.00033
O12 -0.05721 0.05974 -0.03446
O13 0.00049 -0.00084 0.00073
O14 0.00010 0.00044 0.00099
O15 0.00079 -0.00013 0.00080
O16 -0.00063 0.00236 0.00100
O17 0.00142 0.00011 -0.00014
O18 0.00210 -0.00106 0.00042
O19 0.00057 -0.00137 0.00013
O20 0.00172 -0.00228 0.00190
O21 0.00120 -0.00131 -0.00036
O22 0.00584 0.00246 -0.00108
O23 -0.00065 0.00015 -0.00029
O24 -0.01989 0.05873 0.01670
O25 -0.02510 0.03413 0.00123
O26 -0.00049 -0.00022 0.00061
O27 0.00014 -0.00311 -0.00200
O28 -0.00013 0.00043 -0.00018
O29 0.00017 0.00068 -0.00029
O30 0.00021 0.00084 0.00069
O31 -0.06047 0.06505 -0.02543
O32 -0.01928 0.05811 0.01406
O33 0.00008 0.00020 -0.00097
O34 -0.03626 0.03915 0.00519
O35 0.00050 0.00046 0.00365
O36 -0.00103 0.00041 0.00012
O37 -0.00177 0.00010 0.00085
O38 0.00028 0.00012 0.00257
Co1 -0.00173 0.00082 -0.00269
Co2 -0.00031 0.00085 0.00115
Co3 0.23407 -0.42362 0.04805
Co4 0.00068 0.00000 -0.00045
Co5 -0.01114 -0.01700 -0.00747
Co6 0.04033 0.03845 -0.01327
Co7 0.00019 -0.00044 -0.00070
Co8 0.00039 0.00038 -0.00098
Co9 -0.05199 0.08765 0.00009
Co10 0.00047 -0.00029 0.00112
Co11 0.00028 -0.00036 0.01166
Co12 0.00051 -0.00028 -0.00073
Co13 -0.00064 -0.00130 -0.00039
Co14 -0.00034 0.00037 0.00184
Co15 0.00007 0.00016 -0.00027
Co16 0.01039 0.01449 -0.02241
Co17 -0.00164 0.00028 0.00039
Co18 0.00135 -0.00074 -0.00064
Co19 -0.01351 -0.01047 0.00130
Co20 0.00031 0.00035 -0.00032
Co21 0.00064 -0.00081 0.00139
Co22 -0.00115 -0.00076 0.00088
Co23 -0.00105 0.00125 0.01503
Co24 0.00003 0.00155 -0.00019
Pb1 -0.00065 -0.00165 0.00032
Pb2 0.00476 0.00185 -0.01641

Co3 moved by 0.00741 -0.01304 0.00005; energy -168482.923142
O1 -0.00120 -0.00004 -0.00105
O2 -0.00064 0.00044 0.00090
O3 -0.00047 0.00045 -0.00139
O4 0.00266 -0.00404 -0.00123
O5 0.00168 -0.00100 0.00007
O6 0.00295 0.00208 0.00068
O7 0.00062 0.00071 -0.00006
O8 0.00118 0.00048 -0.00181
O9 -0.00129 0.00155 -0.00075
O10 -0.00504 0.00830 -0.00258
O11 0.00091 -0.00023 -0.00120
O12 0.05145 -0.05677 0.02904
O13 -0.00067 0.00208 0.00157
O14 0.00003 0.00033 0.00007
O15 0.00085 -0.00018 0.00044
O16 0.00047 -0.00258 -0.00064
O17 0.00048 -0.00047 -0.00182
O18 0.00126 -0.00038 0.00058
O19 0.00055 -0.00131 -0.00044
O20 -0.00154 0.00282 -0.00048
O21 0.00130 -0.00127 -0.00085
O22 -0.00210 -0.00131 0.00030
O23 -0.00065 0.00018 -0.00118
O24 0.02108 -0.06305 -0.02078
O25 0.02698 -0.03610 0.00049
O26 -0.00052 -0.00024 -0.00029
O27 -0.00049 0.00419 0.00380
O28 -0.00011 0.00042 -0.00107
O29 0.00022 0.00070 -0.00066
O30 0.00027 0.00082 -0.00020
O31 0.06368 -0.06894 0.03456
O32 0.02131 -0.05300 -0.01119
O33 0.00014 0.00016 -0.00202
O34 0.03499 -0.03947 -0.00279
O35 -0.00050 -0.00194 -0.00315
O36 -0.00093 0.00009 -0.00030
O37 -0.00173 0.00030 0.00001
O38 0.00066 0.00025 0.00239
Co1 -0.00144 0.00036 -0.00266
Co2 0.00000 -0.00032 0.00159
Co3 -0.23385 0.42413 -0.04893
Co4 0.00072 0.00047 0.00056
Co5 0.01693 0.01889 0.00688
Co6 -0.04172 -0.03857 0.00987
Co7 -0.00018 -0.00070 0.00024
Co8 0.00039 0.00038 0.00007
Co9 0.05294 -0.08929 -0.00147
Co10 0.00083 -0.00050 0.00212
Co11 0.00024 0.00063 -0.01340
Co12 0.00050 -0.00025 0.00030
Co13 -0.00151 -0.00200 0.00236
Co14 -0.00075 0.00005 0.00205
Co15 -0.00061 0.00055 -0.00032
Co16 -0.01009 -0.01394 0.02124
Co17 -0.00244 0.00101 0.00199
Co18 0.00123 -0.00094 0.00051
Co19 0.01363 0.01066 -0.00272
Co20 0.00025 0.00029 0.00127
Co21 0.00106 -0.00055 0.00296
Co22 -0.00152 -0.00049 0.00245
Co23 -0.00369 -0.00364 -0.01671
Co24 -0.00090 0.00270 -0.00034
Pb1 -0.00058 -0.00168 0.00186
Pb2 -0.00723 -0.00134 0.01128

Co3 moved by 0.00007 -0.00152 0.01492; energy -168482.923283
O1 -0.00095 0.00000 -0.00184
O2 -0.00045 0.00056 -0.00247
O3 -0.00009 0.00082 -0.00187
O4 -0.00179 0.00043 -0.00483
O5 0.00151 -0.00230 -0.00014
O6 -0.00059 0.00115 -0.00201
O7 0.00051 0.00073 -0.00142
O8 0.00070 0.00037 -0.00209
O9 -0.00130 0.00123 -0.00236
O10 0.00017 0.00126 -0.00387
O11 0.00094 -0.00024 -0.00259
O12 0.03173 -0.02406 0.07645
O13 -0.00064 -0.00357 0.00532
O14 -0.00008 0.00013 -0.00140
O15 0.00080 -0.00021 -0.00100
O16 -0.00054 -0.00047 -0.00505
O17 0.00011 -0.00077 -0.00288
O18 0.00049 0.00036 -0.00046
O19 0.00051 -0.00122 -0.00179
O20 0.00018 0.00086 -0.00154
O21 0.00158 -0.00115 -0.00163
O22 0.00258 0.00137 -0.00460
O23 -0.00062 0.00021 -0.00273
O24 0.00119 0.02990 0.07400
O25 -0.02941 -0.02192 0.07381
O26 -0.00059 -0.00029 -0.00183
O27 -0.00017 0.00156 0.01249
O28 -0.00011 0.00040 -0.00260
O29 0.00029 0.00071 -0.00127
O30 0.00039 0.00081 -0.00162
O31 0.03460 -0.03299 0.07932
O32 0.00170 0.01680 0.06346
O33 0.00021 0.00013 -0.00372
O34 -0.03254 -0.02844 0.07274
O35 0.00038 -0.00149 -0.00210
O36 -0.00095 0.00023 -0.00171
O37 -0.00164 0.00079 -0.00139
O38 0.00175 0.00075 0.00124
Co1 -0.00142 0.00026 -0.00085
Co2 -0.00100 0.00070 0.00291
Co3 -0.00839 0.09881 -0.45332
Co4 0.00080 0.00121 0.00221
Co5 0.00333 0.01886 0.01344
Co6 0.00658 -0.01624 -0.03991
Co7 -0.00078 -0.00113 0.00180
Co8 0.00035 0.00040 0.00195
Co9 -0.00476 -0.01680 -0.03943
Co10 0.00141 -0.00083 0.00376
Co11 0.00012 0.00603 0.00608
Co12 0.00050 -0.00025 0.00207
Co13 -0.00026 -0.00161 0.00299
Co14 -0.00057 -0.00018 0.00360
Co15 -0.00037 0.00066 0.00161
Co16 0.00022 -0.02757 0.02901
Co17 -0.00196 0.00106 0.00571
Co18 0.00124 -0.00088 0.00210
Co19 0.00064 0.00856 0.00325
Co20 0.00026 0.00031 0.00424
Co21 0.00072 -0.00113 0.00521
Co22 -0.00198 -0.00009 0.00490
Co23 -0.00229 0.00184 0.00887
Co24 0.00003 0.00169 0.00087
Pb1 -0.00050 -0.00180 0.00419
Pb2 -0.00171 -0.01437 0.02871

Co3 moved by -0.00007 0.00152 -0.01492; energy -168482.923348
O1 -0.00183 -0.00047 0.00030
O2 -0.00047 0.00019 0.00160
O3 -0.00127 -0.00022 -0.00019
O4 0.00102 0.00020 0.00367
O5 0.00168 0.00074 0.00005
O6 -0.00020 -0.00129 0.00135
O7 0.00055 0.00073 0.00215
O8 0.00175 0.00053 -0.00214
O9 -0.00138 0.00199 0.00190
O10 -0.00102 -0.00157 0.00476
O11 0.00087 -0.00020 0.00115
O12 -0.03644 0.02603 -0.08086
O13 0.00046 0.00478 -0.00314
O14 0.00021 0.00065 0.00255
O15 0.00084 -0.00010 0.00234
O16 0.00040 0.00020 0.00538
O17 0.00176 0.00041 0.00088
O18 0.00284 -0.00177 0.00154
O19 0.00061 -0.00147 0.00157
O20 0.00003 -0.00035 0.00286
O21 0.00089 -0.00144 0.00047
O22 0.00118 -0.00024 0.00375
O23 -0.00068 0.00011 0.00135
O24 -0.00034 -0.03052 -0.07690
O25 0.03482 0.02265 -0.07543
O26 -0.00042 -0.00017 0.00224
O27 -0.00010 -0.00044 -0.01084
O28 -0.00013 0.00045 0.00145
O29 0.00010 0.00067 0.00035
O30 0.00009 0.00086 0.00218
O31 -0.03325 0.03102 -0.07187
O32 0.00048 -0.01517 -0.06165
O33 0.00000 0.00023 0.00083
O34 0.02751 0.02550 -0.06773
O35 -0.00040 -0.00002 0.00252
O36 -0.00102 0.00028 0.00162
O37 -0.00184 -0.00041 0.00232
O38 -0.00079 -0.00036 0.00377
Co1 -0.00177 0.00092 -0.00455
Co2 0.00068 -0.00013 -0.00014
Co3 0.01001 -0.09995 0.45304
Co4 0.00060 -0.00079 -0.00221
Co5 0.00209 -0.01700 -0.01389
Co6 -0.00788 0.01612 0.03670
Co7 0.00082 0.00003 -0.00236
Co8 0.00042 0.00035 -0.00297
Co9 0.00559 0.01535 0.03816
Co10 -0.00015 0.00005 -0.00061
Co11 0.00038 -0.00598 -0.00767
Co12 0.00052 -0.00028 -0.00262
Co13 -0.00190 -0.00167 -0.00097
Co14 -0.00049 0.00061 0.00023
Co15 -0.00017 0.00002 -0.00225
Co16 0.00017 0.02896 -0.03040
Co17 -0.00212 0.00014 -0.00329
Co18 0.00133 -0.00079 -0.00223
Co19 -0.00050 -0.00837 -0.00459
Co20 0.00030 0.00034 -0.00348
Co21 0.00097 -0.00023 -0.00088
Co22 -0.00070 -0.00120 -0.00170
Co23 -0.00243 -0.00403 -0.01065
Co24 -0.00087 0.00251 -0.00134
Pb1 -0.00071 -0.00152 -0.00215
Pb2 -0.00068 0.01448 -0.03328

Co4 moved by 0.01500 -0.00001 0.00010; energy -168482.923907
O1 -0.00146 -0.00003 -0.00072
O2 -0.00024 0.00044 -0.00056
O3 -0.00061 -0.00012 -0.00075
O4 -0.00040 0.00033 -0.00055
O5 0.00169 -0.00076 -0.00011
O6 -0.00040 -0.00010 -0.00053
O7 -0.00116 0.00086 0.00013
O8 0.00119 0.00039 -0.00219
O9 0.00147 0.00269 0.00053
O10 -0.00044 -0.00017 0.00037
O11 0.04396 -0.00149 -0.00161
O12 -0.00039 -0.00050 -0.00045
O13 -0.00010 0.00062 0.00117
O14 -0.00383 0.00049 0.00086
O15 0.00214 -0.00155 -0.00167
O16 -0.00023 -0.00003 0.00001
O17 0.00184 0.00008 -0.00042
O18 0.00164 -0.00071 0.00035
O19 0.00161 -0.00165 -0.00021
O20 0.00012 0.00015 0.00060
O21 0.00226 0.00064 -0.00480
O22 0.00182 0.00055 -0.00041
O23 -0.00154 0.00073 -0.00064
O24 0.00043 0.00107 -0.00067
O25 0.00082 -0.00104 0.00081
O26 0.07319 -0.02264 -0.03313
O27 -0.00015 0.00055 0.00072
O28 0.07285 0.01940 0.03022
O29 0.05154 -0.00313 0.00304
O30 0.04623 -0.01088 -0.01397
O31 -0.00135 0.00027 0.00230
O32 0.00107 -0.00031 -0.00014
O33 0.06138 0.01097 0.01578
O34 -0.00066 -0.00031 0.00118
O35 0.00023 -0.00054 -0.00006
O36 0.00001 0.00146 0.00153
O37 -0.00241 -0.00204 0.00107
O38 0.00059 0.00018 0.00243
Co1 -0.00142 -0.00005 -0.00180
Co2 -0.00023 0.00005 0.00151
Co3 0.00090 -0.00036 -0.00061
Co4 -0.38372 0.00334 -0.00506
Co5 0.00274 0.00100 -0.00029
Co6 -0.00066 0.00001 -0.00157
Co7 0.01130 0.05511 -0.01492
Co8 0.02778 0.00036 -0.00087
Co9 0.00042 -0.00069 -0.00062
Co10 0.01078 -0.05512 0.01664
Co11 0.00023 0.00009 -0.00062
Co12 0.00191 -0.00025 0.00045
Co13 -0.00114 -0.00161 0.00092
Co14 -0.00052 0.00070 0.00137
Co15 -0.00147 0.00045 -0.00017
Co16 0.00018 0.00030 -0.00012
Co17 -0.00196 0.00060 0.00126
Co18 0.00039 -0.00065 -0.00032
Co19 0.00012 0.00006 -0.00042
Co20 -0.02143 0.00181 0.00148
Co21 0.00127 -0.00016 0.00167
Co22 -0.02143 -0.00172 0.00792
Co23 -0.00229 -0.00124 -0.00076
Co24 -0.00090 0.00219 -0.00013
Pb1 0.02769 0.00153 -0.00181
Pb2 -0.00121 0.00035 -0.00260

Co4 moved by -0.01500 0.00001 -0.00010; energy -168482.923884
O1 -0.00131 -0.00041 -0.00078
O2 -0.00067 0.00032 -0.00032
O3 -0.00072 0.00070 -0.00130
O4 -0.00034 0.00030 -0.00040
O5 0.00151 -0.00074 -0.00007
O6 -0.00037 -0.00004 -0.00004
O7 0.00221 0.00063 0.00048
O8 0.00124 0.00050 -0.00204
O9 -0.00417 0.00050 -0.00108
O10 -0.00042 -0.00021 0.00048
O11 -0.04231 0.00117 -0.00041
O12 -0.00037 -0.00048 -0.00018
O13 -0.00011 0.00053 0.00133
O14 0.00393 0.00037 0.00005
O15 -0.00050 0.00119 0.00282
O16 0.00008 -0.00018 0.00029
O17 0.00006 -0.00044 -0.00156
O18 0.00173 -0.00075 0.00065
O19 -0.00049 -0.00104 -0.00010
O20 0.00008 0.00035 0.00080
O21 0.00009 -0.00326 0.00357
O22 0.00191 0.00055 -0.00025
O23 0.00028 -0.00053 -0.00087
O24 0.00041 0.00105 -0.00029
O25 0.00082 -0.00102 0.00115
O26 -0.06986 0.01905 0.02978
O27 -0.00012 0.00053 0.00107
O28 -0.07755 -0.02188 -0.03570
O29 -0.05128 0.00459 -0.00371
O30 -0.04884 0.01441 0.01730
O31 -0.00125 0.00033 0.00240
O32 0.00106 -0.00031 0.00008
O33 -0.05678 -0.00776 -0.01598
O34 -0.00074 -0.00025 0.00131
O35 -0.00023 -0.00094 0.00051
O36 -0.00197 -0.00099 -0.00179
O37 -0.00113 0.00246 -0.00028
O38 0.00033 0.00014 0.00250
Co1 -0.00174 0.00122 -0.00354
Co2 -0.00010 0.00049 0.00125
Co3 0.00090 -0.00030 -0.00084
Co4 0.38440 -0.00162 0.00712
Co5 0.00271 0.00099 -0.00059
Co6 -0.00071 -0.00004 -0.00183
Co7 -0.01136 -0.05633 0.01448
Co8 -0.02696 0.00017 -0.00037
Co9 0.00048 -0.00072 -0.00085
Co10 -0.00945 0.05437 -0.01341
Co11 0.00026 0.00020 -0.00100
Co12 -0.00092 -0.00020 -0.00076
Co13 -0.00100 -0.00169 0.00108
Co14 -0.00058 -0.00029 0.00252
Co15 0.00092 0.00027 -0.00042
Co16 0.00017 0.00027 -0.00074
Co17 -0.00212 0.00070 0.00105
Co18 0.00218 -0.00099 0.00020
Co19 0.00005 0.00006 -0.00094
Co20 0.02197 -0.00093 -0.00037
Co21 0.00045 -0.00120 0.00274
Co22 0.01880 0.00045 -0.00425
Co23 -0.00240 -0.00123 -0.00116
Co24 0.00004 0.00205 -0.00038
Pb1 -0.02896 -0.00451 0.00466
Pb2 -0.00118 0.00032 -0.00306

Co4 moved by -0.00741 0.01304 -0.00005; energy -168482.923160
O1 -0.00134 -0.00016 -0.00118
O2 -0.00050 0.00034 -0.00094
O3 -0.00035 0.00052 -0.00177
O4 -0.00042 0.00036 -0.00096
O5 0.00155 -0.00136 -0.00066
O6 -0.00029 -0.00001 -0.00123
O7 0.00126 0.00201 -0.00412
O8 0.00094 0.00037 -0.00201
O9 -0.00308 -0.00062 -0.00296
O10 -0.00043 -0.00011 -0.00001
O11 -0.02139 0.07005 -0.02667
O12 -0.00036 -0.00048 -0.00144
O13 -0.00009 0.00087 0.00070
O14 0.00377 -0.00048 0.00639
O15 -0.00228 -0.00172 0.00109
O16 -0.00025 -0.00019 -0.00095
O17 0.00009 -0.00048 -0.00204
O18 0.00117 -0.00049 0.00002
O19 0.00007 0.00175 -0.00128
O20 -0.00011 0.00006 -0.00044
O21 0.00418 0.00238 -0.00110
O22 0.00189 0.00058 -0.00080
O23 -0.00119 -0.00434 -0.00014
O24 0.00046 0.00109 -0.00174
O25 0.00079 -0.00104 -0.00018
O26 -0.04649 0.05070 0.02400
O27 -0.00018 0.00049 -0.00030
O28 -0.02180 0.03487 -0.00352
O29 -0.02371 0.08671 -0.03578
O30 -0.03952 0.05348 0.02339
O31 -0.00159 0.00011 0.00191
O32 0.00107 -0.00033 -0.00071
O33 -0.02244 0.02872 -0.00693
O34 -0.00043 -0.00046 0.00080
O35 0.00014 -0.00069 -0.00070
O36 0.00111 -0.00290 -0.00151
O37 -0.00269 0.00153 0.00130
O38 0.00074 0.00053 0.00199
Co1 -0.00218 0.00148 -0.00188
Co2 -0.00043 0.00066 0.00209
Co3 0.00091 -0.00054 0.00007
Co4 0.19177 -0.44652 -0.00114
Co5 0.00274 0.00100 0.00049
Co6 -0.00049 0.00012 -0.00084
Co7 0.04191 0.04036 0.00984
Co8 -0.01299 -0.00960 -0.00165
Co9 0.00026 -0.00057 0.00010
Co10 -0.05184 0.09137 -0.00213
Co11 0.00006 0.00008 0.00061
Co12 -0.00034 -0.00026 -0.01246
Co13 -0.00078 -0.00155 0.00173
Co14 -0.00004 0.00061 0.00341
Co15 0.00040 -0.00078 0.00017
Co16 0.00030 0.00029 0.00213
Co17 -0.00205 0.00051 0.00189
Co18 0.00113 -0.00216 -0.00138
Co19 0.00010 0.00008 0.00082
Co20 0.01169 0.01198 0.02332
Co21 0.00163 -0.00070 0.00401
Co22 0.00750 0.01060 0.01119
Co23 -0.00235 -0.00128 0.00011
Co24 0.00003 0.00174 0.00035
Pb1 -0.01402 -0.01898 0.00117
Pb2 -0.00118 0.00037 -0.00154

Co4 moved by 0.00741 -0.01304 0.00005; energy -168482.923130
O1 -0.00142 -0.00029 -0.00035
O2 -0.00041 0.00042 0.00008
O3 -0.00098 0.00007 -0.00030
O4 -0.00033 0.00028 0.00001
O5 0.00165 -0.00014 0.00049
O6 -0.00048 -0.00013 0.00064
O7 -0.00022 -0.00054 0.00476
O8 0.00149 0.00053 -0.00223
O9 0.00037 0.00381 0.00244
O10 -0.00044 -0.00027 0.00085
O11 0.02307 -0.06356 0.02146
O12 -0.00041 -0.00051 0.00080
O13 -0.00011 0.00028 0.00178
O14 -0.00369 0.00122 -0.00547
O15 0.00390 0.00139 0.00012
O16 0.00010 -0.00003 0.00123
O17 0.00180 0.00011 0.00004
O18 0.00220 -0.00097 0.00099
O19 0.00107 -0.00441 0.00096
O20 0.00030 0.00044 0.00182
O21 -0.00177 -0.00500 -0.00010
O22 0.00183 0.00052 0.00014
O23 -0.00007 0.00468 -0.00133
O24 0.00038 0.00102 0.00076
O25 0.00086 -0.00102 0.00213
O26 0.05018 -0.05508 -0.02804
O27 -0.00009 0.00059 0.00207
O28 0.02153 -0.03383 0.00204
O29 0.02384 -0.09323 0.03905
O30 0.03650 -0.04903 -0.01943
O31 -0.00101 0.00049 0.00277
O32 0.00106 -0.00029 0.00064
O33 0.02278 -0.02815 0.00399
O34 -0.00097 -0.00010 0.00168
O35 -0.00015 -0.00079 0.00114
O36 -0.00306 0.00337 0.00130
O37 -0.00079 -0.00111 -0.00052
O38 0.00017 -0.00020 0.00295
Co1 -0.00098 -0.00031 -0.00346
Co2 0.00009 -0.00011 0.00069
Co3 0.00090 -0.00012 -0.00151
Co4 -0.19165 0.44918 0.00153
Co5 0.00272 0.00100 -0.00137
Co6 -0.00087 -0.00014 -0.00255
Co7 -0.04195 -0.04153 -0.01015
Co8 0.01382 0.01025 0.00074
Co9 0.00064 -0.00084 -0.00156
Co10 0.05350 -0.09269 0.00541
Co11 0.00043 0.00022 -0.00220
Co12 0.00131 -0.00023 0.01199
Co13 -0.00136 -0.00174 0.00029
Co14 -0.00106 -0.00018 0.00046
Co15 -0.00095 0.00150 -0.00077
Co16 0.00006 0.00027 -0.00295
Co17 -0.00203 0.00079 0.00042
Co18 0.00145 0.00049 0.00132
Co19 0.00007 0.00004 -0.00217
Co20 -0.01106 -0.01131 -0.02255
Co21 0.00007 -0.00067 0.00042
Co22 -0.01008 -0.01190 -0.00764
Co23 -0.00234 -0.00119 -0.00204
Co24 -0.00089 0.00249 -0.00085
Pb1 0.01275 0.01588 0.00128
Pb2 -0.00121 0.00029 -0.00412

Co4 moved by 0.00007 -0.00152 0.01492; energy -168482.923654
O1 -0.00070 -0.00003 -0.00198
O2 -0.00037 0.00035 -0.00228
O3 0.00024 0.00087 -0.00210
O4 -0.00044 0.00037 -0.00174
O5 0.00154 -0.00191 -0.00125
O6 -0.00026 0.00005 -0.00295
O7 0.00043 0.00131 -0.00310
O8 0.00044 0.00013 -0.00212
O9 -0.00243 0.00006 -0.00435
O10 -0.00043 0.00005 -0.00076
O11 -0.00014 -0.03873 0.07944
O12 -0.00033 -0.00046 -0.00324
O13 -0.00007 0.00136 -0.00017
O14 -0.00008 0.00207 0.01009
O15 0.00144 -0.00107 -0.00274
O16 -0.00068 -0.00026 -0.00270
O17 0.00001 -0.00078 -0.00310
O18 0.00072 -0.00019 -0.00066
O19 0.00044 -0.00163 -0.00577
O20 -0.00037 -0.00027 -0.00224
O21 -0.00083 -0.00130 -0.00281
O22 0.00189 0.00057 -0.00162
O23 -0.00040 0.00103 0.01076
O24 0.00053 0.00115 -0.00381
O25 0.00073 -0.00106 -0.00208
O26 -0.03503 0.01078 0.07045
O27 -0.00027 0.00043 -0.00224
O28 0.02660 0.00739 0.06369
O29 0.00022 -0.06720 0.09622
O30 -0.01998 0.00585 0.04765
O31 -0.00210 -0.00022 0.00123
O32 0.00109 -0.00037 -0.00183
O33 0.03598 0.00607 0.05512
O34 0.00001 -0.00077 0.00008
O35 0.00055 -0.00040 -0.00241
O36 -0.00119 -0.00064 -0.00330
O37 -0.00091 0.00084 -0.00195
O38 0.00127 0.00072 0.00134
Co1 -0.00019 0.00073 -0.00004
Co2 -0.00082 0.00113 0.00337
Co3 0.00092 -0.00088 0.00138
Co4 -0.00412 0.04848 -0.41653
Co5 0.00277 0.00099 0.00204
Co6 -0.00018 0.00033 0.00058
Co7 -0.01492 0.00266 -0.04178
Co8 0.00128 -0.00670 0.00601
Co9 -0.00004 -0.00035 0.00145
Co10 0.01711 0.00362 -0.04285
Co11 -0.00024 -0.00009 0.00294
Co12 0.00065 -0.00618 0.01046
Co13 -0.00047 -0.00112 0.00275
Co14 -0.00183 0.00030 0.00447
Co15 -0.00029 0.00079 0.00152
Co16 0.00049 0.00031 0.00622
Co17 -0.00210 0.00030 0.00312
Co18 0.00114 -0.00142 0.00434
Co19 0.00017 0.00011 0.00332
Co20 -0.00001 0.02500 0.02807
Co21 0.00128 -0.00075 0.00735
Co22 0.00057 0.02048 0.02341
Co23 -0.00229 -0.00132 0.00202
Co24 0.00017 0.00120 0.00161
Pb1 -0.00498 -0.01228 0.01339
Pb2 -0.00115 0.00046 0.00066

Co4 moved by -0.00007 0.00152 -0.01492; energy -168482.923587
O1 -0.00207 -0.00043 0.00039
O2 -0.00054 0.00041 0.00144
O3 -0.00158 -0.00025 0.00001
O4 -0.00032 0.00028 0.00079
O5 0.00167 0.00042 0.00115
O6 -0.00050 -0.00018 0.00226
O7 0.00061 0.00017 0.00382
O8 0.00200 0.00077 -0.00212
O9 -0.00023 0.00318 0.00391
O10 -0.00042 -0.00044 0.00160
O11 0.00172 0.04302 -0.08391
O12 -0.00043 -0.00052 0.00249
O13 -0.00014 -0.00023 0.00258
O14 0.00018 -0.00131 -0.00904
O15 0.00024 0.00076 0.00403
O16 0.00052 0.00002 0.00288
O17 0.00185 0.00040 0.00104
O18 0.00265 -0.00126 0.00175
O19 0.00069 -0.00099 0.00563
O20 0.00055 0.00078 0.00351
O21 0.00309 -0.00135 0.00160
O22 0.00184 0.00055 0.00096
O23 -0.00087 -0.00076 -0.01223
O24 0.00031 0.00096 0.00271
O25 0.00091 -0.00101 0.00391
O26 0.03685 -0.01326 -0.07250
O27 0.00000 0.00065 0.00390
O28 -0.02971 -0.00834 -0.06793
O29 0.00003 0.06291 -0.09411
O30 0.01817 -0.00317 -0.04477
O31 -0.00051 0.00081 0.00337
O32 0.00104 -0.00025 0.00173
O33 -0.03356 -0.00447 -0.05671
O34 -0.00141 0.00021 0.00231
O35 -0.00055 -0.00108 0.00276
O36 -0.00081 0.00116 0.00319
O37 -0.00255 -0.00046 0.00280
O38 -0.00034 -0.00038 0.00367
Co1 -0.00302 0.00045 -0.00538
Co2 0.00048 -0.00053 -0.00054
Co3 0.00089 0.00018 -0.00273
Co4 0.00625 -0.04608 0.41836
Co5 0.00269 0.00102 -0.00288
Co6 -0.00116 -0.00032 -0.00388
Co7 0.01490 -0.00352 0.04122
Co8 -0.00048 0.00731 -0.00706
Co9 0.00092 -0.00103 -0.00283
Co10 -0.01589 -0.00425 0.04608
Co11 0.00072 0.00037 -0.00438
Co12 0.00034 0.00596 -0.01114
Co13 -0.00165 -0.00214 -0.00067
Co14 0.00079 0.00013 -0.00067
Co15 -0.00027 -0.00009 -0.00218
Co16 -0.00012 0.00026 -0.00680
Co17 -0.00198 0.00100 -0.00081
Co18 0.00143 -0.00026 -0.00436
Co19 0.00001 0.00001 -0.00452
Co20 0.00054 -0.02508 -0.02775
Co21 0.00040 -0.00065 -0.00293
Co22 -0.00315 -0.02137 -0.01976
Co23 -0.00240 -0.00114 -0.00394
Co24 -0.00100 0.00298 -0.00203
Pb1 0.00375 0.00930 -0.01099
Pb2 -0.00125 0.00014 -0.00631

Co5 moved by 0.01500 -0.00001 0.00010; energy -168482.924967
O1 -0.00137 -0.00020 -0.00079
O2 -0.00122 -0.00028 0.00028
O3 -0.00065 0.00030 -0.00106
O4 0.01794 -0.00170 -0.01596
O5 0.00357 -0.00072 0.00026
O6 -0.00036 -0.00010 -0.00048
O7 0.00015 0.00051 0.00047
O8 0.00119 0.00043 -0.00214
O9 -0.00136 0.00158 -0.00031
O10 0.00704 -0.00107 -0.00020
O11 0.00090 -0.00023 -0.00084
O12 -0.00010 -0.00208 -0.00019
O13 0.00342 -0.00219 0.00323
O14 0.00006 0.00038 0.00047
O15 0.00085 -0.00071 0.00068
O16 -0.00005 -0.00023 0.00007
O17 0.00094 -0.00020 -0.00102
O18 0.00334 0.00167 -0.00192
O19 0.00118 -0.00122 -0.00037
O20 0.00017 0.00016 0.00078
O21 0.00126 -0.00128 -0.00064
O22 0.02379 0.00414 0.01805
O23 -0.00066 0.00016 -0.00075
O24 -0.00371 -0.00088 0.00032
O25 0.00122 0.00054 0.00141
O26 -0.00056 -0.00026 0.00009
O27 0.00217 0.00106 -0.00103
O28 -0.00011 0.00043 -0.00072
O29 0.00019 0.00070 -0.00050
O30 0.00024 0.00083 0.00018
O31 0.05256 0.03203 0.01261
O32 -0.00036 0.00154 -0.00109
O33 0.00011 0.00018 -0.00157
O34 0.06102 -0.03586 -0.01393
O35 -0.00001 -0.00069 0.00014
O36 -0.00134 0.00030 0.00000
O37 -0.00176 0.00023 0.00037
O38 0.00209 -0.00132 0.00517
Co1 -0.00164 0.00167 -0.00254
Co2 -0.00017 0.00031 0.00146
Co3 0.02904 -0.00043 -0.00049
Co4 0.00072 0.00027 0.00014
Co5 -0.24399 0.00523 0.00080
Co6 -0.00747 -0.01921 -0.00918
Co7 0.00000 -0.00061 -0.00017
Co8 0.00033 0.00040 -0.00043
Co9 -0.00591 0.01790 0.00804
Co10 0.00066 -0.00041 0.00168
Co11 0.00001 0.00016 -0.00087
Co12 0.00039 -0.00015 -0.00010
Co13 -0.00107 -0.00169 0.00101
Co14 -0.00061 -0.00117 0.00095
Co15 0.00094 0.00104 -0.00057
Co16 0.00090 0.00087 -0.00027
Co17 -0.02937 -0.00115 -0.00045
Co18 0.00128 -0.00084 -0.00001
Co19 -0.00153 -0.00024 -0.00056
Co20 0.00048 0.00018 0.00060
Co21 0.00086 -0.00070 0.00226
Co22 -0.00135 -0.00061 0.00176
Co23 0.04655 0.00180 0.00085
Co24 -0.00036 0.00210 -0.00018
Pb1 -0.00061 -0.00167 0.00119
Pb2 0.04018 0.00097 -0.00398

Co5 moved by -0.01500 0.00001 -0.00010; energy -168482.924885
O1 -0.00140 -0.00024 -0.00072
O2 0.00028 0.00086 -0.00101
O3 -0.00068 0.00028 -0.00100
O4 -0.02081 0.00348 0.01675
O5 -0.00038 -0.00089 -0.00047
O6 -0.00040 -0.00004 -0.00007
O7 0.00089 0.00095 0.00014
O8 0.00124 0.00046 -0.00209
O9 -0.00135 0.00160 -0.00022
O10 -0.00775 0.00060 0.00078
O11 0.00090 -0.00021 -0.00072
O12 -0.00068 0.00106 -0.00047
O13 -0.00330 0.00200 0.00014
O14 0.00006 0.00039 0.00056
O15 0.00077 0.00042 0.00054
O16 -0.00010 0.00002 0.00024
O17 0.00095 -0.00016 -0.00096
O18 0.00000 -0.00298 0.00293
O19 -0.00007 -0.00145 0.00003
O20 0.00003 0.00035 0.00063
O21 0.00124 -0.00129 -0.00059
O22 -0.01768 -0.00160 -0.01676
O23 -0.00064 0.00018 -0.00076
O24 0.00440 0.00313 -0.00111
O25 0.00043 -0.00259 0.00054
O26 -0.00046 -0.00021 0.00019
O27 -0.00254 -0.00003 0.00282
O28 -0.00013 0.00042 -0.00057
O29 0.00020 0.00069 -0.00046
O30 0.00024 0.00083 0.00027
O31 -0.05967 -0.03434 -0.01014
O32 0.00262 -0.00247 0.00088
O33 0.00012 0.00018 -0.00146
O34 -0.05829 0.03232 0.01421
O35 0.00000 -0.00080 0.00032
O36 -0.00063 0.00020 -0.00020
O37 -0.00175 0.00019 0.00046
O38 -0.00112 0.00180 -0.00021
Co1 -0.00147 -0.00052 -0.00283
Co2 -0.00016 0.00021 0.00129
Co3 -0.02713 0.00005 -0.00160
Co4 0.00069 0.00022 0.00001
Co5 0.24941 0.00318 -0.00239
Co6 0.00634 0.01874 0.00586
Co7 0.00000 -0.00054 -0.00026
Co8 0.00044 0.00036 -0.00044
Co9 0.00655 -0.01954 -0.00927
Co10 0.00065 -0.00039 0.00161
Co11 0.00049 0.00014 -0.00080
Co12 0.00062 -0.00037 -0.00028
Co13 -0.00108 -0.00161 0.00099
Co14 -0.00051 0.00155 0.00292
Co15 -0.00145 -0.00024 -0.00004
Co16 -0.00054 -0.00032 -0.00063
Co17 0.02516 0.00172 0.00225
Co18 0.00129 -0.00084 -0.00010
Co19 0.00170 0.00041 -0.00076
Co20 0.00008 0.00045 0.00042
Co21 0.00085 -0.00066 0.00213
Co22 -0.00133 -0.00064 0.00162
Co23 -0.05152 -0.00356 -0.00210
Co24 -0.00051 0.00215 -0.00035
Pb1 -0.00061 -0.00166 0.00104
Pb2 -0.04245 -0.00143 -0.00072

Co5 moved by -0.00741 0.01304 -0.00005; energy -168482.924663
O1 -0.00138 -0.00025 -0.00079
O2 -0.00027 -0.00290 0.00283
O3 -0.00067 0.00029 -0.00104
O4 -0.00986 0.01165 0.01887
O5 0.00051 -0.00069 -0.00047
O6 -0.00029 0.00006 -0.00031
O7 0.00080 0.00055 0.00015
O8 0.00123 0.00043 -0.00213
O9 -0.00134 0.00160 -0.00027
O10 -0.00444 0.01560 -0.01130
O11 0.00090 -0.00023 -0.00073
O12 -0.00311 0.00267 -0.00144
O13 0.00043 0.11576 -0.04323
O14 0.00006 0.00038 0.00054
O15 0.00055 0.00021 0.00111
O16 -0.00006 -0.00006 0.00026
O17 0.00091 -0.00018 -0.00102
O18 0.00254 0.00080 0.00125
O19 0.00035 -0.00126 -0.00021
O20 0.00016 0.00033 0.00058
O21 0.00124 -0.00129 -0.00060
O22 -0.00978 0.00831 0.00028
O23 -0.00064 0.00018 -0.00070
O24 0.00350 -0.00272 -0.00038
O25 0.00263 0.00040 0.00072
O26 -0.00048 -0.00019 0.00021
O27 -0.00162 -0.00066 0.00247
O28 -0.00011 0.00044 -0.00058
O29 0.00019 0.00069 -0.00047
O30 0.00024 0.00083 0.00026
O31 0.00074 0.01285 0.01309
O32 0.00023 -0.00431 -0.00160
O33 0.00011 0.00018 -0.00148
O34 -0.05801 0.04813 0.02347
O35 -0.00004 -0.00074 0.00017
O36 -0.00071 0.00041 0.00031
O37 -0.00174 0.00020 0.00043
O38 -0.00259 0.00428 0.00151
Co1 -0.00096 -0.00049 -0.00451
Co2 -0.00012 0.00028 0.00135
Co3 -0.01307 -0.01819 0.01277
Co4 0.00070 0.00023 0.00002
Co5 0.12266 -0.25376 0.01376
Co6 -0.01721 0.02738 -0.00590
Co7 0.00000 -0.00056 -0.00026
Co8 0.00040 0.00034 -0.00053
Co9 0.02449 0.00801 -0.01420
Co10 0.00065 -0.00040 0.00160
Co11 0.00029 -0.00006 -0.00083
Co12 0.00056 -0.00016 -0.00028
Co13 -0.00108 -0.00161 0.00106
Co14 -0.00107 0.00010 0.00079
Co15 -0.00031 0.00117 -0.00050
Co16 -0.00054 0.00030 -0.00050
Co17 0.01020 -0.01894 -0.00117
Co18 0.00129 -0.00084 -0.00003
Co19 0.00103 -0.00101 -0.00064
Co20 0.00017 0.00019 0.00025
Co21 0.00084 -0.00068 0.00222
Co22 -0.00135 -0.00063 0.00166
Co23 -0.02875 0.03819 0.00076
Co24 -0.00044 0.00209 -0.00019
Pb1 -0.00060 -0.00166 0.00108
Pb2 -0.01789 0.00893 -0.00751

Co5 moved by 0.00741 -0.01304 0.00005; energy -168482.924699
O1 -0.00139 -0.00019 -0.00071
O2 -0.00058 0.00356 -0.00359
O3 -0.00067 0.00029 -0.00101
O4 0.00796 -0.01042 -0.01868
O5 0.00263 -0.00092 0.00031
O6 -0.00048 -0.00020 -0.00023
O7 0.00024 0.00089 0.00047
O8 0.00121 0.00046 -0.00211
O9 -0.00137 0.00159 -0.00024
O10 0.00354 -0.01864 0.01389
O11 0.00090 -0.00021 -0.00081
O12 0.00230 -0.00361 0.00085
O13 -0.00042 -0.10587 0.04142
O14 0.00006 0.00038 0.00051
O15 0.00107 -0.00052 0.00013
O16 -0.00008 -0.00015 0.00008
O17 0.00099 -0.00019 -0.00095
O18 0.00075 -0.00222 -0.00023
O19 0.00079 -0.00140 -0.00009
O20 0.00004 0.00017 0.00085
O21 0.00126 -0.00128 -0.00061
O22 0.01319 -0.00689 -0.00154
O23 -0.00065 0.00015 -0.00079
O24 -0.00283 0.00472 -0.00045
O25 -0.00089 -0.00253 0.00123
O26 -0.00054 -0.00028 0.00009
O27 0.00123 0.00163 -0.00064
O28 -0.00013 0.00041 -0.00069
O29 0.00020 0.00069 -0.00049
O30 0.00024 0.00083 0.00022
O31 -0.00299 -0.01035 -0.00822
O32 0.00217 0.00376 0.00140
O33 0.00011 0.00018 -0.00153
O34 0.06135 -0.05159 -0.02307
O35 0.00004 -0.00075 0.00030
O36 -0.00128 0.00007 -0.00047
O37 -0.00177 0.00021 0.00042
O38 0.00352 -0.00384 0.00352
Co1 -0.00216 0.00171 -0.00088
Co2 -0.00021 0.00024 0.00139
Co3 0.01519 0.01767 -0.01438
Co4 0.00071 0.00025 0.00010
Co5 -0.12239 0.24962 -0.01132
Co6 0.01575 -0.02731 0.00196
Co7 0.00000 -0.00059 -0.00018
Co8 0.00037 0.00042 -0.00036
Co9 -0.02336 -0.00926 0.01260
Co10 0.00065 -0.00040 0.00167
Co11 0.00020 0.00036 -0.00085
Co12 0.00045 -0.00037 -0.00013
Co13 -0.00107 -0.00169 0.00093
Co14 -0.00003 0.00029 0.00305
Co15 -0.00015 -0.00042 -0.00013
Co16 0.00090 0.00027 -0.00044
Co17 -0.01404 0.01988 0.00302
Co18 0.00128 -0.00084 -0.00010
Co19 -0.00089 0.00115 -0.00070
Co20 0.00040 0.00045 0.00072
Co21 0.00088 -0.00068 0.00215
Co22 -0.00133 -0.00062 0.00169
Co23 0.02394 -0.04028 -0.00180
Co24 -0.00043 0.00217 -0.00034
Pb1 -0.00062 -0.00167 0.00112
Pb2 0.01633 -0.00837 0.00270

Co5 moved by 0.00007 -0.00152 0.01492; energy -168482.924537
O1 -0.00094 -0.00020 -0.00175
O2 -0.00050 0.00054 -0.00692
O3 -0.00010 0.00080 -0.00196
O4 -0.02336 0.01756 0.04443
O5 0.00140 -0.00328 -0.00250
O6 -0.00001 0.00029 -0.00216
O7 0.00076 0.00110 -0.00231
O8 0.00075 0.00030 -0.00204
O9 -0.00133 0.00106 -0.00257
O10 0.00011 -0.02853 0.04260
O11 0.00095 -0.00022 -0.00296
O12 0.00343 0.00128 -0.00501
O13 0.00053 -0.06227 0.03466
O14 -0.00011 0.00009 -0.00174
O15 0.00125 -0.00020 -0.00215
O16 -0.00038 -0.00056 -0.00202
O17 0.00011 -0.00065 -0.00264
O18 0.00130 0.00114 -0.00621
O19 0.00060 -0.00078 -0.00335
O20 -0.00050 0.00018 -0.00143
O21 0.00168 -0.00110 -0.00178
O22 0.02456 0.01825 0.04701
O23 -0.00060 0.00024 -0.00319
O24 -0.00040 0.00169 -0.00153
O25 -0.00304 0.00091 -0.00373
O26 -0.00059 -0.00030 -0.00230
O27 -0.00116 -0.00218 -0.00352
O28 -0.00007 0.00038 -0.00310
O29 0.00031 0.00072 -0.00141
O30 0.00039 0.00079 -0.00194
O31 0.02360 0.02264 0.03003
O32 0.00195 0.00099 0.01388
O33 0.00025 0.00012 -0.00415
O34 -0.02480 0.02359 0.02827
O35 0.00033 -0.00061 -0.00171
O36 -0.00126 0.00042 -0.00306
O37 -0.00173 0.00088 -0.00164
O38 0.00185 0.00137 -0.00504
Co1 -0.00242 -0.00216 0.00230
Co2 -0.00059 0.00095 0.00276
Co3 0.00097 -0.00661 0.01062
Co4 0.00083 0.00139 0.00265
Co5 0.00513 0.04495 -0.29556
Co6 0.01001 -0.00214 0.01405
Co7 -0.00092 -0.00126 0.00223
Co8 0.00034 0.00042 0.00266
Co9 -0.01049 -0.00266 0.01492
Co10 0.00154 -0.00089 0.00418
Co11 -0.00007 0.00001 0.00102
Co12 0.00047 -0.00023 0.00279
Co13 -0.00061 -0.00129 0.00236
Co14 0.00013 -0.00217 0.00696
Co15 -0.00100 0.00174 0.00547
Co16 0.00022 -0.00046 0.00596
Co17 -0.00158 0.00862 0.07514
Co18 0.00133 -0.00090 0.00211
Co19 0.00017 0.00113 0.01049
Co20 0.00020 0.00024 0.00543
Co21 0.00063 -0.00097 0.00531
Co22 -0.00197 0.00001 0.00539
Co23 -0.00149 -0.00855 -0.01652
Co24 0.00011 0.00138 0.00108
Pb1 -0.00054 -0.00184 0.00469
Pb2 -0.00557 -0.02516 -0.03149

Co5 moved by -0.00007 0.00152 -0.01492; energy -168482.924615
O1 -0.00183 -0.00025 0.00024
O2 -0.00040 0.00023 0.00606
O3 -0.00124 -0.00021 -0.00010
O4 0.02034 -0.01558 -0.04346
O5 0.00181 0.00166 0.00229
O6 -0.00076 -0.00044 0.00159
O7 0.00029 0.00036 0.00292
O8 0.00168 0.00059 -0.00220
O9 -0.00137 0.00213 0.00204
O10 -0.00113 0.02495 -0.03940
O11 0.00086 -0.00022 0.00140
O12 -0.00431 -0.00226 0.00438
O13 -0.00073 0.06560 -0.03236
O14 0.00023 0.00067 0.00278
O15 0.00038 -0.00009 0.00335
O16 0.00024 0.00036 0.00233
O17 0.00178 0.00028 0.00065
O18 0.00201 -0.00255 0.00715
O19 0.00050 -0.00189 0.00301
O20 0.00070 0.00031 0.00283
O21 0.00082 -0.00147 0.00056
O22 -0.01838 -0.01589 -0.04544
O23 -0.00070 0.00009 0.00168
O24 0.00123 0.00043 0.00047
O25 0.00477 -0.00303 0.00566
O26 -0.00042 -0.00017 0.00258
O27 0.00089 0.00322 0.00523
O28 -0.00017 0.00047 0.00181
O29 0.00008 0.00066 0.00045
O30 0.00010 0.00088 0.00239
O31 -0.02643 -0.02216 -0.02530
O32 0.00020 -0.00161 -0.01388
O33 -0.00003 0.00024 0.00112
O34 0.02348 -0.02413 -0.02564
O35 -0.00033 -0.00087 0.00217
O36 -0.00071 0.00007 0.00286
O37 -0.00177 -0.00047 0.00248
O38 -0.00090 -0.00101 0.00991
Co1 -0.00069 0.00332 -0.00757
Co2 0.00025 -0.00041 0.00000
Co3 0.00086 0.00563 -0.01182
Co4 0.00057 -0.00091 -0.00251
Co5 0.00042 -0.04434 0.28501
Co6 -0.01115 0.00242 -0.01713
Co7 0.00092 0.00011 -0.00266
Co8 0.00043 0.00034 -0.00353
Co9 0.01116 0.00160 -0.01609
Co10 -0.00023 0.00008 -0.00090
Co11 0.00056 0.00028 -0.00260
Co12 0.00054 -0.00030 -0.00318
Co13 -0.00153 -0.00200 -0.00036
Co14 -0.00126 0.00257 -0.00302
Co15 0.00046 -0.00100 -0.00601
Co16 0.00014 0.00107 -0.00686
Co17 -0.00253 -0.00716 -0.07024
Co18 0.00124 -0.00077 -0.00221
Co19 0.00000 -0.00105 -0.01201
Co20 0.00037 0.00040 -0.00440
Co21 0.00108 -0.00040 -0.00090
Co22 -0.00071 -0.00126 -0.00201
Co23 -0.00313 0.00592 0.01462
Co24 -0.00097 0.00285 -0.00160
Pb1 -0.00068 -0.00149 -0.00247
Pb2 0.00318 0.02555 0.02587

Co6 moved by 0.01500 -0.00001 0.00010; energy -168482.923005
O1 -0.00127 -0.00017 -0.00101
O2 -0.00060 0.00033 0.00021
O3 -0.00038 0.00039 -0.00145
O4 0.00712 -0.00210 -0.00158
O5 0.00168 -0.00087 0.00029
O6 0.00203 0.00071 -0.00061
O7 0.00041 0.00073 0.00001
O8 0.00109 0.00047 -0.00178
O9 -0.00123 0.00148 -0.00077
O10 -0.00009 0.00820 -0.00081
O11 0.00091 -0.00023 -0.00122
O12 -0.00389 -0.00076 0.00192
O13 0.08377 -0.01848 0.03655
O14 0.00002 0.00033 0.00004
O15 0.00069 -0.00006 0.00028
O16 0.00029 -0.00286 0.00144
O17 0.00040 -0.00038 -0.00164
O18 0.00219 -0.00036 0.00035
O19 0.00044 -0.00132 -0.00049
O20 -0.00288 0.00023 -0.00019
O21 0.00130 -0.00126 -0.00086
O22 -0.00386 0.00171 -0.00086
O23 -0.00064 0.00018 -0.00124
O24 0.06948 0.02035 -0.02537
O25 0.04691 -0.00499 0.00003
O26 -0.00053 -0.00025 -0.00034
O27 0.06941 -0.01607 0.02681
O28 -0.00012 0.00042 -0.00111
O29 0.00022 0.00070 -0.00067
O30 0.00026 0.00081 -0.00023
O31 -0.00172 -0.00056 0.00209
O32 0.07197 0.01617 -0.02186
O33 0.00015 0.00015 -0.00207
O34 0.05110 -0.01080 -0.00097
O35 0.00116 0.00079 -0.00335
O36 -0.00090 0.00017 -0.00040
O37 -0.00175 0.00030 0.00000
O38 0.00008 -0.00017 0.00206
Co1 -0.00134 0.00046 -0.00259
Co2 0.00002 0.00035 0.00174
Co3 0.01228 0.05325 0.01168
Co4 0.00072 0.00048 0.00060
Co5 -0.00429 -0.02207 0.00815
Co6 -0.50140 -0.02341 -0.02643
Co7 -0.00019 -0.00071 0.00028
Co8 0.00038 0.00039 0.00009
Co9 0.10837 -0.00102 -0.00151
Co10 0.00084 -0.00051 0.00216
Co11 -0.00008 -0.00096 -0.01275
Co12 0.00052 -0.00025 0.00034
Co13 -0.00205 -0.00180 0.00144
Co14 -0.00067 0.00026 0.00202
Co15 -0.00024 0.00045 -0.00010
Co16 0.00601 0.01565 0.02022
Co17 -0.00267 0.00090 0.00124
Co18 0.00130 -0.00098 0.00046
Co19 -0.00218 -0.01562 -0.00231
Co20 0.00025 0.00032 0.00138
Co21 0.00099 -0.00036 0.00293
Co22 -0.00150 -0.00049 0.00248
Co23 -0.00695 -0.00427 -0.01726
Co24 -0.00012 0.00215 0.00037
Pb1 -0.00060 -0.00168 0.00190
Pb2 -0.00056 0.00649 0.00228

Co6 moved by -0.01500 0.00001 -0.00010; energy -168482.923041
O1 -0.00151 -0.00029 -0.00048
O2 -0.00031 0.00043 -0.00112
O3 -0.00097 0.00019 -0.00059
O4 -0.00783 0.00275 0.00048
O5 0.00151 -0.00066 -0.00044
O6 -0.00280 -0.00082 0.00011
O7 0.00065 0.00073 0.00060
O8 0.00136 0.00043 -0.00244
O9 -0.00147 0.00171 0.00025
O10 -0.00076 -0.00863 0.00158
O11 0.00090 -0.00021 -0.00034
O12 0.00311 -0.00023 -0.00254
O13 -0.07755 0.01712 -0.02965
O14 0.00010 0.00043 0.00100
O15 0.00094 -0.00025 0.00094
O16 -0.00046 0.00262 -0.00109
O17 0.00150 0.00001 -0.00033
O18 0.00117 -0.00109 0.00068
O19 0.00068 -0.00136 0.00016
O20 0.00304 0.00028 0.00162
O21 0.00120 -0.00131 -0.00035
O22 0.00755 -0.00050 0.00016
O23 -0.00065 0.00015 -0.00026
O24 -0.06286 -0.01499 0.02086
O25 -0.04511 0.00276 0.00173
O26 -0.00049 -0.00022 0.00063
O27 -0.07540 0.01941 -0.02954
O28 -0.00012 0.00043 -0.00017
O29 0.00017 0.00069 -0.00029
O30 0.00022 0.00085 0.00069
O31 -0.00088 0.00116 0.00246
O32 -0.07566 -0.02006 0.02543
O33 0.00007 0.00021 -0.00095
O34 -0.05235 0.00972 0.00319
O35 -0.00115 -0.00228 0.00386
O36 -0.00106 0.00034 0.00020
O37 -0.00176 0.00011 0.00084
O38 0.00085 0.00052 0.00286
Co1 -0.00182 0.00071 -0.00274
Co2 -0.00035 0.00017 0.00098
Co3 -0.01041 -0.05387 -0.01315
Co4 0.00068 0.00000 -0.00046
Co5 0.00974 0.02384 -0.00872
Co6 0.49921 0.02448 0.02326
Co7 0.00019 -0.00044 -0.00071
Co8 0.00039 0.00037 -0.00097
Co9 -0.10738 -0.00038 0.00018
Co10 0.00046 -0.00029 0.00111
Co11 0.00065 0.00123 0.01105
Co12 0.00049 -0.00028 -0.00074
Co13 -0.00010 -0.00151 0.00052
Co14 -0.00042 0.00018 0.00188
Co15 -0.00031 0.00025 -0.00047
Co16 -0.00566 -0.01503 -0.02141
Co17 -0.00139 0.00043 0.00113
Co18 0.00127 -0.00069 -0.00058
Co19 0.00227 0.01574 0.00085
Co20 0.00031 0.00032 -0.00038
Co21 0.00071 -0.00101 0.00145
Co22 -0.00118 -0.00076 0.00089
Co23 0.00205 0.00180 0.01561
Co24 -0.00075 0.00211 -0.00094
Pb1 -0.00063 -0.00166 0.00031
Pb2 -0.00184 -0.00589 -0.00765

Co6 moved by -0.00741 0.01304 -0.00005; energy -168482.923327
O1 -0.00130 0.00013 -0.00085
O2 -0.00045 0.00056 -0.00026
O3 -0.00071 0.00031 -0.00094
O4 -0.00165 -0.00079 0.00082
O5 0.00177 -0.00122 -0.00031
O6 -0.00079 0.00108 -0.00041
O7 0.00061 0.00063 0.00009
O8 0.00113 0.00050 -0.00211
O9 -0.00143 0.00171 -0.00032
O10 0.00121 -0.00018 -0.00048
O11 0.00090 -0.00022 -0.00082
O12 0.00077 -0.00252 -0.00042
O13 -0.05733 0.05667 -0.02719
O14 0.00006 0.00037 0.00048
O15 0.00083 -0.00032 0.00075
O16 -0.00202 0.00001 -0.00223
O17 0.00104 -0.00028 -0.00106
O18 0.00089 -0.00037 0.00082
O19 0.00079 -0.00125 -0.00012
O20 0.00070 0.00174 0.00260
O21 0.00126 -0.00130 -0.00063
O22 0.00713 -0.00726 -0.00274
O23 -0.00065 0.00017 -0.00078
O24 -0.02036 0.03463 0.00305
O25 -0.02190 0.07047 0.02579
O26 -0.00050 -0.00023 0.00011
O27 -0.05886 0.05937 -0.03105
O28 -0.00011 0.00043 -0.00069
O29 0.00020 0.00069 -0.00050
O30 0.00025 0.00084 0.00020
O31 -0.00182 -0.00055 0.00252
O32 -0.01875 0.03969 0.00062
O33 0.00011 0.00018 -0.00156
O34 -0.02907 0.10639 0.03938
O35 0.00087 -0.00213 0.00017
O36 -0.00113 0.00038 -0.00009
O37 -0.00174 0.00027 0.00039
O38 0.00094 0.00065 0.00292
Co1 -0.00151 0.00075 -0.00249
Co2 -0.00025 0.00030 0.00181
Co3 0.03954 0.03682 -0.01476
Co4 0.00071 0.00026 0.00011
Co5 -0.01023 0.03027 -0.00434
Co6 0.22481 -0.40098 -0.00853
Co7 -0.00002 -0.00059 -0.00017
Co8 0.00038 0.00037 -0.00035
Co9 -0.05313 -0.01837 0.01208
Co10 0.00067 -0.00041 0.00168
Co11 -0.00043 0.00101 -0.00141
Co12 0.00050 -0.00026 -0.00016
Co13 -0.00064 -0.00251 0.00099
Co14 -0.00027 -0.00035 0.00192
Co15 -0.00006 0.00035 -0.00034
Co16 0.01053 -0.01668 0.00095
Co17 -0.00283 -0.00056 0.00254
Co18 0.00119 -0.00077 0.00001
Co19 -0.01311 0.02248 -0.00158
Co20 0.00031 0.00028 0.00053
Co21 0.00092 -0.00107 0.00226
Co22 -0.00135 -0.00062 0.00177
Co23 -0.00125 -0.00153 -0.00008
Co24 -0.00025 0.00219 -0.00066
Pb1 -0.00060 -0.00168 0.00118
Pb2 0.00555 -0.00799 0.00191

Co6 moved by 0.00741 -0.01304 0.00005; energy -168482.923330
O1 -0.00148 -0.00059 -0.00064
O2 -0.00046 0.00019 -0.00062
O3 -0.00064 0.00028 -0.00109
O4 0.00084 0.00149 -0.00185
O5 0.00143 -0.00035 0.00018
O6 -0.00001 -0.00124 -0.00006
O7 0.00045 0.00083 0.00052
O8 0.00131 0.00041 -0.00210
O9 -0.00127 0.00148 -0.00020
O10 -0.00202 -0.00029 0.00129
O11 0.00090 -0.00022 -0.00073
O12 -0.00168 0.00151 -0.00020
O13 0.06263 -0.05811 0.03338
O14 0.00006 0.00039 0.00056
O15 0.00081 0.00002 0.00048
O16 0.00183 -0.00021 0.00255
O17 0.00085 -0.00009 -0.00091
O18 0.00244 -0.00105 0.00024
O19 0.00033 -0.00143 -0.00020
O20 -0.00050 -0.00127 -0.00118
O21 0.00124 -0.00128 -0.00059
O22 -0.00353 0.00843 0.00201
O23 -0.00064 0.00017 -0.00073
O24 0.02153 -0.03217 -0.00461
O25 0.02326 -0.07858 -0.02761
O26 -0.00052 -0.00023 0.00017
O27 0.05391 -0.05592 0.02929
O28 -0.00012 0.00041 -0.00059
O29 0.00019 0.00069 -0.00046
O30 0.00023 0.00082 0.00026
O31 -0.00063 0.00113 0.00211
O32 0.02054 -0.04040 -0.00005
O33 0.00012 0.00017 -0.00147
O34 0.02832 -0.09933 -0.03233
O35 -0.00083 0.00066 0.00028
O36 -0.00083 0.00013 -0.00011
O37 -0.00176 0.00014 0.00046
O38 0.00001 -0.00029 0.00202
Co1 -0.00164 0.00043 -0.00286
Co2 -0.00008 0.00021 0.00090
Co3 -0.03762 -0.03740 0.01326
Co4 0.00070 0.00022 0.00003
Co5 0.01580 -0.02834 0.00415
Co6 -0.22751 0.39935 0.00335
Co7 0.00002 -0.00056 -0.00026
Co8 0.00040 0.00039 -0.00052
Co9 0.05408 0.01703 -0.01353
Co10 0.00064 -0.00039 0.00160
Co11 0.00102 -0.00066 -0.00014
Co12 0.00051 -0.00027 -0.00024
Co13 -0.00152 -0.00081 0.00096
Co14 -0.00082 0.00078 0.00197
Co15 -0.00049 0.00036 -0.00025
Co16 -0.00995 0.01729 -0.00189
Co17 -0.00126 0.00186 -0.00016
Co18 0.00139 -0.00090 -0.00013
Co19 0.01307 -0.02244 -0.00022
Co20 0.00026 0.00036 0.00048
Co21 0.00079 -0.00030 0.00211
Co22 -0.00133 -0.00063 0.00160
Co23 -0.00359 -0.00096 -0.00177
Co24 -0.00063 0.00207 0.00008
Pb1 -0.00062 -0.00166 0.00103
Pb2 -0.00782 0.00861 -0.00699

Co6 moved by 0.00007 -0.00152 0.01492; energy -168482.923368
O1 -0.00093 -0.00021 -0.00186
O2 0.00006 0.00048 -0.00294
O3 -0.00006 0.00084 -0.00200
O4 -0.00016 0.00406 -0.00530
O5 0.00148 -0.00223 0.00026
O6 -0.00056 -0.00056 -0.00471
O7 0.00052 0.00074 -0.00149
O8 0.00066 0.00023 -0.00213
O9 -0.00126 0.00112 -0.00246
O10 0.00138 0.00001 -0.00491
O11 0.00094 -0.00024 -0.00268
O12 -0.00050 -0.00028 0.01076
O13 0.03988 -0.02469 0.07635
O14 -0.00009 0.00013 -0.00149
O15 0.00087 -0.00013 -0.00122
O16 -0.00087 -0.00001 -0.00145
O17 0.00002 -0.00059 -0.00267
O18 0.00078 0.00031 -0.00041
O19 0.00048 -0.00121 -0.00193
O20 -0.00036 -0.00104 -0.00130
O21 0.00159 -0.00113 -0.00168
O22 -0.00018 0.00291 -0.00422
O23 -0.00062 0.00022 -0.00284
O24 -0.03274 -0.02122 0.07743
O25 -0.00004 0.02234 0.07127
O26 -0.00060 -0.00030 -0.00193
O27 0.02811 -0.02140 0.07100
O28 -0.00011 0.00040 -0.00271
O29 0.00030 0.00071 -0.00131
O30 0.00038 0.00080 -0.00170
O31 0.00180 0.00157 0.00567
O32 -0.03154 -0.02148 0.07855
O33 0.00023 0.00012 -0.00383
O34 -0.00138 0.03334 0.07841
O35 0.00084 0.00004 -0.00158
O36 -0.00089 0.00019 -0.00181
O37 -0.00164 0.00081 -0.00148
O38 0.00136 0.00087 0.00061
Co1 -0.00173 0.00015 -0.00089
Co2 -0.00074 0.00182 0.00297
Co3 0.00862 -0.01363 -0.03866
Co4 0.00081 0.00126 0.00232
Co5 -0.00287 -0.00995 0.01453
Co6 -0.02202 0.02757 -0.44833
Co7 -0.00081 -0.00117 0.00191
Co8 0.00035 0.00041 0.00207
Co9 0.00396 0.01658 -0.04180
Co10 0.00144 -0.00084 0.00387
Co11 -0.00553 -0.00296 0.00832
Co12 0.00047 -0.00025 0.00221
Co13 -0.00085 -0.00132 0.00201
Co14 -0.00048 0.00004 0.00365
Co15 -0.00063 0.00067 0.00176
Co16 0.02043 0.01554 0.02462
Co17 -0.00035 0.00245 0.00528
Co18 0.00134 -0.00091 0.00213
Co19 -0.00445 -0.00596 0.00315
Co20 0.00029 0.00030 0.00448
Co21 0.00054 -0.00098 0.00527
Co22 -0.00197 -0.00006 0.00503
Co23 -0.00610 -0.00448 0.01292
Co24 0.00071 0.00076 0.00158
Pb1 -0.00052 -0.00181 0.00433
Pb2 0.00296 0.00123 0.01104

Co6 moved by -0.00007 0.00152 -0.01492; energy -168482.923458
O1 -0.00185 -0.00025 0.00033
O2 -0.00096 0.00028 0.00207
O3 -0.00130 -0.00025 -0.00005
O4 -0.00060 -0.00331 0.00419
O5 0.00171 0.00068 -0.00036
O6 -0.00015 0.00046 0.00418
O7 0.00054 0.00072 0.00218
O8 0.00179 0.00068 -0.00209
O9 -0.00143 0.00210 0.00198
O10 -0.00214 -0.00046 0.00563
O11 0.00086 -0.00021 0.00121
O12 -0.00032 -0.00070 -0.01149
O13 -0.03577 0.02357 -0.07076
O14 0.00022 0.00065 0.00261
O15 0.00077 -0.00018 0.00252
O16 0.00071 -0.00020 0.00170
O17 0.00186 0.00022 0.00067
O18 0.00254 -0.00175 0.00151
O19 0.00063 -0.00148 0.00169
O20 0.00054 0.00152 0.00263
O21 0.00088 -0.00145 0.00050
O22 0.00387 -0.00177 0.00363
O23 -0.00067 0.00011 0.00143
O24 0.03716 0.02553 -0.08126
O25 0.00152 -0.02755 -0.07189
O26 -0.00041 -0.00016 0.00232
O27 -0.03275 0.02443 -0.07330
O28 -0.00013 0.00045 0.00152
O29 0.00009 0.00067 0.00038
O30 0.00010 0.00087 0.00224
O31 -0.00441 -0.00100 -0.00123
O32 0.03021 0.01886 -0.07594
O33 -0.00001 0.00024 0.00091
O34 -0.00005 -0.03111 -0.07439
O35 -0.00082 -0.00152 0.00199
O36 -0.00107 0.00031 0.00169
O37 -0.00184 -0.00042 0.00239
O38 -0.00041 -0.00051 0.00435
Co1 -0.00145 0.00104 -0.00450
Co2 0.00043 -0.00128 -0.00023
Co3 -0.00673 0.01294 0.03736
Co4 0.00059 -0.00082 -0.00228
Co5 0.00851 0.01195 -0.01503
Co6 0.02106 -0.02706 0.44649
Co7 0.00085 0.00005 -0.00243
Co8 0.00042 0.00035 -0.00306
Co9 -0.00299 -0.01782 0.04048
Co10 -0.00017 0.00006 -0.00068
Co11 0.00627 0.00339 -0.00999
Co12 0.00054 -0.00028 -0.00272
Co13 -0.00129 -0.00196 0.00001
Co14 -0.00060 0.00041 0.00018
Co15 0.00007 0.00001 -0.00240
Co16 -0.02070 -0.01529 -0.02585
Co17 -0.00364 -0.00109 -0.00289
Co18 0.00123 -0.00076 -0.00224
Co19 0.00448 0.00605 -0.00449
Co20 0.00027 0.00034 -0.00366
Co21 0.00114 -0.00041 -0.00092
Co22 -0.00071 -0.00122 -0.00178
Co23 0.00105 0.00186 -0.01450
Co24 -0.00157 0.00348 -0.00209
Pb1 -0.00070 -0.00151 -0.00224
Pb2 -0.00522 -0.00054 -0.01620

Co7 moved by 0.01500 -0.00001 0.00010; energy -168482.923053
O1 -0.00154 -0.00052 -0.00035
O2 -0.00045 0.00028 0.00011
O3 -0.00115 0.00023 -0.00023
O4 -0.00032 0.00030 -0.00001
O5 0.00159 -0.00018 0.00051
O6 -0.00045 -0.00010 0.00072
O7 0.00123 0.00215 0.00466
O8 0.00150 0.00058 -0.00212
O9 -0.00166 0.00072 0.00018
O10 -0.00044 -0.00026 0.00085
O11 0.06142 0.01314 0.02101
O12 -0.00041 -0.00050 0.00075
O13 -0.00012 0.00029 0.00177
O14 0.05964 -0.01082 -0.01811
O15 0.00329 0.00065 0.00169
O16 0.00016 -0.00008 0.00123
O17 0.00110 -0.00003 -0.00015
O18 0.00219 -0.00098 0.00100
O19 0.00064 -0.00475 -0.00080
O20 0.00024 0.00037 0.00170
O21 -0.00327 -0.00138 0.00129
O22 0.00184 0.00052 0.00014
O23 0.08073 -0.02227 -0.03794
O24 0.00038 0.00102 0.00072
O25 0.00085 -0.00102 0.00209
O26 -0.00478 -0.00157 -0.00113
O27 -0.00009 0.00058 0.00203
O28 0.04337 -0.00537 0.00401
O29 0.08502 0.02142 0.03622
O30 0.00080 0.00210 -0.00424
O31 -0.00103 0.00048 0.00275
O32 0.00105 -0.00029 0.00063
O33 0.04718 -0.00093 0.00038
O34 -0.00096 -0.00011 0.00166
O35 -0.00020 -0.00086 0.00117
O36 -0.00419 0.00032 0.00128
O37 0.00221 -0.00073 0.00265
O38 0.00010 -0.00008 0.00285
Co1 -0.00054 0.00045 -0.00343
Co2 0.00009 0.00005 0.00067
Co3 0.00090 -0.00013 -0.00149
Co4 0.01199 0.05493 -0.00962
Co5 0.00273 0.00100 -0.00134
Co6 -0.00086 -0.00014 -0.00252
Co7 -0.49548 -0.04420 0.01773
Co8 -0.00075 -0.01592 0.00127
Co9 0.00063 -0.00083 -0.00153
Co10 0.11530 0.00019 0.00853
Co11 0.00039 0.00025 -0.00217
Co12 0.00069 -0.00064 0.01140
Co13 -0.00135 -0.00174 0.00034
Co14 -0.00171 0.00013 0.00152
Co15 -0.00026 0.00099 -0.00180
Co16 0.00010 0.00024 -0.00284
Co17 -0.00212 0.00075 0.00043
Co18 0.00160 0.00030 0.00137
Co19 0.00006 0.00004 -0.00213
Co20 0.00627 0.01595 -0.02283
Co21 0.00134 -0.00059 0.00055
Co22 -0.00262 0.01423 -0.01140
Co23 -0.00233 -0.00120 -0.00203
Co24 -0.00061 0.00246 -0.00093
Pb1 -0.00769 -0.01929 -0.00460
Pb2 -0.00118 0.00031 -0.00408

Co7 moved by -0.01500 0.00001 -0.00010; energy -168482.923082
O1 -0.00122 0.00007 -0.00117
O2 -0.00046 0.00047 -0.00098
O3 -0.00018 0.00037 -0.00183
O4 -0.00043 0.00034 -0.00095
O5 0.00161 -0.00132 -0.00069
O6 -0.00031 -0.00004 -0.00131
O7 -0.00018 -0.00069 -0.00405
O8 0.00093 0.00031 -0.00211
O9 -0.00107 0.00247 -0.00072
O10 -0.00042 -0.00012 0.00000
O11 -0.06527 -0.01687 -0.02580
O12 -0.00036 -0.00048 -0.00140
O13 -0.00008 0.00086 0.00072
O14 -0.06502 0.01361 0.02286
O15 -0.00166 -0.00098 -0.00046
O16 -0.00031 -0.00013 -0.00096
O17 0.00077 -0.00035 -0.00187
O18 0.00119 -0.00047 0.00001
O19 0.00050 0.00211 0.00046
O20 -0.00005 0.00013 -0.00033
O21 0.00570 -0.00118 -0.00238
O22 0.00188 0.00059 -0.00080
O23 -0.07597 0.01998 0.03138
O24 0.00046 0.00110 -0.00171
O25 0.00079 -0.00105 -0.00015
O26 0.00380 0.00103 0.00147
O27 -0.00018 0.00050 -0.00026
O28 -0.04361 0.00642 -0.00554
O29 -0.07852 -0.01634 -0.03296
O30 -0.00029 -0.00037 0.00458
O31 -0.00158 0.00011 0.00193
O32 0.00107 -0.00033 -0.00070
O33 -0.04660 0.00127 -0.00343
O34 -0.00043 -0.00046 0.00081
O35 0.00020 -0.00062 -0.00074
O36 0.00228 0.00019 -0.00151
O37 -0.00571 0.00116 -0.00189
O38 0.00081 0.00041 0.00209
Co1 -0.00261 0.00074 -0.00191
Co2 -0.00043 0.00050 0.00211
Co3 0.00090 -0.00053 0.00005
Co4 -0.01061 -0.05440 0.00988
Co5 0.00273 0.00100 0.00048
Co6 -0.00050 0.00012 -0.00086
Co7 0.49368 0.04308 -0.01785
Co8 0.00167 0.01673 -0.00215
Co9 0.00027 -0.00058 0.00007
Co10 -0.11348 -0.00103 -0.00506
Co11 0.00009 0.00004 0.00059
Co12 0.00027 0.00010 -0.01185
Co13 -0.00079 -0.00155 0.00168
Co14 0.00061 0.00030 0.00237
Co15 -0.00029 -0.00028 0.00120
Co16 0.00026 0.00032 0.00204
Co17 -0.00197 0.00055 0.00188
Co18 0.00100 -0.00195 -0.00144
Co19 0.00012 0.00008 0.00080
Co20 -0.00570 -0.01544 0.02360
Co21 0.00036 -0.00079 0.00389
Co22 0.00002 -0.01558 0.01492
Co23 -0.00236 -0.00127 0.00011
Co24 -0.00024 0.00177 0.00043
Pb1 0.00622 0.01598 0.00699
Pb2 -0.00121 0.00034 -0.00157

Co7 moved by -0.00741 0.01304 -0.00005; energy -168482.923452
O1 -0.00122 -0.00034 -0.00075
O2 -0.00057 0.00057 -0.00036
O3 -0.00073 0.00062 -0.00108
O4 -0.00035 0.00029 -0.00040
O5 0.00158 -0.00065 -0.00007
O6 -0.00040 -0.00007 -0.00013
O7 0.00130 -0.00079 0.00076
O8 0.00127 0.00048 -0.00208
O9 -0.00192 0.00327 0.00007
O10 -0.00042 -0.00021 0.00048
O11 -0.01982 0.03646 -0.00333
O12 -0.00038 -0.00049 -0.00016
O13 -0.00010 0.00053 0.00132
O14 -0.04444 0.04784 0.02016
O15 0.00029 0.00090 0.00087
O16 0.00001 -0.00015 0.00029
O17 0.00068 -0.00033 -0.00146
O18 0.00173 -0.00064 0.00061
O19 -0.00107 -0.00119 0.00195
O20 0.00011 0.00038 0.00087
O21 0.00110 -0.00476 0.00596
O22 0.00189 0.00057 -0.00027
O23 -0.05798 0.05847 0.03233
O24 0.00041 0.00106 -0.00029
O25 0.00083 -0.00102 0.00116
O26 0.00042 -0.00119 0.00106
O27 -0.00012 0.00054 0.00108
O28 -0.01923 0.08934 -0.03872
O29 -0.02437 0.04427 -0.00257
O30 0.00153 -0.00228 -0.00181
O31 -0.00125 0.00033 0.00240
O32 0.00106 -0.00031 0.00007
O33 -0.02118 0.08573 -0.03756
O34 -0.00074 -0.00025 0.00130
O35 -0.00014 -0.00085 0.00041
O36 -0.00051 0.00220 -0.00187
O37 -0.00296 0.00206 -0.00309
O38 0.00039 0.00006 0.00259
Co1 -0.00210 0.00049 -0.00356
Co2 -0.00014 0.00042 0.00132
Co3 0.00090 -0.00030 -0.00084
Co4 0.04353 0.04173 0.01432
Co5 0.00270 0.00100 -0.00059
Co6 -0.00071 -0.00003 -0.00183
Co7 0.20540 -0.39160 0.02399
Co8 -0.01369 0.02427 -0.00131
Co9 0.00048 -0.00072 -0.00086
Co10 -0.05657 -0.01948 -0.01420
Co11 0.00029 0.00017 -0.00099
Co12 -0.00025 0.00059 -0.00009
Co13 -0.00103 -0.00165 0.00095
Co14 0.00004 -0.00088 0.00172
Co15 0.00012 0.00067 0.00033
Co16 0.00015 0.00029 -0.00077
Co17 -0.00204 0.00072 0.00106
Co18 0.00227 -0.00018 0.00044
Co19 0.00007 0.00005 -0.00092
Co20 0.01074 -0.01851 -0.00086
Co21 -0.00048 -0.00141 0.00323
Co22 0.01269 -0.01967 -0.00253
Co23 -0.00241 -0.00122 -0.00115
Co24 -0.00023 0.00203 -0.00028
Pb1 -0.01316 0.02249 0.00675
Pb2 -0.00120 0.00030 -0.00307

Co7 moved by 0.00741 -0.01304 0.00005; energy -168482.923467
O1 -0.00154 -0.00011 -0.00076
O2 -0.00035 0.00018 -0.00052
O3 -0.00061 -0.00003 -0.00097
O4 -0.00040 0.00034 -0.00056
O5 0.00162 -0.00085 -0.00011
O6 -0.00036 -0.00007 -0.00044
O7 -0.00026 0.00223 -0.00015
O8 0.00117 0.00041 -0.00216
O9 -0.00087 -0.00007 -0.00056
O10 -0.00044 -0.00016 0.00036
O11 0.02143 -0.03704 0.00138
O12 -0.00039 -0.00050 -0.00046
O13 -0.00011 0.00062 0.00118
O14 0.04010 -0.04484 -0.01599
O15 0.00135 -0.00121 0.00037
O16 -0.00016 -0.00006 0.00001
O17 0.00120 -0.00005 -0.00053
O18 0.00165 -0.00081 0.00040
O19 0.00223 -0.00147 -0.00234
O20 0.00008 0.00012 0.00052
O21 0.00125 0.00231 -0.00711
O22 0.00183 0.00053 -0.00039
O23 0.06214 -0.06071 -0.03795
O24 0.00043 0.00106 -0.00066
O25 0.00082 -0.00104 0.00081
O26 -0.00130 0.00082 -0.00077
O27 -0.00015 0.00054 0.00072
O28 0.01963 -0.08225 0.03322
O29 0.02473 -0.04286 0.00203
O30 -0.00105 0.00394 0.00209
O31 -0.00136 0.00027 0.00229
O32 0.00106 -0.00031 -0.00013
O33 0.02123 -0.09212 0.03896
O34 -0.00066 -0.00031 0.00119
O35 0.00013 -0.00063 0.00004
O36 -0.00142 -0.00166 0.00162
O37 -0.00053 -0.00163 0.00387
O38 0.00052 0.00027 0.00235
Co1 -0.00105 0.00071 -0.00179
Co2 -0.00020 0.00012 0.00145
Co3 0.00090 -0.00036 -0.00061
Co4 -0.04211 -0.04120 -0.01419
Co5 0.00276 0.00100 -0.00029
Co6 -0.00066 0.00001 -0.00157
Co7 -0.20638 0.39138 -0.02406
Co8 0.01469 -0.02336 0.00002
Co9 0.00042 -0.00069 -0.00062
Co10 0.05796 0.01864 0.01748
Co11 0.00021 0.00012 -0.00063
Co12 0.00120 -0.00117 -0.00023
Co13 -0.00111 -0.00164 0.00106
Co14 -0.00115 0.00131 0.00217
Co15 -0.00066 0.00003 -0.00093
Co16 0.00020 0.00028 -0.00010
Co17 -0.00204 0.00058 0.00125
Co18 0.00033 -0.00147 -0.00055
Co19 0.00010 0.00007 -0.00045
Co20 -0.01039 0.01900 0.00198
Co21 0.00219 0.00003 0.00119
Co22 -0.01534 0.01839 0.00623
Co23 -0.00228 -0.00125 -0.00078
Co24 -0.00063 0.00221 -0.00023
Pb1 0.01164 -0.02602 -0.00403
Pb2 -0.00118 0.00036 -0.00259

Co7 moved by 0.00007 -0.00152 0.01492; energy -168482.923277
O1 -0.00061 -0.00001 -0.00194
O2 -0.00029 0.00058 -0.00234
O3 0.00023 0.00083 -0.00215
O4 -0.00046 0.00035 -0.00178
O5 0.00157 -0.00193 -0.00133
O6 -0.00026 0.00005 -0.00298
O7 -0.00018 0.00031 -0.00367
O8 0.00048 0.00017 -0.00208
O9 -0.00228 0.00190 -0.00272
O10 -0.00042 0.00006 -0.00080
O11 0.02989 0.01115 0.07529
O12 -0.00034 -0.00046 -0.00328
O13 -0.00006 0.00137 -0.00018
O14 -0.02746 0.01581 0.05931
O15 0.00108 -0.00018 -0.00517
O16 -0.00071 -0.00025 -0.00275
O17 -0.00001 -0.00071 -0.00310
O18 0.00064 -0.00023 -0.00073
O19 0.00166 -0.00091 -0.00340
O20 -0.00037 -0.00025 -0.00225
O21 0.00202 -0.00113 -0.00338
O22 0.00189 0.00057 -0.00165
O23 -0.03106 0.01401 0.06975
O24 0.00053 0.00116 -0.00385
O25 0.00074 -0.00107 -0.00212
O26 -0.00033 0.00019 0.01124
O27 -0.00027 0.00043 -0.00228
O28 0.00228 -0.04727 0.07808
O29 0.04267 0.01630 0.08584
O30 -0.00175 0.00114 0.00864
O31 -0.00211 -0.00023 0.00122
O32 0.00109 -0.00037 -0.00187
O33 0.00419 -0.06381 0.08018
O34 0.00003 -0.00078 0.00007
O35 0.00065 -0.00037 -0.00247
O36 -0.00001 0.00069 -0.00317
O37 -0.00142 -0.00079 -0.00364
O38 0.00143 0.00059 0.00137
Co1 -0.00097 -0.00028 0.00007
Co2 -0.00083 0.00110 0.00339
Co3 0.00092 -0.00089 0.00141
Co4 -0.01933 -0.00438 -0.04225
Co5 0.00276 0.00098 0.00208
Co6 -0.00018 0.00034 0.00061
Co7 0.02225 0.08537 -0.46332
Co8 0.00870 0.00318 0.00547
Co9 -0.00004 -0.00035 0.00148
Co10 -0.00182 -0.01214 -0.03953
Co11 -0.00024 -0.00010 0.00298
Co12 0.00605 0.00304 0.00907
Co13 -0.00046 -0.00116 0.00271
Co14 -0.00084 0.00028 0.00383
Co15 -0.00099 0.00125 0.00229
Co16 0.00049 0.00033 0.00630
Co17 -0.00203 0.00032 0.00317
Co18 0.00121 -0.00082 0.00284
Co19 0.00017 0.00012 0.00339
Co20 -0.02448 -0.01183 0.03171
Co21 0.00078 -0.00098 0.00711
Co22 -0.01839 -0.01409 0.03236
Co23 -0.00229 -0.00131 0.00211
Co24 0.00018 0.00113 0.00162
Pb1 0.00796 0.00348 0.01446
Pb2 -0.00117 0.00045 0.00074

Co7 moved by -0.00007 0.00152 -0.01492; energy -168482.923221
O1 -0.00216 -0.00046 0.00036
O2 -0.00062 0.00017 0.00149
O3 -0.00158 -0.00021 0.00007
O4 -0.00030 0.00030 0.00082
O5 0.00163 0.00043 0.00123
O6 -0.00049 -0.00018 0.00229
O7 0.00122 0.00114 0.00439
O8 0.00196 0.00074 -0.00215
O9 -0.00046 0.00135 0.00229
O10 -0.00042 -0.00044 0.00163
O11 -0.03069 -0.01305 -0.07851
O12 -0.00043 -0.00052 0.00251
O13 -0.00014 -0.00024 0.00259
O14 0.02488 -0.01354 -0.05613
O15 0.00050 -0.00014 0.00655
O16 0.00056 0.00001 0.00292
O17 0.00184 0.00032 0.00102
O18 0.00273 -0.00120 0.00181
O19 -0.00053 -0.00181 0.00314
O20 0.00055 0.00076 0.00351
O21 0.00034 -0.00139 0.00237
O22 0.00184 0.00056 0.00098
O23 0.03332 -0.01527 -0.07399
O24 0.00031 0.00096 0.00274
O25 0.00090 -0.00100 0.00395
O26 -0.00063 -0.00060 -0.01095
O27 0.00000 0.00064 0.00393
O28 -0.00197 0.05349 -0.08311
O29 -0.03909 -0.01324 -0.08439
O30 0.00229 0.00057 -0.00816
O31 -0.00049 0.00082 0.00337
O32 0.00104 -0.00025 0.00176
O33 -0.00377 0.05849 -0.07985
O34 -0.00142 0.00021 0.00232
O35 -0.00065 -0.00112 0.00281
O36 -0.00198 -0.00016 0.00304
O37 -0.00199 0.00115 0.00450
O38 -0.00050 -0.00025 0.00364
Co1 -0.00221 0.00150 -0.00550
Co2 0.00049 -0.00049 -0.00056
Co3 0.00089 0.00019 -0.00275
Co4 0.02054 0.00477 0.04227
Co5 0.00270 0.00103 -0.00293
Co6 -0.00116 -0.00033 -0.00390
Co7 -0.02392 -0.08615 0.46353
Co8 -0.00788 -0.00231 -0.00654
Co9 0.00092 -0.00103 -0.00285
Co10 0.00291 0.01122 0.04272
Co11 0.00072 0.00039 -0.00441
Co12 -0.00525 -0.00372 -0.00970
Co13 -0.00167 -0.00211 -0.00062
Co14 -0.00024 0.00015 0.00000
Co15 0.00046 -0.00058 -0.00296
Co16 -0.00012 0.00025 -0.00685
Co17 -0.00205 0.00099 -0.00085
Co18 0.00139 -0.00080 -0.00291
Co19 0.00000 0.00000 -0.00457
Co20 0.02579 0.01289 -0.03154
Co21 0.00091 -0.00043 -0.00268
Co22 0.01533 0.01242 -0.02852
Co23 -0.00240 -0.00116 -0.00402
Co24 -0.00099 0.00304 -0.00204
Pb1 -0.00942 -0.00694 -0.01220
Pb2 -0.00123 0.00014 -0.00638

Co8 moved by 0.01500 -0.00001 0.00010; energy -168482.925091
O1 -0.00139 -0.00020 -0.00075
O2 -0.00029 0.00114 -0.00033
O3 -0.00065 0.00029 -0.00104
O4 -0.00030 0.00031 -0.00047
O5 0.00153 -0.00103 -0.00048
O6 -0.00038 -0.00007 -0.00027
O7 0.00862 0.00076 0.00102
O8 0.00122 0.00044 -0.00212
O9 -0.00159 0.00159 -0.00030
O10 -0.00034 -0.00016 0.00039
O11 -0.00303 -0.00037 -0.00058
O12 -0.00038 -0.00050 -0.00030
O13 -0.00009 0.00056 0.00125
O14 0.00292 0.00060 0.00026
O15 -0.00169 0.00229 0.00114
O16 -0.00007 -0.00010 0.00016
O17 0.00094 -0.00019 -0.00098
O18 0.00223 -0.00112 0.00132
O19 -0.00574 -0.00145 0.00060
O20 0.00010 0.00025 0.00071
O21 0.00132 -0.00141 -0.00066
O22 0.00200 0.00051 -0.00030
O23 0.00266 0.00010 0.00010
O24 0.00042 0.00106 -0.00046
O25 0.00082 -0.00103 0.00100
O26 0.08051 0.04662 -0.02935
O27 -0.00013 0.00054 0.00091
O28 0.08564 -0.04954 0.03400
O29 -0.00324 0.00043 -0.00108
O30 -0.00001 -0.00043 -0.00178
O31 -0.00128 0.00031 0.00235
O32 0.00108 -0.00030 -0.00001
O33 -0.00064 0.00351 -0.00075
O34 -0.00069 -0.00027 0.00125
O35 -0.00001 -0.00075 0.00024
O36 -0.00278 -0.00180 -0.00130
O37 -0.00169 0.00026 0.00059
O38 0.00100 0.00005 0.00182
Co1 -0.00141 0.00129 -0.00830
Co2 -0.00017 0.00026 0.00137
Co3 0.00091 -0.00033 -0.00074
Co4 0.02806 0.00028 0.00107
Co5 0.00267 0.00098 -0.00046
Co6 -0.00068 -0.00002 -0.00171
Co7 -0.00118 -0.01762 0.00647
Co8 -0.22508 0.00339 -0.00696
Co9 0.00045 -0.00070 -0.00075
Co10 -0.00081 0.01531 -0.00515
Co11 0.00025 0.00015 -0.00083
Co12 0.01018 0.00004 -0.00025
Co13 -0.00107 -0.00166 0.00100
Co14 -0.00059 -0.00070 0.00737
Co15 0.00062 -0.00010 -0.00012
Co16 0.00018 0.00028 -0.00046
Co17 -0.00237 0.00068 0.00115
Co18 0.00126 -0.00091 -0.00001
Co19 0.00009 0.00006 -0.00071
Co20 0.02757 0.00031 0.00080
Co21 0.00090 -0.00067 0.00217
Co22 -0.00065 -0.00026 0.00179
Co23 -0.00261 -0.00121 -0.00103
Co24 -0.00044 0.00212 -0.00026
Pb1 -0.00157 -0.00213 0.00159
Pb2 -0.00109 0.00026 -0.00286

Co8 moved by -0.01500 0.00001 -0.00010; energy -168482.925080
O1 -0.00138 -0.00024 -0.00077
O2 -0.00061 -0.00037 -0.00055
O3 -0.00067 0.00030 -0.00103
O4 -0.00044 0.00032 -0.00049
O5 0.00167 -0.00048 0.00029
O6 -0.00039 -0.00007 -0.00031
O7 -0.00758 0.00086 0.00056
O8 0.00121 0.00045 -0.00212
O9 -0.00112 0.00159 -0.00026
O10 -0.00053 -0.00022 0.00045
O11 0.00481 -0.00016 -0.00113
O12 -0.00038 -0.00049 -0.00034
O13 -0.00011 0.00059 0.00124
O14 -0.00279 0.00015 0.00074
O15 0.00331 -0.00255 0.00009
O16 -0.00008 -0.00011 0.00013
O17 0.00094 -0.00019 -0.00102
O18 0.00114 -0.00034 -0.00032
O19 0.00687 -0.00115 -0.00081
O20 0.00009 0.00024 0.00067
O21 0.00119 -0.00116 -0.00058
O22 0.00173 0.00059 -0.00037
O23 -0.00397 -0.00070 -0.00215
O24 0.00042 0.00106 -0.00051
O25 0.00083 -0.00103 0.00096
O26 -0.08736 -0.05156 0.03268
O27 -0.00014 0.00054 0.00087
O28 -0.08015 0.04606 -0.03214
O29 0.00365 0.00097 0.00012
O30 0.00051 0.00210 0.00221
O31 -0.00133 0.00029 0.00234
O32 0.00104 -0.00032 -0.00006
O33 0.00084 -0.00315 -0.00233
O34 -0.00070 -0.00029 0.00124
O35 0.00001 -0.00073 0.00020
O36 0.00085 0.00230 0.00106
O37 -0.00182 0.00017 0.00021
O38 -0.00007 0.00028 0.00311
Co1 -0.00186 -0.00013 0.00293
Co2 -0.00017 0.00028 0.00140
Co3 0.00089 -0.00033 -0.00071
Co4 -0.02667 0.00002 -0.00056
Co5 0.00278 0.00101 -0.00041
Co6 -0.00068 0.00000 -0.00168
Co7 0.00131 0.01642 -0.00683
Co8 0.22580 0.00768 -0.00104
Co9 0.00045 -0.00071 -0.00072
Co10 0.00199 -0.01615 0.00853
Co11 0.00024 0.00014 -0.00077
Co12 -0.00917 -0.00031 -0.00026
Co13 -0.00107 -0.00164 0.00101
Co14 -0.00040 0.00111 -0.00351
Co15 -0.00117 0.00070 -0.00040
Co16 0.00018 0.00028 -0.00037
Co17 -0.00172 0.00061 0.00116
Co18 0.00131 -0.00077 -0.00008
Co19 0.00009 0.00006 -0.00065
Co20 -0.02701 -0.00017 0.00038
Co21 0.00081 -0.00070 0.00226
Co22 -0.00205 -0.00097 0.00164
Co23 -0.00208 -0.00126 -0.00088
Co24 -0.00042 0.00211 -0.00024
Pb1 0.00036 -0.00121 0.00065
Pb2 -0.00129 0.00041 -0.00278

Co8 moved by -0.00741 0.01304 -0.00005; energy -168482.925086
O1 -0.00137 -0.00022 -0.00077
O2 -0.00065 -0.00017 -0.00080
O3 -0.00066 0.00030 -0.00104
O4 -0.00049 0.00034 -0.00051
O5 0.00156 -0.00049 0.00033
O6 -0.00038 -0.00007 -0.00032
O7 -0.00368 0.00803 0.00046
O8 0.00120 0.00044 -0.00212
O9 -0.00114 0.00160 -0.00032
O10 -0.00045 -0.00023 0.00033
O11 0.00250 -0.00300 -0.00130
O12 -0.00038 -0.00049 -0.00035
O13 -0.00011 0.00061 0.00124
O14 -0.00212 -0.00214 0.00099
O15 0.00391 -0.00494 0.00069
O16 -0.00008 -0.00011 0.00011
O17 0.00095 -0.00020 -0.00101
O18 0.00153 -0.00046 0.00009
O19 0.00369 -0.00135 -0.00100
O20 0.00009 0.00024 0.00065
O21 0.00114 -0.00121 -0.00077
O22 0.00181 0.00056 -0.00037
O23 -0.00104 0.09894 0.03082
O24 0.00042 0.00106 -0.00053
O25 0.00082 -0.00103 0.00094
O26 0.00133 0.00397 -0.00101
O27 -0.00014 0.00054 0.00086
O28 -0.07878 0.05017 -0.03343
O29 0.00259 -0.00248 -0.00036
O30 -0.00136 0.00308 0.00070
O31 -0.00134 0.00028 0.00233
O32 0.00105 -0.00032 -0.00007
O33 0.00246 -0.00013 -0.00213
O34 -0.00069 -0.00029 0.00123
O35 0.00002 -0.00073 0.00018
O36 -0.00218 -0.00301 0.00026
O37 -0.00178 0.00025 0.00031
O38 0.00072 -0.00013 0.00247
Co1 -0.00089 0.00086 0.00292
Co2 -0.00018 0.00028 0.00141
Co3 0.00090 -0.00033 -0.00069
Co4 -0.01264 -0.00974 -0.00741
Co5 0.00278 0.00097 -0.00039
Co6 -0.00067 -0.00001 -0.00166
Co7 -0.01351 0.02364 0.00074
Co8 0.10533 -0.19961 0.00196
Co9 0.00044 -0.00070 -0.00070
Co10 0.01529 0.00780 0.00934
Co11 0.00024 0.00014 -0.00075
Co12 -0.00428 0.00737 -0.00071
Co13 -0.00106 -0.00164 0.00102
Co14 -0.00096 0.00142 0.00226
Co15 -0.00070 0.00040 -0.00617
Co16 0.00018 0.00028 -0.00033
Co17 -0.00198 0.00054 0.00135
Co18 0.00128 -0.00082 -0.00006
Co19 0.00009 0.00006 -0.00063
Co20 -0.01369 0.02382 0.00100
Co21 0.00082 -0.00069 0.00224
Co22 -0.00194 -0.00046 0.00176
Co23 -0.00210 -0.00133 -0.00086
Co24 -0.00043 0.00211 -0.00023
Pb1 -0.00014 -0.00198 0.00054
Pb2 -0.00120 0.00045 -0.00278

Co8 moved by 0.00741 -0.01304 0.00005; energy -168482.925080
O1 -0.00140 -0.00022 -0.00075
O2 -0.00028 0.00091 -0.00009
O3 -0.00067 0.00029 -0.00103
O4 -0.00026 0.00028 -0.00045
O5 0.00163 -0.00103 -0.00053
O6 -0.00038 -0.00007 -0.00026
O7 0.00459 -0.00667 0.00114
O8 0.00122 0.00045 -0.00212
O9 -0.00157 0.00157 -0.00024
O10 -0.00041 -0.00014 0.00051
O11 -0.00061 0.00260 -0.00038
O12 -0.00038 -0.00050 -0.00028
O13 -0.00009 0.00055 0.00125
O14 0.00227 0.00287 -0.00002
O15 -0.00236 0.00460 0.00063
O16 -0.00007 -0.00010 0.00018
O17 0.00094 -0.00018 -0.00099
O18 0.00184 -0.00097 0.00090
O19 -0.00258 -0.00129 0.00063
O20 0.00011 0.00026 0.00073
O21 0.00137 -0.00136 -0.00047
O22 0.00192 0.00054 -0.00031
O23 0.00052 -0.09123 -0.02932
O24 0.00042 0.00106 -0.00044
O25 0.00082 -0.00104 0.00102
O26 -0.00152 -0.00390 0.00075
O27 -0.00013 0.00054 0.00093
O28 0.08520 -0.05235 0.03539
O29 -0.00222 0.00384 -0.00061
O30 0.00185 -0.00141 -0.00029
O31 -0.00127 0.00031 0.00236
O32 0.00108 -0.00030 0.00001
O33 -0.00225 0.00049 -0.00092
O34 -0.00071 -0.00028 0.00126
O35 -0.00002 -0.00075 0.00026
O36 0.00020 0.00347 -0.00045
O37 -0.00173 0.00018 0.00050
O38 0.00019 0.00047 0.00246
Co1 -0.00229 0.00044 -0.00829
Co2 -0.00016 0.00026 0.00136
Co3 0.00091 -0.00032 -0.00075
Co4 0.01414 0.01014 0.00765
Co5 0.00268 0.00102 -0.00048
Co6 -0.00069 -0.00001 -0.00173
Co7 0.01368 -0.02468 -0.00083
Co8 -0.11338 0.19543 -0.01004
Co9 0.00045 -0.00071 -0.00076
Co10 -0.01401 -0.00849 -0.00598
Co11 0.00025 0.00015 -0.00085
Co12 0.00507 -0.00804 0.00021
Co13 -0.00108 -0.00166 0.00099
Co14 -0.00005 -0.00093 0.00170
Co15 0.00023 0.00022 0.00554
Co16 0.00017 0.00028 -0.00050
Co17 -0.00211 0.00077 0.00096
Co18 0.00129 -0.00086 -0.00002
Co19 0.00009 0.00006 -0.00073
Co20 0.01468 -0.02295 0.00019
Co21 0.00089 -0.00068 0.00220
Co22 -0.00075 -0.00079 0.00167
Co23 -0.00259 -0.00114 -0.00105
Co24 -0.00043 0.00213 -0.00027
Pb1 -0.00108 -0.00135 0.00170
Pb2 -0.00118 0.00022 -0.00286

Co8 moved by 0.00007 -0.00152 0.01492; energy -168482.925183
O1 -0.00056 -0.00013 -0.00231
O2 -0.00029 0.00008 -0.00349
O3 0.00041 0.00110 -0.00258
O4 -0.00064 0.00028 -0.00227
O5 0.00150 -0.00336 -0.00200
O6 -0.00022 0.00006 -0.00332
O7 0.00010 -0.00078 0.11375
O8 0.00035 0.00013 -0.00204
O9 -0.00120 0.00021 -0.00507
O10 -0.00043 0.00020 -0.00109
O11 0.00076 -0.00009 0.00557
O12 -0.00033 -0.00046 -0.00370
O13 -0.00004 0.00155 -0.00036
O14 -0.00041 0.00278 -0.00488
O15 0.00366 0.00195 0.00902
O16 -0.00070 -0.00031 -0.00316
O17 -0.00046 -0.00099 -0.00374
O18 -0.00032 0.00070 -0.00078
O19 0.00068 -0.00503 0.00859
O20 -0.00045 -0.00027 -0.00266
O21 0.00215 -0.00065 -0.00296
O22 0.00184 0.00045 -0.00199
O23 -0.00033 0.02622 0.02315
O24 0.00055 0.00117 -0.00430
O25 0.00073 -0.00109 -0.00256
O26 -0.03915 -0.02422 0.03035
O27 -0.00028 0.00041 -0.00273
O28 0.04028 -0.02424 0.03097
O29 -0.00012 0.00118 0.00025
O30 -0.00097 -0.00040 -0.00501
O31 -0.00225 -0.00035 0.00105
O32 0.00109 -0.00038 -0.00226
O33 0.00317 -0.00145 -0.00837
O34 0.00018 -0.00088 -0.00010
O35 0.00059 -0.00042 -0.00275
O36 -0.00399 0.00187 0.00838
O37 -0.00224 0.00141 -0.00366
O38 0.00227 0.00171 0.00128
Co1 -0.01393 0.00774 0.00534
Co2 -0.00093 0.00136 0.00365
Co3 0.00092 -0.00093 0.00174
Co4 0.00051 -0.00022 0.00718
Co5 0.00271 0.00092 0.00266
Co6 -0.00016 0.00041 0.00097
Co7 0.00341 -0.00226 0.00524
Co8 -0.00206 0.02952 -0.21155
Co9 -0.00009 -0.00030 0.00184
Co10 -0.00236 -0.00072 0.00640
Co11 -0.00030 -0.00012 0.00351
Co12 0.00071 -0.00163 -0.01423
Co13 -0.00031 -0.00105 0.00306
Co14 0.01145 0.00766 0.00997
Co15 -0.00031 -0.01404 0.00814
Co16 0.00052 0.00033 0.00724
Co17 -0.00178 0.00022 0.00252
Co18 0.00133 -0.00087 0.00365
Co19 0.00017 0.00012 0.00390
Co20 0.00082 -0.00188 -0.04169
Co21 0.00073 -0.00104 0.00812
Co22 -0.00228 0.00078 0.01007
Co23 -0.00229 -0.00134 0.00303
Co24 0.00043 0.00097 0.00189
Pb1 -0.00065 -0.00228 0.01348
Pb2 -0.00113 0.00069 0.00165

Co8 moved by -0.00007 0.00152 -0.01492; energy -168482.925066
O1 -0.00221 -0.00035 0.00070
O2 -0.00062 0.00065 0.00269
O3 -0.00176 -0.00047 0.00047
O4 -0.00013 0.00038 0.00131
O5 0.00169 0.00186 0.00192
O6 -0.00053 -0.00019 0.00259
O7 0.00103 0.00213 -0.12458
O8 0.00209 0.00077 -0.00220
O9 -0.00146 0.00302 0.00457
O10 -0.00041 -0.00058 0.00193
O11 0.00104 -0.00033 -0.00702
O12 -0.00043 -0.00052 0.00289
O13 -0.00016 -0.00042 0.00274
O14 0.00055 -0.00193 0.00604
O15 -0.00205 -0.00228 -0.00777
O16 0.00055 0.00007 0.00329
O17 0.00228 0.00060 0.00163
O18 0.00368 -0.00214 0.00188
O19 0.00043 0.00239 -0.00887
O20 0.00062 0.00079 0.00389
O21 0.00030 -0.00194 0.00178
O22 0.00189 0.00068 0.00133
O23 -0.00097 -0.02619 -0.02495
O24 0.00030 0.00095 0.00314
O25 0.00091 -0.00098 0.00434
O26 0.03730 0.02336 -0.03026
O27 0.00001 0.00066 0.00433
O28 -0.03948 0.02457 -0.03236
O29 0.00051 0.00020 -0.00110
O30 0.00142 0.00206 0.00559
O31 -0.00036 0.00094 0.00351
O32 0.00104 -0.00024 0.00213
O33 -0.00290 0.00180 0.00549
O34 -0.00157 0.00031 0.00246
O35 -0.00059 -0.00107 0.00306
O36 0.00208 -0.00137 -0.00852
O37 -0.00121 -0.00104 0.00457
O38 -0.00135 -0.00137 0.00376
Co1 0.01087 -0.00662 -0.01105
Co2 0.00059 -0.00073 -0.00080
Co3 0.00088 0.00022 -0.00305
Co4 0.00087 0.00050 -0.00727
Co5 0.00275 0.00110 -0.00350
Co6 -0.00118 -0.00039 -0.00422
Co7 -0.00320 0.00117 -0.00591
Co8 0.00245 -0.02734 0.22378
Co9 0.00095 -0.00107 -0.00318
Co10 0.00346 -0.00006 -0.00337
Co11 0.00077 0.00040 -0.00488
Co12 0.00030 0.00112 0.01391
Co13 -0.00181 -0.00220 -0.00094
Co14 -0.01263 -0.00728 -0.00646
Co15 -0.00022 0.01489 -0.00915
Co16 -0.00016 0.00024 -0.00770
Co17 -0.00230 0.00108 -0.00020
Co18 0.00123 -0.00080 -0.00369
Co19 0.00000 0.00000 -0.00503
Co20 -0.00025 0.00255 0.04264
Co21 0.00095 -0.00036 -0.00369
Co22 -0.00041 -0.00207 -0.00684
Co23 -0.00239 -0.00112 -0.00494
Co24 -0.00124 0.00319 -0.00228
Pb1 -0.00055 -0.00104 -0.01132
Pb2 -0.00127 -0.00013 -0.00730

Co9 moved by 0.01500 -0.00001 0.00010; energy -168482.922949
O1 -0.00148 -0.00028 -0.00044
O2 -0.00066 0.00045 -0.00115
O3 -0.00098 0.00026 -0.00057
O4 -0.00618 -0.00119 0.00072
O5 0.00161 -0.00062 -0.00046
O6 -0.00373 -0.00013 0.00031
O7 0.00058 0.00082 0.00065
O8 0.00142 0.00048 -0.00234
O9 -0.00144 0.00171 0.00023
O10 -0.00040 -0.00838 0.00181
O11 0.00089 -0.00021 -0.00037
O12 0.04264 0.00456 0.00300
O13 0.08425 0.01751 -0.02880
O14 0.00010 0.00043 0.00097
O15 0.00096 -0.00016 0.00085
O16 -0.00014 0.00277 -0.00100
O17 0.00145 0.00003 -0.00030
O18 0.00129 -0.00074 0.00078
O19 0.00064 -0.00141 0.00009
O20 0.00256 -0.00038 0.00169
O21 0.00121 -0.00131 -0.00037
O22 0.00834 0.00227 0.00038
O23 -0.00065 0.00016 -0.00030
O24 0.06849 -0.01236 0.01964
O25 -0.00239 0.00080 -0.00135
O26 -0.00049 -0.00022 0.00059
O27 0.07859 0.01867 -0.02895
O28 -0.00011 0.00043 -0.00020
O29 0.00018 0.00069 -0.00030
O30 0.00021 0.00084 0.00066
O31 0.04574 0.00845 0.00395
O32 0.08224 -0.02095 0.02674
O33 0.00008 0.00020 -0.00099
O34 -0.00126 -0.00084 0.00032
O35 0.00049 -0.00231 0.00379
O36 -0.00103 0.00036 0.00012
O37 -0.00176 0.00011 0.00083
O38 0.00077 -0.00012 0.00277
Co1 -0.00173 0.00054 -0.00280
Co2 -0.00074 0.00016 0.00113
Co3 0.01230 -0.05421 -0.01176
Co4 0.00068 0.00001 -0.00043
Co5 -0.00340 0.02476 -0.00862
Co6 0.10713 -0.00027 0.00101
Co7 0.00018 -0.00044 -0.00068
Co8 0.00039 0.00037 -0.00095
Co9 -0.51143 0.02363 0.01932
Co10 0.00047 -0.00030 0.00115
Co11 0.00014 0.00095 0.01148
Co12 0.00051 -0.00029 -0.00071
Co13 -0.00026 -0.00156 0.00019
Co14 -0.00045 0.00036 0.00195
Co15 -0.00018 0.00021 -0.00050
Co16 0.00679 -0.01494 -0.02151
Co17 -0.00283 0.00060 0.00098
Co18 0.00130 -0.00072 -0.00058
Co19 -0.00195 0.01617 0.00144
Co20 0.00027 0.00033 -0.00032
Co21 0.00068 -0.00095 0.00144
Co22 -0.00119 -0.00075 0.00094
Co23 -0.00680 0.00176 0.01445
Co24 -0.00053 0.00193 -0.00113
Pb1 -0.00063 -0.00165 0.00036
Pb2 -0.00067 -0.00611 -0.00883

Co9 moved by -0.01500 0.00001 -0.00010; energy -168482.922921
O1 -0.00130 -0.00017 -0.00106
O2 -0.00025 0.00030 0.00025
O3 -0.00037 0.00032 -0.00148
O4 0.00552 0.00189 -0.00175
O5 0.00159 -0.00092 0.00032
O6 0.00301 -0.00002 -0.00087
O7 0.00048 0.00064 -0.00002
O8 0.00103 0.00042 -0.00190
O9 -0.00126 0.00147 -0.00074
O10 -0.00045 0.00791 -0.00100
O11 0.00091 -0.00023 -0.00118
O12 -0.04343 -0.00580 -0.00395
O13 -0.09125 -0.01904 0.03582
O14 0.00003 0.00033 0.00008
O15 0.00067 -0.00015 0.00038
O16 0.00002 -0.00300 0.00134
O17 0.00045 -0.00040 -0.00167
O18 0.00206 -0.00070 0.00023
O19 0.00048 -0.00127 -0.00041
O20 -0.00237 0.00091 -0.00025
O21 0.00129 -0.00126 -0.00085
O22 -0.00457 -0.00110 -0.00116
O23 -0.00064 0.00017 -0.00120
O24 -0.07342 0.01765 -0.02408
O25 0.00408 -0.00282 0.00338
O26 -0.00053 -0.00024 -0.00029
O27 -0.07293 -0.01523 0.02605
O28 -0.00013 0.00042 -0.00107
O29 0.00022 0.00070 -0.00066
O30 0.00027 0.00082 -0.00019
O31 -0.04829 -0.00803 0.00051
O32 -0.07445 0.01705 -0.02312
O33 0.00015 0.00016 -0.00202
O34 -0.00015 0.00025 0.00203
O35 -0.00051 0.00081 -0.00330
O36 -0.00094 0.00014 -0.00031
O37 -0.00175 0.00030 0.00002
O38 0.00016 0.00047 0.00218
Co1 -0.00143 0.00065 -0.00253
Co2 0.00041 0.00037 0.00161
Co3 -0.01059 0.05361 0.01025
Co4 0.00072 0.00047 0.00056
Co5 0.00880 -0.02304 0.00799
Co6 -0.10857 0.00027 -0.00433
Co7 -0.00018 -0.00070 0.00024
Co8 0.00038 0.00038 0.00007
Co9 0.51319 -0.02401 -0.02052
Co10 0.00083 -0.00050 0.00212
Co11 0.00031 -0.00070 -0.01321
Co12 0.00050 -0.00024 0.00031
Co13 -0.00190 -0.00175 0.00178
Co14 -0.00063 0.00007 0.00194
Co15 -0.00036 0.00050 -0.00009
Co16 -0.00644 0.01557 0.02034
Co17 -0.00127 0.00072 0.00139
Co18 0.00128 -0.00095 0.00045
Co19 0.00224 -0.01605 -0.00287
Co20 0.00030 0.00032 0.00131
Co21 0.00102 -0.00041 0.00293
Co22 -0.00149 -0.00050 0.00241
Co23 0.00215 -0.00420 -0.01609
Co24 -0.00034 0.00232 0.00058
Pb1 -0.00059 -0.00168 0.00184
Pb2 -0.00171 0.00671 0.00349

Co9 moved by -0.00741 0.01304 -0.00005; energy -168482.923052
O1 -0.00121 -0.00009 -0.00112
O2 -0.00051 0.00043 0.00036
O3 -0.00042 0.00047 -0.00143
O4 -0.00054 -0.00599 -0.00302
O5 0.00130 -0.00119 0.00017
O6 0.00271 0.00214 0.00081
O7 0.00068 0.00067 -0.00013
O8 0.00109 0.00058 -0.00181
O9 -0.00126 0.00151 -0.00080
O10 -0.00195 0.00824 -0.00245
O11 0.00092 -0.00023 -0.00123
O12 -0.02242 0.06550 0.02166
O13 -0.01976 0.04261 -0.00006
O14 0.00002 0.00032 0.00003
O15 0.00083 -0.00009 0.00041
O16 0.00150 -0.00296 -0.00076
O17 0.00045 -0.00051 -0.00190
O18 0.00168 -0.00042 0.00072
O19 0.00054 -0.00125 -0.00044
O20 -0.00196 0.00178 -0.00052
O21 0.00130 -0.00126 -0.00087
O22 -0.00451 -0.00298 -0.00006
O23 -0.00065 0.00018 -0.00123
O24 -0.05180 0.05410 -0.02590
O25 0.00261 -0.00405 0.00335
O26 -0.00052 -0.00024 -0.00034
O27 -0.01837 0.04109 -0.00188
O28 -0.00012 0.00042 -0.00112
O29 0.00022 0.00070 -0.00068
O30 0.00027 0.00082 -0.00025
O31 -0.02140 0.08477 0.03309
O32 -0.04952 0.05494 -0.02158
O33 0.00014 0.00016 -0.00207
O34 0.00072 -0.00130 0.00084
O35 -0.00112 -0.00059 -0.00337
O36 -0.00099 0.00001 -0.00031
O37 -0.00173 0.00031 -0.00003
O38 0.00086 0.00081 0.00238
Co1 -0.00172 0.00012 -0.00258
Co2 0.00003 -0.00053 0.00151
Co3 -0.04847 0.09002 -0.00262
Co4 0.00072 0.00049 0.00061
Co5 0.02214 0.00715 0.00368
Co6 -0.05436 -0.01771 0.01019
Co7 -0.00019 -0.00071 0.00029
Co8 0.00039 0.00039 0.00014
Co9 0.27390 -0.41344 -0.01487
Co10 0.00085 -0.00051 0.00217
Co11 0.00108 0.00075 -0.01294
Co12 0.00048 -0.00025 0.00035
Co13 -0.00160 -0.00186 0.00244
Co14 -0.00075 0.00024 0.00208
Co15 -0.00060 0.00046 -0.00012
Co16 -0.01663 -0.00290 0.02094
Co17 -0.00091 0.00000 0.00275
Co18 0.00124 -0.00095 0.00056
Co19 0.01528 0.00648 -0.00229
Co20 0.00027 0.00029 0.00135
Co21 0.00105 -0.00049 0.00304
Co22 -0.00154 -0.00048 0.00252
Co23 0.00204 -0.00484 -0.01682
Co24 -0.00065 0.00262 -0.00007
Pb1 -0.00057 -0.00168 0.00193
Pb2 -0.00849 -0.00207 0.00735

Co9 moved by 0.00741 -0.01304 0.00005; energy -168482.923102
O1 -0.00157 -0.00036 -0.00038
O2 -0.00038 0.00032 -0.00127
O3 -0.00093 0.00012 -0.00062
O4 -0.00024 0.00666 0.00197
O5 0.00189 -0.00033 -0.00031
O6 -0.00344 -0.00228 -0.00136
O7 0.00038 0.00078 0.00077
O8 0.00135 0.00032 -0.00243
O9 -0.00144 0.00168 0.00030
O10 0.00108 -0.00863 0.00315
O11 0.00088 -0.00021 -0.00030
O12 0.02256 -0.07252 -0.02663
O13 0.01981 -0.04147 0.00247
O14 0.00010 0.00044 0.00104
O15 0.00081 -0.00022 0.00083
O16 -0.00162 0.00272 0.00108
O17 0.00146 0.00014 -0.00007
O18 0.00168 -0.00102 0.00027
O19 0.00059 -0.00143 0.00013
O20 0.00215 -0.00129 0.00197
O21 0.00119 -0.00131 -0.00033
O22 0.00816 0.00410 -0.00070
O23 -0.00064 0.00015 -0.00024
O24 0.04703 -0.04848 0.02138
O25 -0.00099 0.00191 -0.00138
O26 -0.00049 -0.00022 0.00066
O27 0.01824 -0.03984 0.00349
O28 -0.00012 0.00042 -0.00014
O29 0.00017 0.00068 -0.00027
O30 0.00020 0.00084 0.00073
O31 0.01772 -0.07699 -0.02433
O32 0.05735 -0.05883 0.02519
O33 0.00008 0.00020 -0.00092
O34 -0.00211 0.00077 0.00147
O35 0.00111 -0.00089 0.00386
O36 -0.00098 0.00049 0.00013
O37 -0.00177 0.00009 0.00089
O38 0.00008 -0.00045 0.00259
Co1 -0.00146 0.00106 -0.00276
Co2 -0.00035 0.00106 0.00123
Co3 0.05013 -0.09050 0.00126
Co4 0.00068 -0.00002 -0.00050
Co5 -0.01646 -0.00497 -0.00430
Co6 0.05293 0.01775 -0.01355
Co7 0.00021 -0.00043 -0.00075
Co8 0.00039 0.00037 -0.00104
Co9 -0.27334 0.41027 0.01347
Co10 0.00045 -0.00028 0.00108
Co11 -0.00059 -0.00039 0.01123
Co12 0.00053 -0.00029 -0.00078
Co13 -0.00055 -0.00145 -0.00047
Co14 -0.00033 0.00018 0.00181
Co15 0.00006 0.00025 -0.00047
Co16 0.01694 0.00341 -0.02211
Co17 -0.00316 0.00134 -0.00034
Co18 0.00133 -0.00072 -0.00070
Co19 -0.01506 -0.00643 0.00085
Co20 0.00030 0.00036 -0.00040
Co21 0.00065 -0.00087 0.00132
Co22 -0.00114 -0.00077 0.00081
Co23 -0.00656 0.00230 0.01515
Co24 -0.00021 0.00164 -0.00047
Pb1 -0.00065 -0.00165 0.00025
Pb2 0.00599 0.00265 -0.01252

Co9 moved by 0.00007 -0.00152 0.01492; energy -168482.923380
O1 -0.00099 -0.00029 -0.00173
O2 -0.00072 0.00057 -0.00310
O3 -0.00005 0.00081 -0.00201
O4 0.00158 0.00211 -0.00491
O5 0.00151 -0.00221 0.00028
O6 -0.00001 -0.00095 -0.00240
O7 0.00049 0.00074 -0.00145
O8 0.00068 0.00021 -0.00226
O9 -0.00126 0.00108 -0.00236
O10 -0.00047 -0.00067 -0.00520
O11 0.00093 -0.00023 -0.00260
O12 0.00230 0.01910 0.06340
O13 -0.03984 -0.02331 0.07727
O14 -0.00009 0.00013 -0.00140
O15 0.00083 -0.00024 -0.00110
O16 0.00044 0.00023 -0.00191
O17 0.00006 -0.00053 -0.00274
O18 0.00087 0.00019 -0.00106
O19 0.00048 -0.00119 -0.00182
O20 -0.00005 -0.00011 -0.00430
O21 0.00158 -0.00112 -0.00164
O22 0.00182 0.00490 -0.00504
O23 -0.00061 0.00022 -0.00275
O24 0.03539 -0.02391 0.08217
O25 0.00115 -0.00044 0.01180
O26 -0.00059 -0.00030 -0.00185
O27 -0.03156 -0.02331 0.07548
O28 -0.00011 0.00040 -0.00262
O29 0.00029 0.00071 -0.00127
O30 0.00038 0.00080 -0.00163
O31 0.00060 0.03205 0.07314
O32 0.03362 -0.02323 0.08029
O33 0.00022 0.00013 -0.00372
O34 -0.00460 0.00115 0.00543
O35 -0.00028 -0.00025 -0.00151
O36 -0.00094 0.00034 -0.00183
O37 -0.00164 0.00077 -0.00142
O38 0.00164 0.00089 0.00129
Co1 -0.00162 0.00039 -0.00081
Co2 -0.00037 0.00085 0.00277
Co3 -0.00728 -0.01477 -0.03926
Co4 0.00080 0.00121 0.00223
Co5 0.00924 -0.01145 0.01412
Co6 -0.00072 0.01634 -0.04282
Co7 -0.00078 -0.00114 0.00181
Co8 0.00036 0.00040 0.00198
Co9 0.01839 0.04155 -0.44687
Co10 0.00141 -0.00083 0.00377
Co11 0.00481 -0.00338 0.00848
Co12 0.00052 -0.00027 0.00211
Co13 -0.00053 -0.00066 0.00286
Co14 -0.00023 -0.00025 0.00365
Co15 -0.00032 0.00060 0.00179
Co16 -0.02054 0.01334 0.02413
Co17 -0.00293 0.00298 0.00520
Co18 0.00134 -0.00091 0.00207
Co19 0.00477 -0.00541 0.00325
Co20 0.00025 0.00033 0.00432
Co21 0.00058 -0.00087 0.00520
Co22 -0.00196 -0.00008 0.00489
Co23 0.00040 -0.00429 0.01343
Co24 -0.00038 0.00109 0.00153
Pb1 -0.00051 -0.00181 0.00419
Pb2 -0.00768 0.00179 0.01310

Co9 moved by -0.00007 0.00152 -0.01492; energy -168482.923438
O1 -0.00179 -0.00016 0.00020
O2 -0.00020 0.00019 0.00222
O3 -0.00131 -0.00021 -0.00005
O4 -0.00225 -0.00143 0.00402
O5 0.00170 0.00066 -0.00037
O6 -0.00077 0.00078 0.00176
O7 0.00056 0.00071 0.00215
O8 0.00177 0.00069 -0.00197
O9 -0.00143 0.00213 0.00189
O10 -0.00046 0.00015 0.00593
O11 0.00087 -0.00021 0.00113
O12 -0.00292 -0.02299 -0.06666
O13 0.03576 0.02229 -0.07184
O14 0.00021 0.00064 0.00253
O15 0.00081 -0.00007 0.00239
O16 -0.00056 -0.00045 0.00213
O17 0.00183 0.00015 0.00074
O18 0.00248 -0.00163 0.00211
O19 0.00064 -0.00150 0.00157
O20 0.00020 0.00066 0.00575
O21 0.00089 -0.00146 0.00046
O22 0.00192 -0.00365 0.00422
O23 -0.00068 0.00011 0.00134
O24 -0.03870 0.02846 -0.08633
O25 0.00055 -0.00166 -0.00998
O26 -0.00042 -0.00017 0.00223
O27 0.03548 0.02623 -0.07724
O28 -0.00013 0.00045 0.00143
O29 0.00010 0.00067 0.00034
O30 0.00010 0.00087 0.00216
O31 -0.00324 -0.02867 -0.06704
O32 -0.02763 0.02020 -0.07725
O33 0.00000 0.00023 0.00080
O34 0.00316 -0.00170 -0.00315
O35 0.00025 -0.00124 0.00193
O36 -0.00103 0.00017 0.00171
O37 -0.00184 -0.00038 0.00233
O38 -0.00068 -0.00054 0.00372
Co1 -0.00156 0.00081 -0.00458
Co2 0.00003 -0.00029 0.00002
Co3 0.00897 0.01413 0.03796
Co4 0.00060 -0.00077 -0.00219
Co5 -0.00391 0.01338 -0.01463
Co6 -0.00069 -0.01622 0.03961
Co7 0.00081 0.00002 -0.00234
Co8 0.00042 0.00035 -0.00296
Co9 -0.01788 -0.04248 0.44660
Co10 -0.00014 0.00004 -0.00059
Co11 -0.00457 0.00382 -0.01016
Co12 0.00050 -0.00026 -0.00262
Co13 -0.00162 -0.00265 -0.00084
Co14 -0.00084 0.00069 0.00019
Co15 -0.00023 0.00009 -0.00242
Co16 0.02151 -0.01312 -0.02536
Co17 -0.00124 -0.00162 -0.00283
Co18 0.00122 -0.00077 -0.00220
Co19 -0.00443 0.00557 -0.00460
Co20 0.00031 0.00032 -0.00349
Co21 0.00112 -0.00052 -0.00086
Co22 -0.00072 -0.00119 -0.00164
Co23 -0.00476 0.00170 -0.01502
Co24 -0.00046 0.00314 -0.00203
Pb1 -0.00071 -0.00151 -0.00210
Pb2 0.00511 -0.00105 -0.01822

Co10 moved by 0.01500 -0.00001 0.00010; energy -168482.922814
O1 -0.00097 -0.00022 -0.00140
O2 -0.00027 0.00044 -0.00101
O3 -0.00030 0.00082 -0.00179
O4 -0.00045 0.00035 -0.00096
O5 0.00166 -0.00132 -0.00065
O6 -0.00034 -0.00003 -0.00127
O7 0.00110 -0.00055 -0.00409
O8 0.00098 0.00038 -0.00209
O9 -0.00120 0.00177 0.00001
O10 -0.00043 -0.00013 0.00000
O11 0.07791 -0.01646 -0.02791
O12 -0.00036 -0.00048 -0.00141
O13 -0.00008 0.00086 0.00072
O14 0.09099 0.01895 0.03730
O15 -0.00271 -0.00038 -0.00089
O16 -0.00020 -0.00021 -0.00096
O17 0.00034 -0.00067 -0.00257
O18 0.00120 -0.00046 0.00002
O19 0.00075 0.00227 0.00053
O20 -0.00006 0.00023 -0.00035
O21 0.00225 -0.00131 0.00103
O22 0.00186 0.00057 -0.00080
O23 0.07624 0.01700 0.02951
O24 0.00046 0.00110 -0.00170
O25 0.00079 -0.00104 -0.00015
O26 0.03692 0.00443 -0.00240
O27 -0.00018 0.00049 -0.00026
O28 -0.00435 0.00145 0.00006
O29 0.09285 -0.02255 -0.03699
O30 0.03283 -0.00074 0.00070
O31 -0.00158 0.00011 0.00193
O32 0.00107 -0.00033 -0.00070
O33 -0.00132 -0.00178 0.00394
O34 -0.00044 -0.00045 0.00081
O35 0.00014 -0.00068 -0.00070
O36 0.00158 -0.00066 -0.00100
O37 -0.00634 0.00480 -0.00623
O38 0.00083 0.00037 0.00212
Co1 -0.00282 0.00071 -0.00212
Co2 -0.00042 0.00082 0.00218
Co3 0.00090 -0.00054 0.00005
Co4 0.01083 -0.05457 0.01078
Co5 0.00273 0.00100 0.00047
Co6 -0.00049 0.00011 -0.00086
Co7 0.11420 -0.00152 -0.00345
Co8 -0.00111 0.01647 -0.00171
Co9 0.00026 -0.00057 0.00007
Co10 -0.52991 0.04346 -0.02646
Co11 0.00010 0.00006 0.00061
Co12 0.00110 0.00084 -0.01213
Co13 -0.00076 -0.00149 0.00170
Co14 0.00047 0.00044 0.00265
Co15 -0.00023 -0.00033 0.00119
Co16 0.00026 0.00032 0.00206
Co17 -0.00199 0.00055 0.00188
Co18 0.00224 -0.00095 -0.00178
Co19 0.00011 0.00008 0.00079
Co20 0.00506 -0.01548 0.02267
Co21 -0.00126 -0.00187 0.00472
Co22 0.00447 -0.01422 0.01253
Co23 -0.00230 -0.00127 0.00011
Co24 0.00003 0.00161 0.00053
Pb1 -0.00143 0.01999 0.00469
Pb2 -0.00120 0.00034 -0.00158

Co10 moved by -0.01500 0.00001 -0.00010; energy -168482.922773
O1 -0.00181 -0.00022 -0.00013
O2 -0.00064 0.00032 0.00014
O3 -0.00103 -0.00024 -0.00027
O4 -0.00029 0.00028 0.00000
O5 0.00154 -0.00018 0.00048
O6 -0.00043 -0.00011 0.00068
O7 -0.00003 0.00201 0.00473
O8 0.00146 0.00051 -0.00215
O9 -0.00153 0.00144 -0.00057
O10 -0.00044 -0.00025 0.00085
O11 -0.07018 0.01265 0.02285
O12 -0.00041 -0.00051 0.00077
O13 -0.00012 0.00028 0.00177
O14 -0.08444 -0.01559 -0.03168
O15 0.00430 0.00009 0.00209
O16 0.00005 0.00000 0.00124
O17 0.00155 0.00030 0.00057
O18 0.00218 -0.00100 0.00099
O19 0.00035 -0.00492 -0.00086
O20 0.00026 0.00027 0.00173
O21 0.00024 -0.00127 -0.00230
O22 0.00186 0.00053 0.00014
O23 -0.08315 -0.01889 -0.03581
O24 0.00039 0.00102 0.00073
O25 0.00085 -0.00102 0.00211
O26 -0.03782 -0.00486 0.00271
O27 -0.00009 0.00059 0.00204
O28 0.00408 -0.00067 -0.00130
O29 -0.09936 0.02822 0.04040
O30 -0.03240 0.00204 0.00017
O31 -0.00102 0.00048 0.00275
O32 0.00105 -0.00029 0.00063
O33 0.00157 0.00222 -0.00711
O34 -0.00096 -0.00011 0.00167
O35 -0.00015 -0.00080 0.00114
O36 -0.00354 0.00114 0.00081
O37 0.00283 -0.00448 0.00711
O38 0.00008 -0.00004 0.00283
Co1 -0.00032 0.00046 -0.00322
Co2 0.00008 -0.00028 0.00059
Co3 0.00090 -0.00012 -0.00150
Co4 -0.00945 0.05514 -0.01049
Co5 0.00273 0.00100 -0.00135
Co6 -0.00087 -0.00014 -0.00253
Co7 -0.11472 0.00042 0.00313
Co8 0.00177 -0.01570 0.00079
Co9 0.00063 -0.00083 -0.00154
Co10 0.53168 -0.04534 0.02819
Co11 0.00039 0.00023 -0.00221
Co12 -0.00003 -0.00136 0.01168
Co13 -0.00138 -0.00181 0.00031
Co14 -0.00157 -0.00001 0.00124
Co15 -0.00032 0.00105 -0.00180
Co16 0.00009 0.00025 -0.00289
Co17 -0.00210 0.00075 0.00042
Co18 0.00032 -0.00072 0.00173
Co19 0.00007 0.00004 -0.00214
Co20 -0.00449 0.01607 -0.02190
Co21 0.00299 0.00052 -0.00033
Co22 -0.00715 0.01292 -0.00880
Co23 -0.00239 -0.00120 -0.00204
Co24 -0.00090 0.00263 -0.00103
Pb1 0.00052 -0.02327 -0.00220
Pb2 -0.00119 0.00032 -0.00408

Co10 moved by -0.00741 0.01304 -0.00005; energy -168482.923296
O1 -0.00160 -0.00036 -0.00039
O2 -0.00051 0.00055 0.00006
O3 -0.00097 -0.00019 -0.00041
O4 -0.00031 0.00027 -0.00002
O5 0.00162 -0.00015 0.00045
O6 -0.00045 -0.00011 0.00063
O7 -0.00097 0.00047 0.00461
O8 0.00141 0.00049 -0.00218
O9 -0.00046 0.00325 0.00110
O10 -0.00045 -0.00025 0.00083
O11 -0.04803 0.05026 0.02582
O12 -0.00041 -0.00051 0.00074
O13 -0.00011 0.00030 0.00176
O14 -0.02502 0.03670 0.00440
O15 0.00383 0.00192 0.00003
O16 0.00009 -0.00001 0.00119
O17 0.00159 0.00030 0.00027
O18 0.00215 -0.00093 0.00093
O19 0.00214 -0.00448 0.00099
O20 0.00027 0.00036 0.00171
O21 0.00125 -0.00221 -0.00298
O22 0.00184 0.00052 0.00010
O23 -0.02113 0.03649 0.00331
O24 0.00038 0.00102 0.00070
O25 0.00085 -0.00102 0.00208
O26 -0.01697 0.06175 -0.02493
O27 -0.00009 0.00058 0.00201
O28 0.00373 -0.00150 -0.00113
O29 -0.07344 0.07219 0.04364
O30 -0.01731 0.02982 -0.00303
O31 -0.00103 0.00048 0.00275
O32 0.00106 -0.00029 0.00060
O33 -0.00234 -0.00129 -0.00709
O34 -0.00095 -0.00012 0.00166
O35 -0.00013 -0.00079 0.00113
O36 -0.00325 0.00222 0.00091
O37 0.00083 -0.00515 0.00266
O38 0.00013 -0.00013 0.00293
Co1 -0.00098 -0.00055 -0.00314
Co2 0.00009 -0.00024 0.00066
Co3 0.00090 -0.00013 -0.00147
Co4 -0.05205 0.09262 0.00512
Co5 0.00272 0.00099 -0.00131
Co6 -0.00087 -0.00013 -0.00251
Co7 -0.05595 -0.01886 -0.01065
Co8 0.01473 0.00841 0.00145
Co9 0.00063 -0.00083 -0.00152
Co10 0.30228 -0.36038 -0.02778
Co11 0.00040 0.00023 -0.00215
Co12 0.00047 -0.00033 0.01208
Co13 -0.00136 -0.00176 0.00039
Co14 -0.00107 -0.00010 0.00052
Co15 -0.00075 0.00136 -0.00091
Co16 0.00009 0.00026 -0.00282
Co17 -0.00202 0.00077 0.00045
Co18 0.00044 -0.00046 0.00145
Co19 0.00007 0.00004 -0.00210
Co20 -0.01570 -0.00337 -0.02258
Co21 0.00165 0.00005 -0.00040
Co22 -0.01287 -0.00486 -0.00530
Co23 -0.00236 -0.00119 -0.00197
Co24 -0.00083 0.00258 -0.00093
Pb1 0.01636 0.00507 0.00164
Pb2 -0.00121 0.00032 -0.00403

Co10 moved by 0.00741 -0.01304 0.00005; energy -168482.923354
O1 -0.00118 -0.00009 -0.00113
O2 -0.00040 0.00020 -0.00093
O3 -0.00037 0.00077 -0.00166
O4 -0.00043 0.00036 -0.00094
O5 0.00158 -0.00135 -0.00062
O6 -0.00032 -0.00003 -0.00122
O7 0.00202 0.00097 -0.00399
O8 0.00103 0.00040 -0.00206
O9 -0.00229 -0.00007 -0.00168
O10 -0.00042 -0.00012 0.00002
O11 0.05584 -0.05406 -0.03121
O12 -0.00036 -0.00048 -0.00139
O13 -0.00009 0.00085 0.00073
O14 0.02507 -0.03573 -0.00346
O15 -0.00224 -0.00224 0.00118
O16 -0.00024 -0.00020 -0.00091
O17 0.00030 -0.00067 -0.00227
O18 0.00123 -0.00052 0.00008
O19 -0.00105 0.00184 -0.00134
O20 -0.00008 0.00014 -0.00034
O21 0.00123 -0.00036 0.00173
O22 0.00188 0.00058 -0.00076
O23 0.01983 -0.03630 -0.00504
O24 0.00046 0.00110 -0.00168
O25 0.00079 -0.00104 -0.00013
O26 0.01516 -0.05672 0.02135
O27 -0.00018 0.00049 -0.00023
O28 -0.00393 0.00239 -0.00014
O29 0.06665 -0.06674 -0.04005
O30 0.01861 -0.03151 0.00579
O31 -0.00157 0.00012 0.00193
O32 0.00107 -0.00033 -0.00067
O33 0.00252 0.00160 0.00397
O34 -0.00045 -0.00044 0.00082
O35 0.00012 -0.00069 -0.00069
O36 0.00131 -0.00170 -0.00109
O37 -0.00430 0.00548 -0.00174
O38 0.00078 0.00046 0.00202
Co1 -0.00217 0.00173 -0.00221
Co2 -0.00043 0.00079 0.00212
Co3 0.00090 -0.00053 0.00003
Co4 0.05322 -0.09155 -0.00492
Co5 0.00274 0.00100 0.00044
Co6 -0.00049 0.00011 -0.00088
Co7 0.05589 0.01770 0.01036
Co8 -0.01404 -0.00754 -0.00233
Co9 0.00027 -0.00057 0.00005
Co10 -0.29955 0.35622 0.03200
Co11 0.00009 0.00006 0.00056
Co12 0.00059 -0.00025 -0.01254
Co13 -0.00079 -0.00153 0.00163
Co14 -0.00003 0.00053 0.00336
Co15 0.00019 -0.00065 0.00032
Co16 0.00027 0.00031 0.00200
Co17 -0.00207 0.00053 0.00186
Co18 0.00212 -0.00120 -0.00151
Co19 0.00010 0.00008 0.00076
Co20 0.01633 0.00405 0.02336
Co21 0.00011 -0.00139 0.00482
Co22 0.01021 0.00365 0.00889
Co23 -0.00233 -0.00128 0.00004
Co24 -0.00003 0.00165 0.00043
Pb1 -0.01746 -0.00864 0.00075
Pb2 -0.00118 0.00034 -0.00163

Co10 moved by 0.00007 -0.00152 0.01492; energy -168482.923754
O1 -0.00056 -0.00019 -0.00221
O2 -0.00044 0.00050 -0.00243
O3 0.00027 0.00132 -0.00252
O4 -0.00045 0.00036 -0.00181
O5 0.00158 -0.00203 -0.00139
O6 -0.00022 0.00006 -0.00304
O7 0.00134 0.00039 -0.00365
O8 0.00044 0.00019 -0.00200
O9 -0.00328 0.00093 -0.00512
O10 -0.00041 0.00005 -0.00085
O11 -0.02618 0.01237 0.07556
O12 -0.00032 -0.00045 -0.00343
O13 -0.00006 0.00140 -0.00025
O14 0.03988 0.02838 0.07407
O15 -0.00006 0.00046 -0.00261
O16 -0.00064 -0.00033 -0.00291
O17 -0.00065 -0.00116 -0.00375
O18 0.00065 -0.00011 -0.00066
O19 -0.00066 -0.00067 -0.00367
O20 -0.00042 -0.00018 -0.00237
O21 -0.00028 -0.00213 0.00039
O22 0.00194 0.00058 -0.00170
O23 0.02721 0.01683 0.07001
O24 0.00053 0.00116 -0.00400
O25 0.00073 -0.00106 -0.00226
O26 -0.00426 -0.03711 0.06574
O27 -0.00027 0.00041 -0.00241
O28 -0.00040 0.00030 0.01158
O29 -0.04740 0.02774 0.09037
O30 -0.00328 -0.01185 0.03382
O31 -0.00213 -0.00024 0.00116
O32 0.00109 -0.00038 -0.00194
O33 0.00283 -0.00026 0.00766
O34 0.00006 -0.00080 0.00001
O35 0.00050 -0.00050 -0.00249
O36 -0.00077 0.00018 -0.00578
O37 -0.00144 0.00356 -0.00407
O38 0.00143 0.00050 0.00129
Co1 -0.00113 0.00087 -0.00062
Co2 -0.00088 0.00142 0.00350
Co3 0.00092 -0.00092 0.00150
Co4 0.02165 -0.00347 -0.04524
Co5 0.00275 0.00099 0.00216
Co6 -0.00015 0.00035 0.00071
Co7 0.00761 -0.01272 -0.04150
Co8 -0.00808 0.00353 0.00473
Co9 -0.00007 -0.00033 0.00158
Co10 -0.03035 -0.01173 -0.41056
Co11 -0.00025 -0.00010 0.00317
Co12 -0.00503 0.00293 0.00884
Co13 -0.00032 -0.00109 0.00292
Co14 -0.00115 -0.00072 0.00470
Co15 0.00041 0.00124 0.00233
Co16 0.00049 0.00034 0.00664
Co17 -0.00212 0.00033 0.00327
Co18 0.00138 -0.00021 0.00391
Co19 0.00016 0.00011 0.00354
Co20 0.02354 -0.01217 0.03113
Co21 0.00046 -0.00105 0.00831
Co22 0.01760 -0.00656 0.02152
Co23 -0.00233 -0.00133 0.00218
Co24 0.00048 0.00094 0.00177
Pb1 -0.01027 0.00062 0.01637
Pb2 -0.00114 0.00043 0.00082

Co10 moved by -0.00007 0.00152 -0.01492; energy -168482.923632
O1 -0.00223 -0.00028 0.00063
O2 -0.00046 0.00024 0.00159
O3 -0.00162 -0.00072 0.00044
O4 -0.00031 0.00030 0.00085
O5 0.00162 0.00053 0.00129
O6 -0.00053 -0.00019 0.00236
O7 -0.00027 0.00107 0.00437
O8 0.00200 0.00071 -0.00224
O9 0.00056 0.00230 0.00453
O10 -0.00044 -0.00043 0.00169
O11 0.03038 -0.01427 -0.07885
O12 -0.00044 -0.00053 0.00267
O13 -0.00014 -0.00027 0.00267
O14 -0.03680 -0.02562 -0.07112
O15 0.00172 -0.00074 0.00392
O16 0.00049 0.00009 0.00309
O17 0.00250 0.00078 0.00169
O18 0.00272 -0.00133 0.00175
O19 0.00176 -0.00207 0.00343
O20 0.00059 0.00068 0.00364
O21 0.00268 -0.00047 -0.00161
O22 0.00179 0.00054 0.00104
O23 -0.03177 -0.01812 -0.07436
O24 0.00031 0.00095 0.00289
O25 0.00091 -0.00101 0.00409
O26 0.00276 0.04156 -0.06902
O27 0.00000 0.00066 0.00407
O28 0.00011 0.00055 -0.01281
O29 0.04492 -0.02455 -0.08957
O30 0.00387 0.01097 -0.03089
O31 -0.00047 0.00084 0.00344
O32 0.00104 -0.00024 0.00183
O33 -0.00262 0.00066 -0.01069
O34 -0.00146 0.00023 0.00238
O35 -0.00050 -0.00099 0.00284
O36 -0.00114 0.00029 0.00576
O37 -0.00201 -0.00335 0.00511
O38 -0.00051 -0.00017 0.00372
Co1 -0.00204 0.00032 -0.00479
Co2 0.00055 -0.00082 -0.00068
Co3 0.00089 0.00022 -0.00285
Co4 -0.02006 0.00378 0.04527
Co5 0.00271 0.00102 -0.00301
Co6 -0.00119 -0.00035 -0.00400
Co7 -0.00740 0.01146 0.04093
Co8 0.00880 -0.00271 -0.00579
Co9 0.00094 -0.00105 -0.00296
Co10 0.03234 0.00823 0.41625
Co11 0.00072 0.00038 -0.00461
Co12 0.00625 -0.00361 -0.00949
Co13 -0.00181 -0.00217 -0.00084
Co14 0.00009 0.00118 -0.00090
Co15 -0.00098 -0.00057 -0.00301
Co16 -0.00012 0.00023 -0.00721
Co17 -0.00197 0.00097 -0.00096
Co18 0.00114 -0.00143 -0.00393
Co19 0.00002 0.00001 -0.00473
Co20 -0.02360 0.01328 -0.03095
Co21 0.00131 -0.00030 -0.00392
Co22 -0.01987 0.00504 -0.01774
Co23 -0.00236 -0.00114 -0.00410
Co24 -0.00130 0.00324 -0.00219
Pb1 0.00924 -0.00405 -0.01394
Pb2 -0.00126 0.00016 -0.00647

Co11 moved by 0.01500 -0.00001 0.00010; energy -168482.925040
O1 -0.00140 0.00189 -0.00476
O2 -0.00045 0.00036 -0.00025
O3 0.00175 0.00110 -0.00348
O4 -0.00026 0.00035 -0.00031
O5 0.00160 -0.00062 -0.00001
O6 0.08688 0.05098 0.02967
O7 0.00053 0.00074 0.00065
O8 -0.00005 0.00018 -0.00483
O9 -0.00194 0.00199 0.00055
O10 -0.00040 -0.00026 0.00057
O11 0.00089 -0.00023 -0.00041
O12 -0.00233 0.00138 -0.00050
O13 -0.00007 0.00084 0.00108
O14 0.00006 0.00033 0.00089
O15 0.00083 -0.00015 0.00095
O16 0.00419 -0.00074 -0.00140
O17 -0.00055 -0.00205 -0.00091
O18 0.00181 -0.00079 0.00056
O19 0.00057 -0.00135 0.00016
O20 0.08977 -0.04974 -0.03220
O21 0.00099 -0.00130 -0.00061
O22 0.00186 0.00054 -0.00018
O23 -0.00065 0.00015 -0.00033
O24 0.00929 0.00114 -0.00015
O25 -0.00089 -0.00366 0.00215
O26 -0.00049 -0.00021 0.00056
O27 -0.00610 0.00099 0.00228
O28 -0.00013 0.00043 -0.00023
O29 0.00018 0.00068 -0.00032
O30 0.00028 0.00097 0.00067
O31 -0.00095 0.00082 0.00321
O32 0.00124 -0.00101 0.00033
O33 -0.00001 0.00031 -0.00101
O34 -0.00027 0.00007 0.00123
O35 -0.00437 -0.00114 -0.00025
O36 -0.00100 0.00026 0.00022
O37 -0.00183 0.00042 0.00059
O38 0.00034 0.00012 0.00255
Co1 -0.00164 0.00060 -0.00289
Co2 -0.00307 0.01665 0.01165
Co3 0.00202 0.00037 -0.00076
Co4 0.00069 0.00003 -0.00039
Co5 0.00249 0.00091 -0.00075
Co6 -0.00103 -0.00111 -0.00764
Co7 0.00014 -0.00045 -0.00065
Co8 0.00039 0.00037 -0.00093
Co9 0.00035 0.00014 0.00416
Co10 0.00052 -0.00031 0.00120
Co11 -0.23212 -0.00118 -0.00080
Co12 0.00051 -0.00027 -0.00068
Co13 -0.00220 -0.01540 -0.00296
Co14 -0.00049 0.00022 0.00174
Co15 -0.00026 0.00030 -0.00051
Co16 0.02561 0.00063 -0.00179
Co17 -0.00207 0.00068 0.00093
Co18 0.00098 -0.00048 -0.00016
Co19 0.00959 -0.00009 -0.00093
Co20 0.00028 0.00032 -0.00028
Co21 0.00108 -0.00181 0.00297
Co22 -0.00090 -0.00083 0.00093
Co23 -0.00250 -0.00122 -0.00130
Co24 0.02439 -0.00059 0.00561
Pb1 -0.00057 -0.00176 0.00079
Pb2 -0.00111 0.00043 -0.00328

Co11 moved by -0.01500 0.00001 -0.00010; energy -168482.925026
O1 -0.00136 -0.00239 0.00322
O2 -0.00046 0.00040 -0.00063
O3 -0.00309 -0.00051 0.00142
O4 -0.00049 0.00028 -0.00065
O5 0.00160 -0.00089 -0.00018
O6 -0.09378 -0.05590 -0.03342
O7 0.00053 0.00072 -0.00005
O8 0.00249 0.00067 0.00055
O9 -0.00076 0.00119 -0.00111
O10 -0.00046 -0.00012 0.00028
O11 0.00091 -0.00022 -0.00116
O12 0.00152 -0.00237 -0.00010
O13 -0.00014 0.00031 0.00141
O14 0.00006 0.00043 0.00012
O15 0.00081 -0.00016 0.00026
O16 -0.00439 -0.00043 0.00225
O17 0.00252 0.00163 -0.00102
O18 0.00157 -0.00067 0.00044
O19 0.00055 -0.00133 -0.00051
O20 -0.08352 0.04580 0.03070
O21 0.00152 -0.00127 -0.00062
O22 0.00186 0.00056 -0.00048
O23 -0.00064 0.00019 -0.00119
O24 -0.00843 0.00114 -0.00179
O25 0.00254 0.00165 -0.00022
O26 -0.00052 -0.00026 -0.00029
O27 0.00583 0.00016 -0.00064
O28 -0.00011 0.00042 -0.00108
O29 0.00021 0.00070 -0.00065
O30 0.00020 0.00069 -0.00023
O31 -0.00166 -0.00022 0.00147
O32 0.00088 0.00041 -0.00040
O33 0.00023 0.00005 -0.00204
O34 -0.00115 -0.00065 0.00126
O35 0.00436 -0.00039 0.00088
O36 -0.00096 0.00024 -0.00045
O37 -0.00168 0.00001 0.00023
O38 0.00057 0.00021 0.00238
Co1 -0.00151 0.00058 -0.00244
Co2 0.00263 -0.01611 -0.00897
Co3 -0.00021 -0.00114 -0.00074
Co4 0.00072 0.00046 0.00056
Co5 0.00297 0.00108 -0.00012
Co6 -0.00022 0.00107 0.00431
Co7 -0.00015 -0.00070 0.00024
Co8 0.00038 0.00038 0.00008
Co9 0.00043 -0.00158 -0.00556
Co10 0.00079 -0.00049 0.00210
Co11 0.23269 0.01214 0.00612
Co12 0.00050 -0.00026 0.00031
Co13 0.00014 0.01206 0.00483
Co14 -0.00062 0.00020 0.00217
Co15 -0.00029 0.00042 -0.00007
Co16 -0.02526 -0.00053 0.00083
Co17 -0.00202 0.00062 0.00138
Co18 0.00160 -0.00118 0.00006
Co19 -0.00941 0.00048 -0.00029
Co20 0.00028 0.00032 0.00133
Co21 0.00060 0.00040 0.00147
Co22 -0.00179 -0.00042 0.00248
Co23 -0.00219 -0.00125 -0.00062
Co24 -0.02523 0.00467 -0.00649
Pb1 -0.00065 -0.00157 0.00145
Pb2 -0.00127 0.00025 -0.00237

Co11 moved by -0.00741 0.01304 -0.00005; energy -168482.925093
O1 0.00082 -0.00134 0.00079
O2 -0.00045 0.00039 -0.00046
O3 -0.00378 -0.00107 -0.00320
O4 -0.00044 0.00028 -0.00050
O5 0.00160 -0.00077 -0.00011
O6 0.00324 0.00376 0.00180
O7 0.00053 0.00073 0.00028
O8 0.00245 -0.00135 -0.00158
O9 -0.00048 0.00060 -0.00041
O10 -0.00049 -0.00008 0.00035
O11 0.00091 -0.00021 -0.00080
O12 0.00216 -0.00577 0.00026
O13 -0.00040 0.00063 0.00119
O14 0.00006 0.00044 0.00048
O15 0.00081 -0.00015 0.00058
O16 0.00106 0.10183 -0.03085
O17 -0.00165 0.00282 -0.00122
O18 0.00167 -0.00074 0.00050
O19 0.00056 -0.00134 -0.00019
O20 -0.08336 0.05043 0.02890
O21 0.00116 -0.00114 -0.00063
O22 0.00183 0.00057 -0.00036
O23 -0.00065 0.00017 -0.00079
O24 -0.00415 0.00844 -0.00172
O25 -0.00030 -0.00316 0.00023
O26 -0.00050 -0.00024 0.00011
O27 0.00287 0.00022 0.00087
O28 -0.00011 0.00042 -0.00068
O29 0.00019 0.00069 -0.00050
O30 0.00020 0.00071 0.00010
O31 -0.00152 0.00012 0.00188
O32 0.00166 -0.00015 -0.00002
O33 0.00015 0.00012 -0.00152
O34 -0.00136 -0.00044 0.00178
O35 0.00140 -0.00303 0.00065
O36 -0.00098 0.00024 -0.00013
O37 -0.00164 -0.00030 0.00038
O38 0.00047 0.00016 0.00245
Co1 -0.00157 0.00059 -0.00265
Co2 0.01249 0.00656 -0.00382
Co3 0.00062 -0.00108 0.00453
Co4 0.00066 0.00026 0.00011
Co5 0.00286 0.00083 -0.00042
Co6 -0.00137 0.00085 -0.00151
Co7 0.00002 -0.00057 -0.00018
Co8 0.00039 0.00038 -0.00039
Co9 0.00119 -0.00010 -0.00615
Co10 0.00065 -0.00041 0.00168
Co11 0.10465 -0.19871 0.00184
Co12 0.00051 -0.00026 -0.00016
Co13 -0.01155 0.01820 0.00132
Co14 -0.00057 0.00023 0.00197
Co15 -0.00028 0.00036 -0.00027
Co16 -0.01036 0.02084 -0.00073
Co17 -0.00203 0.00067 0.00117
Co18 0.00194 -0.00150 0.00022
Co19 -0.00508 0.00790 -0.00020
Co20 0.00028 0.00032 0.00058
Co21 0.00032 0.00176 0.00235
Co22 -0.00158 -0.00056 0.00177
Co23 -0.00219 -0.00137 -0.00095
Co24 -0.01161 -0.00651 0.00360
Pb1 -0.00058 -0.00157 0.00116
Pb2 -0.00130 0.00037 -0.00275

Co11 moved by 0.00741 -0.01304 0.00005; energy -168482.925092
O1 -0.00359 0.00081 -0.00229
O2 -0.00046 0.00036 -0.00042
O3 0.00239 0.00168 0.00118
O4 -0.00031 0.00035 -0.00046
O5 0.00160 -0.00074 -0.00009
O6 -0.00311 -0.00325 -0.00175
O7 0.00053 0.00073 0.00031
O8 -0.00002 0.00223 -0.00263
O9 -0.00223 0.00257 -0.00017
O10 -0.00038 -0.00030 0.00049
O11 0.00090 -0.00023 -0.00079
O12 -0.00298 0.00473 -0.00102
O13 0.00022 0.00051 0.00130
O14 0.00006 0.00031 0.00053
O15 0.00082 -0.00016 0.00061
O16 -0.00032 -0.09469 0.02827
O17 0.00356 -0.00319 -0.00075
O18 0.00170 -0.00072 0.00049
O19 0.00056 -0.00134 -0.00017
O20 0.09042 -0.05294 -0.03033
O21 0.00134 -0.00143 -0.00060
O22 0.00189 0.00054 -0.00031
O23 -0.00064 0.00016 -0.00075
O24 0.00486 -0.00639 -0.00030
O25 0.00196 0.00107 0.00176
O26 -0.00051 -0.00023 0.00014
O27 -0.00320 0.00084 0.00088
O28 -0.00012 0.00043 -0.00064
O29 0.00020 0.00069 -0.00047
O30 0.00028 0.00096 0.00033
O31 -0.00110 0.00049 0.00280
O32 0.00045 -0.00049 -0.00005
O33 0.00007 0.00024 -0.00154
O34 -0.00004 -0.00013 0.00069
O35 -0.00133 0.00159 -0.00004
O36 -0.00098 0.00026 -0.00010
O37 -0.00187 0.00073 0.00043
O38 0.00044 0.00018 0.00247
Co1 -0.00158 0.00058 -0.00268
Co2 -0.01277 -0.00588 0.00644
Co3 0.00127 0.00036 -0.00591
Co4 0.00074 0.00024 0.00007
Co5 0.00260 0.00116 -0.00044
Co6 0.00010 -0.00081 -0.00194
Co7 -0.00003 -0.00059 -0.00021
Co8 0.00039 0.00038 -0.00044
Co9 -0.00033 -0.00120 0.00475
Co10 0.00066 -0.00040 0.00164
Co11 -0.11321 0.19387 0.00333
Co12 0.00051 -0.00027 -0.00019
Co13 0.00949 -0.02146 0.00014
Co14 -0.00054 0.00020 0.00194
Co15 -0.00026 0.00036 -0.00030
Co16 0.01115 -0.02003 -0.00024
Co17 -0.00205 0.00063 0.00114
Co18 0.00064 -0.00017 -0.00031
Co19 0.00503 -0.00791 -0.00106
Co20 0.00028 0.00032 0.00050
Co21 0.00134 -0.00315 0.00210
Co22 -0.00112 -0.00068 0.00166
Co23 -0.00250 -0.00110 -0.00096
Co24 0.01090 0.01075 -0.00425
Pb1 -0.00064 -0.00176 0.00111
Pb2 -0.00108 0.00030 -0.00289

Co11 moved by 0.00007 -0.00152 0.01492; energy -168482.925113
O1 -0.00241 0.00166 -0.00575
O2 -0.00039 0.00049 -0.00210
O3 0.00090 -0.00132 -0.00530
O4 -0.00049 0.00052 -0.00194
O5 0.00156 -0.00187 -0.00064
O6 0.02828 0.01800 0.02541
O7 0.00051 0.00068 -0.00256
O8 0.00086 -0.00009 -0.00248
O9 -0.00184 0.00047 -0.00394
O10 -0.00023 0.00015 -0.00106
O11 0.00097 -0.00025 -0.00397
O12 -0.00439 -0.00096 0.00778
O13 -0.00046 0.00263 -0.00074
O14 -0.00026 -0.00015 -0.00290
O15 0.00076 -0.00020 -0.00219
O16 -0.00188 -0.04777 0.03042
O17 0.00295 -0.00024 -0.00649
O18 0.00064 -0.00003 -0.00011
O19 0.00050 -0.00120 -0.00293
O20 -0.02679 0.01419 0.02385
O21 0.00178 -0.00081 -0.00253
O22 0.00195 0.00082 -0.00185
O23 -0.00061 0.00026 -0.00421
O24 0.00077 0.00004 0.12094
O25 0.00389 -0.00268 0.00903
O26 -0.00066 -0.00033 -0.00331
O27 0.00020 0.00405 0.00920
O28 -0.00010 0.00038 -0.00406
O29 0.00038 0.00073 -0.00189
O30 0.00058 0.00087 -0.00299
O31 -0.00232 -0.00180 0.00071
O32 0.00096 0.00009 -0.00292
O33 0.00020 0.00019 -0.00527
O34 0.00112 -0.00086 -0.00029
O35 -0.00024 -0.00019 0.00591
O36 -0.00082 0.00020 -0.00282
O37 -0.00179 0.00133 -0.00358
O38 0.00150 0.00066 0.00185
Co1 -0.00108 0.00046 -0.00081
Co2 0.00028 -0.00319 0.00776
Co3 0.00043 0.01384 0.00724
Co4 0.00086 0.00191 0.00381
Co5 0.00268 0.00103 0.00144
Co6 -0.01251 -0.00751 0.00733
Co7 -0.00136 -0.00153 0.00330
Co8 0.00033 0.00042 0.00365
Co9 0.01261 -0.00767 0.00849
Co10 0.00200 -0.00114 0.00536
Co11 -0.00217 0.01988 -0.21523
Co12 0.00048 -0.00025 0.00385
Co13 -0.00133 -0.00353 0.00662
Co14 -0.00095 -0.00002 0.00372
Co15 -0.00033 0.00084 0.00150
Co16 0.00045 -0.00245 -0.04199
Co17 -0.00210 0.00047 0.00338
Co18 0.00077 -0.00054 0.00467
Co19 0.00022 -0.00034 -0.01428
Co20 0.00027 0.00029 0.00703
Co21 0.00194 -0.00065 0.01509
Co22 -0.00220 0.00033 0.00719
Co23 -0.00238 -0.00134 0.00253
Co24 -0.00079 0.00548 0.00633
Pb1 -0.00029 -0.00213 0.00666
Pb2 -0.00133 -0.00036 0.00108

Co11 moved by -0.00007 0.00152 -0.01492; energy -168482.925286
O1 -0.00029 -0.00216 0.00414
O2 -0.00051 0.00026 0.00125
O3 -0.00226 0.00201 0.00320
O4 -0.00030 0.00016 0.00094
O5 0.00164 0.00037 0.00060
O6 -0.02898 -0.01818 -0.02577
O7 0.00054 0.00079 0.00336
O8 0.00155 0.00098 -0.00174
O9 -0.00077 0.00280 0.00345
O10 -0.00060 -0.00054 0.00187
O11 0.00083 -0.00018 0.00260
O12 0.00358 0.00001 -0.00864
O13 0.00026 -0.00150 0.00304
O14 0.00040 0.00094 0.00412
O15 0.00088 -0.00010 0.00358
O16 0.00177 0.04886 -0.03019
O17 -0.00122 -0.00022 0.00437
O18 0.00271 -0.00139 0.00125
O19 0.00060 -0.00149 0.00277
O20 0.02679 -0.01369 -0.02226
O21 0.00065 -0.00180 0.00138
O22 0.00180 0.00034 0.00116
O23 -0.00069 0.00006 0.00291
O24 0.00011 0.00225 -0.11079
O25 -0.00221 0.00057 -0.00733
O26 -0.00034 -0.00012 0.00380
O27 -0.00047 -0.00295 -0.00767
O28 -0.00015 0.00047 0.00299
O29 0.00000 0.00065 0.00100
O30 -0.00010 0.00080 0.00361
O31 -0.00029 0.00235 0.00376
O32 0.00118 -0.00072 0.00268
O33 0.00001 0.00018 0.00247
O34 -0.00249 0.00030 0.00257
O35 0.00026 -0.00130 -0.00562
O36 -0.00115 0.00031 0.00280
O37 -0.00160 -0.00098 0.00456
O38 -0.00055 -0.00031 0.00321
Co1 -0.00212 0.00073 -0.00465
Co2 -0.00067 0.00405 -0.00485
Co3 0.00137 -0.01446 -0.00819
Co4 0.00052 -0.00153 -0.00389
Co5 0.00278 0.00100 -0.00221
Co6 0.01108 0.00748 -0.01017
Co7 0.00144 0.00045 -0.00394
Co8 0.00044 0.00034 -0.00478
Co9 -0.01164 0.00626 -0.00942
Co10 -0.00076 0.00038 -0.00229
Co11 0.00264 -0.02115 0.20076
Co12 0.00053 -0.00029 -0.00450
Co13 -0.00074 0.00041 -0.00441
Co14 -0.00009 0.00046 0.00004
Co15 -0.00023 -0.00017 -0.00221
Co16 -0.00005 0.00304 0.04160
Co17 -0.00198 0.00083 -0.00102
Co18 0.00182 -0.00114 -0.00469
Co19 -0.00005 0.00044 0.01307
Co20 0.00029 0.00035 -0.00642
Co21 -0.00035 -0.00080 -0.01084
Co22 -0.00052 -0.00164 -0.00405
Co23 -0.00231 -0.00111 -0.00437
Co24 0.00008 -0.00148 -0.00664
Pb1 -0.00091 -0.00116 -0.00470
Pb2 -0.00109 0.00086 -0.00663

Co12 moved by 0.01500 -0.00001 0.00010; energy -168482.925194
O1 -0.00138 -0.00023 -0.00076
O2 -0.00360 0.00052 -0.00029
O3 -0.00067 0.00030 -0.00103
O4 0.00011 0.00028 -0.00024
O5 0.00323 -0.00061 -0.00012
O6 -0.00038 -0.00007 -0.00029
O7 -0.00330 0.00068 0.00032
O8 0.00122 0.00045 -0.00212
O9 -0.00137 0.00159 -0.00027
O10 -0.00020 -0.00018 0.00034
O11 0.00906 -0.00045 -0.00157
O12 -0.00038 -0.00050 -0.00032
O13 -0.00009 0.00058 0.00121
O14 -0.00007 0.00015 0.00014
O15 0.08118 0.04568 -0.03094
O16 -0.00007 -0.00011 0.00015
O17 0.00093 -0.00019 -0.00102
O18 0.00056 0.00130 0.00068
O19 0.00531 -0.00071 0.00088
O20 0.00010 0.00025 0.00070
O21 0.00121 -0.00133 -0.00049
O22 0.00233 0.00067 -0.00058
O23 -0.00728 0.00017 -0.00026
O24 0.00042 0.00107 -0.00048
O25 0.00082 -0.00102 0.00099
O26 -0.00276 0.00239 0.00034
O27 -0.00012 0.00054 0.00090
O28 -0.00189 -0.00179 -0.00163
O29 0.00049 0.00104 -0.00070
O30 0.00042 0.00090 -0.00010
O31 -0.00124 0.00033 0.00234
O32 0.00107 -0.00031 0.00000
O33 0.00047 -0.00021 -0.00080
O34 -0.00065 -0.00033 0.00125
O35 0.00000 -0.00074 0.00022
O36 0.07385 -0.04275 0.03072
O37 -0.00176 0.00028 0.00034
O38 -0.00078 -0.00115 0.00192
Co1 -0.00339 0.01596 -0.00874
Co2 -0.00017 0.00028 0.00138
Co3 0.00089 -0.00033 -0.00072
Co4 0.00212 0.00007 0.00026
Co5 0.00262 0.00100 -0.00046
Co6 -0.00066 0.00000 -0.00172
Co7 0.00019 -0.00123 0.00550
Co8 0.01006 0.00035 -0.00027
Co9 0.00045 -0.00073 -0.00071
Co10 0.00125 -0.00009 -0.00390
Co11 0.00025 0.00015 -0.00080
Co12 -0.21147 -0.00408 0.00104
Co13 -0.00107 -0.00165 0.00100
Co14 -0.00262 -0.01581 0.00771
Co15 0.02647 0.00027 -0.00037
Co16 0.00018 0.00028 -0.00043
Co17 -0.00282 0.00053 0.00120
Co18 0.00131 -0.00081 -0.00004
Co19 0.00008 0.00006 -0.00068
Co20 0.02724 0.00101 0.00083
Co21 0.00083 -0.00070 0.00223
Co22 -0.00116 -0.00072 0.00159
Co23 -0.00324 -0.00131 -0.00123
Co24 -0.00042 0.00211 -0.00025
Pb1 -0.00082 -0.00157 0.00107
Pb2 -0.00075 0.00038 -0.00288

Co12 moved by -0.01500 0.00001 -0.00010; energy -168482.925180
O1 -0.00139 -0.00022 -0.00075
O2 0.00269 0.00020 -0.00059
O3 -0.00066 0.00028 -0.00103
O4 -0.00086 0.00034 -0.00071
O5 -0.00006 -0.00089 -0.00007
O6 -0.00038 -0.00007 -0.00029
O7 0.00436 0.00090 0.00041
O8 0.00122 0.00044 -0.00212
O9 -0.00133 0.00159 -0.00027
O10 -0.00066 -0.00021 0.00051
O11 -0.00724 -0.00015 -0.00090
O12 -0.00039 -0.00049 -0.00030
O13 -0.00011 0.00056 0.00130
O14 0.00018 0.00061 0.00088
O15 -0.07416 -0.04187 0.02920
O16 -0.00008 -0.00010 0.00015
O17 0.00096 -0.00018 -0.00098
O18 0.00284 -0.00274 0.00035
O19 -0.00417 -0.00110 -0.00073
O20 0.00010 0.00025 0.00070
O21 0.00129 -0.00124 -0.00074
O22 0.00140 0.00044 -0.00008
O23 0.00599 0.00006 -0.00142
O24 0.00042 0.00105 -0.00047
O25 0.00082 -0.00105 0.00098
O26 0.00177 -0.00290 -0.00012
O27 -0.00015 0.00054 0.00090
O28 0.00162 0.00263 0.00033
O29 -0.00010 0.00031 -0.00027
O30 0.00004 0.00077 0.00055
O31 -0.00137 0.00027 0.00235
O32 0.00106 -0.00031 -0.00005
O33 -0.00024 0.00057 -0.00226
O34 -0.00075 -0.00023 0.00124
O35 0.00000 -0.00074 0.00022
O36 -0.08108 0.04736 -0.03397
O37 -0.00175 0.00014 0.00048
O38 0.00171 0.00144 0.00301
Co1 0.00038 -0.01475 0.00335
Co2 -0.00017 0.00026 0.00138
Co3 0.00091 -0.00033 -0.00074
Co4 -0.00072 0.00056 -0.00014
Co5 0.00284 0.00099 -0.00043
Co6 -0.00070 -0.00002 -0.00169
Co7 -0.00032 0.00010 -0.00585
Co8 -0.00929 0.00014 -0.00042
Co9 0.00045 -0.00068 -0.00077
Co10 0.00020 -0.00070 0.00726
Co11 0.00025 0.00015 -0.00081
Co12 0.21233 -0.00595 0.00531
Co13 -0.00107 -0.00165 0.00100
Co14 0.00137 0.01626 -0.00385
Co15 -0.02702 0.00068 -0.00053
Co16 0.00017 0.00028 -0.00044
Co17 -0.00128 0.00078 0.00115
Co18 0.00126 -0.00086 -0.00006
Co19 0.00009 0.00006 -0.00069
Co20 -0.02667 0.00013 0.00010
Co21 0.00088 -0.00066 0.00218
Co22 -0.00153 -0.00053 0.00182
Co23 -0.00145 -0.00116 -0.00071
Co24 -0.00044 0.00213 -0.00026
Pb1 -0.00039 -0.00176 0.00118
Pb2 -0.00163 0.00028 -0.00279

Co12 moved by -0.00741 0.01304 -0.00005; energy -168482.925130
O1 -0.00139 -0.00022 -0.00076
O2 0.00140 -0.00274 -0.00047
O3 -0.00066 0.00029 -0.00104
O4 -0.00054 0.00044 -0.00073
O5 0.00022 -0.00269 -0.00030
O6 -0.00038 -0.00007 -0.00030
O7 0.00202 -0.00181 0.00015
O8 0.00121 0.00044 -0.00212
O9 -0.00135 0.00156 -0.00032
O10 -0.00057 -0.00027 0.00077
O11 -0.00319 0.00784 -0.00220
O12 -0.00038 -0.00048 -0.00031
O13 -0.00012 0.00056 0.00128
O14 0.00027 0.00084 0.00116
O15 0.00039 0.00550 -0.00035
O16 -0.00008 -0.00011 0.00014
O17 0.00094 -0.00019 -0.00100
O18 0.00397 -0.00085 0.00060
O19 -0.00184 0.08588 0.02899
O20 0.00010 0.00025 0.00068
O21 0.00127 -0.00123 -0.00066
O22 0.00132 0.00050 -0.00033
O23 0.00237 -0.00013 -0.00168
O24 0.00042 0.00105 -0.00049
O25 0.00081 -0.00106 0.00096
O26 0.00289 -0.00589 0.00027
O27 -0.00015 0.00054 0.00088
O28 -0.00131 -0.00272 -0.00043
O29 -0.00026 0.00086 -0.00053
O30 0.00042 0.00089 -0.00005
O31 -0.00134 0.00023 0.00233
O32 0.00105 -0.00030 0.00003
O33 -0.00013 0.00016 -0.00194
O34 -0.00076 -0.00026 0.00123
O35 0.00000 -0.00074 0.00021
O36 -0.08145 0.05226 -0.03601
O37 -0.00172 0.00018 0.00048
O38 -0.00058 0.00163 0.00279
Co1 0.01298 0.00752 0.00355
Co2 -0.00017 0.00027 0.00139
Co3 0.00091 -0.00034 -0.00072
Co4 -0.00002 0.00039 -0.00529
Co5 0.00288 0.00115 -0.00039
Co6 -0.00068 0.00000 -0.00168
Co7 -0.00052 0.00041 0.00000
Co8 -0.00413 0.00818 -0.00080
Co9 0.00043 -0.00068 -0.00076
Co10 0.00135 -0.00011 0.00735
Co11 0.00024 0.00015 -0.00079
Co12 0.10995 -0.18948 0.00867
Co13 -0.00107 -0.00165 0.00101
Co14 -0.01281 0.02237 0.00236
Co15 -0.01346 -0.00980 -0.00646
Co16 0.00018 0.00028 -0.00040
Co17 -0.00174 0.00043 0.00086
Co18 0.00127 -0.00085 -0.00003
Co19 0.00009 0.00006 -0.00067
Co20 -0.01398 0.02338 0.00071
Co21 0.00089 -0.00067 0.00222
Co22 -0.00140 -0.00043 0.00177
Co23 -0.00158 -0.00143 -0.00093
Co24 -0.00043 0.00212 -0.00025
Pb1 -0.00064 -0.00197 0.00113
Pb2 -0.00143 0.00055 -0.00279

Co12 moved by 0.00741 -0.01304 0.00005; energy -168482.925145
O1 -0.00138 -0.00022 -0.00075
O2 -0.00231 0.00349 -0.00041
O3 -0.00067 0.00029 -0.00102
O4 -0.00020 0.00019 -0.00022
O5 0.00296 0.00122 0.00015
O6 -0.00038 -0.00007 -0.00028
O7 -0.00105 0.00322 0.00055
O8 0.00122 0.00045 -0.00212
O9 -0.00135 0.00162 -0.00022
O10 -0.00030 -0.00011 0.00007
O11 0.00514 -0.00819 -0.00027
O12 -0.00038 -0.00050 -0.00031
O13 -0.00009 0.00058 0.00123
O14 -0.00016 -0.00007 -0.00014
O15 0.00052 -0.00629 0.00205
O16 -0.00007 -0.00010 0.00016
O17 0.00095 -0.00018 -0.00099
O18 -0.00059 -0.00058 0.00037
O19 0.00228 -0.09556 -0.03238
O20 0.00010 0.00025 0.00071
O21 0.00123 -0.00134 -0.00056
O22 0.00240 0.00060 -0.00033
O23 -0.00363 0.00043 0.00017
O24 0.00042 0.00107 -0.00046
O25 0.00083 -0.00100 0.00101
O26 -0.00381 0.00547 -0.00017
O27 -0.00012 0.00054 0.00092
O28 0.00109 0.00361 -0.00092
O29 0.00067 0.00053 -0.00043
O30 0.00006 0.00077 0.00049
O31 -0.00127 0.00037 0.00236
O32 0.00107 -0.00032 -0.00008
O33 0.00036 0.00018 -0.00110
O34 -0.00064 -0.00030 0.00126
O35 -0.00001 -0.00074 0.00023
O36 0.07313 -0.04863 0.03257
O37 -0.00179 0.00024 0.00034
O38 0.00150 -0.00130 0.00215
Co1 -0.01609 -0.00647 -0.00894
Co2 -0.00017 0.00027 0.00138
Co3 0.00089 -0.00031 -0.00074
Co4 0.00135 0.00022 0.00552
Co5 0.00258 0.00084 -0.00049
Co6 -0.00068 -0.00002 -0.00172
Co7 0.00040 -0.00164 -0.00046
Co8 0.00512 -0.00729 0.00010
Co9 0.00047 -0.00072 -0.00072
Co10 0.00000 -0.00082 -0.00398
Co11 0.00025 0.00015 -0.00082
Co12 -0.10078 0.19349 -0.00201
Co13 -0.00108 -0.00165 0.00100
Co14 0.01153 -0.02206 0.00124
Co15 0.01281 0.01061 0.00581
Co16 0.00018 0.00028 -0.00046
Co17 -0.00236 0.00087 0.00148
Co18 0.00131 -0.00082 -0.00007
Co19 0.00009 0.00006 -0.00071
Co20 0.01412 -0.02298 0.00022
Co21 0.00082 -0.00070 0.00220
Co22 -0.00128 -0.00081 0.00163
Co23 -0.00310 -0.00104 -0.00101
Co24 -0.00044 0.00212 -0.00026
Pb1 -0.00058 -0.00137 0.00112
Pb2 -0.00095 0.00012 -0.00288

Co12 moved by 0.00007 -0.00152 0.01492; energy -168482.925194
O1 -0.00052 -0.00014 -0.00240
O2 -0.00118 0.00154 0.00006
O3 0.00044 0.00115 -0.00270
O4 -0.00083 0.00055 -0.00212
O5 0.00157 0.00067 -0.00199
O6 -0.00022 0.00006 -0.00330
O7 0.00110 0.00012 0.00750
O8 0.00035 0.00013 -0.00207
O9 -0.00166 0.00047 -0.00472
O10 -0.00033 -0.00083 -0.00168
O11 -0.00047 -0.00266 0.11426
O12 -0.00034 -0.00042 -0.00365
O13 -0.00007 0.00161 -0.00025
O14 -0.00008 -0.00154 -0.00429
O15 -0.03484 -0.02283 0.03184
O16 -0.00068 -0.00031 -0.00315
O17 -0.00046 -0.00101 -0.00378
O18 0.00249 -0.00068 -0.00213
O19 0.00050 0.02444 0.02448
O20 -0.00044 -0.00023 -0.00262
O21 0.00241 -0.00094 -0.00314
O22 0.00258 0.00080 -0.00216
O23 -0.00064 -0.00293 0.00803
O24 0.00054 0.00118 -0.00429
O25 0.00071 -0.00109 -0.00249
O26 0.00175 0.00167 0.00967
O27 -0.00025 0.00041 -0.00266
O28 -0.00235 0.00230 0.00838
O29 0.00108 0.00075 -0.00442
O30 0.00139 0.00147 -0.00465
O31 -0.00243 -0.00041 0.00134
O32 0.00110 -0.00037 -0.00202
O33 -0.00072 0.00078 -0.00702
O34 0.00033 -0.00091 0.00015
O35 0.00054 -0.00045 -0.00271
O36 0.03617 -0.02449 0.03159
O37 -0.00185 0.00185 -0.00397
O38 0.00057 -0.00042 -0.00092
Co1 -0.00500 0.00112 0.00087
Co2 -0.00093 0.00137 0.00365
Co3 0.00094 -0.00092 0.00164
Co4 0.00123 -0.01351 0.01018
Co5 0.00279 0.00096 0.00257
Co6 -0.00014 0.00036 0.00088
Co7 0.01162 0.00604 0.00953
Co8 0.00052 -0.00105 -0.01472
Co9 -0.00009 -0.00033 0.00174
Co10 -0.01144 0.00694 0.01131
Co11 -0.00029 -0.00012 0.00349
Co12 -0.00105 0.02635 -0.21499
Co13 -0.00028 -0.00105 0.00310
Co14 0.00297 -0.00027 0.00567
Co15 -0.00052 -0.00073 0.00493
Co16 0.00052 0.00033 0.00718
Co17 -0.00229 0.00024 0.00986
Co18 0.00143 -0.00102 0.00405
Co19 0.00017 0.00012 0.00385
Co20 0.00039 -0.00211 -0.04197
Co21 0.00041 -0.00116 0.00823
Co22 -0.00246 0.00068 0.00928
Co23 -0.00254 -0.00109 0.00129
Co24 0.00044 0.00096 0.00190
Pb1 -0.00054 -0.00211 0.00787
Pb2 -0.00103 0.00063 0.00264

Co12 moved by -0.00007 0.00152 -0.01492; energy -168482.925193
O1 -0.00225 -0.00034 0.00077
O2 0.00028 -0.00080 -0.00098
O3 -0.00178 -0.00052 0.00058
O4 0.00008 0.00010 0.00115
O5 0.00162 -0.00224 0.00189
O6 -0.00053 -0.00019 0.00255
O7 -0.00005 0.00134 -0.00672
O8 0.00208 0.00077 -0.00217
O9 -0.00100 0.00275 0.00419
O10 -0.00051 0.00047 0.00252
O11 0.00210 0.00222 -0.10483
O12 -0.00042 -0.00055 0.00281
O13 -0.00013 -0.00048 0.00263
O14 0.00020 0.00231 0.00542
O15 0.03742 0.02297 -0.03028
O16 0.00053 0.00007 0.00326
O17 0.00228 0.00061 0.00166
O18 0.00083 -0.00075 0.00322
O19 0.00060 -0.02695 -0.02428
O20 0.00061 0.00074 0.00383
O21 0.00004 -0.00165 0.00196
O22 0.00114 0.00033 0.00149
O23 -0.00065 0.00321 -0.00930
O24 0.00030 0.00094 0.00310
O25 0.00093 -0.00098 0.00424
O26 -0.00273 -0.00209 -0.00915
O27 -0.00002 0.00065 0.00423
O28 0.00207 -0.00142 -0.00944
O29 -0.00069 0.00064 0.00345
O30 -0.00089 0.00020 0.00519
O31 -0.00018 0.00099 0.00321
O32 0.00103 -0.00025 0.00187
O33 0.00093 -0.00041 0.00412
O34 -0.00172 0.00034 0.00220
O35 -0.00054 -0.00104 0.00300
O36 -0.03924 0.02561 -0.03149
O37 -0.00160 -0.00147 0.00485
O38 0.00036 0.00080 0.00594
Co1 0.00199 0.00004 -0.00619
Co2 0.00058 -0.00073 -0.00079
Co3 0.00087 0.00020 -0.00293
Co4 0.00016 0.01378 -0.00987
Co5 0.00267 0.00106 -0.00338
Co6 -0.00119 -0.00034 -0.00411
Co7 -0.01145 -0.00708 -0.00983
Co8 0.00026 0.00179 0.01342
Co9 0.00095 -0.00103 -0.00306
Co10 0.01259 -0.00765 -0.00790
Co11 0.00075 0.00040 -0.00483
Co12 0.00241 -0.02816 0.20211
Co13 -0.00183 -0.00220 -0.00097
Co14 -0.00420 0.00068 -0.00178
Co15 -0.00004 0.00156 -0.00554
Co16 -0.00015 0.00024 -0.00758
Co17 -0.00179 0.00105 -0.00767
Co18 0.00114 -0.00065 -0.00406
Co19 0.00001 0.00000 -0.00495
Co20 0.00018 0.00274 0.04248
Co21 0.00126 -0.00025 -0.00376
Co22 -0.00025 -0.00197 -0.00603
Co23 -0.00216 -0.00137 -0.00314
Co24 -0.00124 0.00319 -0.00228
Pb1 -0.00066 -0.00120 -0.00578
Pb2 -0.00138 -0.00006 -0.00827

Co13 moved by 0.01500 -0.00001 0.00010; energy -168482.923356
O1 0.03858 0.00341 -0.00090
O2 -0.00044 0.00040 -0.00072
O3 0.07334 -0.01741 0.02960
O4 -0.00038 0.00034 -0.00071
O5 0.00159 -0.00095 -0.00022
O6 -0.00363 -0.00032 0.00116
O7 0.00053 0.00072 -0.00023
O8 0.07438 0.02283 -0.03676
O9 -0.00258 0.00215 -0.00093
O10 -0.00041 -0.00014 0.00020
O11 0.00094 -0.00023 -0.00141
O12 0.00105 -0.00022 -0.00063
O13 -0.00002 0.00076 0.00080
O14 -0.00009 0.00004 -0.00020
O15 0.00081 -0.00016 0.00008
O16 0.06417 -0.02546 0.03860
O17 -0.00118 0.00077 0.00108
O18 0.00151 -0.00062 0.00038
O19 0.00055 -0.00132 -0.00069
O20 0.02945 -0.00124 0.00223
O21 0.00220 -0.00134 -0.00034
O22 0.00188 0.00058 -0.00057
O23 -0.00067 0.00016 -0.00140
O24 0.00107 0.00190 -0.00344
O25 -0.00134 -0.00079 0.00014
O26 -0.00052 -0.00023 -0.00050
O27 0.00001 -0.00219 0.00154
O28 -0.00010 0.00042 -0.00127
O29 0.00033 0.00068 -0.00079
O30 0.00058 0.00095 -0.00046
O31 -0.00151 0.00018 0.00197
O32 0.00112 -0.00040 -0.00029
O33 -0.00024 0.00050 -0.00191
O34 -0.00054 -0.00050 0.00091
O35 0.06859 0.02454 -0.03094
O36 -0.00095 0.00024 -0.00062
O37 0.00035 0.00169 -0.00200
O38 0.00063 0.00025 0.00234
Co1 -0.00147 0.00057 -0.00232
Co2 0.09663 0.00335 -0.00143
Co3 0.00099 0.00022 0.00017
Co4 0.00062 0.00053 0.00069
Co5 0.00273 0.00099 0.00002
Co6 -0.00166 -0.00006 -0.00148
Co7 -0.00028 -0.00068 0.00038
Co8 0.00038 0.00038 0.00032
Co9 0.00127 -0.00083 -0.00020
Co10 0.00096 -0.00055 0.00237
Co11 -0.00082 -0.01265 -0.00233
Co12 0.00050 -0.00026 0.00058
Co13 -0.45421 -0.04669 -0.01659
Co14 -0.00064 0.00017 0.00228
Co15 -0.00028 0.00045 0.00004
Co16 0.00493 0.01385 0.01657
Co17 -0.00205 0.00060 0.00152
Co18 0.00192 0.00393 0.00259
Co19 0.00064 0.00008 -0.00960
Co20 0.00028 0.00032 0.00173
Co21 -0.00554 -0.01682 0.00545
Co22 -0.00185 -0.00011 0.00291
Co23 -0.00236 -0.00125 -0.00043
Co24 0.01138 0.04638 0.00452
Pb1 0.00016 -0.00221 0.00134
Pb2 -0.00121 0.00027 -0.00218

Co13 moved by -0.01500 0.00001 -0.00010; energy -168482.923401
O1 -0.04122 -0.00470 -0.00135
O2 -0.00047 0.00036 -0.00014
O3 -0.07974 0.02071 -0.03547
O4 -0.00036 0.00029 -0.00024
O5 0.00161 -0.00054 0.00004
O6 0.00294 0.00013 -0.00192
O7 0.00053 0.00074 0.00087
O8 -0.06679 -0.01885 0.02922
O9 -0.00004 0.00091 0.00039
O10 -0.00045 -0.00024 0.00065
O11 0.00086 -0.00021 -0.00013
O12 -0.00181 -0.00080 0.00000
O13 -0.00018 0.00038 0.00171
O14 0.00021 0.00073 0.00126
O15 0.00083 -0.00015 0.00116
O16 -0.06035 0.02298 -0.03412
O17 0.00305 -0.00104 -0.00314
O18 0.00188 -0.00085 0.00064
O19 0.00057 -0.00137 0.00037
O20 -0.02848 0.00231 -0.00075
O21 0.00025 -0.00119 -0.00086
O22 0.00184 0.00052 -0.00008
O23 -0.00062 0.00017 -0.00009
O24 -0.00027 0.00023 0.00249
O25 0.00302 -0.00125 0.00188
O26 -0.00049 -0.00023 0.00081
O27 -0.00024 0.00328 0.00031
O28 -0.00014 0.00043 0.00000
O29 0.00006 0.00070 -0.00016
O30 -0.00010 0.00071 0.00092
O31 -0.00109 0.00042 0.00272
O32 0.00100 -0.00022 0.00024
O33 0.00047 -0.00015 -0.00108
O34 -0.00086 -0.00006 0.00159
O35 -0.07296 -0.02959 0.03476
O36 -0.00101 0.00026 0.00043
O37 -0.00382 -0.00132 0.00290
O38 0.00028 0.00008 0.00260
Co1 -0.00168 0.00061 -0.00303
Co2 -0.09691 -0.00297 0.00414
Co3 0.00081 -0.00087 -0.00162
Co4 0.00077 -0.00006 -0.00058
Co5 0.00273 0.00100 -0.00091
Co6 0.00029 0.00002 -0.00194
Co7 0.00029 -0.00046 -0.00084
Co8 0.00040 0.00037 -0.00122
Co9 -0.00036 -0.00057 -0.00129
Co10 0.00034 -0.00025 0.00089
Co11 0.00155 0.01292 0.00079
Co12 0.00051 -0.00027 -0.00100
Co13 0.45154 0.04311 0.01850
Co14 -0.00046 0.00026 0.00160
Co15 -0.00027 0.00026 -0.00064
Co16 -0.00478 -0.01313 -0.01724
Co17 -0.00203 0.00070 0.00077
Co18 0.00086 -0.00568 -0.00264
Co19 -0.00054 0.00005 0.00825
Co20 0.00029 0.00033 -0.00077
Co21 0.00675 0.01583 -0.00120
Co22 -0.00086 -0.00114 0.00044
Co23 -0.00234 -0.00122 -0.00152
Co24 -0.01222 -0.04177 -0.00473
Pb1 -0.00138 -0.00112 0.00083
Pb2 -0.00118 0.00040 -0.00349

Co13 moved by -0.00741 0.01304 -0.00005; energy -168482.923829
O1 -0.02159 0.07345 0.03242
O2 -0.00045 0.00038 -0.00048
O3 -0.05086 0.05562 -0.03438
O4 -0.00039 0.00034 -0.00051
O5 0.00160 -0.00078 -0.00009
O6 0.00079 -0.00269 -0.00070
O7 0.00053 0.00073 0.00024
O8 -0.01419 0.03140 -0.00395
O9 0.00056 -0.00098 -0.00104
O10 -0.00042 -0.00019 0.00040
O11 0.00090 -0.00023 -0.00083
O12 -0.00023 0.00076 -0.00061
O13 -0.00006 0.00065 0.00118
O14 0.00000 0.00060 0.00046
O15 0.00081 -0.00016 0.00054
O16 -0.04919 0.05331 -0.03469
O17 0.00244 -0.00259 0.00133
O18 0.00166 -0.00071 0.00050
O19 0.00055 -0.00134 -0.00023
O20 -0.01724 0.07322 0.03656
O21 0.00064 0.00049 -0.00137
O22 0.00185 0.00055 -0.00038
O23 -0.00064 0.00018 -0.00085
O24 0.00100 0.00035 -0.00092
O25 0.00095 0.00014 0.00285
O26 -0.00053 -0.00023 0.00004
O27 -0.00157 0.00090 -0.00074
O28 -0.00015 0.00041 -0.00074
O29 0.00023 0.00070 -0.00060
O30 0.00010 0.00089 0.00016
O31 -0.00132 0.00029 0.00236
O32 0.00089 -0.00013 -0.00009
O33 0.00040 -0.00004 -0.00159
O34 -0.00072 -0.00028 0.00108
O35 -0.01520 0.02399 0.00219
O36 -0.00097 0.00026 -0.00017
O37 -0.00150 0.00089 0.00023
O38 0.00049 0.00018 0.00246
Co1 -0.00156 0.00059 -0.00263
Co2 -0.04907 -0.01894 0.01116
Co3 0.00126 -0.00001 -0.00109
Co4 0.00077 0.00020 0.00019
Co5 0.00269 0.00102 -0.00037
Co6 -0.00033 -0.00092 -0.00163
Co7 0.00006 -0.00056 -0.00012
Co8 0.00038 0.00038 -0.00033
Co9 0.00013 -0.00080 -0.00016
Co10 0.00063 -0.00036 0.00172
Co11 -0.01102 0.01959 -0.00010
Co12 0.00051 -0.00027 -0.00011
Co13 0.18347 -0.34581 -0.00392
Co14 -0.00056 0.00021 0.00199
Co15 -0.00028 0.00037 -0.00026
Co16 0.01029 -0.01656 0.00039
Co17 -0.00204 0.00063 0.00121
Co18 0.00672 -0.00339 0.00432
Co19 -0.00012 0.00053 -0.00183
Co20 0.00029 0.00032 0.00067
Co21 -0.01355 0.01734 -0.00134
Co22 -0.00091 -0.00043 0.00177
Co23 -0.00233 -0.00121 -0.00087
Co24 0.03741 0.03967 -0.00788
Pb1 -0.00082 -0.00224 0.00187
Pb2 -0.00118 0.00030 -0.00272

Co13 moved by 0.00741 -0.01304 0.00005; energy -168482.923861
O1 0.01880 -0.07978 -0.03788
O2 -0.00046 0.00038 -0.00038
O3 0.04495 -0.05202 0.02867
O4 -0.00035 0.00029 -0.00044
O5 0.00160 -0.00071 -0.00008
O6 -0.00147 0.00266 -0.00010
O7 0.00053 0.00073 0.00041
O8 0.01751 -0.03015 -0.00122
O9 -0.00331 0.00413 0.00056
O10 -0.00044 -0.00020 0.00046
O11 0.00090 -0.00021 -0.00069
O12 -0.00048 -0.00172 -0.00002
O13 -0.00014 0.00049 0.00133
O14 0.00012 0.00017 0.00061
O15 0.00082 -0.00015 0.00071
O16 0.05302 -0.05526 0.03831
O17 -0.00056 0.00221 -0.00335
O18 0.00173 -0.00076 0.00052
O19 0.00057 -0.00135 -0.00007
O20 0.01814 -0.06862 -0.03230
O21 0.00176 -0.00307 0.00020
O22 0.00187 0.00055 -0.00027
O23 -0.00066 0.00015 -0.00062
O24 -0.00019 0.00175 -0.00003
O25 0.00066 -0.00213 -0.00081
O26 -0.00049 -0.00023 0.00028
O27 0.00133 0.00011 0.00260
O28 -0.00009 0.00043 -0.00051
O29 0.00016 0.00068 -0.00035
O30 0.00037 0.00078 0.00032
O31 -0.00128 0.00031 0.00233
O32 0.00123 -0.00050 0.00005
O33 -0.00017 0.00038 -0.00138
O34 -0.00068 -0.00027 0.00141
O35 0.01452 -0.02599 -0.00107
O36 -0.00099 0.00025 -0.00001
O37 -0.00191 -0.00042 0.00055
O38 0.00041 0.00015 0.00248
Co1 -0.00159 0.00059 -0.00273
Co2 0.04875 0.01920 -0.00793
Co3 0.00055 -0.00063 -0.00037
Co4 0.00063 0.00026 -0.00009
Co5 0.00277 0.00098 -0.00053
Co6 -0.00104 0.00088 -0.00178
Co7 -0.00004 -0.00057 -0.00035
Co8 0.00039 0.00038 -0.00059
Co9 0.00078 -0.00061 -0.00132
Co10 0.00066 -0.00044 0.00152
Co11 0.01167 -0.01913 -0.00096
Co12 0.00051 -0.00027 -0.00033
Co13 -0.18572 0.34327 0.00724
Co14 -0.00054 0.00022 0.00189
Co15 -0.00027 0.00034 -0.00036
Co16 -0.01004 0.01698 -0.00116
Co17 -0.00205 0.00067 0.00108
Co18 -0.00418 0.00160 -0.00452
Co19 0.00024 -0.00042 0.00010
Co20 0.00028 0.00032 0.00027
Co21 0.01484 -0.01871 0.00522
Co22 -0.00174 -0.00081 0.00153
Co23 -0.00236 -0.00126 -0.00109
Co24 -0.03820 -0.03520 0.00769
Pb1 -0.00038 -0.00111 0.00032
Pb2 -0.00121 0.00036 -0.00296

Co13 moved by 0.00007 -0.00152 0.01492; energy -168482.924295
O1 -0.00719 0.02777 0.04719
O2 -0.00042 0.00042 -0.00116
O3 0.03443 -0.02773 0.05154
O4 -0.00045 0.00041 -0.00110
O5 0.00158 -0.00128 -0.00038
O6 -0.00043 0.00021 0.00823
O7 0.00052 0.00070 -0.00106
O8 -0.03515 -0.02276 0.05797
O9 -0.00120 0.00132 0.00179
O10 -0.00037 -0.00012 -0.00015
O11 0.00094 -0.00024 -0.00234
O12 -0.00076 -0.00080 -0.00495
O13 -0.00007 0.00084 0.00023
O14 -0.00011 -0.00017 -0.00112
O15 0.00079 -0.00017 -0.00072
O16 0.03609 -0.02719 0.05451
O17 -0.00038 0.00053 0.00391
O18 0.00121 -0.00042 0.00022
O19 0.00053 -0.00127 -0.00148
O20 -0.00052 0.03491 0.05328
O21 0.00003 -0.00019 -0.00474
O22 0.00192 0.00066 -0.00094
O23 -0.00065 0.00015 -0.00238
O24 0.00042 0.00122 -0.00109
O25 0.00051 -0.00137 -0.00135
O26 -0.00056 -0.00026 -0.00148
O27 -0.00006 -0.00040 -0.00116
O28 -0.00008 0.00044 -0.00224
O29 0.00027 0.00066 -0.00127
O30 0.00069 0.00088 -0.00124
O31 -0.00164 0.00002 0.00146
O32 0.00087 -0.00047 -0.00125
O33 -0.00054 0.00104 -0.00307
O34 -0.00025 -0.00030 0.00032
O35 -0.03529 -0.02461 0.05514
O36 -0.00090 0.00022 -0.00140
O37 -0.00018 0.00016 -0.00100
O38 0.00092 0.00040 0.00218
Co1 -0.00132 0.00054 -0.00180
Co2 0.00352 0.01189 -0.02889
Co3 0.00145 -0.00165 0.00115
Co4 0.00059 0.00100 0.00179
Co5 0.00273 0.00107 0.00091
Co6 -0.00022 0.00037 -0.00068
Co7 -0.00065 -0.00100 0.00134
Co8 0.00037 0.00039 0.00148
Co9 -0.00036 0.00054 0.00117
Co10 0.00131 -0.00071 0.00341
Co11 -0.00223 -0.00294 0.00460
Co12 0.00049 -0.00026 0.00176
Co13 -0.01438 0.02416 -0.32856
Co14 -0.00077 0.00011 0.00277
Co15 -0.00029 0.00060 0.00054
Co16 0.01612 0.01290 0.02307
Co17 -0.00204 0.00050 0.00211
Co18 0.00633 0.00458 0.00845
Co19 -0.00610 -0.00339 0.00968
Co20 0.00027 0.00031 0.00361
Co21 -0.00264 -0.00435 0.01381
Co22 -0.00098 -0.00155 0.00374
Co23 -0.00239 -0.00124 0.00048
Co24 0.00952 -0.00377 -0.02963
Pb1 -0.00153 -0.00149 0.00593
Pb2 -0.00124 0.00012 -0.00114

Co13 moved by -0.00007 0.00152 -0.01492; energy -168482.924308
O1 0.00461 -0.03058 -0.04999
O2 -0.00049 0.00033 0.00030
O3 -0.03896 0.03048 -0.05565
O4 -0.00030 0.00023 0.00014
O5 0.00162 -0.00022 0.00023
O6 -0.00036 -0.00018 -0.00887
O7 0.00054 0.00076 0.00172
O8 0.04069 0.02540 -0.06410
O9 -0.00144 0.00186 -0.00240
O10 -0.00048 -0.00026 0.00099
O11 0.00087 -0.00019 0.00083
O12 -0.00002 -0.00019 0.00420
O13 -0.00012 0.00030 0.00223
O14 0.00023 0.00095 0.00219
O15 0.00085 -0.00014 0.00198
O16 -0.03236 0.02535 -0.05150
O17 0.00224 -0.00100 -0.00604
O18 0.00217 -0.00103 0.00082
O19 0.00059 -0.00141 0.00119
O20 0.00087 -0.03154 -0.04978
O21 0.00247 -0.00240 0.00366
O22 0.00180 0.00045 0.00027
O23 -0.00064 0.00017 0.00092
O24 0.00040 0.00089 0.00007
O25 0.00116 -0.00068 0.00329
O26 -0.00045 -0.00021 0.00181
O27 -0.00019 0.00142 0.00290
O28 -0.00016 0.00041 0.00100
O29 0.00012 0.00072 0.00033
O30 -0.00021 0.00077 0.00170
O31 -0.00097 0.00057 0.00318
O32 0.00125 -0.00016 0.00116
O33 0.00077 -0.00070 0.00011
O34 -0.00114 -0.00026 0.00212
O35 0.03208 0.02130 -0.05277
O36 -0.00106 0.00028 0.00123
O37 -0.00318 0.00025 0.00183
O38 -0.00001 -0.00006 0.00278
Co1 -0.00184 0.00065 -0.00357
Co2 -0.00383 -0.01151 0.03190
Co3 0.00039 0.00097 -0.00255
Co4 0.00079 -0.00054 -0.00170
Co5 0.00273 0.00093 -0.00176
Co6 -0.00114 -0.00040 -0.00269
Co7 0.00068 -0.00013 -0.00182
Co8 0.00040 0.00036 -0.00241
Co9 0.00125 -0.00192 -0.00259
Co10 -0.00002 -0.00008 -0.00018
Co11 0.00283 0.00328 -0.00620
Co12 0.00052 -0.00028 -0.00221
Co13 0.01109 -0.02864 0.32851
Co14 -0.00032 0.00032 0.00109
Co15 -0.00026 0.00011 -0.00116
Co16 -0.01543 -0.01209 -0.02347
Co17 -0.00204 0.00080 0.00020
Co18 -0.00378 -0.00648 -0.00851
Co19 0.00603 0.00342 -0.01092
Co20 0.00029 0.00034 -0.00269
Co21 0.00390 0.00305 -0.00941
Co22 -0.00184 0.00034 -0.00038
Co23 -0.00231 -0.00122 -0.00240
Co24 -0.01007 0.00836 0.02913
Pb1 0.00040 -0.00184 -0.00382
Pb2 -0.00115 0.00051 -0.00449

Co14 moved by 0.01500 -0.00001 0.00010; energy -168482.923063
O1 -0.00149 -0.00024 -0.00059
O2 0.07894 0.02136 0.02837
O3 -0.00080 0.00021 -0.00085
O4 0.00636 -0.00198 -0.00105
O5 0.07677 -0.01557 -0.02184
O6 -0.00040 -0.00008 0.00001
O7 0.07450 0.02183 0.02978
O8 0.00132 0.00049 -0.00212
O9 -0.00132 0.00175 0.00028
O10 0.00013 0.00654 0.00022
O11 0.00153 0.00103 0.00271
O12 -0.00035 -0.00061 -0.00015
O13 -0.00027 0.00126 0.00094
O14 0.00004 0.00053 0.00129
O15 -0.00200 -0.00121 -0.00149
O16 -0.00001 -0.00009 0.00047
O17 0.00109 -0.00009 -0.00070
O18 0.05925 -0.00920 0.00657
O19 0.06510 -0.01525 -0.02336
O20 0.00014 0.00032 0.00101
O21 0.00110 -0.00134 -0.00031
O22 -0.00387 0.00257 -0.00082
O23 -0.00054 -0.00352 -0.00190
O24 0.00046 0.00098 -0.00010
O25 0.00096 -0.00110 0.00117
O26 0.00189 0.00070 0.00064
O27 -0.00011 0.00055 0.00112
O28 -0.00339 0.00051 0.00003
O29 0.00024 0.00063 -0.00029
O30 0.00019 0.00076 0.00082
O31 -0.00156 0.00027 0.00247
O32 0.00095 -0.00069 -0.00146
O33 0.00022 0.00015 -0.00074
O34 -0.00075 -0.00029 0.00126
O35 -0.00006 -0.00078 0.00052
O36 0.04361 -0.00518 0.00581
O37 -0.00170 0.00001 0.00096
O38 0.00005 0.00098 0.00083
Co1 0.10322 -0.00072 -0.00070
Co2 -0.00008 0.00017 0.00114
Co3 0.00086 -0.00013 -0.00072
Co4 0.00074 0.00087 -0.00112
Co5 0.00268 0.00036 0.00017
Co6 -0.00080 0.00024 -0.00159
Co7 -0.00118 -0.00056 -0.00046
Co8 0.00027 -0.00018 0.01173
Co9 0.00053 -0.00090 -0.00042
Co10 0.00170 -0.00044 0.00107
Co11 0.00031 0.00016 -0.00120
Co12 -0.00151 -0.01541 0.00192
Co13 -0.00115 -0.00171 0.00080
Co14 -0.49350 -0.04491 -0.00468
Co15 0.00976 0.05294 -0.01353
Co16 0.00014 0.00026 -0.00113
Co17 -0.01646 -0.01694 -0.00335
Co18 0.00127 -0.00082 -0.00050
Co19 0.00008 0.00009 -0.00114
Co20 0.00639 0.01589 -0.02010
Co21 0.00089 -0.00064 0.00150
Co22 -0.00123 -0.00076 0.00074
Co23 -0.00820 -0.00280 0.01383
Co24 -0.00052 0.00223 -0.00047
Pb1 -0.00063 -0.00166 0.00021
Pb2 0.00027 0.00914 -0.01150

Co14 moved by -0.01500 0.00001 -0.00010; energy -168482.923092
O1 -0.00127 -0.00020 -0.00095
O2 -0.08576 -0.02426 -0.03334
O3 -0.00052 0.00039 -0.00124
O4 -0.00718 0.00264 0.00018
O5 -0.06772 0.01150 0.01780
O6 -0.00037 -0.00006 -0.00063
O7 -0.06785 -0.01692 -0.02537
O8 0.00110 0.00040 -0.00211
O9 -0.00139 0.00142 -0.00088
O10 -0.00099 -0.00693 0.00072
O11 0.00029 -0.00147 -0.00432
O12 -0.00041 -0.00037 -0.00053
O13 0.00005 -0.00017 0.00151
O14 0.00007 0.00022 -0.00033
O15 0.00359 0.00116 0.00247
O16 -0.00015 -0.00012 -0.00022
O17 0.00078 -0.00029 -0.00133
O18 -0.05619 0.00744 -0.00525
O19 -0.06969 0.01496 0.02765
O20 0.00005 0.00017 0.00032
O21 0.00142 -0.00123 -0.00095
O22 0.00757 -0.00138 0.00022
O23 -0.00078 0.00382 0.00032
O24 0.00038 0.00113 -0.00091
O25 0.00069 -0.00096 0.00074
O26 -0.00292 -0.00116 -0.00045
O27 -0.00017 0.00053 0.00062
O28 0.00310 0.00034 -0.00136
O29 0.00016 0.00075 -0.00070
O30 0.00030 0.00090 -0.00043
O31 -0.00100 0.00037 0.00216
O32 0.00118 0.00006 0.00140
O33 0.00001 0.00020 -0.00237
O34 -0.00069 -0.00023 0.00118
O35 0.00007 -0.00069 -0.00012
O36 -0.04559 0.00555 -0.00582
O37 -0.00181 0.00042 -0.00019
O38 0.00079 -0.00092 0.00446
Co1 -0.10617 0.00196 -0.00470
Co2 -0.00027 0.00039 0.00165
Co3 0.00094 -0.00055 -0.00071
Co4 0.00067 -0.00035 0.00135
Co5 0.00280 0.00164 -0.00116
Co6 -0.00054 -0.00025 -0.00178
Co7 0.00114 -0.00061 0.00010
Co8 0.00054 0.00094 -0.01247
Co9 0.00035 -0.00051 -0.00102
Co10 -0.00036 -0.00038 0.00230
Co11 0.00018 0.00012 -0.00035
Co12 0.00242 0.01482 -0.00228
Co13 -0.00098 -0.00158 0.00124
Co14 0.49280 0.04607 0.00809
Co15 -0.01024 -0.05222 0.01290
Co16 0.00022 0.00031 0.00039
Co17 0.01258 0.01825 0.00545
Co18 0.00130 -0.00086 0.00046
Co19 0.00010 0.00003 -0.00016
Co20 -0.00579 -0.01514 0.02147
Co21 0.00081 -0.00073 0.00299
Co22 -0.00148 -0.00047 0.00275
Co23 0.00347 0.00031 -0.01598
Co24 -0.00033 0.00199 -0.00001
Pb1 -0.00059 -0.00168 0.00213
Pb2 -0.00264 -0.00857 0.00541

Co14 moved by -0.00741 0.01304 -0.00005; energy -168482.923544
O1 -0.00136 -0.00022 -0.00078
O2 -0.02243 0.04062 -0.00278
O3 -0.00064 0.00031 -0.00106
O4 -0.00240 0.00026 -0.00056
O5 -0.04948 0.05971 0.02034
O6 -0.00037 -0.00007 -0.00035
O7 -0.02034 0.03657 -0.00224
O8 0.00120 0.00044 -0.00212
O9 -0.00137 0.00156 -0.00037
O10 0.00136 -0.00051 0.00119
O11 0.00171 -0.00153 -0.00073
O12 -0.00039 -0.00051 -0.00027
O13 0.00044 -0.00085 0.00171
O14 0.00000 0.00040 0.00026
O15 0.00136 -0.00052 -0.00004
O16 -0.00008 -0.00011 0.00010
O17 0.00092 -0.00020 -0.00105
O18 -0.02542 0.09879 -0.03414
O19 -0.05079 0.05321 0.02860
O20 0.00010 0.00023 0.00066
O21 0.00128 -0.00128 -0.00067
O22 0.00575 -0.00796 0.00364
O23 -0.00229 0.00044 0.00092
O24 0.00026 0.00105 -0.00046
O25 0.00075 -0.00086 0.00096
O26 -0.00099 0.00062 0.00001
O27 -0.00026 0.00060 0.00089
O28 0.00009 0.00225 -0.00271
O29 0.00003 0.00082 -0.00056
O30 0.00022 0.00082 0.00012
O31 -0.00042 0.00087 0.00218
O32 0.00137 -0.00024 0.00064
O33 0.00009 0.00031 -0.00157
O34 -0.00094 0.00044 0.00076
O35 0.00000 -0.00073 0.00018
O36 -0.02126 0.07252 -0.02648
O37 -0.00177 0.00025 0.00029
O38 0.00045 -0.00137 0.00336
Co1 -0.05127 -0.01722 -0.01684
Co2 -0.00019 0.00029 0.00142
Co3 0.00100 -0.00024 -0.00104
Co4 0.00111 0.00061 0.00086
Co5 0.00159 0.00055 -0.00297
Co6 -0.00057 -0.00067 -0.00196
Co7 0.00048 -0.00174 -0.00009
Co8 -0.00036 0.00141 0.00019
Co9 0.00053 -0.00050 -0.00128
Co10 0.00036 -0.00061 0.00114
Co11 0.00022 0.00015 -0.00078
Co12 -0.01259 0.02145 0.00013
Co13 -0.00106 -0.00164 0.00103
Co14 0.20294 -0.38143 0.02095
Co15 0.03929 0.03672 0.01394
Co16 0.00019 0.00030 -0.00032
Co17 -0.01375 0.01657 0.00167
Co18 0.00129 -0.00084 0.00004
Co19 0.00010 0.00002 -0.00057
Co20 0.01083 -0.01739 0.00041
Co21 0.00085 -0.00069 0.00235
Co22 -0.00132 -0.00061 0.00188
Co23 0.00130 -0.00024 -0.00180
Co24 -0.00042 0.00210 -0.00022
Pb1 -0.00063 -0.00162 0.00134
Pb2 0.00575 -0.01089 -0.00733

Co14 moved by 0.00741 -0.01304 0.00005; energy -168482.923533
O1 -0.00139 -0.00023 -0.00075
O2 0.02125 -0.03997 0.00143
O3 -0.00068 0.00029 -0.00102
O4 0.00173 0.00038 -0.00028
O5 0.05757 -0.06415 -0.02389
O6 -0.00039 -0.00007 -0.00026
O7 0.02162 -0.03496 0.00332
O8 0.00122 0.00045 -0.00212
O9 -0.00134 0.00161 -0.00022
O10 -0.00220 0.00013 -0.00022
O11 0.00012 0.00110 -0.00087
O12 -0.00037 -0.00047 -0.00039
O13 -0.00065 0.00193 0.00075
O14 0.00011 0.00035 0.00070
O15 0.00016 0.00018 0.00128
O16 -0.00008 -0.00011 0.00016
O17 0.00095 -0.00018 -0.00098
O18 0.02868 -0.09252 0.03070
O19 0.04727 -0.05343 -0.02568
O20 0.00010 0.00026 0.00069
O21 0.00123 -0.00128 -0.00059
O22 -0.00203 0.00912 -0.00420
O23 0.00096 -0.00011 -0.00241
O24 0.00058 0.00106 -0.00054
O25 0.00089 -0.00120 0.00096
O26 -0.00006 -0.00112 0.00015
O27 -0.00001 0.00048 0.00086
O28 -0.00033 -0.00144 0.00140
O29 0.00037 0.00057 -0.00043
O30 0.00026 0.00084 0.00027
O31 -0.00212 -0.00024 0.00243
O32 0.00075 -0.00038 -0.00066
O33 0.00013 0.00004 -0.00154
O34 -0.00052 -0.00095 0.00165
O35 0.00000 -0.00075 0.00024
O36 0.01901 -0.07786 0.03001
O37 -0.00174 0.00019 0.00048
O38 0.00055 0.00170 0.00173
Co1 0.04825 0.01836 0.01157
Co2 -0.00016 0.00026 0.00137
Co3 0.00081 -0.00044 -0.00039
Co4 0.00028 -0.00007 -0.00063
Co5 0.00387 0.00146 0.00197
Co6 -0.00077 0.00066 -0.00142
Co7 -0.00052 0.00056 -0.00026
Co8 0.00117 -0.00059 -0.00107
Co9 0.00035 -0.00089 -0.00018
Co10 0.00097 -0.00023 0.00223
Co11 0.00026 0.00013 -0.00078
Co12 0.01334 -0.02207 -0.00001
Co13 -0.00108 -0.00165 0.00100
Co14 -0.20446 0.38002 -0.01582
Co15 -0.03977 -0.03585 -0.01447
Co16 0.00018 0.00027 -0.00045
Co17 0.01005 -0.01499 0.00016
Co18 0.00128 -0.00084 -0.00009
Co19 0.00007 0.00010 -0.00074
Co20 -0.01009 0.01811 0.00071
Co21 0.00086 -0.00068 0.00214
Co22 -0.00138 -0.00062 0.00161
Co23 -0.00608 -0.00225 -0.00026
Co24 -0.00044 0.00213 -0.00026
Pb1 -0.00059 -0.00172 0.00100
Pb2 -0.00794 0.01152 0.00093

Co14 moved by 0.00007 -0.00152 0.01492; energy -168482.923460
O1 -0.00101 -0.00018 -0.00146
O2 0.02939 0.01155 0.07579
O3 -0.00017 0.00066 -0.00175
O4 -0.00216 -0.00296 -0.00489
O5 -0.01826 0.00707 0.05939
O6 -0.00031 -0.00002 -0.00160
O7 0.03738 0.01655 0.08238
O8 0.00083 0.00030 -0.00209
O9 -0.00141 0.00105 -0.00233
O10 -0.00354 -0.00003 -0.00470
O11 0.00027 -0.00053 -0.00309
O12 -0.00042 -0.00057 -0.00190
O13 -0.00002 0.00294 0.00077
O14 -0.00011 0.00014 -0.00172
O15 0.00067 0.00012 0.01073
O16 -0.00034 -0.00019 -0.00130
O17 0.00033 -0.00054 -0.00221
O18 0.00543 -0.04989 0.07383
O19 -0.02536 0.00995 0.06838
O20 -0.00013 0.00002 -0.00077
O21 0.00171 -0.00109 -0.00172
O22 0.00356 -0.00153 -0.00460
O23 0.00045 0.00040 -0.00276
O24 0.00049 0.00119 -0.00223
O25 0.00081 -0.00099 -0.00055
O26 -0.00025 -0.00029 -0.00474
O27 -0.00017 0.00047 -0.00068
O28 0.00064 0.00086 -0.00239
O29 0.00039 0.00082 -0.00141
O30 0.00036 0.00079 -0.00180
O31 -0.00280 -0.00070 0.00110
O32 0.00067 -0.00030 -0.00239
O33 0.00020 0.00005 -0.00418
O34 0.00067 -0.00167 0.00077
O35 0.00024 -0.00061 -0.00106
O36 0.00128 -0.04212 0.07556
O37 -0.00185 0.00086 -0.00153
O38 -0.00251 -0.00150 0.00639
Co1 -0.00110 -0.01237 -0.04045
Co2 -0.00051 0.00074 0.00238
Co3 0.00106 -0.00039 0.00103
Co4 0.00005 0.00155 0.00280
Co5 0.00186 -0.00074 0.00458
Co6 -0.00061 0.00008 0.00010
Co7 -0.00044 -0.00094 0.00167
Co8 0.00595 0.00376 0.00745
Co9 0.00042 -0.00055 0.00109
Co10 0.00133 -0.00163 0.00444
Co11 0.00001 0.00003 0.00112
Co12 0.00782 0.00186 0.00383
Co13 -0.00073 -0.00139 0.00191
Co14 -0.00082 0.06474 -0.44209
Co15 -0.01890 0.00066 -0.03894
Co16 0.00030 0.00031 0.00292
Co17 0.01041 0.00716 0.01495
Co18 0.00134 -0.00089 0.00173
Co19 0.00015 0.00010 0.00125
Co20 -0.02364 -0.01135 0.02745
Co21 0.00071 -0.00087 0.00488
Co22 -0.00187 -0.00005 0.00523
Co23 0.00312 0.00154 0.01260
Co24 -0.00006 0.00162 0.00068
Pb1 -0.00056 -0.00183 0.00457
Pb2 -0.01021 -0.00124 0.01956

Co14 moved by -0.00007 0.00152 -0.01492; energy -168482.923379
O1 -0.00175 -0.00027 -0.00011
O2 -0.03314 -0.01231 -0.07877
O3 -0.00114 -0.00005 -0.00036
O4 0.00156 0.00366 0.00409
O5 0.02398 -0.01009 -0.06145
O6 -0.00044 -0.00012 0.00094
O7 -0.03328 -0.01343 -0.07945
O8 0.00159 0.00059 -0.00214
O9 -0.00129 0.00212 0.00172
O10 0.00277 -0.00040 0.00570
O11 0.00155 0.00010 0.00149
O12 -0.00034 -0.00041 0.00117
O13 -0.00019 -0.00185 0.00165
O14 0.00022 0.00062 0.00269
O15 0.00092 -0.00051 -0.00936
O16 0.00018 -0.00003 0.00150
O17 0.00152 0.00015 0.00015
O18 -0.00236 0.05349 -0.07556
O19 0.02322 -0.01128 -0.06593
O20 0.00032 0.00047 0.00206
O21 0.00080 -0.00147 0.00046
O22 0.00023 0.00274 0.00385
O23 -0.00176 -0.00005 0.00126
O24 0.00036 0.00093 0.00116
O25 0.00083 -0.00108 0.00241
O26 -0.00072 -0.00015 0.00490
O27 -0.00011 0.00060 0.00236
O28 -0.00086 -0.00004 0.00110
O29 0.00001 0.00057 0.00042
O30 0.00013 0.00088 0.00219
O31 0.00024 0.00132 0.00351
O32 0.00146 -0.00031 0.00234
O33 0.00002 0.00031 0.00108
O34 -0.00213 0.00112 0.00161
O35 -0.00024 -0.00087 0.00142
O36 -0.00373 0.03753 -0.07158
O37 -0.00165 -0.00043 0.00230
O38 0.00338 0.00187 -0.00124
Co1 -0.00200 0.01356 0.03495
Co2 0.00016 -0.00016 0.00044
Co3 0.00075 -0.00031 -0.00241
Co4 0.00133 -0.00102 -0.00258
Co5 0.00362 0.00280 -0.00554
Co6 -0.00072 -0.00006 -0.00343
Co7 0.00043 -0.00021 -0.00207
Co8 -0.00496 -0.00286 -0.00819
Co9 0.00046 -0.00083 -0.00250
Co10 0.00000 0.00079 -0.00109
Co11 0.00046 0.00025 -0.00260
Co12 -0.00685 -0.00247 -0.00412
Co13 -0.00140 -0.00189 0.00016
Co14 0.00101 -0.06420 0.44409
Co15 0.01847 0.00008 0.03822
Co16 0.00006 0.00026 -0.00355
Co17 -0.01428 -0.00568 -0.01301
Co18 0.00123 -0.00079 -0.00175
Co19 0.00003 0.00002 -0.00248
Co20 0.02353 0.01159 -0.02584
Co21 0.00099 -0.00051 -0.00036
Co22 -0.00084 -0.00118 -0.00175
Co23 -0.00828 -0.00418 -0.01487
Co24 -0.00078 0.00258 -0.00113
Pb1 -0.00065 -0.00151 -0.00225
Pb2 0.00812 0.00198 -0.02593

Co15 moved by 0.01500 -0.00001 0.00010; energy -168482.923394
O1 -0.00138 -0.00022 -0.00076
O2 0.04168 0.00111 -0.00223
O3 -0.00066 0.00029 -0.00104
O4 -0.00160 -0.00259 0.00060
O5 0.00091 -0.00090 -0.00018
O6 -0.00038 -0.00007 -0.00028
O7 0.04051 -0.00016 -0.00057
O8 0.00121 0.00044 -0.00212
O9 -0.00136 0.00158 -0.00029
O10 -0.00991 0.00032 0.00177
O11 -0.00058 -0.00024 -0.00069
O12 -0.00027 -0.00041 -0.00033
O13 -0.00085 0.00021 0.00144
O14 0.00012 0.00042 0.00053
O15 0.08236 -0.02267 -0.03082
O16 -0.00008 -0.00011 0.00014
O17 0.00094 -0.00019 -0.00100
O18 0.08560 0.01491 0.02409
O19 -0.00081 -0.00102 0.00003
O20 0.00010 0.00025 0.00069
O21 0.00127 -0.00128 -0.00066
O22 0.00073 0.00392 -0.00122
O23 0.00047 0.00004 -0.00079
O24 0.00045 0.00100 -0.00042
O25 0.00098 -0.00116 0.00092
O26 0.00102 -0.00137 -0.00183
O27 -0.00024 0.00056 0.00094
O28 0.00100 0.00155 0.00111
O29 0.00039 0.00076 -0.00045
O30 0.00028 0.00084 0.00028
O31 -0.00173 0.00028 0.00198
O32 0.00057 -0.00027 0.00012
O33 0.00015 0.00019 -0.00171
O34 -0.00182 -0.00006 0.00179
O35 0.00001 -0.00074 0.00022
O36 0.08176 0.02397 0.03391
O37 -0.00176 0.00022 0.00038
O38 0.09903 -0.02408 -0.02832
Co1 0.00928 -0.05175 0.01079
Co2 -0.00017 0.00026 0.00138
Co3 0.00033 -0.00028 -0.00079
Co4 -0.00049 0.00037 0.00013
Co5 0.00392 0.00159 -0.00112
Co6 -0.00064 0.00026 -0.00200
Co7 -0.00001 -0.00012 -0.00084
Co8 0.00130 0.00027 -0.00044
Co9 0.00053 -0.00102 -0.00079
Co10 0.00073 -0.00092 0.00235
Co11 0.00026 0.00014 -0.00082
Co12 0.02730 -0.00010 -0.00024
Co13 -0.00107 -0.00165 0.00100
Co14 0.00943 0.05135 -0.01189
Co15 -0.45108 0.00858 0.00766
Co16 0.00016 0.00027 -0.00043
Co17 0.02153 0.00110 0.00121
Co18 0.00129 -0.00084 -0.00003
Co19 0.00006 0.00008 -0.00067
Co20 -0.01995 0.00070 0.00080
Co21 0.00085 -0.00068 0.00224
Co22 -0.00139 -0.00061 0.00177
Co23 -0.00502 -0.00218 -0.00077
Co24 -0.00044 0.00213 -0.00026
Pb1 -0.00055 -0.00169 0.00118
Pb2 -0.01419 -0.00063 -0.00465

Co15 moved by -0.01500 0.00001 -0.00010; energy -168482.923405
O1 -0.00138 -0.00022 -0.00078
O2 -0.04249 0.00031 0.00040
O3 -0.00066 0.00030 -0.00104
O4 0.00086 0.00323 -0.00146
O5 0.00226 -0.00066 0.00013
O6 -0.00038 -0.00008 -0.00033
O7 -0.03945 0.00099 0.00154
O8 0.00121 0.00044 -0.00212
O9 -0.00135 0.00158 -0.00030
O10 0.00911 -0.00052 -0.00089
O11 0.00238 -0.00023 -0.00092
O12 -0.00050 -0.00057 -0.00034
O13 0.00065 0.00088 0.00102
O14 0.00000 0.00033 0.00043
O15 -0.08606 0.02590 0.03615
O16 -0.00007 -0.00010 0.00012
O17 0.00093 -0.00019 -0.00102
O18 -0.08755 -0.01944 -0.02663
O19 0.00195 -0.00154 -0.00035
O20 0.00009 0.00025 0.00066
O21 0.00124 -0.00129 -0.00060
O22 0.00306 -0.00279 0.00064
O23 -0.00176 0.00034 -0.00083
O24 0.00039 0.00112 -0.00058
O25 0.00066 -0.00091 0.00100
O26 -0.00206 0.00093 0.00211
O27 -0.00002 0.00051 0.00081
O28 -0.00120 -0.00067 -0.00239
O29 0.00001 0.00061 -0.00054
O30 0.00020 0.00083 0.00011
O31 -0.00081 0.00034 0.00265
O32 0.00156 -0.00035 -0.00018
O33 0.00008 0.00017 -0.00140
O34 0.00039 -0.00047 0.00064
O35 -0.00001 -0.00074 0.00020
O36 -0.07891 -0.02037 -0.03065
O37 -0.00175 0.00022 0.00039
O38 -0.09125 0.02065 0.02884
Co1 -0.01238 0.05283 -0.01607
Co2 -0.00017 0.00029 0.00141
Co3 0.00147 -0.00040 -0.00063
Co4 0.00189 0.00015 0.00009
Co5 0.00152 0.00041 0.00016
Co6 -0.00071 -0.00027 -0.00138
Co7 -0.00003 -0.00103 0.00049
Co8 -0.00049 0.00042 -0.00046
Co9 0.00035 -0.00037 -0.00066
Co10 0.00062 0.00011 0.00103
Co11 0.00023 0.00015 -0.00074
Co12 -0.02620 -0.00019 0.00040
Co13 -0.00107 -0.00164 0.00103
Co14 -0.01058 -0.05103 0.01585
Co15 0.44940 -0.00713 -0.00698
Co16 0.00020 0.00029 -0.00035
Co17 -0.02575 -0.00039 0.00072
Co18 0.00129 -0.00083 -0.00002
Co19 0.00012 0.00004 -0.00065
Co20 0.02042 -0.00025 0.00031
Co21 0.00085 -0.00069 0.00224
Co22 -0.00131 -0.00062 0.00172
Co23 0.00028 -0.00027 -0.00114
Co24 -0.00042 0.00210 -0.00023
Pb1 -0.00068 -0.00165 0.00115
Pb2 0.01182 0.00113 -0.00180

Co15 moved by -0.00741 0.01304 -0.00005; energy -168482.923033
O1 -0.00128 -0.00021 -0.00095
O2 -0.02189 0.07106 -0.02138
O3 -0.00053 0.00039 -0.00123
O4 -0.00503 0.00622 -0.00237
O5 0.00206 -0.00116 0.00163
O6 -0.00037 -0.00007 -0.00063
O7 -0.01957 0.06075 -0.01902
O8 0.00111 0.00040 -0.00211
O9 -0.00137 0.00143 -0.00084
O10 0.00416 -0.00810 -0.00149
O11 0.00169 0.00119 -0.00439
O12 -0.00041 -0.00044 -0.00059
O13 0.00008 0.00090 0.00084
O14 0.00005 0.00018 -0.00017
O15 -0.05803 0.06284 0.03293
O16 -0.00015 -0.00012 -0.00022
O17 0.00078 -0.00028 -0.00132
O18 -0.03115 0.04214 -0.00162
O19 0.00149 -0.00481 0.00160
O20 0.00004 0.00019 0.00032
O21 0.00139 -0.00123 -0.00091
O22 0.00747 0.00287 -0.00132
O23 -0.00127 0.00295 -0.00122
O24 0.00047 0.00112 -0.00095
O25 0.00063 -0.00109 0.00070
O26 -0.00372 -0.00207 0.00132
O27 -0.00005 0.00052 0.00050
O28 0.00195 -0.00253 -0.00132
O29 0.00021 0.00068 -0.00070
O30 0.00029 0.00092 -0.00049
O31 -0.00141 -0.00002 0.00256
O32 0.00145 0.00001 0.00075
O33 -0.00001 0.00011 -0.00228
O34 -0.00004 -0.00055 0.00099
O35 0.00006 -0.00070 -0.00012
O36 -0.02577 0.03594 -0.00004
O37 -0.00178 0.00040 -0.00012
O38 -0.05725 0.06778 0.02600
Co1 -0.05311 0.08866 -0.00324
Co2 -0.00026 0.00039 0.00165
Co3 0.00121 -0.00055 -0.00042
Co4 0.00137 -0.00089 0.00037
Co5 0.00268 0.00182 0.00115
Co6 -0.00061 -0.00010 -0.00124
Co7 0.00052 -0.00018 0.00102
Co8 -0.00030 0.00029 -0.01303
Co9 0.00027 -0.00050 -0.00047
Co10 0.00004 0.00052 0.00221
Co11 0.00018 0.00012 -0.00032
Co12 -0.01290 -0.01057 -0.00203
Co13 -0.00098 -0.00158 0.00124
Co14 0.04020 0.03714 0.01515
Co15 0.22852 -0.44545 -0.03847
Co16 0.00023 0.00030 0.00040
Co17 -0.01506 -0.02275 0.00734
Co18 0.00130 -0.00085 0.00043
Co19 0.00011 0.00005 -0.00020
Co20 0.01021 0.01369 0.02271
Co21 0.00082 -0.00073 0.00293
Co22 -0.00147 -0.00044 0.00265
Co23 -0.00098 -0.00078 -0.01721
Co24 -0.00033 0.00199 -0.00001
Pb1 -0.00065 -0.00174 0.00200
Pb2 0.00479 0.00445 0.01302

Co15 moved by 0.00741 -0.01304 0.00005; energy -168482.923006
O1 -0.00148 -0.00023 -0.00059
O2 0.02099 -0.06389 0.01697
O3 -0.00079 0.00020 -0.00086
O4 0.00424 -0.00551 0.00150
O5 0.00117 -0.00030 -0.00164
O6 -0.00039 -0.00008 0.00002
O7 0.02091 -0.06615 0.02292
O8 0.00131 0.00048 -0.00212
O9 -0.00134 0.00173 0.00024
O10 -0.00505 0.00784 0.00241
O11 0.00013 -0.00163 0.00275
O12 -0.00035 -0.00055 -0.00007
O13 -0.00028 0.00022 0.00163
O14 0.00007 0.00057 0.00113
O15 0.05446 -0.05912 -0.02701
O16 -0.00001 -0.00010 0.00048
O17 0.00109 -0.00010 -0.00071
O18 0.03463 -0.04338 0.00270
O19 -0.00044 0.00213 -0.00197
O20 0.00015 0.00031 0.00103
O21 0.00113 -0.00134 -0.00035
O22 -0.00383 -0.00176 0.00073
O23 -0.00004 -0.00263 -0.00037
O24 0.00037 0.00100 -0.00005
O25 0.00102 -0.00097 0.00123
O26 0.00272 0.00164 -0.00108
O27 -0.00022 0.00055 0.00125
O28 -0.00220 0.00342 -0.00002
O29 0.00019 0.00070 -0.00030
O30 0.00020 0.00074 0.00088
O31 -0.00117 0.00064 0.00209
O32 0.00068 -0.00064 -0.00081
O33 0.00024 0.00025 -0.00083
O34 -0.00137 0.00000 0.00149
O35 -0.00006 -0.00078 0.00053
O36 0.02401 -0.03534 0.00004
O37 -0.00172 0.00003 0.00089
O38 0.06391 -0.07183 -0.02518
Co1 0.04992 -0.08754 -0.00220
Co2 -0.00008 0.00016 0.00114
Co3 0.00059 -0.00013 -0.00102
Co4 0.00004 0.00141 -0.00015
Co5 0.00277 0.00017 -0.00210
Co6 -0.00074 0.00008 -0.00214
Co7 -0.00056 -0.00099 -0.00136
Co8 0.00110 0.00042 0.01227
Co9 0.00062 -0.00089 -0.00099
Co10 0.00130 -0.00133 0.00115
Co11 0.00030 0.00017 -0.00124
Co12 0.01387 0.01010 0.00174
Co13 -0.00115 -0.00171 0.00079
Co14 -0.04129 -0.03680 -0.01130
Co15 -0.23010 0.44654 0.03758
Co16 0.00014 0.00026 -0.00117
Co17 0.01121 0.02404 -0.00525
Co18 0.00127 -0.00082 -0.00048
Co19 0.00007 0.00007 -0.00111
Co20 -0.00969 -0.01307 -0.02134
Co21 0.00088 -0.00064 0.00155
Co22 -0.00124 -0.00080 0.00085
Co23 -0.00369 -0.00162 0.01513
Co24 -0.00052 0.00224 -0.00048
Pb1 -0.00057 -0.00159 0.00033
Pb2 -0.00727 -0.00390 -0.01916

Co15 moved by 0.00007 -0.00152 0.01492; energy -168482.923415
O1 -0.00102 -0.00018 -0.00143
O2 -0.00105 -0.03270 0.06796
O3 -0.00020 0.00065 -0.00172
O4 -0.00021 -0.00022 -0.00654
O5 0.00220 0.00342 0.00252
O6 -0.00031 -0.00002 -0.00157
O7 -0.00033 -0.05000 0.08420
O8 0.00084 0.00031 -0.00209
O9 -0.00140 0.00107 -0.00224
O10 -0.00165 0.00089 -0.00427
O11 0.00092 0.00019 -0.00238
O12 -0.00036 -0.00059 -0.00187
O13 -0.00003 0.00325 0.00015
O14 -0.00013 0.00008 -0.00153
O15 -0.03272 0.01318 0.07708
O16 -0.00033 -0.00019 -0.00124
O17 0.00035 -0.00053 -0.00216
O18 0.02970 0.01019 0.06347
O19 0.00047 -0.00121 0.00980
O20 -0.00013 0.00003 -0.00071
O21 0.00167 -0.00110 -0.00167
O22 0.00136 -0.00099 -0.00586
O23 -0.00069 -0.00039 -0.00572
O24 0.00050 0.00117 -0.00212
O25 0.00082 -0.00103 -0.00057
O26 -0.00003 -0.00094 -0.00163
O27 -0.00016 0.00050 -0.00078
O28 -0.00071 -0.00011 -0.00250
O29 0.00037 0.00053 -0.00142
O30 0.00031 0.00086 -0.00182
O31 -0.00264 -0.00076 0.00118
O32 0.00100 -0.00030 -0.00276
O33 0.00031 0.00013 -0.00402
O34 0.00045 -0.00164 0.00016
O35 0.00024 -0.00061 -0.00101
O36 0.03165 0.01600 0.07495
O37 -0.00183 0.00083 -0.00143
O38 -0.03205 0.01162 0.07027
Co1 0.01634 0.00203 -0.04088
Co2 -0.00049 0.00072 0.00234
Co3 0.00094 -0.00026 0.00121
Co4 0.00080 0.00098 0.00197
Co5 0.00236 0.00047 0.00508
Co6 -0.00052 0.00005 0.00039
Co7 -0.00160 -0.00078 0.00233
Co8 0.00050 -0.00638 0.00908
Co9 0.00024 -0.00062 0.00138
Co10 0.00222 -0.00034 0.00425
Co11 0.00002 0.00004 0.00105
Co12 0.00071 -0.00597 0.00460
Co13 -0.00074 -0.00140 0.00188
Co14 -0.01871 0.00195 -0.03659
Co15 0.00715 0.01225 -0.45083
Co16 0.00032 0.00031 0.00283
Co17 -0.00146 -0.00959 0.01520
Co18 0.00133 -0.00089 0.00166
Co19 0.00013 0.00009 0.00120
Co20 0.00044 0.02605 0.02540
Co21 0.00071 -0.00086 0.00476
Co22 -0.00184 -0.00004 0.00508
Co23 -0.00249 -0.00717 0.01432
Co24 -0.00007 0.00164 0.00065
Pb1 -0.00061 -0.00186 0.00441
Pb2 -0.00084 0.01813 0.02858

Co15 moved by -0.00007 0.00152 -0.01492; energy -168482.923399
O1 -0.00173 -0.00026 -0.00013
O2 0.00017 0.03807 -0.07211
O3 -0.00112 -0.00004 -0.00038
O4 -0.00062 0.00086 0.00572
O5 0.00100 -0.00488 -0.00251
O6 -0.00045 -0.00012 0.00091
O7 0.00139 0.04652 -0.08070
O8 0.00158 0.00058 -0.00215
O9 -0.00130 0.00210 0.00164
O10 0.00080 -0.00117 0.00501
O11 0.00088 -0.00065 0.00079
O12 -0.00041 -0.00038 0.00115
O13 -0.00017 -0.00216 0.00230
O14 0.00024 0.00068 0.00251
O15 0.03131 -0.01146 -0.07294
O16 0.00018 -0.00004 0.00146
O17 0.00150 0.00014 0.00011
O18 -0.02920 -0.01313 -0.06446
O19 0.00063 -0.00142 -0.01005
O20 0.00032 0.00046 0.00202
O21 0.00083 -0.00146 0.00042
O22 0.00240 0.00211 0.00534
O23 -0.00060 0.00066 0.00409
O24 0.00034 0.00094 0.00107
O25 0.00082 -0.00103 0.00244
O26 -0.00101 0.00048 0.00193
O27 -0.00010 0.00057 0.00247
O28 0.00049 0.00097 0.00123
O29 0.00002 0.00084 0.00043
O30 0.00017 0.00081 0.00222
O31 0.00008 0.00138 0.00342
O32 0.00112 -0.00033 0.00267
O33 -0.00008 0.00023 0.00093
O34 -0.00188 0.00112 0.00224
O35 -0.00023 -0.00087 0.00139
O36 -0.03054 -0.01328 -0.07222
O37 -0.00167 -0.00040 0.00220
O38 0.03592 -0.01250 -0.06712
Co1 -0.01951 -0.00100 0.03536
Co2 0.00014 -0.00015 0.00047
Co3 0.00086 -0.00043 -0.00260
Co4 0.00061 -0.00048 -0.00178
Co5 0.00309 0.00146 -0.00602
Co6 -0.00083 -0.00005 -0.00372
Co7 0.00155 -0.00037 -0.00269
Co8 0.00027 0.00685 -0.00980
Co9 0.00064 -0.00077 -0.00280
Co10 -0.00086 -0.00046 -0.00090
Co11 0.00046 0.00025 -0.00255
Co12 0.00033 0.00557 -0.00492
Co13 -0.00139 -0.00188 0.00018
Co14 0.01763 -0.00162 0.04028
Co15 -0.00785 -0.01260 0.44940
Co16 0.00005 0.00026 -0.00349
Co17 -0.00262 0.01045 -0.01313
Co18 0.00124 -0.00079 -0.00168
Co19 0.00004 0.00003 -0.00245
Co20 0.00011 -0.02471 -0.02392
Co21 0.00098 -0.00052 -0.00025
Co22 -0.00087 -0.00120 -0.00160
Co23 -0.00217 0.00504 -0.01643
Co24 -0.00077 0.00257 -0.00110
Pb1 -0.00061 -0.00148 -0.00209
Pb2 -0.00156 -0.01797 -0.03508

Co16 moved by 0.01500 -0.00001 0.00010; energy -168482.923354
O1 -0.00107 -0.00354 0.00302
O2 -0.00047 0.00039 -0.00059
O3 -0.00301 -0.00031 0.00071
O4 -0.00062 0.00018 -0.00041
O5 0.00163 -0.00084 -0.00015
O6 0.09471 0.02847 -0.03764
O7 0.00054 0.00073 0.00002
O8 0.00315 0.00002 -0.00080
O9 -0.00078 0.00097 -0.00094
O10 -0.00075 -0.00004 0.00019
O11 0.00091 -0.00022 -0.00108
O12 0.08130 0.02090 -0.02958
O13 -0.00295 0.00115 0.00114
O14 0.00005 0.00042 0.00020
O15 0.00081 -0.00015 0.00034
O16 0.04026 0.00033 0.00047
O17 0.00272 0.00213 -0.00182
O18 0.00156 -0.00063 0.00045
O19 0.00056 -0.00133 -0.00044
O20 0.07876 -0.02451 0.02860
O21 0.00143 -0.00121 -0.00061
O22 0.00170 0.00067 -0.00053
O23 -0.00064 0.00018 -0.00110
O24 -0.00440 0.00105 -0.00124
O25 0.08814 -0.02443 0.03580
O26 -0.00052 -0.00025 -0.00020
O27 0.04236 0.00259 0.00105
O28 -0.00011 0.00042 -0.00098
O29 0.00021 0.00070 -0.00062
O30 0.00021 0.00072 -0.00014
O31 0.00005 0.00216 0.00133
O32 0.00482 -0.00041 -0.00011
O33 0.00020 0.00007 -0.00190
O34 0.00026 -0.00279 0.00220
O35 -0.00483 0.00045 0.00077
O36 -0.00095 0.00025 -0.00037
O37 -0.00170 0.00002 0.00008
O38 0.00051 0.00014 0.00239
Co1 -0.00152 0.00058 -0.00248
Co2 0.00468 -0.01634 -0.01990
Co3 -0.01948 -0.00026 -0.00046
Co4 0.00071 0.00041 0.00045
Co5 0.00345 0.00058 -0.00043
Co6 0.00518 0.01508 0.02086
Co7 -0.00011 -0.00067 0.00014
Co8 0.00038 0.00038 -0.00003
Co9 0.00704 -0.01624 -0.02311
Co10 0.00076 -0.00047 0.00200
Co11 0.02568 0.00238 -0.00096
Co12 0.00051 -0.00026 0.00020
Co13 0.00375 0.01290 0.01830
Co14 -0.00060 0.00019 0.00210
Co15 -0.00030 0.00040 -0.00013
Co16 -0.45615 -0.00561 0.00439
Co17 -0.00216 0.00065 0.00133
Co18 0.00176 -0.00110 0.00024
Co19 0.02762 0.00028 0.00008
Co20 0.00027 0.00032 0.00115
Co21 0.00004 0.00095 0.00205
Co22 -0.00166 -0.00045 0.00227
Co23 -0.00174 -0.00147 -0.00077
Co24 -0.02000 0.00464 -0.00361
Pb1 -0.00061 -0.00164 0.00139
Pb2 -0.00149 0.00029 -0.00257

Co16 moved by -0.01500 0.00001 -0.00010; energy -168482.923354
O1 -0.00173 0.00299 -0.00458
O2 -0.00044 0.00036 -0.00030
O3 0.00170 0.00089 -0.00284
O4 -0.00014 0.00045 -0.00056
O5 0.00157 -0.00066 -0.00004
O6 -0.08998 -0.02577 0.03211
O7 0.00052 0.00073 0.00057
O8 -0.00068 0.00091 -0.00344
O9 -0.00192 0.00220 0.00040
O10 -0.00011 -0.00035 0.00063
O11 0.00090 -0.00022 -0.00050
O12 -0.08737 -0.02454 0.03365
O13 0.00271 0.00010 0.00141
O14 0.00007 0.00034 0.00082
O15 0.00083 -0.00015 0.00086
O16 -0.04048 -0.00093 -0.00018
O17 -0.00083 -0.00247 -0.00019
O18 0.00181 -0.00082 0.00056
O19 0.00056 -0.00135 0.00009
O20 -0.08362 0.02779 -0.03172
O21 0.00107 -0.00136 -0.00062
O22 0.00202 0.00043 -0.00014
O23 -0.00065 0.00015 -0.00043
O24 0.00524 0.00101 0.00008
O25 -0.08141 0.01976 -0.02915
O26 -0.00050 -0.00022 0.00046
O27 -0.04270 -0.00088 0.00070
O28 -0.00013 0.00043 -0.00032
O29 0.00018 0.00068 -0.00035
O30 0.00027 0.00094 0.00058
O31 -0.00266 -0.00159 0.00338
O32 -0.00269 -0.00023 0.00001
O33 0.00002 0.00029 -0.00115
O34 -0.00165 0.00224 0.00030
O35 0.00482 -0.00188 -0.00014
O36 -0.00100 0.00025 0.00015
O37 -0.00180 0.00039 0.00074
O38 0.00041 0.00020 0.00254
Co1 -0.00163 0.00060 -0.00285
Co2 -0.00501 0.01697 0.02228
Co3 0.02127 -0.00031 -0.00114
Co4 0.00070 0.00008 -0.00029
Co5 0.00201 0.00141 -0.00050
Co6 -0.00647 -0.01530 -0.02385
Co7 0.00010 -0.00049 -0.00055
Co8 0.00039 0.00037 -0.00082
Co9 -0.00621 0.01465 0.02203
Co10 0.00056 -0.00033 0.00130
Co11 -0.02517 -0.00176 -0.00107
Co12 0.00050 -0.00027 -0.00057
Co13 -0.00594 -0.01614 -0.01665
Co14 -0.00051 0.00023 0.00181
Co15 -0.00025 0.00031 -0.00045
Co16 0.45645 0.00578 -0.00508
Co17 -0.00193 0.00065 0.00099
Co18 0.00083 -0.00058 -0.00034
Co19 -0.02744 -0.00048 -0.00102
Co20 0.00029 0.00032 -0.00010
Co21 0.00163 -0.00231 0.00238
Co22 -0.00103 -0.00080 0.00114
Co23 -0.00295 -0.00100 -0.00111
Co24 0.01915 -0.00046 0.00325
Pb1 -0.00061 -0.00169 0.00086
Pb2 -0.00089 0.00036 -0.00306

Co16 moved by -0.00741 0.01304 -0.00005; energy -168482.923461
O1 -0.00396 0.00229 -0.00285
O2 -0.00047 0.00037 -0.00036
O3 0.00126 0.00217 0.00122
O4 -0.00065 0.00026 -0.00061
O5 0.00159 -0.00075 -0.00009
O6 -0.02167 0.04073 0.00018
O7 0.00053 0.00072 0.00040
O8 0.00004 0.00298 -0.00225
O9 -0.00213 0.00299 0.00006
O10 -0.00029 -0.00003 0.00074
O11 0.00090 -0.00023 -0.00068
O12 -0.02374 0.03714 0.00183
O13 0.00136 0.00255 0.00283
O14 0.00007 0.00032 0.00062
O15 0.00082 -0.00015 0.00070
O16 -0.02245 0.07798 0.02357
O17 0.00263 -0.00403 -0.00167
O18 0.00175 -0.00076 0.00056
O19 0.00056 -0.00135 -0.00008
O20 -0.06009 0.06218 -0.03153
O21 0.00131 -0.00149 -0.00058
O22 0.00191 0.00015 -0.00039
O23 -0.00065 0.00016 -0.00063
O24 0.00290 -0.00367 -0.00072
O25 -0.05877 0.05655 -0.03075
O26 -0.00051 -0.00023 0.00026
O27 -0.01984 0.08468 0.03292
O28 -0.00012 0.00043 -0.00052
O29 0.00019 0.00069 -0.00043
O30 0.00030 0.00094 0.00040
O31 -0.00015 -0.00214 0.00252
O32 -0.00105 0.00343 0.00026
O33 0.00004 0.00027 -0.00138
O34 -0.00335 0.00039 0.00068
O35 0.00372 -0.00665 0.00031
O36 -0.00099 0.00025 -0.00001
O37 -0.00186 0.00056 0.00074
O38 0.00045 0.00021 0.00251
Co1 -0.00158 0.00059 -0.00273
Co2 -0.01348 -0.00172 0.01785
Co3 0.01062 0.01354 -0.02395
Co4 0.00071 0.00018 -0.00007
Co5 0.00290 0.00151 -0.00111
Co6 0.00965 -0.01695 -0.00037
Co7 0.00001 -0.00055 -0.00034
Co8 0.00039 0.00038 -0.00058
Co9 -0.01610 -0.00368 0.02115
Co10 0.00064 -0.00038 0.00153
Co11 -0.01192 0.01977 -0.00135
Co12 0.00050 -0.00027 -0.00033
Co13 0.00817 -0.01893 0.00213
Co14 -0.00055 0.00023 0.00190
Co15 -0.00027 0.00035 -0.00034
Co16 0.22059 -0.38337 0.00766
Co17 -0.00192 0.00047 0.00112
Co18 0.00036 -0.00036 -0.00020
Co19 -0.01367 0.02342 -0.00065
Co20 0.00029 0.00032 0.00028
Co21 0.00255 -0.00403 0.00219
Co22 -0.00133 -0.00075 0.00161
Co23 -0.00219 -0.00085 -0.00125
Co24 0.00769 0.01290 -0.01998
Pb1 -0.00060 -0.00166 0.00103
Pb2 -0.00097 -0.00013 -0.00298

Co16 moved by 0.00741 -0.01304 0.00005; energy -168482.923459
O1 0.00121 -0.00283 0.00129
O2 -0.00044 0.00039 -0.00053
O3 -0.00266 -0.00153 -0.00329
O4 -0.00009 0.00038 -0.00037
O5 0.00161 -0.00076 -0.00010
O6 0.02126 -0.04080 -0.00054
O7 0.00053 0.00073 0.00019
O8 0.00245 -0.00208 -0.00198
O9 -0.00055 0.00021 -0.00060
O10 -0.00057 -0.00035 0.00009
O11 0.00090 -0.00021 -0.00090
O12 0.02255 -0.03849 -0.00251
O13 -0.00159 -0.00138 -0.00032
O14 0.00005 0.00044 0.00039
O15 0.00081 -0.00016 0.00050
O16 0.02250 -0.08366 -0.02757
O17 -0.00069 0.00366 -0.00038
O18 0.00163 -0.00070 0.00044
O19 0.00057 -0.00133 -0.00028
O20 0.05551 -0.05839 0.02848
O21 0.00120 -0.00108 -0.00065
O22 0.00182 0.00096 -0.00028
O23 -0.00064 0.00017 -0.00090
O24 -0.00202 0.00583 -0.00044
O25 0.06514 -0.06168 0.03742
O26 -0.00051 -0.00024 0.00000
O27 0.01913 -0.07754 -0.02651
O28 -0.00012 0.00042 -0.00078
O29 0.00020 0.00069 -0.00054
O30 0.00019 0.00072 0.00003
O31 -0.00253 0.00268 0.00221
O32 0.00320 -0.00406 -0.00036
O33 0.00018 0.00009 -0.00167
O34 0.00196 -0.00090 0.00185
O35 -0.00380 0.00512 0.00037
O36 -0.00097 0.00025 -0.00021
O37 -0.00163 -0.00014 0.00009
O38 0.00047 0.00013 0.00242
Co1 -0.00156 0.00059 -0.00260
Co2 0.01307 0.00221 -0.01557
Co3 -0.00863 -0.01418 0.02291
Co4 0.00069 0.00031 0.00024
Co5 0.00257 0.00048 0.00020
Co6 -0.01110 0.01687 -0.00319
Co7 -0.00002 -0.00061 -0.00007
Co8 0.00038 0.00038 -0.00027
Co9 0.01713 0.00244 -0.02224
Co10 0.00067 -0.00043 0.00178
Co11 0.01217 -0.01964 -0.00068
Co12 0.00051 -0.00026 -0.00004
Co13 -0.01036 0.01563 -0.00030
Co14 -0.00056 0.00020 0.00200
Co15 -0.00028 0.00037 -0.00023
Co16 -0.21978 0.38342 -0.00884
Co17 -0.00216 0.00084 0.00120
Co18 0.00221 -0.00132 0.00011
Co19 0.01413 -0.02315 -0.00030
Co20 0.00028 0.00032 0.00077
Co21 -0.00089 0.00261 0.00223
Co22 -0.00137 -0.00050 0.00181
Co23 -0.00251 -0.00163 -0.00063
Co24 -0.00877 -0.00868 0.01903
Pb1 -0.00061 -0.00167 0.00123
Pb2 -0.00142 0.00079 -0.00265

Co16 moved by 0.00007 -0.00152 0.01492; energy -168482.922355
O1 0.00037 0.00047 -0.00476
O2 -0.00029 0.00055 -0.00338
O3 0.00160 0.00136 -0.00476
O4 -0.00097 0.00099 -0.00325
O5 0.00151 -0.00285 -0.00088
O6 -0.03356 -0.02330 0.08683
O7 0.00049 0.00062 -0.00458
O8 -0.00021 0.00008 -0.00559
O9 -0.00107 -0.00003 -0.00645
O10 -0.00015 -0.00033 -0.00214
O11 0.00102 -0.00027 -0.00621
O12 -0.03297 -0.02329 0.08320
O13 0.00005 0.00025 -0.00435
O14 -0.00040 -0.00044 -0.00527
O15 0.00070 -0.00022 -0.00415
O16 -0.00174 0.01670 0.06904
O17 -0.00115 -0.00091 -0.00742
O18 -0.00026 0.00052 -0.00036
O19 0.00043 -0.00110 -0.00483
O20 0.02865 -0.02326 0.07914
O21 0.00227 -0.00071 -0.00383
O22 0.00223 0.00124 -0.00305
O23 -0.00059 0.00032 -0.00666
O24 0.00013 0.00173 0.01721
O25 0.03437 -0.02537 0.08582
O26 -0.00076 -0.00041 -0.00574
O27 -0.00101 0.02570 0.07844
O28 -0.00008 0.00035 -0.00649
O29 0.00049 0.00076 -0.00287
O30 0.00078 0.00075 -0.00538
O31 -0.00208 0.00034 -0.00291
O32 0.00134 -0.00139 -0.00711
O33 0.00029 0.00015 -0.00797
O34 -0.00008 -0.00040 -0.00406
O35 -0.00024 -0.00107 0.01522
O36 -0.00069 0.00016 -0.00470
O37 -0.00115 0.00187 -0.00539
O38 0.00238 0.00112 0.00160
Co1 -0.00074 0.00045 0.00046
Co2 -0.01605 0.01309 0.02587
Co3 0.00063 -0.02747 0.02992
Co4 0.00093 0.00312 0.00646
Co5 0.00281 0.00108 0.00620
Co6 0.01869 0.01480 0.02412
Co7 -0.00232 -0.00221 0.00578
Co8 0.00030 0.00044 0.00655
Co9 -0.01931 0.01352 0.02470
Co10 0.00292 -0.00167 0.00800
Co11 -0.00078 -0.00327 -0.04198
Co12 0.00046 -0.00024 0.00670
Co13 0.01414 0.01002 0.02422
Co14 -0.00121 -0.00012 0.00490
Co15 -0.00035 0.00114 0.00272
Co16 0.00710 0.05750 -0.57256
Co17 -0.00199 0.00023 0.00503
Co18 0.00146 -0.00072 0.00685
Co19 0.00014 -0.00345 -0.04143
Co20 0.00027 0.00028 0.01164
Co21 -0.00075 -0.00206 0.01245
Co22 -0.00344 0.00097 0.01140
Co23 -0.00228 -0.00117 0.00599
Co24 0.00141 -0.02186 0.02921
Pb1 -0.00015 -0.00216 0.01046
Pb2 -0.00147 -0.00096 0.00441

Co16 moved by -0.00007 0.00152 -0.01492; energy -168482.922506
O1 -0.00319 -0.00112 0.00280
O2 -0.00060 0.00020 0.00262
O3 -0.00303 -0.00058 0.00249
O4 0.00011 -0.00022 0.00220
O5 0.00169 0.00135 0.00114
O6 0.03716 0.02565 -0.09241
O7 0.00055 0.00086 0.00582
O8 0.00265 0.00090 0.00153
O9 -0.00142 0.00342 0.00610
O10 -0.00062 -0.00009 0.00289
O11 0.00078 -0.00017 0.00527
O12 0.02818 0.02008 -0.08050
O13 -0.00026 0.00084 0.00631
O14 0.00058 0.00128 0.00691
O15 0.00097 -0.00006 0.00595
O16 0.00163 -0.01996 -0.07226
O17 0.00278 0.00045 0.00499
O18 0.00358 -0.00188 0.00177
O19 0.00063 -0.00162 0.00507
O20 -0.03252 0.02623 -0.08265
O21 0.00000 -0.00196 0.00288
O22 0.00154 0.00002 0.00231
O23 -0.00073 -0.00002 0.00585
O24 0.00073 0.00041 -0.01916
O25 -0.02864 0.02086 -0.08027
O26 -0.00021 -0.00002 0.00672
O27 0.00068 -0.02146 -0.07486
O28 -0.00018 0.00051 0.00590
O29 -0.00013 0.00062 0.00216
O30 -0.00029 0.00094 0.00639
O31 -0.00056 0.00019 0.00697
O32 0.00081 0.00073 0.00658
O33 -0.00011 0.00023 0.00569
O34 -0.00126 -0.00020 0.00593
O35 0.00023 -0.00045 -0.01521
O36 -0.00129 0.00038 0.00509
O37 -0.00205 -0.00166 0.00664
O38 -0.00136 -0.00074 0.00372
Co1 -0.00258 0.00079 -0.00620
Co2 0.01615 -0.01241 -0.02323
Co3 0.00120 0.02584 -0.02994
Co4 0.00042 -0.00297 -0.00706
Co5 0.00265 0.00101 -0.00682
Co6 -0.01937 -0.01435 -0.02629
Co7 0.00257 0.00128 -0.00691
Co8 0.00049 0.00031 -0.00826
Co9 0.01954 -0.01445 -0.02503
Co10 -0.00185 0.00101 -0.00542
Co11 0.00115 0.00356 0.04161
Co12 0.00056 -0.00030 -0.00794
Co13 -0.01653 -0.01338 -0.02225
Co14 0.00031 0.00059 -0.00143
Co15 -0.00023 -0.00058 -0.00371
Co16 -0.00719 -0.05737 0.57348
Co17 -0.00208 0.00108 -0.00262
Co18 0.00112 -0.00096 -0.00674
Co19 0.00007 0.00356 0.04092
Co20 0.00030 0.00037 -0.01197
Co21 0.00226 0.00055 -0.00810
Co22 0.00068 -0.00240 -0.00885
Co23 -0.00240 -0.00126 -0.00767
Co24 -0.00196 0.02638 -0.02999
Pb1 -0.00100 -0.00107 -0.00912
Pb2 -0.00102 0.00115 -0.00981

Co17 moved by 0.01500 -0.00001 0.00010; energy -168482.923883
O1 -0.00138 -0.00022 -0.00077
O2 0.00133 -0.00086 0.00186
O3 -0.00066 0.00029 -0.00104
O4 0.03121 0.00076 0.01843
O5 0.04990 -0.00136 0.00043
O6 -0.00035 -0.00008 -0.00033
O7 -0.00496 0.00150 -0.00153
O8 0.00121 0.00044 -0.00212
O9 -0.00135 0.00159 -0.00028
O10 0.03037 -0.00033 0.00031
O11 0.00092 -0.00023 -0.00060
O12 -0.00016 -0.00081 -0.00058
O13 0.00300 0.00082 0.00094
O14 0.00005 0.00038 0.00052
O15 0.00065 -0.00195 0.00073
O16 -0.00006 -0.00012 0.00014
O17 0.00094 -0.00019 -0.00101
O18 0.08043 -0.01622 0.01568
O19 0.00519 -0.00104 0.00108
O20 0.00008 0.00026 0.00068
O21 0.00125 -0.00129 -0.00061
O22 0.04305 0.00335 -0.02564
O23 -0.00054 0.00009 -0.00086
O24 -0.00004 0.00096 -0.00021
O25 0.00106 -0.00086 0.00114
O26 -0.00038 -0.00020 0.00033
O27 0.00051 0.00076 0.00034
O28 -0.00022 0.00050 -0.00085
O29 0.00015 0.00069 -0.00049
O30 0.00024 0.00082 0.00021
O31 0.00053 -0.00366 0.00061
O32 -0.00299 -0.00045 -0.00118
O33 0.00012 0.00018 -0.00150
O34 0.00095 0.00439 0.00309
O35 -0.00003 -0.00073 0.00018
O36 0.00048 0.00323 0.00007
O37 -0.00175 0.00021 0.00041
O38 0.07042 0.00981 -0.00928
Co1 -0.01559 0.02402 -0.01287
Co2 -0.00017 0.00028 0.00139
Co3 0.00044 -0.00012 -0.00059
Co4 0.00078 0.00030 0.00006
Co5 -0.02455 -0.00078 0.00047
Co6 -0.00136 -0.00124 -0.00017
Co7 -0.00009 -0.00063 -0.00017
Co8 0.00006 0.00027 -0.00014
Co9 -0.00029 0.00019 -0.00150
Co10 0.00072 -0.00035 0.00161
Co11 0.00022 0.00014 -0.00083
Co12 -0.00027 -0.00033 -0.00032
Co13 -0.00108 -0.00164 0.00102
Co14 -0.01509 -0.02183 0.01240
Co15 0.02336 -0.00146 0.00020
Co16 0.00007 0.00036 -0.00032
Co17 -0.38383 0.00231 -0.00011
Co18 0.00128 -0.00084 -0.00004
Co19 0.00023 -0.00003 -0.00065
Co20 0.00078 0.00054 0.00020
Co21 0.00085 -0.00068 0.00222
Co22 -0.00134 -0.00062 0.00171
Co23 0.06327 -0.00158 -0.00207
Co24 -0.00043 0.00211 -0.00024
Pb1 -0.00061 -0.00167 0.00113
Pb2 0.04352 0.00279 -0.00065

Co17 moved by -0.01500 0.00001 -0.00010; energy -168482.923949
O1 -0.00138 -0.00023 -0.00076
O2 -0.00227 0.00143 -0.00281
O3 -0.00066 0.00030 -0.00104
O4 -0.03760 0.00202 -0.02313
O5 -0.04662 -0.00066 -0.00144
O6 -0.00042 -0.00006 -0.00026
O7 0.00598 0.00002 0.00214
O8 0.00121 0.00044 -0.00212
O9 -0.00136 0.00158 -0.00030
O10 -0.03124 0.00208 0.00105
O11 0.00088 -0.00022 -0.00103
O12 -0.00062 -0.00016 -0.00005
O13 -0.00318 0.00032 0.00170
O14 0.00007 0.00037 0.00046
O15 0.00094 0.00168 0.00057
O16 -0.00010 -0.00009 0.00014
O17 0.00094 -0.00019 -0.00101
O18 -0.07037 0.01138 -0.01150
O19 -0.00406 -0.00159 -0.00158
O20 0.00011 0.00023 0.00069
O21 0.00126 -0.00128 -0.00063
O22 -0.03292 -0.00017 0.02097
O23 -0.00075 0.00025 -0.00070
O24 0.00087 0.00114 -0.00078
O25 0.00060 -0.00121 0.00080
O26 -0.00064 -0.00026 -0.00011
O27 -0.00079 0.00030 0.00144
O28 -0.00001 0.00035 -0.00049
O29 0.00025 0.00070 -0.00049
O30 0.00025 0.00084 0.00019
O31 -0.00309 0.00423 0.00408
O32 0.00511 -0.00017 0.00107
O33 0.00010 0.00018 -0.00159
O34 -0.00241 -0.00495 -0.00058
O35 0.00003 -0.00075 0.00024
O36 -0.00250 -0.00277 -0.00034
O37 -0.00176 0.00022 0.00038
O38 -0.07590 -0.01277 0.01727
Co1 0.01227 -0.02303 0.00763
Co2 -0.00018 0.00027 0.00139
Co3 0.00137 -0.00049 -0.00085
Co4 0.00062 0.00021 0.00015
Co5 0.03001 0.00233 -0.00142
Co6 -0.00006 0.00127 -0.00328
Co7 0.00007 -0.00054 -0.00021
Co8 0.00071 0.00049 -0.00067
Co9 0.00127 -0.00154 -0.00004
Co10 0.00060 -0.00046 0.00173
Co11 0.00027 0.00015 -0.00074
Co12 0.00128 -0.00016 0.00007
Co13 -0.00106 -0.00165 0.00100
Co14 0.01415 0.02210 -0.00826
Co15 -0.02392 0.00174 -0.00062
Co16 0.00029 0.00021 -0.00048
Co17 0.37901 0.00306 0.00546
Co18 0.00129 -0.00084 -0.00003
Co19 -0.00006 0.00015 -0.00068
Co20 -0.00023 0.00005 0.00097
Co21 0.00085 -0.00069 0.00224
Co22 -0.00135 -0.00061 0.00176
Co23 -0.06815 -0.00247 -0.00067
Co24 -0.00043 0.00212 -0.00026
Pb1 -0.00061 -0.00167 0.00118
Pb2 -0.04593 -0.00259 -0.00583

Co17 moved by -0.00741 0.01304 -0.00005; energy -168482.924018
O1 -0.00143 -0.00023 -0.00066
O2 -0.00260 -0.00149 -0.00051
O3 -0.00073 0.00025 -0.00094
O4 -0.03139 0.04194 -0.03229
O5 -0.02383 0.06931 0.01379
O6 -0.00041 -0.00006 -0.00012
O7 0.00426 -0.00400 0.00196
O8 0.00127 0.00046 -0.00212
O9 -0.00135 0.00165 -0.00004
O10 -0.01573 0.05234 0.02902
O11 0.00089 -0.00021 -0.00068
O12 -0.00084 -0.00019 -0.00040
O13 -0.00118 0.00179 -0.00010
O14 0.00008 0.00041 0.00074
O15 -0.00161 0.00438 0.00140
O16 -0.00005 -0.00008 0.00032
O17 0.00102 -0.00014 -0.00084
O18 -0.04049 0.05635 -0.01588
O19 -0.00136 -0.00213 -0.00158
O20 0.00015 0.00028 0.00090
O21 0.00121 -0.00130 -0.00050
O22 -0.00199 0.04120 -0.00869
O23 -0.00071 0.00016 -0.00055
O24 0.00042 0.00104 -0.00057
O25 0.00102 -0.00049 0.00067
O26 -0.00070 -0.00025 0.00030
O27 -0.00033 0.00071 0.00157
O28 -0.00001 0.00047 -0.00017
O29 0.00022 0.00067 -0.00038
O30 0.00023 0.00084 0.00045
O31 -0.00662 0.00630 0.00302
O32 0.00336 -0.00400 -0.00220
O33 0.00009 0.00018 -0.00127
O34 0.00283 0.00051 0.00049
O35 -0.00002 -0.00078 0.00042
O36 0.00034 0.00169 0.00048
O37 -0.00176 0.00014 0.00062
O38 -0.02996 0.04526 -0.00062
Co1 0.02151 -0.00478 0.00983
Co2 -0.00013 0.00020 0.00126
Co3 0.00167 -0.00045 -0.00039
Co4 0.00062 0.00006 -0.00020
Co5 0.01506 -0.01840 0.00401
Co6 -0.00017 -0.00048 -0.00102
Co7 0.00011 -0.00044 -0.00048
Co8 0.00058 0.00034 -0.00092
Co9 0.00077 -0.00184 0.00157
Co10 0.00055 -0.00036 0.00143
Co11 0.00029 0.00019 -0.00092
Co12 0.00077 -0.00051 -0.00042
Co13 -0.00111 -0.00170 0.00087
Co14 -0.00851 0.01828 0.00337
Co15 -0.01116 -0.02192 -0.01147
Co16 0.00024 0.00006 -0.00083
Co17 0.18405 -0.31973 0.00889
Co18 0.00128 -0.00083 -0.00027
Co19 0.00006 0.00025 -0.00112
Co20 0.00001 0.00021 0.00018
Co21 0.00087 -0.00065 0.00189
Co22 -0.00129 -0.00069 0.00133
Co23 -0.03816 0.03650 -0.00646
Co24 -0.00048 0.00220 -0.00039
Pb1 -0.00061 -0.00165 0.00075
Pb2 -0.01904 0.00313 0.00447

Co17 moved by 0.00741 -0.01304 0.00005; energy -168482.923954
O1 -0.00133 -0.00021 -0.00087
O2 0.00180 0.00233 -0.00046
O3 -0.00060 0.00035 -0.00114
O4 0.02698 -0.03931 0.02816
O5 0.02650 -0.06424 -0.01174
O6 -0.00035 -0.00008 -0.00048
O7 -0.00327 0.00542 -0.00133
O8 0.00116 0.00042 -0.00212
O9 -0.00135 0.00153 -0.00054
O10 0.01470 -0.05651 -0.03163
O11 0.00091 -0.00023 -0.00093
O12 0.00007 -0.00079 -0.00026
O13 0.00096 -0.00057 0.00259
O14 0.00003 0.00035 0.00025
O15 0.00324 -0.00464 -0.00031
O16 -0.00011 -0.00013 -0.00005
O17 0.00085 -0.00024 -0.00118
O18 0.04999 -0.06232 0.02030
O19 0.00250 -0.00052 0.00118
O20 0.00004 0.00022 0.00047
O21 0.00130 -0.00126 -0.00075
O22 0.00633 -0.04075 0.00799
O23 -0.00059 0.00018 -0.00101
O24 0.00043 0.00108 -0.00042
O25 0.00063 -0.00157 0.00127
O26 -0.00033 -0.00022 -0.00007
O27 0.00006 0.00036 0.00020
O28 -0.00023 0.00038 -0.00117
O29 0.00018 0.00071 -0.00060
O30 0.00026 0.00082 -0.00004
O31 0.00406 -0.00564 0.00178
O32 -0.00123 0.00342 0.00204
O33 0.00013 0.00018 -0.00181
O34 -0.00436 -0.00110 0.00196
O35 0.00002 -0.00070 0.00000
O36 -0.00232 -0.00116 -0.00074
O37 -0.00175 0.00029 0.00017
O38 0.03105 -0.04589 0.00557
Co1 -0.02477 0.00617 -0.01490
Co2 -0.00021 0.00035 0.00152
Co3 0.00013 -0.00016 -0.00105
Co4 0.00079 0.00044 0.00040
Co5 -0.00931 0.02035 -0.00480
Co6 -0.00120 0.00046 -0.00235
Co7 -0.00013 -0.00072 0.00010
Co8 0.00019 0.00042 0.00011
Co9 0.00014 0.00041 -0.00303
Co10 0.00077 -0.00045 0.00191
Co11 0.00020 0.00010 -0.00066
Co12 0.00021 -0.00004 0.00014
Co13 -0.00103 -0.00160 0.00115
Co14 0.00772 -0.01758 0.00075
Co15 0.01078 0.02254 0.01114
Co16 0.00012 0.00051 0.00003
Co17 -0.19157 0.32257 -0.00505
Co18 0.00129 -0.00084 0.00020
Co19 0.00012 -0.00013 -0.00021
Co20 0.00059 0.00044 0.00097
Co21 0.00083 -0.00072 0.00256
Co22 -0.00141 -0.00055 0.00213
Co23 0.03337 -0.03989 0.00378
Co24 -0.00038 0.00203 -0.00010
Pb1 -0.00061 -0.00169 0.00155
Pb2 0.01706 -0.00242 -0.01054

Co17 moved by 0.00007 -0.00152 0.01492; energy -168482.923464
O1 -0.00103 -0.00021 -0.00153
O2 -0.00077 -0.00052 0.00870
O3 -0.00021 0.00068 -0.00175
O4 0.02411 -0.02533 0.07262
O5 0.00134 0.04084 0.05107
O6 -0.00029 -0.00001 -0.00177
O7 0.00045 0.00196 0.00109
O8 0.00084 0.00032 -0.00208
O9 -0.00135 0.00114 -0.00214
O10 -0.00173 0.02482 0.04745
O11 0.00093 -0.00018 -0.00271
O12 -0.00056 -0.00054 -0.00246
O13 0.00001 0.00263 -0.00116
O14 -0.00009 0.00014 -0.00137
O15 -0.00262 -0.00095 -0.00343
O16 -0.00034 -0.00021 -0.00147
O17 0.00029 -0.00054 -0.00226
O18 0.04651 -0.03874 0.06710
O19 0.00153 0.00182 -0.00283
O20 -0.00015 0.00004 -0.00093
O21 0.00162 -0.00113 -0.00158
O22 -0.02745 -0.02803 0.07552
O23 -0.00064 0.00047 -0.00278
O24 0.00063 0.00119 -0.00261
O25 0.00076 -0.00132 -0.00125
O26 -0.00088 -0.00059 -0.00188
O27 0.00009 0.00015 -0.00171
O28 0.00013 0.00020 -0.00251
O29 0.00031 0.00071 -0.00123
O30 0.00036 0.00080 -0.00158
O31 -0.00067 -0.00164 -0.00320
O32 0.00084 -0.00071 -0.00711
O33 0.00021 0.00012 -0.00373
O34 -0.00077 -0.00274 -0.00377
O35 0.00024 -0.00063 -0.00115
O36 0.00096 -0.00252 -0.00517
O37 -0.00176 0.00077 -0.00128
O38 -0.04139 -0.03636 0.06840
Co1 0.00020 -0.00217 0.01000
Co2 -0.00050 0.00082 0.00243
Co3 0.00124 -0.00101 0.00368
Co4 0.00080 0.00117 0.00218
Co5 0.00090 0.00005 0.07007
Co6 -0.00071 0.00172 0.00239
Co7 -0.00075 -0.00111 0.00180
Co8 0.00037 0.00060 0.00100
Co9 0.00025 0.00108 0.00322
Co10 0.00138 -0.00081 0.00377
Co11 0.00000 0.00003 0.00141
Co12 0.00048 -0.00058 0.00869
Co13 -0.00070 -0.00135 0.00201
Co14 -0.00313 -0.00223 0.01509
Co15 -0.00009 0.01021 0.01598
Co16 0.00032 0.00035 0.00346
Co17 -0.00339 0.04548 -0.43777
Co18 0.00133 -0.00089 0.00168
Co19 0.00012 0.00005 0.00147
Co20 0.00020 0.00092 0.00530
Co21 0.00067 -0.00091 0.00471
Co22 -0.00185 -0.00011 0.00474
Co23 0.00065 -0.00835 -0.01811
Co24 -0.00001 0.00155 0.00078
Pb1 -0.00057 -0.00182 0.00407
Pb2 0.00342 0.02136 -0.03553

Co17 moved by -0.00007 0.00152 -0.01492; energy -168482.923374
O1 -0.00173 -0.00023 0.00000
O2 -0.00014 0.00125 -0.00963
O3 -0.00111 -0.00009 -0.00032
O4 -0.02943 0.02794 -0.07797
O5 0.00179 -0.04097 -0.05170
O6 -0.00048 -0.00013 0.00118
O7 0.00062 -0.00053 -0.00042
O8 0.00159 0.00057 -0.00215
O9 -0.00136 0.00203 0.00158
O10 0.00062 -0.02817 -0.04959
O11 0.00088 -0.00026 0.00110
O12 -0.00020 -0.00046 0.00182
O13 -0.00021 -0.00149 0.00370
O14 0.00020 0.00062 0.00237
O15 0.00424 0.00061 0.00460
O16 0.00019 0.00000 0.00175
O17 0.00158 0.00017 0.00025
O18 -0.04081 0.03534 -0.06500
O19 -0.00039 -0.00446 0.00248
O20 0.00035 0.00045 0.00230
O21 0.00089 -0.00144 0.00034
O22 0.03591 0.03090 -0.08047
O23 -0.00066 -0.00013 0.00124
O24 0.00023 0.00092 0.00164
O25 0.00090 -0.00074 0.00320
O26 -0.00013 0.00012 0.00214
O27 -0.00036 0.00091 0.00348
O28 -0.00035 0.00064 0.00119
O29 0.00008 0.00067 0.00025
O30 0.00012 0.00086 0.00200
O31 -0.00192 0.00224 0.00780
O32 0.00129 0.00009 0.00702
O33 0.00001 0.00023 0.00065
O34 -0.00065 0.00214 0.00617
O35 -0.00024 -0.00085 0.00158
O36 -0.00293 0.00296 0.00492
O37 -0.00175 -0.00034 0.00208
O38 0.03988 0.03483 -0.06233
Co1 -0.00371 0.00363 -0.01534
Co2 0.00016 -0.00028 0.00035
Co3 0.00058 0.00031 -0.00509
Co4 0.00061 -0.00067 -0.00200
Co5 0.00454 0.00175 -0.07355
Co6 -0.00071 -0.00166 -0.00578
Co7 0.00074 -0.00005 -0.00219
Co8 0.00041 0.00015 -0.00185
Co9 0.00070 -0.00240 -0.00468
Co10 -0.00006 0.00000 -0.00045
Co11 0.00049 0.00026 -0.00300
Co12 0.00053 0.00004 -0.00885
Co13 -0.00144 -0.00194 0.00001
Co14 0.00237 0.00288 -0.01118
Co15 -0.00042 -0.00981 -0.01644
Co16 0.00004 0.00021 -0.00427
Co17 -0.00054 -0.04266 0.45298
Co18 0.00125 -0.00079 -0.00175
Co19 0.00006 0.00007 -0.00281
Co20 0.00036 -0.00027 -0.00416
Co21 0.00104 -0.00046 -0.00026
Co22 -0.00085 -0.00113 -0.00130
Co23 -0.00532 0.00622 0.01596
Co24 -0.00085 0.00268 -0.00128
Pb1 -0.00065 -0.00152 -0.00179
Pb2 -0.00576 -0.02080 0.02950

Co18 moved by 0.01500 -0.00001 0.00010; energy -168482.925687
O1 0.01900 -0.00181 0.01926
O2 -0.00045 0.00038 -0.00049
O3 0.00002 0.00058 -0.00186
O4 -0.00037 0.00032 -0.00051
O5 0.00160 -0.00078 -0.00012
O6 0.00070 0.00140 0.00092
O7 0.00054 0.00073 0.00020
O8 0.00040 0.00116 -0.00166
O9 0.00503 -0.00326 -0.00248
O10 -0.00043 -0.00018 0.00039
O11 0.00128 -0.00033 -0.00096
O12 -0.00040 -0.00044 -0.00024
O13 -0.00011 0.00061 0.00122
O14 -0.00271 -0.00135 -0.00209
O15 0.00082 -0.00015 0.00049
O16 -0.00068 -0.00027 0.00187
O17 0.01128 0.00132 -0.00927
O18 0.00166 -0.00071 0.00047
O19 0.00055 -0.00134 -0.00028
O20 -0.00017 -0.00198 0.00019
O21 0.02028 0.02060 -0.01462
O22 0.00186 0.00055 -0.00037
O23 -0.00104 0.00009 -0.00081
O24 0.00054 0.00096 -0.00066
O25 0.00074 -0.00089 0.00098
O26 -0.00056 -0.00003 0.00000
O27 -0.00030 0.00047 0.00072
O28 -0.00014 0.00026 -0.00070
O29 0.00144 0.00090 -0.00153
O30 0.00018 0.00256 -0.00113
O31 -0.00132 0.00028 0.00232
O32 0.00107 -0.00030 -0.00006
O33 0.00050 -0.00140 0.00248
O34 -0.00069 -0.00032 0.00119
O35 0.00103 -0.00093 0.00075
O36 -0.00099 0.00025 -0.00019
O37 0.02252 0.00252 0.01330
O38 0.00048 0.00018 0.00243
Co1 -0.00155 0.00059 -0.00260
Co2 -0.00008 -0.00882 -0.00529
Co3 0.00092 -0.00025 -0.00074
Co4 -0.00019 -0.00046 -0.00009
Co5 0.00272 0.00100 -0.00038
Co6 -0.00066 -0.00012 -0.00164
Co7 0.00031 0.00071 -0.00015
Co8 0.00036 0.00036 -0.00035
Co9 0.00046 -0.00075 -0.00066
Co10 0.00159 -0.00082 0.00175
Co11 -0.00006 0.00072 -0.00123
Co12 0.00053 -0.00027 -0.00001
Co13 -0.00056 0.00499 0.00686
Co14 -0.00058 0.00021 0.00202
Co15 -0.00027 0.00038 -0.00023
Co16 0.00064 -0.00052 -0.00028
Co17 -0.00205 0.00064 0.00121
Co18 -0.14611 -0.02720 -0.00410
Co19 0.00010 0.00017 -0.00088
Co20 0.00029 0.00035 0.00073
Co21 0.04781 0.00559 0.00256
Co22 0.00542 0.00935 -0.00059
Co23 -0.00234 -0.00124 -0.00088
Co24 -0.01059 0.00391 -0.00310
Pb1 0.02202 -0.00853 0.00168
Pb2 -0.00119 0.00033 -0.00273

Co18 moved by -0.01500 0.00001 -0.00010; energy -168482.925631
O1 -0.02076 0.00110 -0.01924
O2 -0.00046 0.00038 -0.00039
O3 -0.00129 0.00007 -0.00020
O4 -0.00037 0.00031 -0.00045
O5 0.00160 -0.00072 -0.00006
O6 -0.00148 -0.00154 -0.00153
O7 0.00052 0.00073 0.00040
O8 0.00207 -0.00030 -0.00259
O9 -0.00655 0.00528 0.00156
O10 -0.00043 -0.00020 0.00045
O11 0.00052 -0.00010 -0.00062
O12 -0.00036 -0.00055 -0.00040
O13 -0.00009 0.00054 0.00127
O14 0.00284 0.00213 0.00313
O15 0.00082 -0.00016 0.00071
O16 0.00053 0.00006 -0.00156
O17 -0.01045 -0.00162 0.00872
O18 0.00171 -0.00074 0.00053
O19 0.00057 -0.00134 -0.00007
O20 0.00036 0.00252 0.00124
O21 -0.01752 -0.02191 0.01278
O22 0.00186 0.00055 -0.00030
O23 -0.00025 0.00024 -0.00072
O24 0.00030 0.00116 -0.00031
O25 0.00091 -0.00117 0.00098
O26 -0.00045 -0.00044 0.00026
O27 0.00003 0.00061 0.00107
O28 -0.00010 0.00059 -0.00060
O29 -0.00107 0.00048 0.00055
O30 0.00032 -0.00091 0.00159
O31 -0.00129 0.00031 0.00237
O32 0.00106 -0.00032 0.00000
O33 -0.00028 0.00175 -0.00558
O34 -0.00071 -0.00024 0.00129
O35 -0.00104 -0.00055 -0.00035
O36 -0.00097 0.00025 -0.00003
O37 -0.03037 -0.00272 -0.01435
O38 0.00043 0.00016 0.00250
Co1 -0.00160 0.00059 -0.00273
Co2 -0.00029 0.00937 0.00810
Co3 0.00088 -0.00040 -0.00070
Co4 0.00160 0.00096 0.00027
Co5 0.00273 0.00099 -0.00049
Co6 -0.00070 0.00009 -0.00175
Co7 -0.00031 -0.00188 -0.00027
Co8 0.00041 0.00040 -0.00050
Co9 0.00044 -0.00066 -0.00080
Co10 -0.00029 0.00003 0.00155
Co11 0.00056 -0.00043 -0.00036
Co12 0.00048 -0.00026 -0.00036
Co13 -0.00158 -0.00823 -0.00476
Co14 -0.00053 0.00022 0.00189
Co15 -0.00027 0.00034 -0.00035
Co16 -0.00030 0.00108 -0.00055
Co17 -0.00204 0.00066 0.00111
Co18 0.15184 0.02654 0.00399
Co19 0.00007 -0.00005 -0.00047
Co20 0.00028 0.00029 0.00032
Co21 -0.04621 -0.00758 0.00236
Co22 -0.00806 -0.01076 0.00388
Co23 -0.00235 -0.00123 -0.00103
Co24 0.00964 0.00036 0.00239
Pb1 -0.02332 0.00550 0.00017
Pb2 -0.00120 0.00034 -0.00291

Co18 moved by -0.00741 0.01304 -0.00005; energy -168482.926217
O1 -0.01195 0.00684 -0.01287
O2 -0.00046 0.00037 -0.00038
O3 -0.00087 -0.00465 -0.00363
O4 -0.00037 0.00031 -0.00044
O5 0.00160 -0.00071 -0.00006
O6 -0.00033 -0.00121 -0.00158
O7 0.00053 0.00074 0.00042
O8 0.00319 -0.00345 -0.00154
O9 -0.00274 0.00935 -0.00114
O10 -0.00043 -0.00020 0.00046
O11 0.00090 -0.00019 -0.00036
O12 -0.00027 -0.00051 -0.00020
O13 -0.00007 0.00054 0.00129
O14 0.00091 0.00200 0.00084
O15 0.00079 -0.00017 0.00072
O16 -0.00095 0.00090 -0.00145
O17 -0.00082 0.00654 0.00518
O18 0.00172 -0.00075 0.00054
O19 0.00055 -0.00133 -0.00005
O20 0.00026 0.00160 0.00158
O21 0.01055 0.02156 -0.01114
O22 0.00186 0.00055 -0.00029
O23 -0.00051 0.00030 -0.00073
O24 0.00035 0.00119 -0.00055
O25 0.00072 -0.00109 0.00111
O26 -0.00051 -0.00037 0.00006
O27 -0.00004 0.00044 0.00114
O28 -0.00036 0.00044 -0.00077
O29 -0.00074 0.00202 -0.00139
O30 -0.00018 -0.00064 0.00014
O31 -0.00129 0.00033 0.00238
O32 0.00107 -0.00031 0.00003
O33 0.00372 -0.00346 -0.00115
O34 -0.00073 -0.00028 0.00129
O35 -0.00155 -0.00058 0.00050
O36 -0.00098 0.00025 0.00002
O37 -0.01403 0.01131 -0.00578
O38 0.00043 0.00015 0.00250
Co1 -0.00160 0.00060 -0.00274
Co2 -0.00389 0.00327 0.00916
Co3 0.00088 -0.00027 -0.00074
Co4 0.00129 -0.00065 -0.00046
Co5 0.00273 0.00099 -0.00052
Co6 -0.00081 0.00004 -0.00179
Co7 0.00082 -0.00001 -0.00013
Co8 0.00034 0.00037 -0.00049
Co9 0.00055 -0.00074 -0.00084
Co10 0.00009 0.00013 0.00217
Co11 0.00070 -0.00063 -0.00039
Co12 0.00052 -0.00027 -0.00043
Co13 0.00282 -0.00509 0.00295
Co14 -0.00053 0.00022 0.00188
Co15 -0.00028 0.00033 -0.00037
Co16 -0.00029 0.00103 -0.00035
Co17 -0.00204 0.00066 0.00109
Co18 0.04984 -0.05489 0.03234
Co19 0.00017 -0.00004 -0.00099
Co20 0.00033 0.00032 0.00032
Co21 -0.02258 -0.00253 -0.00419
Co22 -0.01191 0.00864 0.00700
Co23 -0.00235 -0.00123 -0.00106
Co24 0.00177 0.00141 -0.00817
Pb1 -0.00429 0.00014 -0.00500
Pb2 -0.00119 0.00033 -0.00294

Co18 moved by 0.00741 -0.01304 0.00005; energy -168482.926245
O1 0.00920 -0.00735 0.01162
O2 -0.00045 0.00038 -0.00050
O3 -0.00053 0.00514 0.00140
O4 -0.00037 0.00031 -0.00052
O5 0.00160 -0.00079 -0.00013
O6 -0.00044 0.00111 0.00103
O7 0.00053 0.00072 0.00018
O8 -0.00078 0.00440 -0.00272
O9 0.00233 -0.00849 -0.00014
O10 -0.00043 -0.00018 0.00038
O11 0.00091 -0.00025 -0.00121
O12 -0.00049 -0.00048 -0.00044
O13 -0.00014 0.00061 0.00121
O14 -0.00082 -0.00126 0.00017
O15 0.00084 -0.00014 0.00048
O16 0.00081 -0.00112 0.00175
O17 0.00261 -0.00690 -0.00711
O18 0.00166 -0.00071 0.00046
O19 0.00056 -0.00135 -0.00031
O20 -0.00010 -0.00111 -0.00012
O21 -0.00739 -0.02343 0.00934
O22 0.00186 0.00055 -0.00038
O23 -0.00079 0.00003 -0.00079
O24 0.00049 0.00093 -0.00040
O25 0.00094 -0.00098 0.00084
O26 -0.00051 -0.00009 0.00021
O27 -0.00022 0.00065 0.00065
O28 0.00012 0.00041 -0.00053
O29 0.00113 -0.00065 0.00040
O30 0.00070 0.00234 0.00030
O31 -0.00132 0.00027 0.00231
O32 0.00106 -0.00031 -0.00009
O33 -0.00354 0.00383 -0.00186
O34 -0.00067 -0.00028 0.00119
O35 0.00160 -0.00087 -0.00004
O36 -0.00098 0.00025 -0.00024
O37 0.01003 -0.01115 0.00654
O38 0.00048 0.00018 0.00243
Co1 -0.00154 0.00058 -0.00259
Co2 0.00346 -0.00282 -0.00637
Co3 0.00092 -0.00039 -0.00070
Co4 0.00011 0.00114 0.00062
Co5 0.00272 0.00100 -0.00035
Co6 -0.00054 -0.00006 -0.00160
Co7 -0.00083 -0.00113 -0.00029
Co8 0.00043 0.00038 -0.00036
Co9 0.00035 -0.00067 -0.00064
Co10 0.00122 -0.00092 0.00113
Co11 -0.00021 0.00093 -0.00124
Co12 0.00050 -0.00027 0.00007
Co13 -0.00496 0.00168 -0.00092
Co14 -0.00058 0.00020 0.00203
Co15 -0.00027 0.00039 -0.00021
Co16 0.00062 -0.00045 -0.00050
Co17 -0.00205 0.00064 0.00122
Co18 -0.05015 0.05515 -0.03116
Co19 0.00000 0.00017 -0.00036
Co20 0.00024 0.00032 0.00072
Co21 0.02482 0.00131 0.00881
Co22 0.00952 -0.00988 -0.00377
Co23 -0.00235 -0.00124 -0.00087
Co24 -0.00267 0.00296 0.00741
Pb1 0.00299 -0.00362 0.00726
Pb2 -0.00119 0.00034 -0.00271

Co18 moved by 0.00007 -0.00152 0.01492; energy -168482.925814
O1 0.01011 -0.00537 0.03151
O2 -0.00039 0.00046 -0.00182
O3 -0.00446 -0.00555 0.00081
O4 -0.00048 0.00042 -0.00155
O5 0.00156 -0.00171 -0.00084
O6 -0.00097 0.00089 -0.00447
O7 0.00052 0.00067 -0.00252
O8 0.00210 0.00377 -0.00189
O9 0.00808 0.00514 0.02073
O10 -0.00037 -0.00001 -0.00058
O11 0.00104 -0.00019 -0.00391
O12 -0.00029 -0.00035 -0.00340
O13 -0.00007 0.00118 -0.00020
O14 0.00142 -0.00015 0.00034
O15 0.00076 -0.00019 -0.00212
O16 0.00179 -0.00221 -0.00290
O17 -0.00900 -0.00071 0.02675
O18 0.00085 -0.00022 -0.00023
O19 0.00054 -0.00122 -0.00286
O20 0.00063 0.00283 -0.00293
O21 -0.00801 -0.02070 0.01175
O22 0.00192 0.00066 -0.00141
O23 -0.00064 -0.00019 -0.00416
O24 0.00046 0.00103 -0.00367
O25 0.00074 -0.00092 -0.00210
O26 -0.00027 -0.00009 -0.00328
O27 -0.00018 0.00033 -0.00219
O28 -0.00030 0.00060 -0.00408
O29 -0.00133 -0.00023 -0.00897
O30 0.00097 0.00190 0.00012
O31 -0.00197 -0.00017 0.00111
O32 0.00107 -0.00038 -0.00169
O33 -0.00266 0.00165 -0.00100
O34 -0.00006 -0.00067 -0.00003
O35 -0.00105 -0.00323 -0.00161
O36 -0.00083 0.00019 -0.00276
O37 0.00299 -0.00445 0.02490
O38 0.00125 0.00056 0.00176
Co1 -0.00103 0.00047 -0.00088
Co2 -0.00119 0.00802 0.00904
Co3 0.00094 -0.00098 0.00139
Co4 0.00040 -0.00126 0.00430
Co5 0.00276 0.00106 0.00174
Co6 -0.00016 0.00036 0.00054
Co7 0.00122 0.00061 0.00277
Co8 0.00040 0.00037 0.00322
Co9 -0.00010 -0.00027 0.00146
Co10 -0.00106 0.00025 0.00556
Co11 0.00009 0.00045 0.00389
Co12 0.00048 -0.00024 0.00387
Co13 0.00107 0.00495 0.00975
Co14 -0.00104 0.00001 0.00366
Co15 -0.00029 0.00087 0.00142
Co16 0.00043 0.00024 0.00637
Co17 -0.00206 0.00038 0.00285
Co18 0.00012 0.04097 -0.12443
Co19 -0.00012 0.00001 0.00328
Co20 0.00022 0.00032 0.00692
Co21 -0.00194 -0.00956 -0.03773
Co22 0.00319 -0.00734 0.00109
Co23 -0.00232 -0.00128 0.00155
Co24 0.00383 -0.00889 0.02897
Pb1 -0.00800 -0.00310 0.00866
Pb2 -0.00122 0.00017 0.00010

Co18 moved by -0.00007 0.00152 -0.01492; energy -168482.925855
O1 -0.01099 0.00451 -0.03064
O2 -0.00052 0.00029 0.00096
O3 0.00311 0.00584 -0.00311
O4 -0.00027 0.00021 0.00059
O5 0.00164 0.00021 0.00068
O6 0.00014 -0.00093 0.00380
O7 0.00054 0.00079 0.00316
O8 0.00040 -0.00285 -0.00239
O9 -0.01085 -0.00167 -0.02138
O10 -0.00049 -0.00037 0.00143
O11 0.00075 -0.00025 0.00236
O12 -0.00047 -0.00063 0.00273
O13 -0.00013 -0.00004 0.00268
O14 -0.00134 0.00090 0.00062
O15 0.00087 -0.00011 0.00336
O16 -0.00191 0.00197 0.00316
O17 0.00855 0.00003 -0.02673
O18 0.00253 -0.00124 0.00125
O19 0.00058 -0.00146 0.00255
O20 -0.00041 -0.00216 0.00439
O21 0.01106 0.01911 -0.01327
O22 0.00181 0.00045 0.00075
O23 -0.00065 0.00053 0.00268
O24 0.00037 0.00109 0.00268
O25 0.00092 -0.00115 0.00402
O26 -0.00075 -0.00037 0.00360
O27 -0.00008 0.00075 0.00396
O28 0.00007 0.00024 0.00283
O29 0.00177 0.00166 0.00826
O30 -0.00045 -0.00024 0.00032
O31 -0.00063 0.00077 0.00356
O32 0.00105 -0.00024 0.00162
O33 0.00285 -0.00123 -0.00219
O34 -0.00134 0.00011 0.00249
O35 0.00103 0.00170 0.00208
O36 -0.00113 0.00031 0.00258
O37 -0.00686 0.00476 -0.02393
O38 -0.00034 -0.00023 0.00320
Co1 -0.00213 0.00071 -0.00448
Co2 0.00074 -0.00739 -0.00616
Co3 0.00086 0.00031 -0.00281
Co4 0.00102 0.00184 -0.00420
Co5 0.00270 0.00093 -0.00261
Co6 -0.00119 -0.00038 -0.00391
Co7 -0.00131 -0.00184 -0.00322
Co8 0.00037 0.00038 -0.00412
Co9 0.00099 -0.00113 -0.00291
Co10 0.00245 -0.00108 -0.00231
Co11 0.00044 -0.00015 -0.00546
Co12 0.00053 -0.00029 -0.00429
Co13 -0.00306 -0.00820 -0.00745
Co14 -0.00006 0.00042 0.00021
Co15 -0.00026 -0.00016 -0.00203
Co16 -0.00011 0.00036 -0.00716
Co17 -0.00202 0.00092 -0.00054
Co18 0.00232 -0.04296 0.11907
Co19 0.00029 0.00011 -0.00460
Co20 0.00034 0.00032 -0.00596
Co21 0.00380 0.00827 0.04222
Co22 -0.00579 0.00610 0.00233
Co23 -0.00237 -0.00118 -0.00348
Co24 -0.00457 0.01269 -0.02860
Pb1 0.00681 -0.00015 -0.00646
Pb2 -0.00117 0.00048 -0.00576

Co19 moved by 0.01500 -0.00001 0.00010; energy -168482.925182
O1 -0.00087 -0.00009 -0.00093
O2 -0.00044 0.00038 -0.00050
O3 -0.00092 -0.00006 -0.00026
O4 -0.00020 0.00041 -0.00069
O5 0.00157 -0.00078 -0.00011
O6 -0.00253 0.00250 -0.00038
O7 0.00054 0.00073 0.00021
O8 0.00129 -0.00060 -0.00263
O9 -0.00139 0.00172 -0.00044
O10 -0.00027 -0.00027 0.00043
O11 0.00090 -0.00022 -0.00088
O12 0.08091 0.04469 0.03350
O13 0.00285 0.00057 0.00088
O14 0.00006 0.00038 0.00042
O15 0.00083 -0.00016 0.00052
O16 -0.00643 0.00038 0.00049
O17 0.00166 0.00020 -0.00015
O18 0.00168 -0.00076 0.00053
O19 0.00056 -0.00133 -0.00025
O20 -0.00174 -0.00212 0.00173
O21 0.00125 -0.00128 -0.00064
O22 0.00192 0.00056 -0.00024
O23 -0.00064 0.00017 -0.00087
O24 -0.00356 0.00102 -0.00064
O25 0.07685 -0.04390 -0.02969
O26 -0.00052 -0.00024 0.00003
O27 0.00457 0.00080 0.00086
O28 -0.00012 0.00042 -0.00075
O29 0.00021 0.00069 -0.00052
O30 0.00023 0.00085 0.00017
O31 -0.00283 -0.00116 0.00269
O32 -0.00222 -0.00032 -0.00013
O33 0.00016 0.00014 -0.00168
O34 -0.00136 0.00267 0.00111
O35 0.00711 -0.00094 0.00432
O36 -0.00097 0.00024 -0.00020
O37 -0.00174 0.00041 0.00029
O38 0.00050 0.00024 0.00238
Co1 -0.00158 0.00055 -0.00261
Co2 0.00004 0.00143 0.00552
Co3 0.02776 -0.00056 -0.00013
Co4 0.00074 0.00030 0.00020
Co5 0.00111 0.00118 -0.00027
Co6 -0.00294 -0.01633 -0.00778
Co7 -0.00005 -0.00062 -0.00009
Co8 0.00039 0.00038 -0.00030
Co9 -0.00161 0.01556 0.00561
Co10 0.00069 -0.00042 0.00175
Co11 0.00974 -0.00040 -0.00093
Co12 0.00050 -0.00027 -0.00006
Co13 -0.00055 -0.00156 -0.00503
Co14 -0.00057 0.00022 0.00203
Co15 -0.00030 0.00037 -0.00023
Co16 0.02771 0.00017 -0.00078
Co17 -0.00190 0.00070 0.00121
Co18 0.00130 -0.00074 -0.00021
Co19 -0.21261 -0.00371 -0.00803
Co20 0.00029 0.00032 0.00072
Co21 0.00056 -0.00122 0.00197
Co22 -0.00125 -0.00060 0.00182
Co23 -0.00291 -0.00111 -0.00078
Co24 0.00021 0.00166 -0.00009
Pb1 -0.00065 -0.00172 0.00124
Pb2 -0.00095 0.00040 -0.00271

Co19 moved by -0.01500 0.00001 -0.00010; energy -168482.925181
O1 -0.00187 -0.00036 -0.00061
O2 -0.00047 0.00037 -0.00039
O3 -0.00042 0.00064 -0.00183
O4 -0.00054 0.00022 -0.00027
O5 0.00163 -0.00072 -0.00008
O6 0.00179 -0.00262 -0.00023
O7 0.00052 0.00073 0.00037
O8 0.00113 0.00145 -0.00159
O9 -0.00130 0.00146 -0.00011
O10 -0.00059 -0.00010 0.00040
O11 0.00090 -0.00022 -0.00071
O12 -0.07624 -0.04158 -0.03105
O13 -0.00306 0.00058 0.00162
O14 0.00006 0.00038 0.00058
O15 0.00081 -0.00015 0.00067
O16 0.00629 -0.00067 -0.00004
O17 0.00022 -0.00060 -0.00186
O18 0.00169 -0.00070 0.00047
O19 0.00056 -0.00135 -0.00011
O20 0.00190 0.00256 -0.00027
O21 0.00125 -0.00129 -0.00060
O22 0.00181 0.00054 -0.00042
O23 -0.00065 0.00016 -0.00067
O24 0.00438 0.00122 -0.00041
O25 -0.08064 0.04595 0.03466
O26 -0.00050 -0.00023 0.00022
O27 -0.00483 0.00113 0.00044
O28 -0.00012 0.00043 -0.00056
O29 0.00019 0.00069 -0.00045
O30 0.00026 0.00081 0.00026
O31 0.00020 0.00175 0.00197
O32 0.00436 -0.00034 0.00005
O33 0.00007 0.00021 -0.00138
O34 -0.00003 -0.00323 0.00138
O35 -0.00703 -0.00065 -0.00287
O36 -0.00099 0.00026 -0.00003
O37 -0.00177 0.00000 0.00053
O38 0.00042 0.00009 0.00255
Co1 -0.00157 0.00062 -0.00271
Co2 -0.00030 -0.00087 -0.00282
Co3 -0.02595 0.00009 -0.00100
Co4 0.00067 0.00020 -0.00002
Co5 0.00435 0.00081 -0.00065
Co6 0.00145 0.01634 0.00445
Co7 0.00003 -0.00054 -0.00031
Co8 0.00039 0.00038 -0.00053
Co9 0.00264 -0.01694 -0.00703
Co10 0.00063 -0.00039 0.00156
Co11 -0.00926 0.00044 -0.00084
Co12 0.00051 -0.00026 -0.00029
Co13 -0.00169 -0.00174 0.00700
Co14 -0.00054 0.00020 0.00188
Co15 -0.00024 0.00035 -0.00034
Co16 -0.02736 0.00089 0.00004
Co17 -0.00219 0.00061 0.00111
Co18 0.00128 -0.00095 0.00013
Co19 0.21266 -0.00567 -0.00024
Co20 0.00028 0.00032 0.00035
Co21 0.00115 -0.00010 0.00246
Co22 -0.00145 -0.00065 0.00161
Co23 -0.00178 -0.00136 -0.00112
Co24 -0.00103 0.00269 -0.00041
Pb1 -0.00057 -0.00162 0.00103
Pb2 -0.00144 0.00026 -0.00293

Co19 moved by -0.00741 0.01304 -0.00005; energy -168482.925166
O1 -0.00223 -0.00051 -0.00014
O2 -0.00045 0.00037 -0.00048
O3 -0.00033 0.00086 -0.00181
O4 -0.00016 0.00030 -0.00032
O5 0.00162 -0.00070 -0.00008
O6 0.00288 -0.00647 0.00015
O7 0.00052 0.00074 0.00030
O8 0.00077 0.00175 -0.00147
O9 -0.00118 0.00150 -0.00029
O10 -0.00053 -0.00033 0.00017
O11 0.00090 -0.00022 -0.00079
O12 -0.00143 0.00458 0.00062
O13 -0.00206 -0.00128 0.00077
O14 0.00006 0.00039 0.00050
O15 0.00082 -0.00015 0.00059
O16 0.00290 -0.00050 0.00114
O17 0.00048 -0.00021 -0.00115
O18 0.00166 -0.00072 0.00043
O19 0.00056 -0.00133 -0.00019
O20 -0.00115 -0.00233 0.00001
O21 0.00128 -0.00131 -0.00063
O22 0.00187 0.00078 -0.00031
O23 -0.00065 0.00017 -0.00077
O24 0.00221 -0.00198 -0.00014
O25 -0.07978 0.04995 0.03544
O26 -0.00051 -0.00024 0.00013
O27 -0.00235 0.08592 -0.02782
O28 -0.00012 0.00042 -0.00066
O29 0.00019 0.00069 -0.00049
O30 0.00024 0.00080 0.00019
O31 -0.00270 0.00289 0.00196
O32 0.00293 -0.00336 -0.00008
O33 0.00011 0.00018 -0.00152
O34 0.00175 -0.00095 0.00128
O35 -0.00394 0.00644 0.00053
O36 -0.00099 0.00026 -0.00012
O37 -0.00174 0.00005 0.00049
O38 0.00044 0.00010 0.00248
Co1 -0.00158 0.00059 -0.00265
Co2 0.00032 0.00042 -0.00362
Co3 -0.01257 -0.01074 0.00540
Co4 0.00069 0.00025 0.00008
Co5 0.00324 -0.00034 0.00028
Co6 -0.01327 0.02272 -0.00221
Co7 0.00000 -0.00057 -0.00020
Co8 0.00039 0.00038 -0.00042
Co9 0.01555 0.00562 -0.00721
Co10 0.00066 -0.00041 0.00166
Co11 -0.00458 0.00819 -0.00041
Co12 0.00051 -0.00027 -0.00018
Co13 -0.00136 -0.00125 0.00110
Co14 -0.00053 0.00017 0.00195
Co15 -0.00024 0.00036 -0.00029
Co16 -0.01330 0.02382 -0.00085
Co17 -0.00219 0.00078 0.00115
Co18 0.00138 -0.00095 -0.00001
Co19 0.11000 -0.18443 -0.00775
Co20 0.00028 0.00032 0.00054
Co21 0.00095 -0.00029 0.00237
Co22 -0.00145 -0.00062 0.00175
Co23 -0.00242 -0.00144 -0.00092
Co24 -0.00033 0.00211 0.00432
Pb1 -0.00061 -0.00161 0.00114
Pb2 -0.00135 0.00057 -0.00291

Co19 moved by 0.00741 -0.01304 0.00005; energy -168482.925166
O1 -0.00055 0.00005 -0.00137
O2 -0.00046 0.00039 -0.00041
O3 -0.00100 -0.00028 -0.00026
O4 -0.00058 0.00033 -0.00064
O5 0.00158 -0.00081 -0.00011
O6 -0.00356 0.00641 -0.00055
O7 0.00054 0.00072 0.00029
O8 0.00164 -0.00084 -0.00269
O9 -0.00151 0.00168 -0.00027
O10 -0.00033 -0.00004 0.00067
O11 0.00090 -0.00022 -0.00080
O12 -0.00007 -0.00604 -0.00179
O13 0.00183 0.00245 0.00172
O14 0.00005 0.00037 0.00050
O15 0.00082 -0.00016 0.00060
O16 -0.00301 0.00029 -0.00082
O17 0.00137 -0.00020 -0.00087
O18 0.00171 -0.00074 0.00057
O19 0.00056 -0.00135 -0.00017
O20 0.00132 0.00284 0.00137
O21 0.00123 -0.00126 -0.00060
O22 0.00186 0.00032 -0.00037
O23 -0.00064 0.00017 -0.00077
O24 -0.00146 0.00403 -0.00091
O25 0.07507 -0.04905 -0.03035
O26 -0.00051 -0.00023 0.00012
O27 0.00138 -0.09179 0.03260
O28 -0.00012 0.00042 -0.00066
O29 0.00020 0.00069 -0.00049
O30 0.00024 0.00086 0.00024
O31 0.00010 -0.00230 0.00273
O32 -0.00078 0.00276 0.00000
O33 0.00012 0.00018 -0.00154
O34 -0.00315 0.00036 0.00120
O35 0.00413 -0.00782 0.00085
O36 -0.00097 0.00024 -0.00011
O37 -0.00177 0.00036 0.00034
O38 0.00048 0.00023 0.00245
Co1 -0.00157 0.00058 -0.00267
Co2 -0.00065 0.00002 0.00628
Co3 0.01427 0.01019 -0.00679
Co4 0.00071 0.00025 0.00009
Co5 0.00222 0.00233 -0.00120
Co6 0.01175 -0.02284 -0.00089
Co7 -0.00001 -0.00058 -0.00019
Co8 0.00039 0.00038 -0.00041
Co9 -0.01461 -0.00715 0.00582
Co10 0.00066 -0.00040 0.00166
Co11 0.00529 -0.00776 -0.00135
Co12 0.00050 -0.00027 -0.00017
Co13 -0.00086 -0.00212 0.00100
Co14 -0.00058 0.00025 0.00196
Co15 -0.00030 0.00036 -0.00028
Co16 0.01321 -0.02348 0.00012
Co17 -0.00190 0.00053 0.00118
Co18 0.00120 -0.00074 -0.00008
Co19 -0.10167 0.18917 -0.00046
Co20 0.00028 0.00032 0.00054
Co21 0.00077 -0.00104 0.00206
Co22 -0.00125 -0.00062 0.00169
Co23 -0.00227 -0.00103 -0.00098
Co24 -0.00055 0.00222 -0.00499
Pb1 -0.00061 -0.00172 0.00113
Pb2 -0.00102 0.00010 -0.00273

Co19 moved by 0.00007 -0.00152 0.01492; energy -168482.925136
O1 0.00056 0.00089 -0.00307
O2 -0.00038 0.00045 -0.00194
O3 0.00105 0.00183 -0.00287
O4 -0.00028 0.00036 -0.00225
O5 0.00153 -0.00210 -0.00058
O6 -0.00369 -0.00088 0.00884
O7 0.00052 0.00064 -0.00272
O8 -0.00146 -0.00103 -0.00131
O9 -0.00123 0.00099 -0.00436
O10 -0.00029 0.00005 -0.00093
O11 0.00096 -0.00025 -0.00412
O12 0.02950 0.01754 0.02653
O13 -0.00092 -0.00049 -0.00145
O14 -0.00019 -0.00002 -0.00303
O15 0.00072 -0.00021 -0.00228
O16 -0.00101 0.00323 0.00724
O17 -0.00228 -0.00219 -0.00442
O18 0.00049 0.00004 0.00007
O19 0.00051 -0.00121 -0.00302
O20 0.00252 -0.00212 0.00800
O21 0.00166 -0.00118 -0.00250
O22 0.00157 0.00067 -0.00207
O23 -0.00060 0.00027 -0.00440
O24 0.00004 0.00165 0.00725
O25 -0.02722 0.01538 0.02688
O26 -0.00067 -0.00035 -0.00349
O27 -0.00004 -0.04649 0.03247
O28 -0.00010 0.00038 -0.00425
O29 0.00037 0.00073 -0.00192
O30 0.00044 0.00079 -0.00314
O31 0.00051 -0.00022 -0.00042
O32 0.00118 -0.00019 -0.00025
O33 0.00041 0.00000 -0.00570
O34 -0.00173 0.00159 -0.00146
O35 0.00477 0.00223 0.10726
O36 -0.00080 0.00018 -0.00291
O37 -0.00167 0.00128 -0.00288
O38 0.00163 0.00079 0.00202
Co1 -0.00102 0.00053 -0.00081
Co2 0.00812 -0.00627 0.00891
Co3 0.00062 0.00299 0.00273
Co4 0.00092 0.00203 0.00404
Co5 0.00278 0.00126 0.01085
Co6 -0.00071 -0.00351 0.00244
Co7 -0.00144 -0.00163 0.00353
Co8 0.00033 0.00042 0.00388
Co9 0.00094 -0.00291 0.00361
Co10 0.00204 -0.00118 0.00555
Co11 0.00007 -0.00044 -0.01420
Co12 0.00048 -0.00024 0.00405
Co13 -0.00993 -0.00778 0.01094
Co14 -0.00102 0.00004 0.00371
Co15 -0.00030 0.00084 0.00151
Co16 0.00110 -0.00233 -0.04118
Co17 -0.00203 0.00012 0.00325
Co18 0.00104 -0.00131 0.00389
Co19 -0.00334 0.01626 -0.20827
Co20 0.00028 0.00029 0.00736
Co21 0.00178 -0.00034 0.00706
Co22 -0.00239 0.00040 0.00764
Co23 -0.00227 -0.00117 0.00127
Co24 -0.00065 0.01296 0.00611
Pb1 -0.00050 -0.00185 0.00693
Pb2 -0.00125 -0.00024 0.00236

Co19 moved by -0.00007 0.00152 -0.01492; energy -168482.925178
O1 -0.00335 -0.00138 0.00143
O2 -0.00053 0.00030 0.00111
O3 -0.00242 -0.00120 0.00077
O4 -0.00049 0.00031 0.00126
O5 0.00167 0.00060 0.00055
O6 0.00298 0.00078 -0.00973
O7 0.00053 0.00082 0.00355
O8 0.00398 0.00195 -0.00288
O9 -0.00138 0.00228 0.00390
O10 -0.00054 -0.00044 0.00175
O11 0.00084 -0.00019 0.00277
O12 -0.03006 -0.01826 -0.02782
O13 0.00069 0.00158 0.00379
O14 0.00033 0.00081 0.00426
O15 0.00092 -0.00009 0.00370
O16 0.00085 -0.00355 -0.00726
O17 0.00409 0.00178 0.00228
O18 0.00286 -0.00147 0.00108
O19 0.00059 -0.00149 0.00288
O20 -0.00242 0.00266 -0.00690
O21 0.00076 -0.00143 0.00136
O22 0.00216 0.00047 0.00139
O23 -0.00070 0.00005 0.00313
O24 0.00081 0.00047 -0.00854
O25 0.02872 -0.01727 -0.02560
O26 -0.00033 -0.00010 0.00401
O27 -0.00025 0.04603 -0.03113
O28 -0.00015 0.00047 0.00320
O29 0.00001 0.00065 0.00104
O30 0.00004 0.00089 0.00378
O31 -0.00307 0.00080 0.00492
O32 0.00095 -0.00043 0.00014
O33 -0.00020 0.00037 0.00292
O34 0.00031 -0.00212 0.00376
O35 -0.00498 -0.00403 -0.11812
O36 -0.00117 0.00033 0.00291
O37 -0.00174 -0.00093 0.00387
O38 -0.00069 -0.00044 0.00305
Co1 -0.00219 0.00067 -0.00467
Co2 -0.00861 0.00710 -0.00640
Co3 0.00120 -0.00360 -0.00408
Co4 0.00046 -0.00166 -0.00415
Co5 0.00268 0.00079 -0.01148
Co6 -0.00067 0.00341 -0.00570
Co7 0.00152 0.00055 -0.00420
Co8 0.00045 0.00034 -0.00504
Co9 0.00000 0.00145 -0.00496
Co10 -0.00081 0.00043 -0.00251
Co11 0.00038 0.00074 0.01319
Co12 0.00054 -0.00029 -0.00473
Co13 0.00796 0.00463 -0.00913
Co14 -0.00002 0.00040 0.00004
Co15 -0.00026 -0.00018 -0.00224
Co16 -0.00074 0.00290 0.04114
Co17 -0.00205 0.00118 -0.00092
Co18 0.00153 -0.00037 -0.00392
Co19 0.00362 -0.01464 0.22002
Co20 0.00029 0.00036 -0.00680
Co21 -0.00015 -0.00109 -0.00267
Co22 -0.00033 -0.00171 -0.00453
Co23 -0.00242 -0.00128 -0.00317
Co24 -0.00010 -0.00907 -0.00676
Pb1 -0.00070 -0.00144 -0.00500
Pb2 -0.00116 0.00076 -0.00793

Co20 moved by 0.01500 -0.00001 0.00010; energy -168482.923381
O1 -0.00137 -0.00024 -0.00079
O2 0.00339 0.00057 -0.00078
O3 -0.00067 0.00030 -0.00104
O4 -0.00120 0.00038 -0.00071
O5 0.00012 -0.00068 0.00028
O6 -0.00038 -0.00007 -0.00032
O7 -0.00521 0.00059 0.00048
O8 0.00121 0.00044 -0.00212
O9 -0.00111 0.00162 -0.00027
O10 -0.00089 -0.00027 0.00053
O11 -0.00364 -0.00027 -0.00121
O12 -0.00037 -0.00049 -0.00034
O13 -0.00014 0.00056 0.00128
O14 -0.00220 0.00077 0.00104
O15 0.08010 0.02124 0.02821
O16 -0.00008 -0.00011 0.00012
O17 0.00095 -0.00019 -0.00101
O18 0.00251 -0.00278 -0.00026
O19 0.04469 -0.00051 0.00132
O20 0.00010 0.00024 0.00066
O21 0.00121 -0.00113 -0.00068
O22 0.00119 0.00055 -0.00003
O23 0.04279 0.00154 -0.00037
O24 0.00042 0.00105 -0.00051
O25 0.00083 -0.00106 0.00094
O26 0.09065 0.02545 0.03599
O27 -0.00017 0.00054 0.00086
O28 0.07910 -0.01888 -0.02591
O29 0.00361 0.00117 0.00013
O30 0.00072 0.00233 0.00277
O31 -0.00140 0.00027 0.00238
O32 0.00104 -0.00031 -0.00009
O33 0.00091 -0.00272 -0.00324
O34 -0.00081 -0.00017 0.00118
O35 0.00001 -0.00073 0.00019
O36 0.08428 -0.02284 -0.03324
O37 -0.00179 0.00018 0.00021
O38 0.00190 0.00122 0.00375
Co1 0.00392 -0.01521 0.01896
Co2 -0.00018 0.00028 0.00141
Co3 0.00086 -0.00033 -0.00072
Co4 -0.02099 0.00113 0.00008
Co5 0.00293 0.00098 -0.00050
Co6 -0.00070 0.00000 -0.00166
Co7 0.00594 0.01499 -0.02350
Co8 0.02768 -0.00028 -0.00018
Co9 0.00043 -0.00072 -0.00074
Co10 0.00545 -0.01612 0.02411
Co11 0.00024 0.00014 -0.00076
Co12 0.02747 -0.00128 -0.00079
Co13 -0.00106 -0.00164 0.00102
Co14 0.00559 0.01555 -0.02022
Co15 -0.02047 0.00055 0.00022
Co16 0.00017 0.00028 -0.00035
Co17 -0.00154 0.00060 0.00113
Co18 0.00129 -0.00079 -0.00005
Co19 0.00009 0.00006 -0.00063
Co20 -0.45298 -0.00391 -0.00741
Co21 0.00082 -0.00069 0.00227
Co22 -0.00238 -0.00098 0.00186
Co23 -0.00105 -0.00117 -0.00064
Co24 -0.00043 0.00211 -0.00023
Pb1 0.00023 -0.00143 0.00074
Pb2 -0.00155 0.00023 -0.00280

Co20 moved by -0.01500 0.00001 -0.00010; energy -168482.923373
O1 -0.00139 -0.00021 -0.00073
O2 -0.00424 0.00016 -0.00011
O3 -0.00066 0.00029 -0.00103
O4 0.00043 0.00026 -0.00024
O5 0.00304 -0.00080 -0.00052
O6 -0.00038 -0.00007 -0.00026
O7 0.00621 0.00083 0.00035
O8 0.00122 0.00044 -0.00211
O9 -0.00161 0.00156 -0.00028
O10 0.00004 -0.00012 0.00031
O11 0.00543 -0.00010 -0.00053
O12 -0.00040 -0.00049 -0.00030
O13 -0.00007 0.00059 0.00122
O14 0.00232 -0.00011 -0.00002
O15 -0.08379 -0.02407 -0.03177
O16 -0.00007 -0.00010 0.00017
O17 0.00093 -0.00019 -0.00099
O18 0.00088 0.00136 0.00124
O19 -0.04353 -0.00170 -0.00157
O20 0.00010 0.00025 0.00072
O21 0.00130 -0.00145 -0.00057
O22 0.00253 0.00056 -0.00062
O23 -0.04401 -0.00178 -0.00119
O24 0.00042 0.00107 -0.00046
O25 0.00081 -0.00100 0.00102
O26 -0.08642 -0.02319 -0.03069
O27 -0.00010 0.00054 0.00093
O28 -0.08434 0.02226 0.02910
O29 -0.00319 0.00020 -0.00112
O30 -0.00021 -0.00067 -0.00233
O31 -0.00121 0.00033 0.00230
O32 0.00109 -0.00031 0.00004
O33 -0.00070 0.00307 0.00019
O34 -0.00058 -0.00039 0.00130
O35 -0.00001 -0.00075 0.00025
O36 -0.08108 0.02076 0.02841
O37 -0.00172 0.00026 0.00059
O38 -0.00093 -0.00102 0.00119
Co1 -0.00712 0.01623 -0.02469
Co2 -0.00016 0.00026 0.00136
Co3 0.00094 -0.00033 -0.00073
Co4 0.02240 -0.00075 -0.00012
Co5 0.00253 0.00102 -0.00039
Co6 -0.00065 -0.00003 -0.00174
Co7 -0.00604 -0.01594 0.02348
Co8 -0.02690 0.00136 -0.00024
Co9 0.00047 -0.00069 -0.00073
Co10 -0.00410 0.01550 -0.02045
Co11 0.00025 0.00015 -0.00083
Co12 -0.02645 0.00043 0.00000
Co13 -0.00108 -0.00166 0.00099
Co14 -0.00661 -0.01530 0.02372
Co15 0.01990 0.00026 -0.00064
Co16 0.00019 0.00028 -0.00048
Co17 -0.00253 0.00070 0.00125
Co18 0.00128 -0.00089 -0.00003
Co19 0.00008 0.00006 -0.00072
Co20 0.45331 0.00463 0.00834
Co21 0.00088 -0.00068 0.00217
Co22 -0.00031 -0.00025 0.00158
Co23 -0.00362 -0.00130 -0.00132
Co24 -0.00043 0.00212 -0.00027
Pb1 -0.00144 -0.00191 0.00153
Pb2 -0.00084 0.00041 -0.00289

Co20 moved by -0.00741 0.01304 -0.00005; energy -168482.923405
O1 -0.00139 -0.00021 -0.00073
O2 -0.00296 0.00382 -0.00066
O3 -0.00066 0.00029 -0.00102
O4 -0.00018 0.00004 -0.00018
O5 0.00237 0.00106 -0.00081
O6 -0.00038 -0.00007 -0.00026
O7 0.00385 -0.00442 0.00056
O8 0.00122 0.00045 -0.00212
O9 -0.00153 0.00161 -0.00023
O10 -0.00014 -0.00011 -0.00002
O11 0.00364 -0.00452 -0.00064
O12 -0.00038 -0.00050 -0.00030
O13 -0.00007 0.00055 0.00119
O14 0.00173 0.00275 -0.00115
O15 -0.02100 0.03839 0.00070
O16 -0.00007 -0.00010 0.00017
O17 0.00093 -0.00018 -0.00102
O18 -0.00044 -0.00006 0.00074
O19 -0.02095 0.08781 -0.03603
O20 0.00010 0.00026 0.00072
O21 0.00136 -0.00141 -0.00043
O22 0.00254 0.00045 -0.00038
O23 -0.02129 0.07865 -0.02686
O24 0.00042 0.00107 -0.00045
O25 0.00083 -0.00098 0.00103
O26 -0.02348 0.04016 -0.00048
O27 -0.00012 0.00054 0.00094
O28 -0.06094 0.05895 0.02870
O29 -0.00241 0.00373 -0.00072
O30 0.00148 -0.00152 -0.00017
O31 -0.00122 0.00041 0.00231
O32 0.00108 -0.00033 -0.00004
O33 -0.00227 0.00126 0.00016
O34 -0.00063 -0.00030 0.00125
O35 -0.00001 -0.00075 0.00025
O36 -0.05985 0.05859 0.02828
O37 -0.00181 0.00017 0.00045
O38 0.00135 -0.00200 0.00237
Co1 -0.01758 -0.00122 -0.02515
Co2 -0.00016 0.00027 0.00136
Co3 0.00091 -0.00031 -0.00074
Co4 0.01235 0.01209 0.02334
Co5 0.00252 0.00082 -0.00050
Co6 -0.00066 -0.00006 -0.00174
Co7 0.01081 -0.01918 -0.00068
Co8 -0.01301 0.02421 0.00021
Co9 0.00046 -0.00073 -0.00073
Co10 -0.01540 -0.00418 -0.02139
Co11 0.00025 0.00015 -0.00084
Co12 -0.01228 0.02364 0.00005
Co13 -0.00108 -0.00166 0.00099
Co14 0.00996 -0.01752 0.00176
Co15 0.01006 0.01392 0.02286
Co16 0.00018 0.00028 -0.00049
Co17 -0.00208 0.00069 0.00172
Co18 0.00131 -0.00085 -0.00003
Co19 0.00009 0.00006 -0.00072
Co20 0.22015 -0.39190 0.00446
Co21 0.00084 -0.00069 0.00221
Co22 -0.00061 -0.00117 0.00147
Co23 -0.00329 -0.00096 -0.00100
Co24 -0.00043 0.00212 -0.00027
Pb1 -0.00090 -0.00129 0.00154
Pb2 -0.00105 -0.00013 -0.00283

Co20 moved by 0.00741 -0.01304 0.00005; energy -168482.923401
O1 -0.00137 -0.00024 -0.00079
O2 0.00203 -0.00304 -0.00017
O3 -0.00066 0.00030 -0.00105
O4 -0.00057 0.00061 -0.00076
O5 0.00080 -0.00257 0.00062
O6 -0.00038 -0.00007 -0.00032
O7 -0.00272 0.00589 0.00022
O8 0.00121 0.00044 -0.00212
O9 -0.00119 0.00157 -0.00032
O10 -0.00071 -0.00028 0.00087
O11 -0.00187 0.00405 -0.00110
O12 -0.00038 -0.00048 -0.00034
O13 -0.00014 0.00059 0.00130
O14 -0.00159 -0.00201 0.00217
O15 0.02214 -0.03897 0.00060
O16 -0.00008 -0.00011 0.00012
O17 0.00095 -0.00019 -0.00099
O18 0.00382 -0.00135 0.00023
O19 0.02183 -0.08455 0.03088
O20 0.00009 0.00024 0.00066
O21 0.00116 -0.00116 -0.00082
O22 0.00118 0.00067 -0.00027
O23 0.02029 -0.08425 0.02998
O24 0.00042 0.00104 -0.00052
O25 0.00082 -0.00108 0.00093
O26 0.02283 -0.04041 0.00068
O27 -0.00015 0.00054 0.00085
O28 0.05606 -0.05504 -0.02548
O29 0.00279 -0.00236 -0.00027
O30 -0.00095 0.00321 0.00063
O31 -0.00138 0.00019 0.00237
O32 0.00104 -0.00029 -0.00001
O33 0.00247 -0.00090 -0.00321
O34 -0.00077 -0.00026 0.00123
O35 0.00001 -0.00073 0.00019
O36 0.06270 -0.06120 -0.03303
O37 -0.00170 0.00026 0.00035
O38 -0.00048 0.00232 0.00249
Co1 0.01456 0.00255 0.01941
Co2 -0.00018 0.00027 0.00141
Co3 0.00089 -0.00035 -0.00071
Co4 -0.01116 -0.01164 -0.02283
Co5 0.00295 0.00119 -0.00038
Co6 -0.00069 0.00004 -0.00165
Co7 -0.01071 0.01810 0.00005
Co8 0.01351 -0.02361 -0.00064
Co9 0.00043 -0.00068 -0.00074
Co10 0.01657 0.00321 0.02505
Co11 0.00024 0.00014 -0.00076
Co12 0.01357 -0.02400 -0.00084
Co13 -0.00106 -0.00164 0.00103
Co14 -0.01112 0.01789 0.00225
Co15 -0.01040 -0.01317 -0.02385
Co16 0.00018 0.00029 -0.00035
Co17 -0.00201 0.00062 0.00062
Co18 0.00126 -0.00083 -0.00004
Co19 0.00009 0.00006 -0.00063
Co20 -0.21970 0.39254 -0.00300
Co21 0.00086 -0.00068 0.00223
Co22 -0.00209 -0.00008 0.00198
Co23 -0.00140 -0.00150 -0.00098
Co24 -0.00044 0.00211 -0.00023
Pb1 -0.00031 -0.00204 0.00072
Pb2 -0.00133 0.00078 -0.00285

Co20 moved by 0.00007 -0.00152 0.01492; energy -168482.922466
O1 -0.00003 -0.00011 -0.00336
O2 -0.00027 0.00088 -0.00632
O3 0.00108 0.00165 -0.00363
O4 -0.00029 0.00021 -0.00316
O5 0.00185 -0.00194 -0.00350
O6 -0.00011 0.00015 -0.00520
O7 0.00018 0.00086 0.01857
O8 -0.00019 -0.00005 -0.00200
O9 -0.00136 -0.00032 -0.00779
O10 -0.00053 0.00044 -0.00226
O11 0.00076 0.00011 0.01518
O12 -0.00029 -0.00042 -0.00578
O13 -0.00001 0.00229 -0.00132
O14 -0.00007 0.00047 -0.00769
O15 0.02630 0.00953 0.07872
O16 -0.00107 -0.00045 -0.00522
O17 -0.00135 -0.00150 -0.00548
O18 0.00100 -0.00058 -0.00326
O19 0.00102 -0.04287 0.08324
O20 -0.00079 -0.00055 -0.00473
O21 0.00249 -0.00057 -0.00451
O22 0.00201 0.00031 -0.00320
O23 0.00019 -0.04306 0.08307
O24 0.00061 0.00125 -0.00669
O25 0.00067 -0.00107 -0.00472
O26 0.02972 0.01175 0.08371
O27 -0.00039 0.00033 -0.00493
O28 -0.02602 0.01115 0.07621
O29 0.00006 0.00024 -0.00427
O30 -0.00036 0.00052 -0.00753
O31 -0.00302 -0.00076 0.00038
O32 0.00112 -0.00046 -0.00367
O33 0.00206 -0.00059 -0.01140
O34 0.00083 -0.00132 -0.00083
O35 0.00091 -0.00026 -0.00456
O36 -0.02667 0.00979 0.07725
O37 -0.00198 0.00228 -0.00636
O38 0.00105 0.00043 -0.00133
Co1 0.02045 -0.01033 0.02425
Co2 -0.00139 0.00206 0.00506
Co3 0.00095 -0.00127 0.00323
Co4 0.00118 0.02577 0.02806
Co5 0.00280 0.00083 0.00451
Co6 0.00021 0.00058 0.00260
Co7 -0.02512 -0.01412 0.03145
Co8 0.00100 -0.00179 -0.04293
Co9 -0.00043 -0.00011 0.00339
Co10 0.02444 -0.01300 0.03287
Co11 -0.00063 -0.00028 0.00620
Co12 0.00124 -0.00247 -0.04256
Co13 0.00019 -0.00067 0.00439
Co14 -0.02264 -0.01030 0.02820
Co15 -0.00034 0.02378 0.02381
Co16 0.00073 0.00036 0.01200
Co17 -0.00248 -0.00002 0.00578
Co18 0.00144 -0.00094 0.00648
Co19 0.00022 0.00016 0.00673
Co20 -0.00536 0.04627 -0.57881
Co21 0.00040 -0.00136 0.01179
Co22 -0.00319 0.00145 0.01409
Co23 -0.00220 -0.00144 0.00595
Co24 0.00099 0.00023 0.00325
Pb1 -0.00051 -0.00225 0.01398
Pb2 -0.00100 0.00107 0.00463

Co20 moved by -0.00007 0.00152 -0.01492; energy -168482.922347
O1 -0.00274 -0.00042 0.00157
O2 -0.00064 -0.00014 0.00569
O3 -0.00244 -0.00094 0.00142
O4 -0.00052 0.00053 0.00220
O5 0.00133 0.00042 0.00363
O6 -0.00062 -0.00026 0.00419
O7 0.00087 0.00061 -0.01746
O8 0.00261 0.00098 -0.00223
O9 -0.00124 0.00362 0.00731
O10 -0.00027 -0.00085 0.00310
O11 0.00105 -0.00055 -0.01640
O12 -0.00047 -0.00053 0.00465
O13 -0.00018 -0.00120 0.00349
O14 0.00023 0.00034 0.00902
O15 -0.02783 -0.01169 -0.08041
O16 0.00090 0.00015 0.00505
O17 0.00305 0.00106 0.00317
O18 0.00234 -0.00081 0.00455
O19 0.00007 0.04546 -0.08789
O20 0.00092 0.00109 0.00567
O21 -0.00012 -0.00204 0.00339
O22 0.00174 0.00091 0.00255
O23 -0.00146 0.03828 -0.07965
O24 0.00024 0.00088 0.00515
O25 0.00096 -0.00101 0.00615
O26 -0.02740 -0.01028 -0.07952
O27 0.00011 0.00072 0.00617
O28 0.02276 -0.00849 -0.07386
O29 0.00032 0.00113 0.00336
O30 0.00085 0.00116 0.00827
O31 0.00042 0.00133 0.00395
O32 0.00102 -0.00017 0.00343
O33 -0.00184 0.00099 0.00874
O34 -0.00221 0.00075 0.00296
O35 -0.00090 -0.00124 0.00464
O36 0.02785 -0.01107 -0.08025
O37 -0.00137 -0.00197 0.00735
O38 -0.00007 -0.00007 0.00653
Co1 -0.02424 0.01193 -0.03057
Co2 0.00104 -0.00128 -0.00205
Co3 0.00087 0.00045 -0.00428
Co4 0.00018 -0.02491 -0.02785
Co5 0.00266 0.00123 -0.00528
Co6 -0.00148 -0.00048 -0.00560
Co7 0.02467 0.01273 -0.03162
Co8 -0.00020 0.00251 0.04133
Co9 0.00123 -0.00118 -0.00449
Co10 -0.02272 0.01189 -0.02931
Co11 0.00106 0.00054 -0.00715
Co12 -0.00023 0.00198 0.04181
Co13 -0.00225 -0.00251 -0.00207
Co14 0.02222 0.01108 -0.02527
Co15 -0.00023 -0.02374 -0.02521
Co16 -0.00034 0.00022 -0.01174
Co17 -0.00159 0.00133 -0.00342
Co18 0.00112 -0.00071 -0.00636
Co19 -0.00004 -0.00004 -0.00743
Co20 0.00564 -0.04589 0.57894
Co21 0.00123 -0.00012 -0.00724
Co22 0.00046 -0.00280 -0.01108
Co23 -0.00249 -0.00100 -0.00789
Co24 -0.00170 0.00378 -0.00342
Pb1 -0.00065 -0.00104 -0.01215
Pb2 -0.00145 -0.00072 -0.01028

Co21 moved by 0.01500 -0.00001 0.00010; energy -168482.924457
O1 0.05479 -0.02363 -0.01442
O2 -0.00046 0.00037 -0.00032
O3 0.02619 0.01169 0.00125
O4 -0.00035 0.00029 -0.00038
O5 0.00160 -0.00066 -0.00006
O6 -0.00225 -0.00097 -0.00012
O7 0.00052 0.00074 0.00049
O8 0.00137 0.00050 -0.00281
O9 0.05923 0.01004 0.01309
O10 -0.00045 -0.00021 0.00052
O11 0.00047 0.00021 -0.00024
O12 -0.00044 -0.00061 -0.00055
O13 -0.00011 0.00051 0.00140
O14 0.00501 0.00472 0.00457
O15 0.00081 -0.00018 0.00080
O16 0.00040 -0.00075 -0.00108
O17 0.08561 0.02323 0.01958
O18 0.00177 -0.00078 0.00054
O19 0.00058 -0.00133 0.00005
O20 0.00069 0.00443 0.00086
O21 0.00653 -0.00017 0.00154
O22 0.00186 0.00053 -0.00022
O23 -0.00021 0.00050 -0.00066
O24 0.00017 0.00119 0.00046
O25 0.00145 -0.00154 0.00124
O26 -0.00033 -0.00069 0.00036
O27 0.00026 0.00080 0.00117
O28 -0.00024 0.00044 -0.00077
O29 -0.00085 0.00082 0.00020
O30 -0.00022 -0.00442 -0.00220
O31 -0.00122 0.00032 0.00251
O32 0.00104 -0.00035 0.00010
O33 0.00225 -0.00124 -0.00588
O34 -0.00074 -0.00013 0.00144
O35 -0.00295 0.00064 -0.00316
O36 -0.00095 0.00023 0.00006
O37 0.04680 0.00989 -0.00930
O38 0.00038 0.00013 0.00250
Co1 -0.00162 0.00059 -0.00279
Co2 -0.00909 0.02329 0.01091
Co3 0.00089 -0.00060 -0.00083
Co4 0.00106 0.00140 0.00066
Co5 0.00273 0.00098 -0.00063
Co6 -0.00052 0.00015 -0.00194
Co7 0.00049 -0.00182 -0.00038
Co8 0.00043 0.00037 -0.00050
Co9 0.00027 -0.00055 -0.00095
Co10 -0.00145 -0.00075 0.00124
Co11 0.00042 -0.00027 0.00040
Co12 0.00048 -0.00024 -0.00057
Co13 -0.00711 -0.02156 -0.00398
Co14 -0.00052 0.00023 0.00183
Co15 -0.00027 0.00033 -0.00041
Co16 -0.00057 0.00184 -0.00158
Co17 -0.00204 0.00067 0.00100
Co18 0.04846 -0.00134 -0.00354
Co19 -0.00026 0.00001 0.00033
Co20 0.00025 0.00029 0.00016
Co21 -0.31026 -0.04451 -0.01614
Co22 -0.02489 -0.00244 0.01200
Co23 -0.00236 -0.00124 -0.00121
Co24 0.02959 -0.00341 0.00250
Pb1 -0.01087 0.01358 -0.00500
Pb2 -0.00119 0.00039 -0.00311

Co21 moved by -0.01500 0.00001 -0.00010; energy -168482.924410
O1 -0.06480 0.02458 0.01574
O2 -0.00045 0.00038 -0.00056
O3 -0.02790 -0.01009 -0.00471
O4 -0.00039 0.00034 -0.00059
O5 0.00160 -0.00084 -0.00011
O6 0.00156 0.00104 0.00011
O7 0.00054 0.00072 0.00012
O8 0.00110 0.00099 -0.00122
O9 -0.06514 -0.00776 -0.01620
O10 -0.00041 -0.00017 0.00032
O11 0.00135 -0.00064 -0.00132
O12 -0.00030 -0.00035 -0.00020
O13 -0.00010 0.00064 0.00107
O14 -0.00488 -0.00395 -0.00349
O15 0.00083 -0.00013 0.00041
O16 -0.00046 0.00015 0.00150
O17 -0.07846 -0.01999 -0.01914
O18 0.00160 -0.00067 0.00048
O19 0.00054 -0.00135 -0.00039
O20 -0.00077 -0.00376 0.00057
O21 -0.00403 -0.00261 -0.00288
O22 0.00187 0.00057 -0.00045
O23 -0.00110 -0.00018 -0.00085
O24 0.00066 0.00093 -0.00142
O25 0.00023 -0.00056 0.00066
O26 -0.00067 0.00022 -0.00007
O27 -0.00052 0.00028 0.00058
O28 0.00001 0.00041 -0.00052
O29 0.00122 0.00057 -0.00119
O30 0.00080 0.00603 0.00252
O31 -0.00139 0.00026 0.00216
O32 0.00108 -0.00028 -0.00018
O33 -0.00209 0.00162 0.00292
O34 -0.00064 -0.00042 0.00101
O35 0.00296 -0.00249 0.00386
O36 -0.00100 0.00027 -0.00027
O37 -0.04865 -0.00960 0.00964
O38 0.00054 0.00021 0.00244
Co1 -0.00153 0.00059 -0.00255
Co2 0.00934 -0.02205 -0.00846
Co3 0.00092 -0.00009 -0.00057
Co4 0.00026 -0.00089 -0.00054
Co5 0.00273 0.00102 -0.00022
Co6 -0.00082 -0.00017 -0.00142
Co7 -0.00047 0.00069 -0.00006
Co8 0.00034 0.00039 -0.00037
Co9 0.00061 -0.00083 -0.00048
Co10 0.00276 -0.00009 0.00206
Co11 -0.00005 0.00063 -0.00200
Co12 0.00053 -0.00029 0.00019
Co13 0.00504 0.01814 0.00641
Co14 -0.00058 0.00020 0.00207
Co15 -0.00028 0.00039 -0.00018
Co16 0.00100 -0.00121 0.00094
Co17 -0.00205 0.00063 0.00133
Co18 -0.04563 -0.00012 0.00333
Co19 0.00035 0.00013 -0.00167
Co20 0.00031 0.00035 0.00087
Co21 0.31370 0.03655 0.01852
Co22 0.02185 0.00100 -0.00836
Co23 -0.00233 -0.00123 -0.00070
Co24 -0.02879 0.00810 -0.00333
Pb1 0.00974 -0.01651 0.00739
Pb2 -0.00120 0.00026 -0.00252

Co21 moved by -0.00741 0.01304 -0.00005; energy -168482.925118
O1 -0.05727 0.04026 0.03020
O2 -0.00046 0.00037 -0.00035
O3 -0.01024 0.05578 -0.03136
O4 -0.00036 0.00030 -0.00041
O5 0.00160 -0.00069 -0.00005
O6 -0.00282 0.00504 0.00085
O7 0.00054 0.00073 0.00047
O8 0.00057 0.00253 -0.00046
O9 -0.01487 0.03606 0.00454
O10 -0.00044 -0.00020 0.00049
O11 0.00078 -0.00025 -0.00062
O12 -0.00063 -0.00032 -0.00019
O13 -0.00022 0.00057 0.00139
O14 0.00028 -0.00034 0.00033
O15 0.00082 -0.00015 0.00077
O16 0.00292 -0.00336 0.00521
O17 -0.03201 0.04563 -0.00535
O18 0.00174 -0.00076 0.00054
O19 0.00057 -0.00135 -0.00002
O20 0.00071 -0.00242 -0.00302
O21 0.00640 -0.00973 -0.00282
O22 0.00185 0.00054 -0.00026
O23 -0.00066 0.00009 -0.00056
O24 0.00068 0.00053 0.00011
O25 0.00080 -0.00038 0.00100
O26 -0.00045 -0.00024 0.00030
O27 -0.00040 0.00076 0.00086
O28 -0.00001 0.00055 -0.00036
O29 -0.00021 0.00069 -0.00051
O30 -0.00009 0.00118 0.00238
O31 -0.00124 0.00031 0.00244
O32 0.00103 -0.00032 0.00011
O33 -0.00071 0.00097 -0.00157
O34 -0.00073 -0.00022 0.00129
O35 0.00282 -0.00568 0.00060
O36 -0.00099 0.00026 0.00005
O37 -0.00542 0.00803 -0.00470
O38 0.00040 0.00014 0.00250
Co1 -0.00161 0.00059 -0.00277
Co2 0.01985 0.00297 -0.00397
Co3 0.00095 -0.00033 -0.00105
Co4 0.00092 -0.00009 -0.00026
Co5 0.00271 0.00100 -0.00058
Co6 -0.00045 -0.00031 -0.00183
Co7 -0.00014 -0.00060 -0.00046
Co8 0.00038 0.00039 -0.00071
Co9 0.00028 -0.00070 -0.00076
Co10 0.00067 -0.00011 0.00154
Co11 -0.00082 0.00234 -0.00114
Co12 0.00050 -0.00027 -0.00041
Co13 -0.01222 0.01799 0.00184
Co14 -0.00053 0.00022 0.00185
Co15 -0.00027 0.00033 -0.00039
Co16 0.00192 -0.00298 -0.00118
Co17 -0.00204 0.00067 0.00104
Co18 -0.01640 0.00064 -0.00604
Co19 -0.00031 0.00022 -0.00078
Co20 0.00029 0.00032 0.00013
Co21 0.12303 -0.18353 0.00419
Co22 0.00313 -0.00324 0.01408
Co23 -0.00235 -0.00123 -0.00115
Co24 -0.00689 -0.01261 0.00626
Pb1 -0.00362 0.00305 -0.00823
Pb2 -0.00119 0.00035 -0.00302

Co21 moved by 0.00741 -0.01304 0.00005; energy -168482.925143
O1 0.04918 -0.03880 -0.02858
O2 -0.00045 0.00038 -0.00052
O3 0.00797 -0.06048 0.03262
O4 -0.00038 0.00033 -0.00055
O5 0.00160 -0.00081 -0.00012
O6 0.00202 -0.00490 -0.00144
O7 0.00053 0.00073 0.00015
O8 0.00163 -0.00153 -0.00359
O9 0.01203 -0.03280 -0.00518
O10 -0.00042 -0.00018 0.00035
O11 0.00104 -0.00020 -0.00093
O12 -0.00012 -0.00066 -0.00051
O13 0.00001 0.00058 0.00110
O14 -0.00022 0.00108 0.00068
O15 0.00081 -0.00016 0.00045
O16 -0.00265 0.00300 -0.00484
O17 0.03391 -0.04633 0.00317
O18 0.00163 -0.00069 0.00048
O19 0.00055 -0.00133 -0.00031
O20 -0.00063 0.00298 0.00466
O21 -0.00406 0.00724 0.00190
O22 0.00188 0.00057 -0.00040
O23 -0.00065 0.00023 -0.00093
O24 0.00013 0.00159 -0.00099
O25 0.00091 -0.00172 0.00090
O26 -0.00057 -0.00022 -0.00001
O27 0.00017 0.00036 0.00092
O28 -0.00022 0.00029 -0.00092
O29 0.00060 0.00071 -0.00045
O30 0.00061 0.00045 -0.00206
O31 -0.00136 0.00028 0.00225
O32 0.00109 -0.00031 -0.00018
O33 0.00093 -0.00063 -0.00131
O34 -0.00066 -0.00032 0.00118
O35 -0.00253 0.00422 0.00008
O36 -0.00096 0.00025 -0.00024
O37 0.00166 -0.00814 0.00652
O38 0.00051 0.00019 0.00244
Co1 -0.00155 0.00058 -0.00257
Co2 -0.02038 -0.00245 0.00674
Co3 0.00084 -0.00037 -0.00038
Co4 0.00042 0.00056 0.00037
Co5 0.00275 0.00100 -0.00029
Co6 -0.00087 0.00030 -0.00155
Co7 0.00016 -0.00050 0.00000
Co8 0.00039 0.00037 -0.00018
Co9 0.00059 -0.00068 -0.00070
Co10 0.00066 -0.00070 0.00176
Co11 0.00135 -0.00194 -0.00049
Co12 0.00051 -0.00026 0.00001
Co13 0.01010 -0.02151 0.00097
Co14 -0.00057 0.00020 0.00204
Co15 -0.00028 0.00038 -0.00020
Co16 -0.00170 0.00355 0.00033
Co17 -0.00204 0.00063 0.00126
Co18 0.01849 -0.00260 0.00592
Co19 0.00039 -0.00005 -0.00048
Co20 0.00027 0.00032 0.00087
Co21 -0.11467 0.18587 -0.00847
Co22 -0.00612 0.00229 -0.01051
Co23 -0.00235 -0.00124 -0.00078
Co24 0.00658 0.01698 -0.00721
Pb1 0.00278 -0.00636 0.01041
Pb2 -0.00120 0.00031 -0.00264

Co21 moved by 0.00007 -0.00152 0.01492; energy -168482.924256
O1 -0.03471 0.01958 0.03753
O2 -0.00037 0.00050 -0.00247
O3 0.00735 -0.04439 0.04238
O4 -0.00051 0.00045 -0.00202
O5 0.00154 -0.00215 -0.00125
O6 0.00187 0.00002 -0.00782
O7 0.00053 0.00064 -0.00387
O8 0.00287 0.00110 -0.00172
O9 0.01123 0.00400 0.06150
O10 -0.00036 0.00008 -0.00103
O11 0.00142 -0.00040 -0.00557
O12 0.00000 -0.00022 -0.00459
O13 -0.00002 0.00147 -0.00079
O14 -0.00209 -0.00144 -0.00592
O15 0.00070 -0.00023 -0.00345
O16 0.00320 -0.00285 -0.00600
O17 0.03789 0.02009 0.07050
O18 0.00048 -0.00001 -0.00063
O19 0.00051 -0.00112 -0.00417
O20 -0.00136 0.00502 -0.00366
O21 -0.00480 -0.00393 0.00186
O22 0.00193 0.00068 -0.00189
O23 -0.00086 0.00018 -0.00565
O24 0.00038 0.00114 -0.00521
O25 0.00055 -0.00092 -0.00317
O26 -0.00088 -0.00009 -0.00490
O27 -0.00005 -0.00016 -0.00347
O28 -0.00016 0.00018 -0.00558
O29 0.00099 0.00076 -0.00357
O30 0.00149 0.00312 -0.00643
O31 -0.00227 -0.00038 0.00063
O32 0.00107 -0.00039 -0.00240
O33 -0.00113 0.00089 -0.00160
O34 0.00021 -0.00085 -0.00051
O35 -0.00199 -0.00083 -0.00057
O36 -0.00074 0.00015 -0.00404
O37 -0.02711 -0.01933 0.06917
O38 0.00160 0.00074 0.00137
Co1 -0.00074 0.00041 -0.00001
Co2 -0.00676 -0.00069 0.01546
Co3 0.00094 -0.00118 0.00228
Co4 0.00011 0.00194 0.00534
Co5 0.00277 0.00107 0.00268
Co6 -0.00001 0.00052 0.00147
Co7 -0.00168 -0.00027 0.00469
Co8 0.00030 0.00037 0.00542
Co9 -0.00028 -0.00015 0.00236
Co10 0.00322 -0.00196 0.00755
Co11 0.00110 0.00046 0.01230
Co12 0.00050 -0.00024 0.00576
Co13 0.00363 -0.00488 0.01248
Co14 -0.00130 -0.00009 0.00451
Co15 -0.00030 0.00114 0.00226
Co16 -0.00028 0.00046 0.00998
Co17 -0.00207 0.00026 0.00360
Co18 0.00104 -0.00821 -0.03978
Co19 -0.00011 0.00007 0.00416
Co20 0.00027 0.00034 0.00996
Co21 -0.01303 0.01993 -0.33581
Co22 0.00608 0.02247 0.04389
Co23 -0.00231 -0.00131 0.00266
Co24 0.00173 0.00475 0.01179
Pb1 0.01004 -0.01655 0.02258
Pb2 -0.00121 0.00017 0.00141

Co21 moved by -0.00007 0.00152 -0.01492; energy -168482.924131
O1 0.03205 -0.01912 -0.03966
O2 -0.00055 0.00025 0.00165
O3 -0.00795 0.04214 -0.04273
O4 -0.00024 0.00019 0.00109
O5 0.00166 0.00067 0.00113
O6 -0.00266 -0.00025 0.00670
O7 0.00053 0.00082 0.00461
O8 -0.00034 -0.00048 -0.00299
O9 -0.01756 -0.00195 -0.06639
O10 -0.00050 -0.00047 0.00189
O11 0.00038 -0.00005 0.00412
O12 -0.00079 -0.00079 0.00400
O13 -0.00018 -0.00035 0.00327
O14 0.00214 0.00211 0.00701
O15 0.00093 -0.00008 0.00479
O16 -0.00314 0.00280 0.00628
O17 -0.03297 -0.01889 -0.07141
O18 0.00292 -0.00145 0.00169
O19 0.00061 -0.00156 0.00396
O20 0.00183 -0.00420 0.00529
O21 0.00714 0.00139 -0.00289
O22 0.00179 0.00043 0.00126
O23 -0.00042 0.00014 0.00428
O24 0.00046 0.00098 0.00421
O25 0.00108 -0.00112 0.00513
O26 -0.00013 -0.00036 0.00532
O27 -0.00021 0.00123 0.00525
O28 -0.00010 0.00067 0.00443
O29 -0.00057 0.00062 0.00265
O30 -0.00095 -0.00129 0.00704
O31 -0.00032 0.00099 0.00402
O32 0.00106 -0.00023 0.00235
O33 0.00139 -0.00055 -0.00138
O34 -0.00163 0.00029 0.00298
O35 0.00200 -0.00044 0.00095
O36 -0.00123 0.00035 0.00396
O37 0.02743 0.02324 -0.07601
O38 -0.00070 -0.00041 0.00362
Co1 -0.00244 0.00078 -0.00542
Co2 0.00622 0.00092 -0.01222
Co3 0.00086 0.00052 -0.00372
Co4 0.00134 -0.00152 -0.00532
Co5 0.00269 0.00093 -0.00359
Co6 -0.00137 -0.00053 -0.00486
Co7 0.00172 -0.00086 -0.00523
Co8 0.00048 0.00038 -0.00646
Co9 0.00118 -0.00126 -0.00384
Co10 -0.00194 0.00119 -0.00441
Co11 -0.00043 -0.00021 -0.01368
Co12 0.00052 -0.00029 -0.00632
Co13 -0.00606 0.00138 -0.01075
Co14 0.00023 0.00052 -0.00071
Co15 -0.00025 -0.00045 -0.00294
Co16 0.00053 0.00010 -0.01087
Co17 -0.00201 0.00105 -0.00133
Co18 0.00121 0.00681 0.03991
Co19 0.00034 0.00003 -0.00550
Co20 0.00030 0.00030 -0.00922
Co21 0.01148 -0.02263 0.35124
Co22 -0.00840 -0.02436 -0.04195
Co23 -0.00238 -0.00115 -0.00464
Co24 -0.00358 -0.00057 -0.01170
Pb1 -0.01124 0.01317 -0.02079
Pb2 -0.00118 0.00045 -0.00713

Co22 moved by 0.01500 -0.00001 0.00010; energy -168482.925196
O1 -0.00083 0.00294 -0.00156
O2 -0.00045 0.00035 -0.00006
O3 0.00122 -0.00153 -0.00093
O4 -0.00034 0.00028 -0.00019
O5 0.00161 -0.00049 0.00011
O6 -0.00082 -0.00040 -0.00099
O7 0.00053 0.00078 0.00104
O8 0.00102 -0.00017 -0.00426
O9 0.06500 -0.00540 -0.04785
O10 -0.00045 -0.00024 0.00070
O11 0.00361 -0.00033 0.00042
O12 -0.00041 -0.00053 0.00058
O13 -0.00010 0.00041 0.00166
O14 0.01194 0.00172 0.00291
O15 0.00092 -0.00012 0.00126
O16 0.00016 0.00025 0.00103
O17 0.00898 0.00390 0.00123
O18 0.00192 -0.00087 0.00069
O19 0.00055 -0.00135 0.00048
O20 0.00065 0.00066 0.00173
O21 0.02878 -0.00986 0.00547
O22 0.00184 0.00052 -0.00003
O23 -0.00317 0.00006 0.00055
O24 0.00038 0.00103 0.00036
O25 0.00081 -0.00096 0.00183
O26 0.00026 0.00201 0.00139
O27 -0.00009 0.00055 0.00175
O28 0.00153 -0.00201 -0.00090
O29 -0.00323 -0.00006 -0.00079
O30 0.02734 0.01079 0.01096
O31 -0.00113 0.00044 0.00269
O32 0.00106 -0.00029 0.00043
O33 0.03805 -0.01808 -0.02447
O34 -0.00089 -0.00018 0.00161
O35 -0.00028 -0.00036 0.00036
O36 -0.00100 0.00023 0.00075
O37 0.00893 -0.00145 -0.00136
O38 0.00024 0.00007 0.00265
Co1 -0.00170 0.00060 -0.00310
Co2 0.00007 -0.00114 0.00165
Co3 0.00088 -0.00014 -0.00132
Co4 -0.01933 -0.00096 0.00212
Co5 0.00273 0.00098 -0.00103
Co6 -0.00083 -0.00011 -0.00231
Co7 -0.00137 0.01473 -0.01538
Co8 0.00109 0.00010 -0.00131
Co9 0.00059 -0.00084 -0.00135
Co10 0.00641 -0.01038 0.01950
Co11 0.00069 0.00014 -0.00160
Co12 0.00069 -0.00023 -0.00123
Co13 -0.00156 -0.00146 0.00150
Co14 -0.00043 0.00031 0.00148
Co15 -0.00031 0.00021 -0.00076
Co16 -0.00012 0.00014 -0.00239
Co17 -0.00204 0.00072 0.00069
Co18 0.00789 -0.00914 0.00364
Co19 0.00019 0.00001 -0.00166
Co20 -0.00074 0.00058 -0.00116
Co21 -0.02231 -0.00846 0.00924
Co22 -0.20986 0.03848 0.04664
Co23 -0.00235 -0.00122 -0.00165
Co24 -0.00297 0.00307 0.00017
Pb1 0.05180 -0.00868 -0.00794
Pb2 -0.00118 0.00039 -0.00363

Co22 moved by -0.01500 0.00001 -0.00010; energy -168482.925220
O1 -0.00225 -0.00341 0.00002
O2 -0.00046 0.00041 -0.00083
O3 -0.00261 0.00188 -0.00116
O4 -0.00040 0.00035 -0.00078
O5 0.00158 -0.00102 -0.00030
O6 0.00005 0.00032 0.00044
O7 0.00053 0.00068 -0.00047
O8 0.00139 0.00107 0.00004
O9 -0.07061 0.00919 0.05096
O10 -0.00041 -0.00014 0.00013
O11 -0.00181 -0.00013 -0.00195
O12 -0.00036 -0.00045 -0.00126
O13 -0.00010 0.00075 0.00083
O14 -0.01165 -0.00140 -0.00168
O15 0.00070 -0.00019 -0.00008
O16 -0.00026 -0.00050 -0.00076
O17 -0.00685 -0.00412 -0.00325
O18 0.00145 -0.00059 0.00031
O19 0.00057 -0.00132 -0.00086
O20 -0.00049 -0.00016 -0.00034
O21 -0.02565 0.00562 -0.00541
O22 0.00188 0.00059 -0.00064
O23 0.00190 0.00029 -0.00215
O24 0.00046 0.00109 -0.00134
O25 0.00085 -0.00111 0.00010
O26 -0.00126 -0.00251 -0.00120
O27 -0.00017 0.00053 0.00001
O28 -0.00179 0.00288 -0.00049
O29 0.00362 0.00137 -0.00006
O30 -0.02865 -0.01032 -0.01282
O31 -0.00149 0.00015 0.00199
O32 0.00106 -0.00034 -0.00051
O33 -0.03668 0.01742 0.01935
O34 -0.00050 -0.00038 0.00087
O35 0.00031 -0.00110 0.00013
O36 -0.00095 0.00027 -0.00100
O37 -0.01154 0.00248 0.00240
O38 0.00068 0.00027 0.00227
Co1 -0.00145 0.00057 -0.00221
Co2 -0.00042 0.00178 0.00109
Co3 0.00092 -0.00053 -0.00011
Co4 0.02084 0.00149 -0.00182
Co5 0.00273 0.00102 0.00018
Co6 -0.00052 0.00009 -0.00106
Co7 0.00124 -0.01588 0.01495
Co8 -0.00033 0.00066 0.00052
Co9 0.00030 -0.00056 -0.00011
Co10 -0.00513 0.00959 -0.01636
Co11 -0.00021 0.00017 0.00001
Co12 0.00032 -0.00030 0.00089
Co13 -0.00059 -0.00186 0.00056
Co14 -0.00068 0.00011 0.00244
Co15 -0.00024 0.00051 0.00020
Co16 0.00047 0.00043 0.00162
Co17 -0.00205 0.00058 0.00164
Co18 -0.00548 0.00781 -0.00359
Co19 -0.00003 0.00012 0.00034
Co20 0.00131 0.00005 0.00228
Co21 0.02438 0.00716 -0.00442
Co22 0.20883 -0.03580 -0.04436
Co23 -0.00235 -0.00125 -0.00025
Co24 0.00230 0.00110 -0.00075
Pb1 -0.05300 0.00420 0.00978
Pb2 -0.00120 0.00028 -0.00199

Co22 moved by -0.00741 0.01304 -0.00005; energy -168482.925149
O1 -0.00058 -0.00351 0.00060
O2 -0.00044 0.00044 -0.00102
O3 -0.00184 0.00230 -0.00083
O4 -0.00040 0.00034 -0.00091
O5 0.00158 -0.00114 -0.00045
O6 -0.00027 0.00019 -0.00049
O7 0.00050 0.00071 -0.00092
O8 0.00187 0.00107 0.00003
O9 -0.04470 0.01449 0.04142
O10 -0.00042 -0.00011 0.00001
O11 -0.00154 0.00181 -0.00228
O12 -0.00035 -0.00046 -0.00145
O13 -0.00009 0.00084 0.00071
O14 -0.00754 0.03193 -0.02027
O15 0.00081 -0.00021 -0.00058
O16 -0.00045 -0.00045 -0.00078
O17 -0.00441 -0.00201 -0.00444
O18 0.00135 -0.00054 0.00016
O19 0.00059 -0.00123 -0.00118
O20 -0.00057 -0.00029 -0.00055
O21 -0.01239 0.01709 -0.00866
O22 0.00188 0.00058 -0.00077
O23 0.00079 0.00301 -0.00198
O24 0.00048 0.00109 -0.00167
O25 0.00081 -0.00107 -0.00016
O26 0.00153 -0.00306 -0.00080
O27 -0.00020 0.00052 -0.00026
O28 -0.00313 0.00017 -0.00224
O29 0.00240 -0.00195 0.00039
O30 -0.00851 0.00339 -0.00543
O31 -0.00157 0.00011 0.00191
O32 0.00107 -0.00034 -0.00068
O33 -0.03557 0.03456 0.01760
O34 -0.00044 -0.00044 0.00079
O35 0.00033 -0.00087 -0.00061
O36 -0.00096 0.00026 -0.00137
O37 0.00117 0.00573 0.00397
O38 0.00077 0.00032 0.00213
Co1 -0.00137 0.00052 -0.00191
Co2 -0.00070 0.00187 0.00165
Co3 0.00092 -0.00056 0.00006
Co4 0.00969 0.01167 0.01853
Co5 0.00274 0.00101 0.00043
Co6 -0.00048 0.00012 -0.00086
Co7 0.01375 -0.01995 -0.00547
Co8 0.00033 0.00087 0.00134
Co9 0.00026 -0.00055 0.00008
Co10 -0.01407 -0.00648 -0.01350
Co11 -0.00016 0.00011 0.00049
Co12 0.00032 -0.00014 0.00152
Co13 -0.00037 -0.00130 0.00003
Co14 -0.00075 0.00009 0.00269
Co15 -0.00026 0.00062 0.00048
Co16 0.00047 0.00032 0.00209
Co17 -0.00205 0.00054 0.00184
Co18 0.00665 0.01745 -0.00615
Co19 0.00005 0.00010 0.00077
Co20 0.00047 -0.00054 0.00320
Co21 0.01077 -0.00049 0.01901
Co22 0.13145 -0.17498 -0.03901
Co23 -0.00234 -0.00126 0.00005
Co24 0.00168 0.00075 0.00002
Pb1 -0.04729 0.06658 0.00531
Pb2 -0.00119 0.00032 -0.00164

Co22 moved by 0.00741 -0.01304 0.00005; energy -168482.925116
O1 -0.00221 0.00313 -0.00218
O2 -0.00047 0.00032 0.00013
O3 0.00057 -0.00170 -0.00129
O4 -0.00034 0.00029 -0.00006
O5 0.00162 -0.00037 0.00026
O6 -0.00050 -0.00032 -0.00015
O7 0.00056 0.00075 0.00149
O8 0.00054 -0.00021 -0.00432
O9 0.04124 -0.01172 -0.04040
O10 -0.00044 -0.00027 0.00082
O11 0.00334 -0.00220 0.00074
O12 -0.00041 -0.00052 0.00078
O13 -0.00011 0.00032 0.00177
O14 0.00779 -0.02953 0.01940
O15 0.00082 -0.00010 0.00176
O16 0.00031 0.00023 0.00103
O17 0.00643 0.00169 0.00241
O18 0.00202 -0.00091 0.00084
O19 0.00053 -0.00144 0.00081
O20 0.00076 0.00080 0.00192
O21 0.01642 -0.02239 0.00957
O22 0.00185 0.00052 0.00010
O23 -0.00200 -0.00264 0.00038
O24 0.00037 0.00102 0.00067
O25 0.00083 -0.00099 0.00209
O26 -0.00254 0.00252 0.00098
O27 -0.00007 0.00056 0.00201
O28 0.00287 0.00074 0.00086
O29 -0.00191 0.00337 -0.00124
O30 0.01018 -0.00114 0.00593
O31 -0.00104 0.00048 0.00276
O32 0.00106 -0.00028 0.00059
O33 0.03797 -0.03560 -0.02330
O34 -0.00095 -0.00012 0.00168
O35 -0.00036 -0.00061 0.00103
O36 -0.00099 0.00024 0.00112
O37 -0.00436 -0.00489 -0.00341
O38 0.00015 0.00002 0.00279
Co1 -0.00178 0.00066 -0.00341
Co2 0.00034 -0.00132 0.00117
Co3 0.00088 -0.00011 -0.00148
Co4 -0.00803 -0.01098 -0.01828
Co5 0.00272 0.00099 -0.00128
Co6 -0.00087 -0.00014 -0.00251
Co7 -0.01360 0.01850 0.00518
Co8 0.00042 -0.00010 -0.00212
Co9 0.00063 -0.00086 -0.00153
Co10 0.01514 0.00556 0.01646
Co11 0.00065 0.00017 -0.00204
Co12 0.00069 -0.00039 -0.00187
Co13 -0.00176 -0.00199 0.00205
Co14 -0.00036 0.00033 0.00123
Co15 -0.00029 0.00011 -0.00105
Co16 -0.00011 0.00025 -0.00286
Co17 -0.00203 0.00075 0.00049
Co18 -0.00432 -0.01939 0.00635
Co19 0.00013 0.00002 -0.00208
Co20 0.00012 0.00117 -0.00206
Co21 -0.00904 -0.00100 -0.01443
Co22 -0.14014 0.17509 0.04402
Co23 -0.00235 -0.00121 -0.00195
Co24 -0.00257 0.00347 -0.00048
Pb1 0.04728 -0.06900 -0.00393
Pb2 -0.00119 0.00035 -0.00397

Co22 moved by 0.00007 -0.00152 0.01492; energy -168482.924589
O1 -0.00104 -0.00105 -0.00260
O2 -0.00036 0.00053 -0.00298
O3 0.00019 0.00294 -0.00213
O4 -0.00049 0.00042 -0.00232
O5 0.00153 -0.00246 -0.00171
O6 0.00002 0.00019 -0.00390
O7 0.00050 0.00060 -0.00515
O8 0.00027 0.00069 -0.00156
O9 -0.05561 0.01702 0.06660
O10 -0.00039 0.00015 -0.00131
O11 0.00006 -0.00049 -0.00533
O12 -0.00029 -0.00042 -0.00484
O13 -0.00004 0.00170 -0.00095
O14 0.00880 -0.03044 0.05521
O15 0.00058 -0.00031 -0.00460
O16 -0.00105 -0.00047 -0.00430
O17 -0.00319 -0.00218 -0.00454
O18 0.00024 0.00010 -0.00107
O19 0.00058 -0.00100 -0.00531
O20 -0.00073 -0.00046 -0.00349
O21 0.00716 -0.02346 0.03627
O22 0.00192 0.00065 -0.00221
O23 0.00153 -0.00008 -0.00899
O24 0.00059 0.00122 -0.00556
O25 0.00072 -0.00112 -0.00372
O26 -0.00058 -0.00109 -0.00761
O27 -0.00033 0.00038 -0.00389
O28 -0.00020 0.00123 -0.00851
O29 0.00103 0.00155 0.00276
O30 0.01362 0.00101 0.03869
O31 -0.00246 -0.00047 0.00058
O32 0.00110 -0.00041 -0.00273
O33 -0.02737 0.01530 0.05108
O34 0.00036 -0.00099 -0.00059
O35 0.00077 -0.00064 -0.00372
O36 -0.00060 0.00012 -0.00528
O37 0.00705 0.00166 0.03570
O38 0.00180 0.00084 0.00094
Co1 -0.00052 0.00035 0.00078
Co2 -0.00181 0.00235 0.00467
Co3 0.00093 -0.00121 0.00251
Co4 0.00664 0.01305 0.02070
Co5 0.00278 0.00103 0.00323
Co6 0.00009 0.00054 0.00178
Co7 -0.01459 -0.01154 0.03018
Co8 0.00036 0.00043 0.00782
Co9 -0.00031 -0.00013 0.00261
Co10 0.01236 -0.00119 0.02162
Co11 -0.00055 -0.00024 0.00482
Co12 0.00035 -0.00027 0.00724
Co13 0.00011 -0.00085 0.00330
Co14 -0.00154 -0.00019 0.00530
Co15 -0.00028 0.00137 0.00304
Co16 0.00065 0.00049 0.00983
Co17 -0.00209 0.00018 0.00409
Co18 -0.00197 0.00233 0.00039
Co19 0.00014 0.00015 0.00544
Co20 0.00038 0.00019 0.01272
Co21 0.01083 0.01980 0.04527
Co22 0.04257 -0.00540 -0.29870
Co23 -0.00231 -0.00135 0.00337
Co24 0.00109 0.00001 0.00273
Pb1 -0.00778 -0.00105 -0.08387
Pb2 -0.00117 0.00036 0.00223

Co22 moved by -0.00007 0.00152 -0.01492; energy -168482.924457
O1 -0.00176 0.00056 0.00097
O2 -0.00054 0.00022 0.00213
O3 -0.00154 -0.00228 -0.00004
O4 -0.00028 0.00024 0.00134
O5 0.00167 0.00095 0.00163
O6 -0.00076 -0.00031 0.00315
O7 0.00056 0.00086 0.00590
O8 0.00219 0.00023 -0.00269
O9 0.04885 -0.01229 -0.06428
O10 -0.00045 -0.00053 0.00214
O11 0.00171 0.00006 0.00389
O12 -0.00048 -0.00055 0.00400
O13 -0.00016 -0.00057 0.00332
O14 -0.00946 0.03469 -0.05697
O15 0.00105 0.00000 0.00593
O16 0.00090 0.00022 0.00440
O17 0.00499 0.00178 0.00244
O18 0.00312 -0.00154 0.00218
O19 0.00052 -0.00168 0.00510
O20 0.00089 0.00099 0.00472
O21 -0.00404 0.01970 -0.03675
O22 0.00181 0.00049 0.00154
O23 -0.00289 0.00046 0.00760
O24 0.00026 0.00090 0.00436
O25 0.00093 -0.00096 0.00546
O26 -0.00045 0.00061 0.00798
O27 0.00006 0.00069 0.00545
O28 -0.00004 -0.00041 0.00736
O29 -0.00061 -0.00015 -0.00368
O30 -0.01438 0.00023 -0.03946
O31 -0.00016 0.00105 0.00396
O32 0.00103 -0.00022 0.00259
O33 0.02997 -0.01655 -0.05620
O34 -0.00175 0.00042 0.00293
O35 -0.00078 -0.00086 0.00403
O36 -0.00135 0.00039 0.00520
O37 -0.01015 -0.00072 -0.03457
O38 -0.00087 -0.00050 0.00408
Co1 -0.00266 0.00084 -0.00621
Co2 0.00145 -0.00171 -0.00181
Co3 0.00087 0.00049 -0.00379
Co4 -0.00522 -0.01285 -0.02081
Co5 0.00268 0.00099 -0.00403
Co6 -0.00141 -0.00052 -0.00500
Co7 0.01506 0.01053 -0.03114
Co8 0.00039 0.00033 -0.00880
Co9 0.00117 -0.00123 -0.00392
Co10 -0.01140 0.00054 -0.01871
Co11 0.00102 0.00051 -0.00616
Co12 0.00066 -0.00026 -0.00780
Co13 -0.00220 -0.00241 -0.00116
Co14 0.00048 0.00062 -0.00150
Co15 -0.00028 -0.00068 -0.00372
Co16 -0.00029 0.00009 -0.01022
Co17 -0.00200 0.00112 -0.00175
Co18 0.00446 -0.00406 -0.00047
Co19 0.00003 -0.00003 -0.00653
Co20 0.00021 0.00045 -0.01195
Co21 -0.00901 -0.02059 -0.03991
Co22 -0.04268 0.00105 0.30463
Co23 -0.00238 -0.00111 -0.00525
Co24 -0.00188 0.00412 -0.00312
Pb1 0.00663 -0.00215 0.08584
Pb2 -0.00124 0.00020 -0.00783

Co23 moved by 0.01500 -0.00001 0.00010; energy -168482.925577
O1 -0.00137 -0.00022 -0.00078
O2 0.03758 -0.00115 -0.00092
O3 -0.00066 0.00030 -0.00104
O4 0.02365 -0.02422 -0.00076
O5 -0.00263 -0.00062 0.00005
O6 -0.00033 -0.00006 -0.00039
O7 0.00130 0.00148 0.00074
O8 0.00121 0.00041 -0.00213
O9 -0.00135 0.00158 -0.00032
O10 -0.02191 -0.00106 -0.00098
O11 0.00099 -0.00027 -0.00077
O12 -0.00030 0.00172 0.00195
O13 -0.00201 -0.00112 0.00314
O14 0.00004 0.00038 0.00045
O15 0.00111 0.00208 -0.00155
O16 -0.00015 -0.00015 0.00023
O17 0.00093 -0.00019 -0.00102
O18 -0.00380 -0.00429 0.00287
O19 0.00034 -0.00148 -0.00105
O20 0.00010 0.00014 0.00067
O21 0.00126 -0.00128 -0.00064
O22 0.02489 0.03103 0.00153
O23 -0.00082 0.00013 -0.00081
O24 0.00232 0.00121 -0.00032
O25 0.00151 -0.00115 0.00050
O26 -0.00062 -0.00022 0.00001
O27 -0.00123 0.00121 -0.00092
O28 -0.00018 0.00043 -0.00076
O29 0.00019 0.00070 -0.00051
O30 0.00024 0.00083 0.00017
O31 -0.00421 0.00235 0.00822
O32 0.03452 0.00101 0.00004
O33 0.00011 0.00018 -0.00156
O34 -0.00165 -0.00483 -0.00747
O35 0.00007 -0.00066 0.00018
O36 -0.00009 -0.00209 0.00278
O37 -0.00175 0.00023 0.00037
O38 -0.00310 0.00467 -0.00110
Co1 -0.00661 0.00155 -0.00780
Co2 -0.00015 0.00032 0.00141
Co3 -0.00178 0.00008 -0.00039
Co4 0.00076 0.00029 0.00016
Co5 0.05143 -0.00427 -0.00066
Co6 -0.00535 -0.00103 -0.00543
Co7 0.00000 -0.00065 -0.00014
Co8 0.00013 0.00050 -0.00033
Co9 -0.00385 0.00188 0.00216
Co10 0.00071 -0.00041 0.00169
Co11 0.00010 0.00023 -0.00080
Co12 -0.00038 0.00010 -0.00030
Co13 -0.00108 -0.00164 0.00098
Co14 -0.00637 0.00143 0.00816
Co15 -0.00286 0.00070 -0.00042
Co16 0.00079 0.00079 -0.00028
Co17 0.06334 -0.00494 0.00353
Co18 0.00129 -0.00084 -0.00001
Co19 -0.00048 -0.00033 -0.00066
Co20 0.00155 -0.00005 0.00068
Co21 0.00084 -0.00069 0.00227
Co22 -0.00135 -0.00061 0.00178
Co23 -0.15825 0.00322 -0.00110
Co24 -0.00039 0.00209 -0.00018
Pb1 -0.00061 -0.00167 0.00120
Pb2 -0.01557 -0.00310 -0.00361

Co23 moved by -0.01500 0.00001 -0.00010; energy -168482.925646
O1 -0.00140 -0.00022 -0.00073
O2 -0.03878 0.00209 0.00135
O3 -0.00067 0.00029 -0.00102
O4 -0.02319 0.02546 0.00052
O5 0.00570 -0.00123 -0.00065
O6 -0.00044 -0.00008 -0.00019
O7 -0.00035 -0.00017 -0.00018
O8 0.00122 0.00048 -0.00211
O9 -0.00135 0.00160 -0.00023
O10 0.02218 0.01917 0.00174
O11 0.00081 -0.00017 -0.00081
O12 -0.00048 -0.00273 -0.00251
O13 0.00202 0.00299 -0.00099
O14 0.00008 0.00038 0.00056
O15 0.00047 -0.00241 0.00283
O16 0.00000 -0.00005 0.00007
O17 0.00095 -0.00018 -0.00098
O18 0.00694 0.00284 -0.00230
O19 0.00079 -0.00115 0.00069
O20 0.00010 0.00036 0.00072
O21 0.00125 -0.00129 -0.00060
O22 -0.02348 -0.03012 -0.00154
O23 -0.00047 0.00020 -0.00073
O24 -0.00139 0.00082 -0.00064
O25 0.00020 -0.00087 0.00141
O26 -0.00039 -0.00023 0.00027
O27 0.00093 -0.00018 0.00275
O28 -0.00005 0.00042 -0.00055
O29 0.00020 0.00068 -0.00047
O30 0.00024 0.00084 0.00026
O31 0.00160 -0.00127 -0.00319
O32 -0.03239 -0.00126 -0.00140
O33 0.00011 0.00018 -0.00149
O34 0.00032 0.00486 0.01037
O35 -0.00008 -0.00083 0.00027
O36 -0.00184 0.00264 -0.00308
O37 -0.00175 0.00020 0.00045
O38 0.00442 -0.00400 0.00549
Co1 0.00387 0.00005 0.00290
Co2 -0.00019 0.00021 0.00136
Co3 0.00345 -0.00022 -0.00072
Co4 0.00064 0.00021 0.00001
Co5 -0.04631 0.00064 -0.00113
Co6 0.00373 0.00144 0.00183
Co7 -0.00001 -0.00050 -0.00027
Co8 0.00065 0.00023 -0.00051
Co9 0.00484 -0.00274 -0.00380
Co10 0.00061 -0.00040 0.00162
Co11 0.00041 0.00005 -0.00079
Co12 0.00140 -0.00062 -0.00004
Co13 -0.00106 -0.00166 0.00103
Co14 0.00507 -0.00053 -0.00375
Co15 0.00238 0.00085 -0.00032
Co16 -0.00041 -0.00025 -0.00059
Co17 -0.06754 0.00273 -0.00081
Co18 0.00128 -0.00084 -0.00009
Co19 0.00064 0.00047 -0.00076
Co20 -0.00100 0.00066 0.00039
Co21 0.00087 -0.00068 0.00215
Co22 -0.00134 -0.00063 0.00164
Co23 0.15392 -0.02146 -0.00131
Co24 -0.00047 0.00215 -0.00033
Pb1 -0.00061 -0.00167 0.00106
Pb2 0.01321 0.00441 -0.00211

Co23 moved by -0.00741 0.01304 -0.00005; energy -168482.923434
O1 -0.00140 -0.00023 -0.00074
O2 -0.01865 0.01346 0.00179
O3 -0.00068 0.00029 -0.00101
O4 -0.07586 0.05777 -0.00393
O5 0.00381 0.00013 0.00096
O6 -0.00037 -0.00008 -0.00019
O7 0.00048 0.00040 -0.00009
O8 0.00122 0.00046 -0.00212
O9 -0.00135 0.00161 -0.00020
O10 0.00755 0.22640 0.00726
O11 0.00087 -0.00018 -0.00075
O12 0.00015 -0.00237 -0.00153
O13 0.00014 0.00003 0.00156
O14 0.00008 0.00039 0.00060
O15 0.00126 -0.00171 0.00121
O16 -0.00001 -0.00006 0.00015
O17 0.00096 -0.00017 -0.00096
O18 0.00052 -0.00455 -0.00116
O19 0.00077 -0.00126 0.00102
O20 0.00008 0.00030 0.00067
O21 0.00123 -0.00129 -0.00057
O22 0.04586 0.03123 -0.00290
O23 -0.00059 0.00021 -0.00067
O24 0.00030 0.00070 0.00016
O25 0.00025 -0.00133 0.00209
O26 -0.00046 -0.00026 0.00029
O27 -0.00013 0.00057 0.00103
O28 -0.00010 0.00040 -0.00053
O29 0.00019 0.00068 -0.00045
O30 0.00024 0.00084 0.00030
O31 0.00661 -0.00579 0.00280
O32 -0.01564 0.01195 -0.00182
O33 0.00011 0.00018 -0.00143
O34 -0.00830 -0.00246 0.00787
O35 -0.00006 -0.00077 0.00026
O36 -0.00121 0.00077 -0.00124
O37 -0.00175 0.00018 0.00048
O38 0.00608 -0.00830 0.00274
Co1 0.00228 0.00008 0.00305
Co2 -0.00016 0.00023 0.00135
Co3 0.00151 0.00192 0.00197
Co4 0.00068 0.00019 -0.00003
Co5 -0.01685 0.04234 -0.00310
Co6 -0.00138 -0.00125 -0.00266
Co7 0.00002 -0.00052 -0.00029
Co8 0.00054 0.00023 -0.00056
Co9 0.00502 -0.00389 -0.00525
Co10 0.00061 -0.00037 0.00156
Co11 0.00034 -0.00002 -0.00091
Co12 0.00084 -0.00066 -0.00001
Co13 -0.00108 -0.00164 0.00101
Co14 0.00058 0.00006 0.00150
Co15 -0.00001 0.00055 -0.00557
Co16 -0.00030 0.00031 -0.00042
Co17 -0.03120 0.04066 -0.00227
Co18 0.00128 -0.00084 -0.00011
Co19 0.00045 0.00010 -0.00067
Co20 -0.00024 0.00079 0.00030
Co21 0.00086 -0.00068 0.00212
Co22 -0.00133 -0.00064 0.00157
Co23 0.09098 -0.46488 -0.00264
Co24 -0.00048 0.00215 -0.00029
Pb1 -0.00061 -0.00166 0.00099
Pb2 -0.00448 0.06929 -0.00159

Co23 moved by 0.00741 -0.01304 0.00005; energy -168482.923573
O1 -0.00137 -0.00022 -0.00079
O2 0.02008 -0.01299 -0.00288
O3 -0.00065 0.00030 -0.00106
O4 0.06688 -0.05249 0.00289
O5 -0.00081 -0.00180 -0.00130
O6 -0.00039 -0.00006 -0.00040
O7 0.00077 0.00098 0.00067
O8 0.00121 0.00043 -0.00211
O9 -0.00136 0.00156 -0.00036
O10 -0.00889 -0.20157 -0.00599
O11 0.00094 -0.00027 -0.00082
O12 -0.00094 0.00155 0.00107
O13 -0.00025 0.00133 0.00103
O14 0.00004 0.00037 0.00041
O15 0.00032 0.00162 -0.00013
O16 -0.00015 -0.00015 0.00014
O17 0.00092 -0.00020 -0.00104
O18 0.00246 0.00260 0.00182
O19 0.00039 -0.00135 -0.00136
O20 0.00011 0.00019 0.00070
O21 0.00127 -0.00128 -0.00066
O22 -0.05787 -0.03581 0.00275
O23 -0.00073 0.00012 -0.00087
O24 0.00080 0.00155 -0.00108
O25 0.00149 -0.00072 -0.00020
O26 -0.00056 -0.00020 -0.00004
O27 -0.00027 0.00055 0.00060
O28 -0.00015 0.00045 -0.00079
O29 0.00020 0.00070 -0.00052
O30 0.00024 0.00083 0.00013
O31 -0.00957 0.00640 0.00230
O32 0.01943 -0.01237 0.00180
O33 0.00012 0.00018 -0.00163
O34 0.00653 0.00206 -0.00552
O35 0.00007 -0.00070 0.00017
O36 -0.00069 -0.00048 0.00124
O37 -0.00176 0.00024 0.00033
O38 -0.00505 0.00919 0.00190
Co1 -0.00597 0.00125 -0.00797
Co2 -0.00018 0.00032 0.00143
Co3 -0.00037 -0.00233 -0.00343
Co4 0.00074 0.00032 0.00021
Co5 0.02750 -0.04179 0.00147
Co6 -0.00074 0.00109 -0.00031
Co7 -0.00003 -0.00065 -0.00010
Co8 0.00023 0.00052 -0.00026
Co9 -0.00464 0.00269 0.00327
Co10 0.00071 -0.00044 0.00175
Co11 0.00016 0.00032 -0.00069
Co12 0.00007 0.00016 -0.00034
Co13 -0.00106 -0.00166 0.00100
Co14 -0.00248 0.00062 0.00231
Co15 -0.00111 0.00069 0.00503
Co16 0.00072 0.00028 -0.00040
Co17 0.03374 -0.04027 0.00489
Co18 0.00129 -0.00084 0.00002
Co19 -0.00034 0.00000 -0.00069
Co20 0.00093 -0.00017 0.00076
Co21 0.00085 -0.00069 0.00232
Co22 -0.00136 -0.00060 0.00186
Co23 -0.07840 0.43997 0.00060
Co24 -0.00038 0.00208 -0.00021
Pb1 -0.00061 -0.00167 0.00128
Pb2 -0.00199 -0.06979 -0.00418

Co23 moved by 0.00007 -0.00152 0.01492; energy -168482.925653
O1 -0.00086 -0.00020 -0.00188
O2 0.00073 0.00165 0.04347
O3 -0.00001 0.00088 -0.00207
O4 0.00949 -0.00426 0.02144
O5 0.00185 0.00357 0.00104
O6 -0.00024 0.00008 -0.00257
O7 0.00076 0.00072 -0.00235
O8 0.00066 0.00026 -0.00207
O9 -0.00135 0.00095 -0.00300
O10 -0.00093 -0.02017 0.02079
O11 0.00098 -0.00022 -0.00351
O12 -0.00040 -0.00295 -0.00495
O13 0.00167 -0.00567 0.00470
O14 -0.00015 0.00003 -0.00220
O15 0.00232 0.00090 -0.00551
O16 -0.00044 -0.00023 -0.00234
O17 0.00000 -0.00070 -0.00283
O18 0.00632 -0.00379 0.00363
O19 0.00060 -0.00261 -0.00517
O20 -0.00031 -0.00004 -0.00179
O21 0.00178 -0.00106 -0.00201
O22 -0.00917 -0.00497 0.02192
O23 -0.00063 0.00020 -0.00389
O24 0.00087 0.00161 -0.00241
O25 0.00251 -0.00056 -0.00339
O26 -0.00066 -0.00035 -0.00291
O27 -0.00108 0.00224 -0.00376
O28 -0.00013 0.00037 -0.00371
O29 0.00034 0.00072 -0.00161
O30 0.00041 0.00078 -0.00238
O31 0.00110 0.00767 0.00643
O32 0.00145 -0.00456 0.02024
O33 0.00027 0.00012 -0.00469
O34 -0.00461 0.00361 0.00465
O35 0.00034 -0.00059 -0.00188
O36 -0.00180 0.00223 -0.00500
O37 -0.00175 0.00102 -0.00204
O38 -0.00529 -0.00170 0.00698
Co1 -0.01770 0.00868 0.01082
Co2 -0.00062 0.00106 0.00294
Co3 0.00050 0.01726 0.01040
Co4 0.00088 0.00159 0.00321
Co5 0.00426 -0.00149 -0.01536
Co6 -0.01672 -0.00811 0.01141
Co7 -0.00109 -0.00140 0.00280
Co8 0.00028 0.00045 0.00358
Co9 0.01515 -0.01010 0.01264
Co10 0.00171 -0.00095 0.00475
Co11 -0.00012 -0.00003 0.00264
Co12 0.00023 -0.00034 0.00201
Co13 -0.00054 -0.00122 0.00248
Co14 0.01438 0.00775 0.01627
Co15 -0.00014 -0.01816 0.01402
Co16 0.00033 -0.00001 0.00636
Co17 -0.00237 -0.01017 -0.01639
Co18 0.00134 -0.00090 0.00247
Co19 0.00023 0.00021 0.00155
Co20 0.00058 0.00047 0.00749
Co21 0.00057 -0.00104 0.00584
Co22 -0.00207 0.00013 0.00611
Co23 -0.00308 0.04945 -0.14429
Co24 0.00018 0.00131 0.00133
Pb1 -0.00055 -0.00188 0.00539
Pb2 -0.00022 -0.00757 -0.03382

Co23 moved by -0.00007 0.00152 -0.01492; energy -168482.925694
O1 -0.00191 -0.00025 0.00035
O2 -0.00161 -0.00085 -0.03736
O3 -0.00132 -0.00029 0.00000
O4 -0.01177 0.00592 -0.02261
O5 0.00128 -0.00507 -0.00117
O6 -0.00053 -0.00022 0.00199
O7 0.00032 0.00078 0.00292
O8 0.00177 0.00063 -0.00217
O9 -0.00136 0.00223 0.00245
O10 0.00010 0.01794 -0.01946
O11 0.00083 -0.00022 0.00193
O12 -0.00036 0.00196 0.00432
O13 -0.00185 0.00691 -0.00232
O14 0.00027 0.00073 0.00321
O15 -0.00073 -0.00114 0.00672
O16 0.00029 0.00001 0.00264
O17 0.00189 0.00033 0.00083
O18 -0.00294 0.00235 -0.00257
O19 0.00060 -0.00006 0.00485
O20 0.00051 0.00054 0.00318
O21 0.00073 -0.00151 0.00078
O22 0.01426 0.00700 -0.02280
O23 -0.00066 0.00013 0.00236
O24 -0.00010 0.00053 0.00150
O25 -0.00083 -0.00148 0.00531
O26 -0.00035 -0.00012 0.00317
O27 0.00078 -0.00116 0.00553
O28 -0.00011 0.00048 0.00240
O29 0.00005 0.00067 0.00064
O30 0.00007 0.00088 0.00281
O31 -0.00374 -0.00709 -0.00187
O32 0.00061 0.00366 -0.02604
O33 -0.00005 0.00024 0.00163
O34 0.00320 -0.00425 -0.00224
O35 -0.00035 -0.00089 0.00233
O36 -0.00015 -0.00175 0.00479
O37 -0.00176 -0.00060 0.00285
O38 0.00624 0.00195 -0.00198
Co1 0.01433 -0.00743 -0.01582
Co2 0.00028 -0.00052 -0.00018
Co3 0.00134 -0.01811 -0.01213
Co4 0.00052 -0.00109 -0.00304
Co5 0.00120 0.00338 0.01480
Co6 0.01560 0.00814 -0.01511
Co7 0.00108 0.00024 -0.00320
Co8 0.00049 0.00030 -0.00443
Co9 -0.01440 0.00872 -0.01440
Co10 -0.00040 0.00014 -0.00144
Co11 0.00061 0.00032 -0.00425
Co12 0.00078 -0.00019 -0.00238
Co13 -0.00161 -0.00208 -0.00048
Co14 -0.01534 -0.00728 -0.01205
Co15 -0.00046 0.01864 -0.01423
Co16 0.00003 0.00058 -0.00721
Co17 -0.00172 0.01133 0.01837
Co18 0.00123 -0.00077 -0.00255
Co19 -0.00006 -0.00009 -0.00290
Co20 -0.00001 0.00018 -0.00643
Co21 0.00114 -0.00033 -0.00142
Co22 -0.00061 -0.00137 -0.00269
Co23 -0.00143 -0.05163 0.14111
Co24 -0.00104 0.00293 -0.00184
Pb1 -0.00068 -0.00145 -0.00313
Pb2 -0.00212 0.00846 0.02809

Co24 moved by 0.01500 -0.00001 0.00010; energy -168482.923780
O1 0.05595 0.01145 -0.02400
O2 -0.00044 0.00040 -0.00076
O3 -0.00783 0.00049 -0.00310
O4 -0.00041 0.00034 -0.00076
O5 0.00159 -0.00098 -0.00022
O6 0.07931 -0.02022 0.04111
O7 0.00053 0.00072 -0.00029
O8 0.04826 0.00868 0.00591
O9 -0.00069 0.00103 -0.00063
O10 -0.00040 -0.00013 0.00014
O11 0.00102 -0.00022 -0.00143
O12 0.00138 -0.00130 0.00040
O13 -0.00021 0.00074 0.00087
O14 -0.00028 0.00015 -0.00062
O15 0.00080 -0.00017 0.00001
O16 -0.00072 -0.00119 0.00263
O17 0.06308 -0.01668 0.02565
O18 0.00148 -0.00059 0.00038
O19 0.00054 -0.00132 -0.00075
O20 0.06919 0.01630 -0.02681
O21 0.00173 -0.00243 0.00058
O22 0.00188 0.00060 -0.00059
O23 -0.00078 0.00013 -0.00146
O24 -0.00074 0.00079 -0.00118
O25 0.00145 0.00067 -0.00217
O26 -0.00050 -0.00023 -0.00055
O27 0.00070 0.00028 -0.00005
O28 -0.00005 0.00041 -0.00136
O29 0.00012 0.00075 -0.00085
O30 0.00033 0.00024 -0.00128
O31 -0.00139 0.00011 0.00185
O32 0.00131 -0.00037 -0.00042
O33 -0.00004 0.00024 -0.00130
O34 -0.00044 -0.00035 0.00086
O35 0.04320 -0.00646 0.00657
O36 -0.00094 0.00023 -0.00067
O37 -0.00381 -0.00348 -0.00209
O38 0.00067 0.00026 0.00234
Co1 -0.00146 0.00057 -0.00228
Co2 0.01135 -0.05664 -0.01945
Co3 -0.00021 -0.00041 -0.00025
Co4 0.00020 0.00052 0.00070
Co5 0.00279 0.00103 0.00013
Co6 -0.00035 0.00038 -0.00046
Co7 -0.00021 -0.00044 0.00039
Co8 0.00037 0.00038 0.00041
Co9 0.00034 -0.00103 -0.00071
Co10 0.00115 -0.00061 0.00254
Co11 0.02521 0.00128 -0.00094
Co12 0.00051 -0.00025 0.00067
Co13 0.01053 0.04843 0.01585
Co14 -0.00065 0.00017 0.00231
Co15 -0.00029 0.00046 0.00008
Co16 -0.01974 -0.00154 0.00157
Co17 -0.00205 0.00059 0.00158
Co18 -0.00869 -0.00416 0.00397
Co19 0.00067 0.00071 -0.00096
Co20 0.00027 0.00033 0.00189
Co21 0.02964 0.00869 0.00553
Co22 -0.00412 0.00022 0.00336
Co23 -0.00232 -0.00127 -0.00034
Co24 -0.39754 0.01484 -0.03177
Pb1 0.00103 -0.00142 0.00230
Pb2 -0.00123 0.00023 -0.00206

Co24 moved by -0.01500 0.00001 -0.00010; energy -168482.923803
O1 -0.05314 -0.00893 0.01793
O2 -0.00047 0.00035 -0.00012
O3 0.00606 -0.00066 0.00084
O4 -0.00033 0.00029 -0.00021
O5 0.00161 -0.00052 0.00004
O6 -0.07741 0.01864 -0.03874
O7 0.00053 0.00074 0.00091
O8 -0.04544 -0.00977 -0.01141
O9 -0.00219 0.00193 -0.00052
O10 -0.00046 -0.00025 0.00069
O11 0.00079 -0.00022 -0.00013
O12 -0.00202 0.00029 -0.00104
O13 -0.00001 0.00042 0.00159
O14 0.00038 0.00059 0.00162
O15 0.00083 -0.00014 0.00120
O16 0.00096 0.00068 -0.00235
O17 -0.06484 0.01798 -0.03100
O18 0.00189 -0.00086 0.00064
O19 0.00057 -0.00137 0.00041
O20 -0.07477 -0.01894 0.03359
O21 0.00065 -0.00017 -0.00193
O22 0.00184 0.00051 -0.00008
O23 -0.00052 0.00019 -0.00005
O24 0.00153 0.00137 0.00026
O25 0.00025 -0.00277 0.00400
O26 -0.00052 -0.00023 0.00084
O27 -0.00091 0.00076 0.00173
O28 -0.00019 0.00044 0.00007
O29 0.00024 0.00063 -0.00010
O30 0.00018 0.00142 0.00159
O31 -0.00121 0.00046 0.00282
O32 0.00083 -0.00026 0.00035
O33 0.00023 0.00015 -0.00165
O34 -0.00093 -0.00018 0.00160
O35 -0.04249 0.00747 -0.00376
O36 -0.00101 0.00027 0.00046
O37 0.00069 0.00406 0.00306
O38 0.00025 0.00007 0.00260
Co1 -0.00169 0.00061 -0.00306
Co2 -0.01200 0.05767 0.02187
Co3 0.00197 -0.00028 -0.00115
Co4 0.00114 -0.00001 -0.00057
Co5 0.00266 0.00096 -0.00098
Co6 -0.00095 -0.00040 -0.00286
Co7 0.00019 -0.00069 -0.00084
Co8 0.00040 0.00038 -0.00128
Co9 0.00052 -0.00038 -0.00074
Co10 0.00022 -0.00022 0.00078
Co11 -0.02465 -0.00115 -0.00026
Co12 0.00050 -0.00028 -0.00105
Co13 -0.01290 -0.05193 -0.01338
Co14 -0.00045 0.00025 0.00158
Co15 -0.00026 0.00025 -0.00066
Co16 0.01961 0.00226 -0.00209
Co17 -0.00204 0.00071 0.00074
Co18 0.01160 0.00226 -0.00421
Co19 -0.00065 -0.00033 -0.00046
Co20 0.00030 0.00032 -0.00087
Co21 -0.02846 -0.00865 -0.00147
Co22 0.00106 -0.00166 0.00015
Co23 -0.00238 -0.00120 -0.00157
Co24 0.39811 -0.01158 0.02994
Pb1 -0.00209 -0.00182 0.00023
Pb2 -0.00115 0.00042 -0.00357

Co24 moved by -0.00741 0.01304 -0.00005; energy -168482.923125
O1 -0.01945 0.03800 0.00183
O2 -0.00048 0.00034 0.00009
O3 0.00172 0.00053 -0.00478
O4 -0.00030 0.00026 -0.00005
O5 0.00161 -0.00037 0.00013
O6 -0.04768 0.04944 -0.02650
O7 0.00054 0.00075 0.00130
O8 -0.01823 0.07965 0.02197
O9 0.00018 0.00257 0.00149
O10 -0.00047 -0.00029 0.00085
O11 0.00078 -0.00021 0.00033
O12 -0.00306 -0.00201 -0.00062
O13 -0.00009 0.00031 0.00191
O14 0.00051 0.00067 0.00207
O15 0.00084 -0.00014 0.00159
O16 0.00003 -0.00274 -0.00453
O17 -0.04789 0.06728 -0.03290
O18 0.00203 -0.00095 0.00072
O19 0.00059 -0.00139 0.00079
O20 -0.02053 0.03225 0.00065
O21 0.00108 -0.00106 -0.00172
O22 0.00184 0.00049 0.00010
O23 -0.00057 0.00018 0.00043
O24 0.00155 0.00254 0.00276
O25 0.00185 -0.00358 0.00335
O26 -0.00046 -0.00024 0.00132
O27 -0.00081 0.00249 0.00259
O28 -0.00014 0.00047 0.00055
O29 0.00013 0.00063 0.00010
O30 -0.00004 0.00094 0.00201
O31 -0.00102 0.00058 0.00309
O32 0.00091 -0.00027 0.00061
O33 0.00004 0.00030 -0.00101
O34 -0.00098 -0.00013 0.00184
O35 -0.03091 0.07801 0.03043
O36 -0.00104 0.00027 0.00083
O37 -0.00086 0.00074 0.00367
O38 0.00012 0.00001 0.00268
Co1 -0.00177 0.00062 -0.00331
Co2 -0.04359 0.08892 0.01181
Co3 0.00155 -0.00083 -0.00133
Co4 0.00098 -0.00023 -0.00107
Co5 0.00268 0.00093 -0.00134
Co6 -0.00078 -0.00012 -0.00344
Co7 0.00041 -0.00055 -0.00136
Co8 0.00041 0.00037 -0.00185
Co9 0.00031 -0.00014 -0.00157
Co10 0.00000 -0.00009 0.00022
Co11 -0.01438 -0.01043 0.00141
Co12 0.00051 -0.00028 -0.00161
Co13 0.03140 0.03271 -0.00561
Co14 -0.00039 0.00028 0.00135
Co15 -0.00026 0.00018 -0.00090
Co16 0.01225 0.01330 -0.02092
Co17 -0.00204 0.00076 0.00046
Co18 0.00800 0.00078 -0.01145
Co19 -0.00080 -0.00046 0.00915
Co20 0.00029 0.00032 -0.00176
Co21 -0.01879 -0.02240 0.00115
Co22 0.00071 -0.00199 -0.00099
Co23 -0.00238 -0.00120 -0.00197
Co24 0.20815 -0.44635 0.01961
Pb1 -0.00258 -0.00098 -0.00059
Pb2 -0.00115 0.00048 -0.00405

Co24 moved by 0.00741 -0.01304 0.00005; energy -168482.923034
O1 0.01641 -0.03886 -0.00361
O2 -0.00043 0.00041 -0.00096
O3 -0.00336 -0.00044 0.00257
O4 -0.00045 0.00038 -0.00092
O5 0.00159 -0.00114 -0.00029
O6 0.05173 -0.05329 0.03105
O7 0.00052 0.00071 -0.00066
O8 0.02095 -0.08480 -0.02966
O9 -0.00281 0.00059 -0.00232
O10 -0.00038 -0.00009 -0.00002
O11 0.00103 -0.00023 -0.00186
O12 0.00225 0.00098 -0.00017
O13 -0.00012 0.00084 0.00054
O14 -0.00039 0.00009 -0.00103
O15 0.00079 -0.00017 -0.00035
O16 0.00010 0.00236 0.00463
O17 0.04397 -0.06408 0.02628
O18 0.00134 -0.00050 0.00031
O19 0.00053 -0.00130 -0.00110
O20 0.02045 -0.03192 0.00095
O21 0.00140 -0.00153 0.00048
O22 0.00189 0.00062 -0.00077
O23 -0.00074 0.00014 -0.00191
O24 -0.00075 -0.00040 -0.00367
O25 -0.00009 0.00139 -0.00150
O26 -0.00055 -0.00023 -0.00101
O27 0.00060 -0.00134 -0.00088
O28 -0.00009 0.00038 -0.00181
O29 0.00025 0.00075 -0.00105
O30 0.00054 0.00070 -0.00161
O31 -0.00158 0.00000 0.00156
O32 0.00121 -0.00036 -0.00071
O33 0.00016 0.00008 -0.00194
O34 -0.00039 -0.00040 0.00060
O35 0.03059 -0.07251 -0.02567
O36 -0.00092 0.00023 -0.00101
O37 -0.00226 -0.00038 -0.00281
O38 0.00080 0.00033 0.00228
Co1 -0.00139 0.00056 -0.00205
Co2 0.04323 -0.08817 -0.00965
Co3 0.00025 0.00010 -0.00005
Co4 0.00038 0.00071 0.00118
Co5 0.00278 0.00107 0.00050
Co6 -0.00051 0.00013 0.00011
Co7 -0.00040 -0.00058 0.00090
Co8 0.00037 0.00038 0.00094
Co9 0.00053 -0.00122 0.00016
Co10 0.00133 -0.00072 0.00305
Co11 0.01477 0.01064 -0.00309
Co12 0.00051 -0.00026 0.00119
Co13 -0.03370 -0.03624 0.00784
Co14 -0.00070 0.00015 0.00253
Co15 -0.00029 0.00053 0.00030
Co16 -0.01187 -0.01260 0.02051
Co17 -0.00205 0.00054 0.00186
Co18 -0.00522 -0.00268 0.01149
Co19 0.00081 0.00069 -0.01022
Co20 0.00027 0.00032 0.00273
Co21 0.02004 0.02172 0.00359
Co22 -0.00368 0.00068 0.00442
Co23 -0.00231 -0.00127 0.00006
Co24 -0.20705 0.45057 -0.02152
Pb1 0.00144 -0.00228 0.00288
Pb2 -0.00124 0.00015 -0.00158

Co24 moved by 0.00007 -0.00152 0.01492; energy -168482.923475
O1 -0.02653 -0.02332 0.05317
O2 -0.00041 0.00043 -0.00128
O3 -0.00176 -0.00203 0.00395
O4 -0.00051 0.00044 -0.00119
O5 0.00158 -0.00136 -0.00041
O6 0.03132 -0.01930 0.06329
O7 0.00052 0.00070 -0.00124
O8 0.00988 0.03357 0.06536
O9 -0.00159 0.00023 -0.00218
O10 -0.00037 -0.00009 -0.00025
O11 0.00097 -0.00026 -0.00253
O12 0.00006 0.00105 -0.00224
O13 0.00004 0.00090 0.00018
O14 -0.00035 -0.00018 -0.00153
O15 0.00078 -0.00018 -0.00090
O16 0.00030 0.00203 0.00760
O17 0.04936 -0.02691 0.06818
O18 0.00113 -0.00038 0.00019
O19 0.00052 -0.00126 -0.00165
O20 -0.03220 -0.01708 0.07060
O21 0.00093 -0.00047 -0.00184
O22 0.00191 0.00065 -0.00105
O23 -0.00063 0.00019 -0.00261
O24 -0.00020 0.00005 -0.00356
O25 0.00050 0.00061 -0.00070
O26 -0.00061 -0.00026 -0.00172
O27 0.00043 -0.00062 -0.00371
O28 -0.00014 0.00039 -0.00248
O29 0.00034 0.00073 -0.00137
O30 0.00061 0.00120 -0.00146
O31 -0.00178 -0.00005 0.00122
O32 0.00106 -0.00017 -0.00135
O33 0.00002 0.00035 -0.00310
O34 -0.00039 -0.00064 0.00019
O35 -0.00229 0.03903 0.08105
O36 -0.00089 0.00022 -0.00156
O37 -0.00262 0.00233 -0.00249
O38 0.00100 0.00043 0.00215
Co1 -0.00129 0.00054 -0.00168
Co2 -0.00108 -0.02372 -0.02839
Co3 0.00090 -0.00021 0.00050
Co4 0.00077 0.00103 0.00204
Co5 0.00281 0.00114 0.00103
Co6 0.00002 -0.00006 0.00035
Co7 -0.00072 -0.00099 0.00166
Co8 0.00036 0.00040 0.00176
Co9 -0.00044 -0.00098 0.00119
Co10 0.00147 -0.00077 0.00370
Co11 0.00652 0.00922 0.00619
Co12 0.00049 -0.00026 0.00201
Co13 -0.00068 -0.01469 -0.02872
Co14 -0.00079 0.00010 0.00288
Co15 -0.00030 0.00062 0.00065
Co16 -0.00392 -0.02586 0.02963
Co17 -0.00204 0.00048 0.00225
Co18 -0.00169 -0.01137 0.02846
Co19 0.00014 0.00577 0.00533
Co20 0.00028 0.00031 0.00403
Co21 0.00408 0.01153 0.01475
Co22 -0.00126 -0.00002 0.00497
Co23 -0.00228 -0.00124 0.00074
Co24 -0.03027 0.06082 -0.43249
Pb1 0.00022 -0.00287 0.00533
Pb2 -0.00125 0.00005 -0.00085

Co24 moved by -0.00007 0.00152 -0.01492; energy -168482.923548
O1 0.02885 0.02429 -0.05893
O2 -0.00049 0.00033 0.00040
O3 0.00009 0.00277 -0.00653
O4 -0.00024 0.00021 0.00020
O5 0.00162 -0.00016 0.00026
O6 -0.03035 0.01852 -0.06138
O7 0.00054 0.00076 0.00187
O8 -0.00741 -0.03877 -0.07281
O9 -0.00043 0.00315 0.00186
O10 -0.00048 -0.00029 0.00106
O11 0.00084 -0.00018 0.00099
O12 -0.00065 -0.00198 0.00145
O13 -0.00026 0.00027 0.00222
O14 0.00048 0.00096 0.00257
O15 0.00086 -0.00013 0.00213
O16 -0.00022 -0.00249 -0.00708
O17 -0.05092 0.02691 -0.07228
O18 0.00222 -0.00106 0.00085
O19 0.00059 -0.00142 0.00133
O20 0.02721 0.01427 -0.06458
O21 0.00148 -0.00211 0.00048
O22 0.00182 0.00047 0.00036
O23 -0.00068 0.00013 0.00112
O24 0.00101 0.00210 0.00249
O25 0.00123 -0.00270 0.00246
O26 -0.00039 -0.00021 0.00202
O27 -0.00066 0.00172 0.00523
O28 -0.00009 0.00046 0.00122
O29 0.00004 0.00066 0.00042
O30 -0.00013 0.00039 0.00185
O31 -0.00083 0.00061 0.00338
O32 0.00107 -0.00046 0.00122
O33 0.00018 0.00004 0.00012
O34 -0.00097 0.00010 0.00220
O35 0.00246 -0.03518 -0.07640
O36 -0.00107 0.00028 0.00137
O37 -0.00067 -0.00230 0.00393
O38 -0.00006 -0.00008 0.00281
Co1 -0.00187 0.00065 -0.00367
Co2 0.00070 0.02477 0.03043
Co3 0.00087 -0.00049 -0.00185
Co4 0.00058 -0.00055 -0.00193
Co5 0.00265 0.00087 -0.00184
Co6 -0.00128 0.00004 -0.00359
Co7 0.00072 -0.00014 -0.00211
Co8 0.00042 0.00036 -0.00265
Co9 0.00127 -0.00042 -0.00254
Co10 -0.00016 -0.00004 -0.00042
Co11 -0.00604 -0.00891 -0.00773
Co12 0.00052 -0.00027 -0.00242
Co13 -0.00148 0.01139 0.03112
Co14 -0.00030 0.00032 0.00100
Co15 -0.00025 0.00008 -0.00125
Co16 0.00389 0.02536 -0.02911
Co17 -0.00205 0.00081 0.00010
Co18 0.00469 0.00977 -0.02937
Co19 -0.00011 -0.00513 -0.00653
Co20 0.00028 0.00033 -0.00305
Co21 -0.00326 -0.01185 -0.01072
Co22 -0.00179 -0.00134 -0.00149
Co23 -0.00242 -0.00123 -0.00260
Co24 0.03147 -0.05463 0.42999
Pb1 -0.00143 -0.00026 -0.00294
Pb2 -0.00114 0.00057 -0.00473

Pb1 moved by 0.01500 -0.00001 0.00010; energy -168482.924406
O1 0.00149 -0.00214 -0.00109
O2 -0.00049 0.00037 -0.00048
O3 -0.00127 0.00339 -0.00126
O4 -0.00038 0.00033 -0.00052
O5 0.00159 -0.00079 -0.00010
O6 -0.00046 -0.00001 -0.00031
O7 0.00056 0.00070 0.00025
O8 0.00220 0.00034 -0.00122
O9 -0.00555 -0.00760 0.00105
O10 -0.00043 -0.00019 0.00038
O11 -0.00421 -0.00145 -0.00123
O12 -0.00036 -0.00047 -0.00053
O13 -0.00010 0.00059 0.00116
O14 0.00954 0.00178 0.00179
O15 0.00084 -0.00013 0.00080
O16 0.00026 -0.00042 -0.00007
O17 -0.00263 -0.00128 -0.00366
O18 0.00166 -0.00071 0.00051
O19 0.00061 -0.00129 -0.00034
O20 -0.00004 0.00080 0.00049
O21 0.11060 -0.01686 -0.07600
O22 0.00186 0.00056 -0.00037
O23 0.00289 -0.00051 -0.00041
O24 0.00041 0.00106 -0.00066
O25 0.00080 -0.00101 0.00082
O26 -0.00129 -0.00154 -0.00099
O27 -0.00012 0.00049 0.00073
O28 0.00006 0.00436 0.00018
O29 -0.00772 0.00188 0.00060
O30 0.07857 0.04307 -0.05129
O31 -0.00133 0.00027 0.00226
O32 0.00106 -0.00031 -0.00011
O33 0.02140 -0.00826 0.01640
O34 -0.00067 -0.00029 0.00116
O35 -0.00044 -0.00102 0.00027
O36 -0.00095 0.00027 -0.00033
O37 0.02241 -0.00561 0.00758
O38 0.00048 0.00019 0.00247
Co1 -0.00157 0.00065 -0.00267
Co2 -0.00066 0.00199 0.00234
Co3 0.00091 -0.00037 -0.00060
Co4 0.02903 0.00110 -0.00447
Co5 0.00273 0.00101 -0.00034
Co6 -0.00066 0.00001 -0.00158
Co7 -0.00720 -0.01876 0.00676
Co8 -0.00057 0.00036 -0.00037
Co9 0.00042 -0.00067 -0.00061
Co10 -0.00006 0.01847 -0.00613
Co11 0.00028 0.00021 -0.00044
Co12 0.00029 -0.00042 -0.00010
Co13 -0.00029 -0.00145 0.00010
Co14 -0.00058 0.00018 0.00202
Co15 -0.00021 0.00036 -0.00027
Co16 0.00018 0.00029 0.00008
Co17 -0.00205 0.00065 0.00122
Co18 0.02391 0.00767 -0.00648
Co19 0.00005 0.00004 -0.00053
Co20 0.00111 0.00047 0.00069
Co21 -0.00951 -0.01029 0.01213
Co22 0.05095 -0.02471 -0.00890
Co23 -0.00235 -0.00124 -0.00086
Co24 0.00114 0.00069 0.00044
Pb1 -0.31490 0.01486 0.11339
Pb2 -0.00120 0.00030 -0.00271

Pb1 moved by -0.01500 0.00001 -0.00010; energy -168482.924403
O1 -0.00432 0.00171 -0.00047
O2 -0.00043 0.00039 -0.00040
O3 -0.00007 -0.00283 -0.00080
O4 -0.00037 0.00030 -0.00044
O5 0.00161 -0.00071 -0.00009
O6 -0.00030 -0.00013 -0.00027
O7 0.00050 0.00076 0.00036
O8 0.00022 0.00058 -0.00302
O9 0.00255 0.01080 -0.00157
O10 -0.00044 -0.00019 0.00046
O11 0.00602 0.00102 -0.00036
O12 -0.00041 -0.00052 -0.00011
O13 -0.00011 0.00056 0.00133
O14 -0.00932 -0.00025 -0.00030
O15 0.00080 -0.00018 0.00041
O16 -0.00041 0.00020 0.00036
O17 0.00455 0.00096 0.00166
O18 0.00172 -0.00075 0.00050
O19 0.00051 -0.00140 -0.00001
O20 0.00023 -0.00030 0.00088
O21 -0.11598 0.01613 0.08128
O22 0.00186 0.00054 -0.00029
O23 -0.00420 0.00082 -0.00107
O24 0.00044 0.00106 -0.00032
O25 0.00085 -0.00105 0.00113
O26 0.00023 0.00108 0.00128
O27 -0.00015 0.00059 0.00104
O28 -0.00027 -0.00353 -0.00147
O29 0.00809 -0.00028 -0.00122
O30 -0.07404 -0.03791 0.04743
O31 -0.00128 0.00032 0.00242
O32 0.00107 -0.00031 0.00005
O33 -0.02273 0.00989 -0.02125
O34 -0.00073 -0.00027 0.00132
O35 0.00043 -0.00047 0.00017
O36 -0.00100 0.00024 0.00012
O37 -0.02538 0.00486 -0.00591
O38 0.00043 0.00015 0.00247
Co1 -0.00158 0.00052 -0.00267
Co2 0.00032 -0.00145 0.00044
Co3 0.00089 -0.00029 -0.00084
Co4 -0.02763 -0.00029 0.00424
Co5 0.00273 0.00099 -0.00053
Co6 -0.00070 -0.00004 -0.00181
Co7 0.00688 0.01766 -0.00725
Co8 0.00135 0.00038 -0.00046
Co9 0.00047 -0.00074 -0.00086
Co10 0.00174 -0.01935 0.00941
Co11 0.00021 0.00009 -0.00115
Co12 0.00072 -0.00011 -0.00028
Co13 -0.00185 -0.00184 0.00194
Co14 -0.00053 0.00025 0.00188
Co15 -0.00034 0.00036 -0.00031
Co16 0.00018 0.00028 -0.00090
Co17 -0.00204 0.00065 0.00109
Co18 -0.02154 -0.00964 0.00675
Co19 0.00012 0.00008 -0.00081
Co20 -0.00055 0.00019 0.00034
Co21 0.01134 0.00900 -0.00772
Co22 -0.05385 0.02458 0.01228
Co23 -0.00234 -0.00123 -0.00105
Co24 -0.00199 0.00354 -0.00095
Pb1 0.31905 -0.02587 -0.11312
Pb2 -0.00119 0.00037 -0.00293

Pb1 moved by -0.00741 0.01304 -0.00005; energy -168482.924783
O1 -0.00629 0.00075 0.00081
O2 -0.00044 0.00034 -0.00030
O3 -0.00060 -0.00327 -0.00030
O4 -0.00037 0.00031 -0.00038
O5 0.00161 -0.00066 0.00000
O6 -0.00010 0.00000 0.00028
O7 0.00057 0.00074 0.00060
O8 0.00042 0.00089 -0.00306
O9 -0.01169 -0.00670 -0.01067
O10 -0.00043 -0.00021 0.00052
O11 0.00363 -0.00464 -0.00007
O12 -0.00042 -0.00051 -0.00006
O13 -0.00011 0.00052 0.00137
O14 -0.00307 0.05691 0.04206
O15 0.00074 -0.00012 0.00083
O16 -0.00032 0.00010 0.00050
O17 0.00142 0.00076 0.00167
O18 0.00177 -0.00078 0.00058
O19 0.00051 -0.00132 -0.00008
O20 0.00011 -0.00038 0.00094
O21 -0.06503 0.01825 0.04670
O22 0.00186 0.00054 -0.00023
O23 -0.00361 -0.00158 -0.00105
O24 0.00043 0.00106 -0.00015
O25 0.00090 -0.00109 0.00121
O26 -0.00213 0.00329 -0.00001
O27 -0.00013 0.00063 0.00114
O28 0.00209 0.00047 -0.00028
O29 0.00350 -0.00323 -0.00127
O30 -0.01035 0.00688 0.00466
O31 -0.00124 0.00034 0.00244
O32 0.00106 -0.00031 0.00011
O33 -0.02062 0.01664 -0.02398
O34 -0.00075 -0.00023 0.00134
O35 0.00056 -0.00057 0.00035
O36 -0.00104 0.00032 0.00039
O37 -0.03049 0.01690 -0.01189
O38 0.00039 0.00013 0.00254
Co1 -0.00159 0.00060 -0.00282
Co2 0.00024 -0.00141 0.00012
Co3 0.00089 -0.00030 -0.00090
Co4 -0.01069 -0.01598 -0.00889
Co5 0.00272 0.00099 -0.00063
Co6 -0.00070 -0.00004 -0.00188
Co7 -0.01203 0.02390 0.00238
Co8 0.00048 -0.00016 -0.00103
Co9 0.00047 -0.00073 -0.00093
Co10 0.01999 0.00765 0.00923
Co11 0.00015 0.00016 -0.00139
Co12 0.00070 -0.00044 -0.00066
Co13 -0.00193 -0.00257 0.00154
Co14 -0.00053 0.00028 0.00178
Co15 -0.00032 0.00027 -0.00048
Co16 0.00020 0.00030 -0.00113
Co17 -0.00204 0.00067 0.00100
Co18 -0.01596 -0.00670 0.00187
Co19 0.00006 0.00010 -0.00092
Co20 0.00008 0.00075 -0.00005
Co21 0.01917 0.01617 -0.01437
Co22 -0.03336 0.07577 0.01410
Co23 -0.00234 -0.00123 -0.00119
Co24 -0.00101 0.00359 -0.00168
Pb1 0.17629 -0.20321 -0.04721
Pb2 -0.00119 0.00033 -0.00309

Pb1 moved by 0.00741 -0.01304 0.00005; energy -168482.924801
O1 0.00352 -0.00118 -0.00237
O2 -0.00047 0.00041 -0.00057
O3 -0.00073 0.00383 -0.00174
O4 -0.00038 0.00032 -0.00058
O5 0.00159 -0.00084 -0.00018
O6 -0.00067 -0.00013 -0.00087
O7 0.00049 0.00072 0.00001
O8 0.00201 0.00001 -0.00117
O9 0.00880 0.01013 0.01021
O10 -0.00043 -0.00017 0.00033
O11 -0.00183 0.00419 -0.00151
O12 -0.00034 -0.00047 -0.00058
O13 -0.00009 0.00063 0.00112
O14 0.00253 -0.05967 -0.04448
O15 0.00089 -0.00019 0.00038
O16 0.00016 -0.00031 -0.00021
O17 0.00052 -0.00109 -0.00368
O18 0.00160 -0.00068 0.00043
O19 0.00061 -0.00136 -0.00026
O20 0.00009 0.00087 0.00044
O21 0.06493 -0.02126 -0.04594
O22 0.00187 0.00056 -0.00043
O23 0.00229 0.00193 -0.00045
O24 0.00042 0.00106 -0.00082
O25 0.00075 -0.00098 0.00074
O26 0.00113 -0.00373 0.00032
O27 -0.00014 0.00045 0.00064
O28 -0.00229 0.00040 -0.00103
O29 -0.00329 0.00458 0.00056
O30 0.00973 -0.00565 -0.00356
O31 -0.00137 0.00026 0.00224
O32 0.00106 -0.00031 -0.00018
O33 0.01866 -0.01505 0.01861
O34 -0.00065 -0.00033 0.00114
O35 -0.00056 -0.00091 0.00009
O36 -0.00092 0.00018 -0.00060
O37 0.02953 -0.02022 0.01555
O38 0.00052 0.00020 0.00239
Co1 -0.00156 0.00058 -0.00252
Co2 -0.00059 0.00194 0.00265
Co3 0.00091 -0.00036 -0.00054
Co4 0.01191 0.01657 0.00892
Co5 0.00273 0.00100 -0.00024
Co6 -0.00066 0.00002 -0.00150
Co7 0.01174 -0.02516 -0.00313
Co8 0.00032 0.00092 0.00019
Co9 0.00042 -0.00068 -0.00054
Co10 -0.01847 -0.00874 -0.00595
Co11 0.00034 0.00013 -0.00020
Co12 0.00031 -0.00009 0.00027
Co13 -0.00021 -0.00071 0.00048
Co14 -0.00057 0.00014 0.00212
Co15 -0.00022 0.00044 -0.00011
Co16 0.00015 0.00027 0.00031
Co17 -0.00205 0.00063 0.00131
Co18 0.01867 0.00502 -0.00182
Co19 0.00011 0.00002 -0.00043
Co20 0.00047 -0.00011 0.00107
Co21 -0.01745 -0.01761 0.01900
Co22 0.02964 -0.07776 -0.01049
Co23 -0.00235 -0.00124 -0.00073
Co24 0.00013 0.00064 0.00117
Pb1 -0.17203 0.20759 0.04929
Pb2 -0.00119 0.00033 -0.00256

Pb1 moved by 0.00007 -0.00152 0.01492; energy -168482.924872
O1 0.00189 0.00117 -0.00588
O2 -0.00036 0.00052 -0.00295
O3 0.00004 0.00289 -0.00337
O4 -0.00049 0.00042 -0.00230
O5 0.00153 -0.00245 -0.00172
O6 -0.00038 0.00008 -0.00478
O7 0.00051 0.00063 -0.00530
O8 -0.00041 -0.00168 -0.00599
O9 -0.01113 0.00511 0.01179
O10 -0.00039 0.00015 -0.00129
O11 0.00035 -0.00042 -0.00543
O12 -0.00030 -0.00042 -0.00481
O13 -0.00004 0.00169 -0.00091
O14 0.00225 0.04507 0.05609
O15 0.00049 -0.00036 -0.00456
O16 0.00002 -0.00083 -0.00406
O17 -0.00033 -0.00035 -0.00553
O18 0.00025 0.00009 -0.00109
O19 0.00062 -0.00081 -0.00528
O20 -0.00020 0.00085 -0.00335
O21 -0.07409 0.00549 0.07232
O22 0.00192 0.00064 -0.00219
O23 -0.00092 0.00143 -0.00748
O24 0.00053 0.00117 -0.00543
O25 0.00073 -0.00106 -0.00366
O26 -0.00104 -0.00076 -0.00717
O27 -0.00027 0.00036 -0.00384
O28 0.00242 -0.00110 -0.00811
O29 0.00106 0.00121 0.00253
O30 -0.05307 -0.03644 0.06584
O31 -0.00244 -0.00046 0.00062
O32 0.00110 -0.00040 -0.00270
O33 0.01643 -0.01118 0.04645
O34 0.00035 -0.00098 -0.00054
O35 0.00037 -0.00107 -0.00375
O36 -0.00044 -0.00004 -0.00517
O37 0.02250 -0.01252 0.03307
O38 0.00179 0.00084 0.00093
Co1 -0.00056 0.00036 0.00079
Co2 -0.00050 0.00249 0.00638
Co3 0.00093 -0.00122 0.00245
Co4 -0.00280 0.00025 0.01331
Co5 0.00278 0.00102 0.00319
Co6 0.00010 0.00055 0.00173
Co7 -0.00417 0.00042 0.01270
Co8 0.00082 0.00004 0.01181
Co9 -0.00033 -0.00014 0.00256
Co10 0.00189 0.00006 0.01656
Co11 -0.00012 -0.00003 0.00506
Co12 0.00040 -0.00026 0.00658
Co13 -0.00079 -0.00050 0.00605
Co14 -0.00151 -0.00014 0.00528
Co15 -0.00028 0.00131 0.00302
Co16 0.00037 0.00032 0.00973
Co17 -0.00209 0.00018 0.00406
Co18 0.00280 -0.00723 0.00694
Co19 0.00016 0.00012 0.00546
Co20 -0.00022 0.00051 0.01344
Co21 -0.00703 -0.01648 0.02392
Co22 -0.00848 -0.00809 -0.08402
Co23 -0.00230 -0.00135 0.00332
Co24 0.00058 0.00059 0.00393
Pb1 0.11079 0.03032 -0.25739
Pb2 -0.00116 0.00038 0.00218

Pb1 moved by -0.00007 0.00152 -0.01492; energy -168482.924755
O1 -0.00467 -0.00162 0.00423
O2 -0.00055 0.00023 0.00213
O3 -0.00144 -0.00230 0.00127
O4 -0.00028 0.00025 0.00133
O5 0.00167 0.00096 0.00167
O6 -0.00037 -0.00021 0.00402
O7 0.00055 0.00083 0.00611
O8 0.00285 0.00255 0.00166
O9 0.00800 -0.00159 -0.01170
O10 -0.00045 -0.00053 0.00213
O11 0.00146 -0.00003 0.00392
O12 -0.00046 -0.00055 0.00395
O13 -0.00015 -0.00056 0.00327
O14 -0.00220 -0.04666 -0.05605
O15 0.00115 0.00006 0.00595
O16 -0.00016 0.00057 0.00416
O17 0.00216 0.00002 0.00342
O18 0.00312 -0.00152 0.00221
O19 0.00049 -0.00188 0.00511
O20 0.00037 -0.00030 0.00456
O21 0.07286 -0.00734 -0.07259
O22 0.00182 0.00050 0.00153
O23 -0.00039 -0.00118 0.00617
O24 0.00032 0.00095 0.00422
O25 0.00092 -0.00101 0.00539
O26 0.00008 0.00034 0.00765
O27 0.00000 0.00071 0.00539
O28 -0.00274 0.00199 0.00704
O29 -0.00069 0.00017 -0.00348
O30 0.05687 0.04003 -0.06684
O31 -0.00016 0.00104 0.00391
O32 0.00103 -0.00022 0.00256
O33 -0.01799 0.01264 -0.05097
O34 -0.00173 0.00041 0.00287
O35 -0.00036 -0.00044 0.00403
O36 -0.00152 0.00055 0.00514
O37 -0.02478 0.01120 -0.03110
O38 -0.00086 -0.00050 0.00411
Co1 -0.00264 0.00083 -0.00626
Co2 0.00019 -0.00184 -0.00350
Co3 0.00088 0.00049 -0.00373
Co4 0.00416 0.00031 -0.01326
Co5 0.00268 0.00100 -0.00400
Co6 -0.00142 -0.00051 -0.00495
Co7 0.00403 -0.00155 -0.01323
Co8 -0.00004 0.00071 -0.01306
Co9 0.00118 -0.00122 -0.00386
Co10 -0.00037 -0.00091 -0.01328
Co11 0.00059 0.00030 -0.00638
Co12 0.00062 -0.00027 -0.00718
Co13 -0.00134 -0.00276 -0.00387
Co14 0.00046 0.00057 -0.00152
Co15 -0.00027 -0.00064 -0.00373
Co16 -0.00001 0.00026 -0.01010
Co17 -0.00200 0.00112 -0.00173
Co18 -0.00024 0.00550 -0.00709
Co19 0.00002 0.00000 -0.00653
Co20 0.00078 0.00014 -0.01284
Co21 0.00874 0.01480 -0.01945
Co22 0.00622 0.00658 0.08727
Co23 -0.00239 -0.00110 -0.00522
Co24 -0.00137 0.00356 -0.00430
Pb1 -0.11093 -0.03314 0.26123
Pb2 -0.00125 0.00016 -0.00780

Pb2 moved by 0.01500 -0.00001 0.00010; energy -168482.926260
O1 -0.00138 -0.00022 -0.00073
O2 -0.00243 0.00099 -0.00203
O3 -0.00067 0.00029 -0.00102
O4 0.01391 -0.00602 -0.00175
O5 0.00790 -0.00091 -0.00099
O6 -0.00035 -0.00005 -0.00016
O7 0.00222 0.00093 0.00033
O8 0.00122 0.00044 -0.00211
O9 -0.00137 0.00157 -0.00030
O10 -0.03451 0.00008 0.00002
O11 0.00090 -0.00021 -0.00090
O12 0.00032 0.00119 0.00006
O13 0.00145 -0.00017 0.00208
O14 0.00006 0.00038 0.00045
O15 0.00201 0.00062 0.00013
O16 -0.00010 -0.00008 0.00025
O17 0.00095 -0.00018 -0.00097
O18 0.00738 0.00004 0.00059
O19 -0.00085 -0.00125 -0.00041
O20 0.00008 0.00025 0.00065
O21 0.00127 -0.00128 -0.00064
O22 0.01503 0.01009 0.00073
O23 -0.00067 0.00017 -0.00079
O24 0.00212 0.00088 -0.00037
O25 0.00155 -0.00268 0.00115
O26 -0.00051 -0.00023 0.00000
O27 -0.00198 0.00047 0.00096
O28 -0.00008 0.00039 -0.00069
O29 0.00021 0.00069 -0.00051
O30 0.00024 0.00083 0.00017
O31 0.00255 0.00031 0.00481
O32 -0.00081 0.00005 0.00140
O33 0.00011 0.00017 -0.00160
O34 -0.00164 0.00085 -0.00233
O35 0.00003 -0.00073 0.00026
O36 -0.00068 -0.00153 -0.00036
O37 -0.00177 0.00023 0.00037
O38 0.00817 0.00104 0.00430
Co1 -0.00086 -0.00814 0.00720
Co2 -0.00015 0.00024 0.00134
Co3 -0.01097 -0.00025 -0.00097
Co4 0.00069 0.00027 0.00017
Co5 0.04413 0.00517 -0.00532
Co6 -0.00002 0.00806 0.00326
Co7 0.00000 -0.00059 -0.00014
Co8 0.00048 0.00043 -0.00031
Co9 0.00094 -0.00871 -0.00794
Co10 0.00066 -0.00043 0.00174
Co11 0.00032 0.00006 -0.00091
Co12 0.00095 -0.00029 0.00003
Co13 -0.00108 -0.00164 0.00097
Co14 0.00094 0.00882 -0.00614
Co15 -0.01333 0.00002 0.00032
Co16 -0.00012 0.00037 -0.00059
Co17 0.04272 0.00588 0.00628
Co18 0.00129 -0.00084 -0.00005
Co19 0.00033 0.00001 -0.00070
Co20 -0.00007 0.00028 0.00082
Co21 0.00086 -0.00067 0.00222
Co22 -0.00134 -0.00061 0.00178
Co23 -0.01685 -0.01231 -0.00116
Co24 -0.00047 0.00214 -0.00030
Pb1 -0.00062 -0.00167 0.00121
Pb2 -0.06829 -0.00304 -0.00283

Pb2 moved by -0.01500 0.00001 -0.00010; energy -168482.926293
O1 -0.00138 -0.00022 -0.00079
O2 0.00154 -0.00020 0.00093
O3 -0.00066 0.00030 -0.00104
O4 -0.01419 0.00778 0.00077
O5 -0.00471 -0.00074 0.00088
O6 -0.00041 -0.00010 -0.00041
O7 -0.00117 0.00055 0.00024
O8 0.00121 0.00045 -0.00212
O9 -0.00134 0.00160 -0.00025
O10 0.03433 0.00007 0.00084
O11 0.00090 -0.00023 -0.00069
O12 -0.00106 -0.00217 -0.00066
O13 -0.00169 0.00113 0.00035
O14 0.00006 0.00038 0.00056
O15 -0.00036 -0.00090 0.00103
O16 -0.00005 -0.00013 0.00005
O17 0.00094 -0.00019 -0.00102
O18 -0.00442 -0.00130 0.00077
O19 0.00196 -0.00142 0.00002
O20 0.00012 0.00025 0.00074
O21 0.00124 -0.00129 -0.00060
O22 -0.01197 -0.00781 -0.00140
O23 -0.00062 0.00016 -0.00075
O24 -0.00127 0.00124 -0.00056
O25 0.00009 0.00059 0.00085
O26 -0.00051 -0.00024 0.00024
O27 0.00170 0.00061 0.00087
O28 -0.00016 0.00046 -0.00063
O29 0.00018 0.00069 -0.00047
O30 0.00024 0.00083 0.00026
O31 -0.00474 0.00037 -0.00028
O32 0.00294 -0.00062 -0.00126
O33 0.00011 0.00018 -0.00146
O34 -0.00016 -0.00123 0.00468
O35 -0.00003 -0.00075 0.00019
O36 -0.00129 0.00202 0.00008
O37 -0.00174 0.00020 0.00044
O38 -0.00676 -0.00059 0.00100
Co1 -0.00238 0.00924 -0.01236
Co2 -0.00019 0.00029 0.00142
Co3 0.01271 -0.00037 -0.00050
Co4 0.00072 0.00023 0.00001
Co5 -0.03852 -0.00235 0.00345
Co6 -0.00129 -0.00816 -0.00680
Co7 -0.00001 -0.00057 -0.00025
Co8 0.00029 0.00033 -0.00052
Co9 -0.00011 0.00723 0.00632
Co10 0.00066 -0.00038 0.00158
Co11 0.00017 0.00023 -0.00071
Co12 0.00006 -0.00024 -0.00038
Co13 -0.00106 -0.00166 0.00104
Co14 -0.00196 -0.00846 0.01022
Co15 0.01271 0.00069 -0.00087
Co16 0.00048 0.00020 -0.00029
Co17 -0.04670 -0.00355 -0.00302
Co18 0.00128 -0.00084 -0.00004
Co19 -0.00016 0.00011 -0.00067
Co20 0.00064 0.00037 0.00028
Co21 0.00085 -0.00069 0.00220
Co22 -0.00135 -0.00063 0.00164
Co23 0.01231 0.00770 -0.00076
Co24 -0.00040 0.00210 -0.00022
Pb1 -0.00061 -0.00166 0.00106
Pb2 0.06506 0.00106 -0.00323

Pb2 moved by -0.00741 0.01304 -0.00005; energy -168482.926111
O1 -0.00140 -0.00019 -0.00064
O2 0.00089 -0.00367 -0.00582
O3 -0.00068 0.00024 -0.00097
O4 -0.01387 0.00641 0.00005
O5 -0.00216 -0.00355 0.00430
O6 -0.00042 -0.00010 -0.00003
O7 -0.00054 0.00234 -0.00019
O8 0.00124 0.00046 -0.00212
O9 -0.00140 0.00157 -0.00021
O10 0.01783 0.00137 0.00151
O11 0.00090 -0.00021 -0.00087
O12 0.00019 -0.00116 0.00014
O13 -0.00087 -0.00947 -0.00308
O14 0.00006 0.00037 0.00046
O15 0.00175 -0.00091 -0.00003
O16 -0.00005 -0.00007 0.00034
O17 0.00102 -0.00016 -0.00086
O18 -0.00152 0.00742 -0.00361
O19 0.00114 0.00025 -0.00131
O20 0.00014 0.00026 0.00103
O21 0.00128 -0.00128 -0.00062
O22 0.00135 0.00048 -0.00102
O23 -0.00062 0.00022 -0.00086
O24 -0.00060 0.00219 -0.00016
O25 -0.00067 -0.00019 0.00175
O26 -0.00047 -0.00023 -0.00002
O27 0.00078 0.00194 0.00243
O28 -0.00012 0.00043 -0.00086
O29 0.00019 0.00070 -0.00051
O30 0.00023 0.00083 0.00018
O31 -0.00537 0.00890 0.00649
O32 0.00240 -0.00397 0.00556
O33 0.00012 0.00018 -0.00158
O34 0.00271 0.00773 0.00785
O35 -0.00003 -0.00074 0.00040
O36 -0.00258 0.00121 -0.00135
O37 -0.00181 0.00022 0.00041
O38 -0.00223 0.00852 -0.00255
Co1 -0.00944 -0.00241 -0.01016
Co2 -0.00017 0.00016 0.00126
Co3 0.00643 0.00096 -0.01310
Co4 0.00072 0.00028 0.00018
Co5 -0.01675 0.00829 -0.01978
Co6 0.00440 -0.00929 -0.00399
Co7 -0.00002 -0.00061 -0.00011
Co8 0.00027 0.00044 -0.00011
Co9 -0.00540 -0.00226 0.00341
Co10 0.00066 -0.00039 0.00172
Co11 0.00029 0.00027 -0.00126
Co12 0.00033 -0.00001 0.00003
Co13 -0.00112 -0.00172 0.00086
Co14 0.00649 -0.01094 0.00388
Co15 0.00533 0.00423 0.01564
Co16 0.00030 -0.00024 -0.00127
Co17 -0.02234 0.00239 0.01800
Co18 0.00128 -0.00084 -0.00017
Co19 0.00003 0.00035 -0.00106
Co20 0.00038 -0.00016 0.00110
Co21 0.00091 -0.00063 0.00209
Co22 -0.00130 -0.00062 0.00173
Co23 0.00217 0.07196 -0.00096
Co24 -0.00049 0.00222 -0.00045
Pb1 -0.00064 -0.00168 0.00117
Pb2 0.03090 -0.08814 -0.00225

Pb2 moved by 0.00741 -0.01304 0.00005; energy -168482.926084
O1 -0.00137 -0.00025 -0.00088
O2 -0.00185 0.00436 0.00475
O3 -0.00066 0.00035 -0.00110
O4 0.01343 -0.00501 -0.00106
O5 0.00538 0.00169 -0.00431
O6 -0.00034 -0.00005 -0.00056
O7 0.00161 -0.00088 0.00079
O8 0.00119 0.00043 -0.00212
O9 -0.00130 0.00161 -0.00033
O10 -0.01850 -0.00177 -0.00065
O11 0.00090 -0.00023 -0.00069
O12 -0.00095 0.00018 -0.00077
O13 0.00065 0.01047 0.00552
O14 0.00006 0.00039 0.00057
O15 -0.00011 0.00058 0.00125
O16 -0.00010 -0.00014 -0.00005
O17 0.00086 -0.00021 -0.00115
O18 0.00474 -0.00862 0.00460
O19 0.00002 -0.00290 0.00094
O20 0.00006 0.00024 0.00034
O21 0.00122 -0.00129 -0.00061
O22 0.00024 0.00356 0.00028
O23 -0.00068 0.00011 -0.00065
O24 0.00142 -0.00007 -0.00080
O25 0.00232 -0.00186 0.00021
O26 -0.00054 -0.00023 0.00030
O27 -0.00103 -0.00087 -0.00062
O28 -0.00012 0.00042 -0.00044
O29 0.00020 0.00068 -0.00046
O30 0.00025 0.00084 0.00027
O31 0.00281 -0.00828 -0.00176
O32 -0.00029 0.00330 -0.00546
O33 0.00011 0.00018 -0.00145
O34 -0.00428 -0.00797 -0.00516
O35 0.00002 -0.00074 0.00004
O36 0.00059 -0.00070 0.00114
O37 -0.00169 0.00019 0.00041
O38 0.00319 -0.00813 0.00731
Co1 0.00623 0.00359 0.00500
Co2 -0.00017 0.00038 0.00151
Co3 -0.00456 -0.00168 0.01157
Co4 0.00068 0.00021 -0.00003
Co5 0.02169 -0.00648 0.01834
Co6 -0.00572 0.00921 0.00054
Co7 0.00002 -0.00054 -0.00031
Co8 0.00050 0.00032 -0.00075
Co9 0.00628 0.00092 -0.00505
Co10 0.00064 -0.00041 0.00157
Co11 0.00020 0.00003 -0.00033
Co12 0.00068 -0.00052 -0.00042
Co13 -0.00102 -0.00157 0.00116
Co14 -0.00749 0.01125 0.00005
Co15 -0.00578 -0.00358 -0.01610
Co16 0.00006 0.00080 0.00044
Co17 0.01740 -0.00114 -0.01504
Co18 0.00129 -0.00084 0.00008
Co19 0.00015 -0.00024 -0.00027
Co20 0.00019 0.00079 -0.00007
Co21 0.00079 -0.00074 0.00233
Co22 -0.00139 -0.00063 0.00166
Co23 -0.00578 -0.07336 -0.00096
Co24 -0.00037 0.00201 -0.00005
Pb1 -0.00058 -0.00166 0.00106
Pb2 -0.03133 0.08448 -0.00354

Pb2 moved by 0.00007 -0.00152 0.01492; energy -168482.925995
O1 -0.00079 -0.00022 -0.00209
O2 -0.00089 -0.00116 0.00378
O3 0.00010 0.00097 -0.00226
O4 0.00275 -0.00175 0.02067
O5 0.00178 0.01588 -0.00461
O6 -0.00011 0.00014 -0.00298
O7 0.00083 0.00137 -0.00343
O8 0.00057 0.00023 -0.00205
O9 -0.00134 0.00084 -0.00344
O10 -0.00159 -0.00237 0.01898
O11 0.00097 -0.00025 -0.00387
O12 0.00013 -0.00018 -0.00629
O13 -0.00034 -0.01222 0.00065
O14 -0.00017 -0.00002 -0.00264
O15 0.00078 -0.00120 -0.00602
O16 -0.00050 -0.00042 -0.00275
O17 -0.00018 -0.00079 -0.00317
O18 0.00831 -0.00584 0.00469
O19 0.00062 -0.00078 -0.00665
O20 -0.00040 -0.00007 -0.00219
O21 0.00186 -0.00103 -0.00223
O22 -0.00015 -0.00148 0.02067
O23 -0.00058 0.00036 -0.00427
O24 0.00058 0.00027 -0.00440
O25 0.00085 -0.00016 -0.00491
O26 -0.00067 -0.00034 -0.00331
O27 0.00018 -0.00013 -0.00514
O28 0.00002 0.00030 -0.00421
O29 0.00035 0.00072 -0.00178
O30 0.00044 0.00077 -0.00280
O31 0.00349 0.00231 0.00373
O32 0.00071 0.00227 0.00454
O33 0.00030 0.00010 -0.00520
O34 -0.00928 0.00145 -0.00101
O35 0.00041 -0.00054 -0.00217
O36 -0.00063 0.00020 -0.00688
O37 -0.00174 0.00115 -0.00244
O38 -0.00274 -0.00312 0.01063
Co1 0.00810 -0.00873 0.02097
Co2 -0.00072 0.00123 0.00322
Co3 0.00165 -0.01558 0.02984
Co4 0.00090 0.00185 0.00372
Co5 0.00138 -0.00673 -0.02717
Co6 0.00349 0.00845 0.01260
Co7 -0.00128 -0.00156 0.00325
Co8 0.00032 0.00039 0.00403
Co9 -0.00509 0.00767 0.01553
Co10 0.00188 -0.00107 0.00522
Co11 -0.00024 -0.00004 0.00308
Co12 0.00043 -0.00028 0.00525
Co13 -0.00042 -0.00113 0.00275
Co14 -0.01013 -0.00857 0.02417
Co15 -0.00189 0.01772 0.03174
Co16 0.00038 0.00028 0.00676
Co17 0.00073 0.01032 -0.03276
Co18 0.00136 -0.00092 0.00289
Co19 0.00016 -0.00002 0.00450
Co20 0.00028 0.00041 0.00793
Co21 0.00052 -0.00108 0.00646
Co22 -0.00219 0.00024 0.00682
Co23 -0.00256 -0.00821 -0.03179
Co24 0.00032 0.00112 0.00160
Pb1 -0.00053 -0.00191 0.00609
Pb2 -0.00071 0.01085 -0.09987

Pb2 moved by -0.00007 0.00152 -0.01492; energy -168482.926098
O1 -0.00198 -0.00023 0.00057
O2 0.00002 0.00190 -0.00455
O3 -0.00143 -0.00038 0.00019
O4 -0.00345 0.00246 -0.02162
O5 0.00142 -0.01751 0.00497
O6 -0.00065 -0.00028 0.00241
O7 0.00018 0.00010 0.00401
O8 0.00186 0.00067 -0.00219
O9 -0.00137 0.00234 0.00290
O10 0.00076 0.00199 -0.01815
O11 0.00083 -0.00019 0.00228
O12 -0.00088 -0.00084 0.00567
O13 0.00014 0.01339 0.00150
O14 0.00029 0.00078 0.00365
O15 0.00086 0.00092 0.00716
O16 0.00035 0.00020 0.00305
O17 0.00206 0.00042 0.00118
O18 -0.00565 0.00470 -0.00238
O19 0.00045 -0.00188 0.00625
O20 0.00060 0.00057 0.00359
O21 0.00065 -0.00155 0.00100
O22 0.00379 0.00262 -0.02128
O23 -0.00071 -0.00003 0.00273
O24 0.00027 0.00187 0.00346
O25 0.00078 -0.00193 0.00689
O26 -0.00034 -0.00013 0.00355
O27 -0.00045 0.00123 0.00694
O28 -0.00027 0.00055 0.00289
O29 0.00004 0.00066 0.00080
O30 0.00004 0.00089 0.00323
O31 -0.00530 -0.00143 -0.00065
O32 0.00141 -0.00295 -0.00470
O33 -0.00008 0.00026 0.00213
O34 0.00737 -0.00182 0.00235
O35 -0.00041 -0.00095 0.00263
O36 -0.00136 0.00024 0.00661
O37 -0.00177 -0.00073 0.00325
O38 0.00460 0.00377 -0.00402
Co1 -0.01095 0.00968 -0.02581
Co2 0.00038 -0.00069 -0.00046
Co3 0.00012 0.01532 -0.03192
Co4 0.00050 -0.00135 -0.00354
Co5 0.00412 0.00888 0.02664
Co6 -0.00495 -0.00864 -0.01619
Co7 0.00127 0.00040 -0.00365
Co8 0.00045 0.00037 -0.00485
Co9 0.00609 -0.00931 -0.01721
Co10 -0.00056 0.00026 -0.00190
Co11 0.00073 0.00033 -0.00470
Co12 0.00059 -0.00027 -0.00560
Co13 -0.00172 -0.00217 -0.00074
Co14 0.00879 0.00879 -0.01988
Co15 0.00131 -0.01659 -0.03176
Co16 -0.00002 0.00028 -0.00763
Co17 -0.00477 -0.00890 0.03460
Co18 0.00122 -0.00076 -0.00298
Co19 0.00002 0.00013 -0.00587
Co20 0.00028 0.00023 -0.00684
Co21 0.00119 -0.00029 -0.00203
Co22 -0.00049 -0.00149 -0.00341
Co23 -0.00209 0.00558 0.02988
Co24 -0.00118 0.00312 -0.00212
Pb1 -0.00069 -0.00142 -0.00383
Pb2 -0.00224 -0.01127 0.09349
```

The force constants are Φ(iα, jβ) = −ΔF(jβ)/Δu(iα), with the forces at rest taken off. In the first cell the force on O1 changes by -0.20940 eV/Å along its shift, so its spring that way is 0.20940/0.015 = 13.960 eV/Å² from this one sense. The two senses are averaged, and symmetry supplies the other atoms.

An exact Φ is symmetric, and each row sums to zero over the atoms, since moving the whole crystal costs nothing. The raw one is asymmetric by 0.0028 eV/Å² in root mean square and 0.22 at most, and its sums miss zero by up to 0.0053. Both faults were taken out. That repair, weighted by the masses and applied to a mode's eigenvector, measures the mode's noise, which is taken as no less than the root-mean-square asymmetry divided by the mode's mean mass, weighted by the squared displacements. For the lowest mode its size is 0.000393 eV/Å²/amu, which is worth 521.47 × √0.000393 = 10.3 cm⁻¹. A mode whose frequency is under its own noise can't be told from zero.

Each site's own block of Φ gives the springs that hold it when all other atoms stand still, and the frequencies at which it would rattle alone:

| Site | Atoms | Principal springs (eV/Å²) | Lone frequencies (cm⁻¹) |
| --- | --- | --- | --- |
| O1 | 1 | 8.87 12.29 18.89 | 388 457 567 |
| O2 | 1 | 15.02 16.50 20.57 | 505 530 591 |
| O3 | 1 | 5.60 13.37 18.46 | 309 477 560 |
| O4 | 1 | 5.77 13.54 20.36 | 313 480 588 |
| O5 | 1 | 6.90 15.68 20.86 | 342 516 595 |
| O6 | 1 | 12.72 14.91 25.58 | 465 503 659 |
| O7 | 1 | 13.60 14.52 24.05 | 481 497 639 |
| O8 | 1 | 12.73 14.10 14.75 | 465 489 501 |
| O9 | 1 | 4.79 10.04 14.34 | 285 413 494 |
| O10 | 1 | 3.76 11.67 30.48 | 253 445 720 |
| O11 | 1 | 14.07 15.19 23.12 | 489 508 627 |
| O12 | 1 | 14.01 15.00 24.01 | 488 505 639 |
| O13 | 1 | 6.36 14.43 25.08 | 329 495 653 |
| O14 | 1 | 10.62 14.19 22.40 | 425 491 617 |
| O15 | 1 | 13.62 14.96 23.99 | 481 504 639 |
| O16 | 1 | 11.77 12.79 23.55 | 447 466 633 |
| O17 | 1 | 9.59 13.46 22.24 | 404 478 615 |
| O18 | 1 | 8.51 17.07 24.21 | 380 539 642 |
| O19 | 1 | 13.67 15.20 23.95 | 482 508 638 |
| O20 | 1 | 12.43 13.40 23.63 | 460 477 634 |
| O21 | 1 | 3.46 9.95 17.46 | 243 411 545 |
| O22 | 1 | 5.71 14.00 20.70 | 311 488 593 |
| O23 | 1 | 14.41 14.51 24.56 | 495 497 646 |
| O24 | 1 | 13.07 13.88 23.61 | 471 486 633 |
| O25 | 1 | 14.40 14.75 24.08 | 495 501 640 |
| O26 | 1 | 12.51 14.63 24.60 | 461 499 647 |
| O27 | 1 | 13.97 14.53 23.47 | 487 497 632 |
| O28 | 1 | 13.49 14.73 24.87 | 479 500 650 |
| O29 | 1 | 15.53 16.96 17.89 | 514 537 551 |
| O30 | 1 | 8.28 10.69 18.43 | 375 426 560 |
| O31 | 1 | 8.15 15.68 23.61 | 372 516 634 |
| O32 | 1 | 13.53 15.27 18.61 | 480 509 562 |
| O33 | 1 | 10.74 12.51 20.16 | 427 461 585 |
| O34 | 1 | 7.76 15.89 24.29 | 363 520 643 |
| O35 | 1 | 12.19 14.53 22.35 | 455 497 616 |
| O36 | 1 | 14.14 15.00 24.18 | 490 505 641 |
| O37 | 1 | 4.78 11.28 14.57 | 285 438 498 |
| O38 | 1 | 8.95 16.99 23.99 | 390 537 639 |
| Co1 | 1 | 29.00 29.76 35.16 | 366 371 403 |
| Co2 | 1 | 24.49 26.69 33.32 | 336 351 392 |
| Co3 | 1 | 27.60 30.94 34.79 | 357 378 401 |
| Co4 | 1 | 25.58 28.01 34.27 | 344 360 398 |
| Co5 | 1 | 16.42 18.30 20.34 | 275 291 306 |
| Co6 | 1 | 29.22 30.76 35.08 | 367 377 402 |
| Co7 | 1 | 28.42 30.43 36.62 | 362 375 411 |
| Co8 | 1 | 14.36 15.03 15.41 | 257 263 267 |
| Co9 | 1 | 29.43 30.17 35.23 | 369 373 403 |
| Co10 | 1 | 22.54 30.39 36.28 | 322 374 409 |
| Co11 | 1 | 13.93 14.94 15.89 | 254 263 271 |
| Co12 | 1 | 13.81 14.12 14.79 | 252 255 261 |
| Co13 | 1 | 21.90 26.00 32.53 | 318 346 387 |
| Co14 | 1 | 27.95 30.26 35.16 | 359 374 403 |
| Co15 | 1 | 28.89 30.03 35.44 | 365 372 404 |
| Co16 | 1 | 29.42 30.50 38.44 | 368 375 421 |
| Co17 | 1 | 24.61 25.43 29.84 | 337 343 371 |
| Co18 | 1 | 3.49 8.91 10.70 | 127 203 222 |
| Co19 | 1 | 13.85 14.24 14.78 | 253 256 261 |
| Co20 | 1 | 29.92 30.52 38.80 | 372 375 423 |
| Co21 | 1 | 14.52 21.38 23.62 | 259 314 330 |
| Co22 | 1 | 10.29 13.87 22.21 | 218 253 320 |
| Co23 | 1 | 9.57 10.39 34.25 | 210 219 398 |
| Co24 | 1 | 25.45 29.73 34.07 | 343 370 397 |
| Pb1 | 1 | 10.94 15.36 27.21 | 120 142 189 |
| Pb2 | 1 | 4.44 6.46 6.72 | 76 92 94 |

### The modes

Dividing Φ by the square roots of the two masses gives the dynamical matrix, whose eigenvalues are the squared frequencies. Three are the crystal's rigid translations, which leaves 189 optical modes. The matrix was first split by the point group's representations, so that each mode has a label however close two frequencies lie. By symmetry the optical modes are 189A, allowed in both Raman and infrared spectra.

For the highest mode the eigenvalue is 2.3370 eV/Å²/amu, and 521.47 × √2.3370 = 797.2 cm⁻¹. These are transverse frequencies, without the field of a long polar wave. The number of atoms that take part is the inverse of the sum of the squares of their shares of the kinetic energy.

| Mode | cm⁻¹ | THz | Symmetry | Allowed in | Atoms taking part | Kinetic energy and motion |
| --- | --- | --- | --- | --- | --- | --- |
| 1 | 34.7 | 1.04 | A | Raman and infrared | 2.4 | Pb 67%, Co 19% |
| 2 | 37.2 | 1.12 | A | Raman and infrared | 19.6 | Co 54%, Pb 24%, O 23% |
| 3 | 47.5 | 1.42 | A | Raman and infrared | 26.6 | Co 61%, O 26% |
| 4 | 48.8 | 1.46 | A | Raman and infrared | 12.2 | Co 46%, Pb 34%, O 20% |
| 5 | 57.8 | 1.73 | A | Raman and infrared | 23.1 | Co 51%, O 31%, Pb 19% |
| 6 | 70.2 | 2.10 | A | Raman and infrared | 5.6 | Pb 54%, Co 31%, O 16% |
| 7 | 80.4 | 2.41 | A | Raman and infrared | 7.4 | Pb 45%, Co 39%, O 16% |
| 8 | 80.8 | 2.42 | A | Raman and infrared | 10.0 | Co 52%, Pb 32%, O 16% |
| 9 | 86.4 | 2.59 | A | Raman and infrared | 5.0 | Pb 46%, Co 38%, O 17% |
| 10 | 87.2 | 2.61 | A | Raman and infrared | 30.2 | Co 61%, O 28% |
| 11 | 100.2 | 3.01 | A | Raman and infrared | 7.2 | Co 66%, O 20% |
| 12 | 102.4 | 3.07 | A | Raman and infrared | 11.5 | Co 50%, Pb 30%, O 20% |
| 13 | 109.5 | 3.28 | A | Raman and infrared | 17.4 | Co 58%, O 24%, Pb 18% |
| 14 | 118.6 | 3.56 | A | Raman and infrared | 9.9 | Co 55%, Pb 27%, O 18% |
| 15 | 132.3 | 3.97 | A | Raman and infrared | 12.0 | Co 62%, Pb 20%, O 18% |
| 16 | 144.2 | 4.32 | A | Raman and infrared | 15.0 | Co 52%, O 30%, Pb 17% |
| 17 | 149.1 | 4.47 | A | Raman and infrared | 10.0 | O 50%, Co 46% |
| 18 | 156.5 | 4.69 | A | Raman and infrared | 11.3 | Co 72%, O 23% |
| 19 | 161.0 | 4.83 | A | Raman and infrared | 6.4 | Co 57%, O 37% |
| 20 | 171.2 | 5.13 | A | Raman and infrared | 8.8 | Co 76%, O 21% |
| 21 | 180.4 | 5.41 | A | Raman and infrared | 14.7 | Co 71%, O 25% |
| 22 | 182.8 | 5.48 | A | Raman and infrared | 19.3 | Co 68%, O 27% |
| 23 | 186.2 | 5.58 | A | Raman and infrared | 18.0 | Co 77%, O 19% |
| 24 | 191.3 | 5.74 | A | Raman and infrared | 12.1 | Co 75%, O 25% |
| 25 | 192.5 | 5.77 | A | Raman and infrared | 20.3 | Co 65%, O 33% |
| 26 | 195.1 | 5.85 | A | Raman and infrared | 7.5 | Co 80%, O 16% |
| 27 | 196.7 | 5.90 | A | Raman and infrared | 8.4 | Co 79%, O 20% |
| 28 | 198.8 | 5.96 | A | Raman and infrared | 6.2 | Co 89% |
| 29 | 200.9 | 6.02 | A | Raman and infrared | 8.7 | Co 80%, O 17% |
| 30 | 204.9 | 6.14 | A | Raman and infrared | 7.6 | Co 86% |
| 31 | 207.4 | 6.22 | A | Raman and infrared | 11.5 | Co 59%, O 40% |
| 32 | 208.1 | 6.24 | A | Raman and infrared | 22.6 | Co 68%, O 31% |
| 33 | 210.1 | 6.30 | A | Raman and infrared | 15.5 | Co 72%, O 26% |
| 34 | 212.0 | 6.35 | A | Raman and infrared | 7.8 | Co 82%, O 18% |
| 35 | 214.7 | 6.44 | A | Raman and infrared | 10.2 | Co 81%, O 19% |
| 36 | 215.6 | 6.46 | A | Raman and infrared | 9.6 | Co 76%, O 24% |
| 37 | 217.8 | 6.53 | A | Raman and infrared | 14.7 | Co 81%, O 19% |
| 38 | 218.6 | 6.55 | A | Raman and infrared | 14.0 | Co 74%, O 25% |
| 39 | 224.6 | 6.73 | A | Raman and infrared | 17.6 | Co 76%, O 23% |
| 40 | 225.1 | 6.75 | A | Raman and infrared | 8.3 | Co 83%, O 16% |
| 41 | 232.5 | 6.97 | A | Raman and infrared | 11.6 | Co 81%, O 18% |
| 42 | 233.6 | 7.00 | A | Raman and infrared | 14.6 | Co 83%, O 17% |
| 43 | 235.2 | 7.05 | A | Raman and infrared | 16.7 | Co 79%, O 21% |
| 44 | 237.1 | 7.11 | A | Raman and infrared | 18.9 | Co 77%, O 23% |
| 45 | 238.5 | 7.15 | A | Raman and infrared | 17.8 | Co 78%, O 21% |
| 46 | 240.9 | 7.22 | A | Raman and infrared | 10.6 | Co 54%, O 45% |
| 47 | 244.3 | 7.32 | A | Raman and infrared | 20.2 | Co 64%, O 36% |
| 48 | 248.2 | 7.44 | A | Raman and infrared | 24.1 | Co 73%, O 26% |
| 49 | 250.6 | 7.51 | A | Raman and infrared | 16.1 | Co 66%, O 34% |
| 50 | 253.6 | 7.60 | A | Raman and infrared | 25.2 | Co 69%, O 30% |
| 51 | 255.6 | 7.66 | A | Raman and infrared | 23.1 | Co 58%, O 42% |
| 52 | 259.7 | 7.78 | A | Raman and infrared | 14.7 | Co 66%, O 33% |
| 53 | 264.0 | 7.91 | A | Raman and infrared | 23.4 | Co 64%, O 33% |
| 54 | 267.0 | 8.01 | A | Raman and infrared | 20.3 | Co 61%, O 37% |
| 55 | 271.1 | 8.13 | A | Raman and infrared | 12.9 | Co 62%, O 37% |
| 56 | 275.8 | 8.27 | A | Raman and infrared | 6.6 | O 68%, Co 31% |
| 57 | 277.5 | 8.32 | A | Raman and infrared | 16.9 | Co 73%, O 27% |
| 58 | 282.8 | 8.48 | A | Raman and infrared | 18.4 | Co 62%, O 38% |
| 59 | 296.3 | 8.88 | A | Raman and infrared | 14.4 | Co 61%, O 38% |
| 60 | 301.6 | 9.04 | A | Raman and infrared | 17.7 | Co 69%, O 31% |
| 61 | 307.1 | 9.21 | A | Raman and infrared | 22.1 | Co 53%, O 46% |
| 62 | 312.2 | 9.36 | A | Raman and infrared | 20.2 | Co 68%, O 31% |
| 63 | 313.3 | 9.39 | A | Raman and infrared | 18.1 | O 54%, Co 46% |
| 64 | 317.2 | 9.51 | A | Raman and infrared | 21.5 | Co 65%, O 35% |
| 65 | 325.8 | 9.77 | A | Raman and infrared | 19.6 | Co 51%, O 49% |
| 66 | 330.8 | 9.92 | A | Raman and infrared | 7.0 | Co 77%, O 23% |
| 67 | 332.7 | 9.97 | A | Raman and infrared | 22.9 | O 61%, Co 39% |
| 68 | 344.1 | 10.32 | A | Raman and infrared | 20.7 | O 63%, Co 37% |
| 69 | 348.3 | 10.44 | A | Raman and infrared | 17.5 | Co 67%, O 32% |
| 70 | 353.1 | 10.59 | A | Raman and infrared | 9.2 | Co 69%, O 31% |
| 71 | 359.0 | 10.76 | A | Raman and infrared | 16.6 | Co 61%, O 38% |
| 72 | 360.4 | 10.80 | A | Raman and infrared | 17.2 | Co 61%, O 39% |
| 73 | 364.1 | 10.92 | A | Raman and infrared | 8.0 | Co 77%, O 23% |
| 74 | 368.2 | 11.04 | A | Raman and infrared | 19.9 | Co 59%, O 41% |
| 75 | 372.5 | 11.17 | A | Raman and infrared | 18.7 | Co 70%, O 30% |
| 76 | 373.5 | 11.20 | A | Raman and infrared | 19.0 | Co 67%, O 33% |
| 77 | 374.5 | 11.23 | A | Raman and infrared | 18.6 | Co 57%, O 43% |
| 78 | 376.8 | 11.30 | A | Raman and infrared | 19.7 | Co 73%, O 27% |
| 79 | 379.7 | 11.38 | A | Raman and infrared | 17.4 | O 62%, Co 38% |
| 80 | 382.2 | 11.46 | A | Raman and infrared | 10.1 | Co 77%, O 23% |
| 81 | 384.0 | 11.51 | A | Raman and infrared | 17.9 | Co 73%, O 27% |
| 82 | 388.5 | 11.65 | A | Raman and infrared | 11.2 | Co 67%, O 32% |
| 83 | 389.7 | 11.68 | A | Raman and infrared | 19.4 | Co 60%, O 39% |
| 84 | 391.9 | 11.75 | A | Raman and infrared | 14.6 | O 70%, Co 30% |
| 85 | 394.6 | 11.83 | A | Raman and infrared | 24.8 | O 66%, Co 34% |
| 86 | 398.2 | 11.94 | A | Raman and infrared | 20.1 | O 69%, Co 31% |
| 87 | 404.4 | 12.12 | A | Raman and infrared | 16.0 | Co 63%, O 37% |
| 88 | 405.9 | 12.17 | A | Raman and infrared | 18.8 | O 72%, Co 28% |
| 89 | 409.0 | 12.26 | A | Raman and infrared | 19.0 | O 57%, Co 43% |
| 90 | 412.1 | 12.35 | A | Raman and infrared | 12.6 | O 58%, Co 42% |
| 91 | 414.6 | 12.43 | A | Raman and infrared | 10.8 | O 54%, Co 46% |
| 92 | 420.9 | 12.62 | A | Raman and infrared | 13.7 | O 80%, Co 19%; stretches Co–O |
| 93 | 423.4 | 12.69 | A | Raman and infrared | 17.4 | O 73%, Co 27% |
| 94 | 430.7 | 12.91 | A | Raman and infrared | 12.6 | O 82%, Co 18%; stretches Co–O |
| 95 | 433.9 | 13.01 | A | Raman and infrared | 21.5 | O 83%, Co 17% |
| 96 | 437.7 | 13.12 | A | Raman and infrared | 19.4 | O 84%, Co 16% |
| 97 | 438.6 | 13.15 | A | Raman and infrared | 30.4 | O 72%, Co 28% |
| 98 | 441.9 | 13.25 | A | Raman and infrared | 25.8 | O 76%, Co 24% |
| 99 | 442.9 | 13.28 | A | Raman and infrared | 24.1 | O 87% |
| 100 | 444.8 | 13.34 | A | Raman and infrared | 19.3 | O 85%, Co 15% |
| 101 | 448.1 | 13.43 | A | Raman and infrared | 9.6 | O 87% |
| 102 | 450.0 | 13.49 | A | Raman and infrared | 21.3 | O 89%; stretches Co–O |
| 103 | 450.7 | 13.51 | A | Raman and infrared | 11.6 | O 92%; stretches Co–O |
| 104 | 452.5 | 13.57 | A | Raman and infrared | 23.4 | O 88%; stretches Co–O |
| 105 | 453.7 | 13.60 | A | Raman and infrared | 24.4 | O 87%; stretches Co–O |
| 106 | 457.2 | 13.71 | A | Raman and infrared | 29.8 | O 81%, Co 19% |
| 107 | 459.5 | 13.78 | A | Raman and infrared | 23.0 | O 86%; stretches Co–O |
| 108 | 463.3 | 13.89 | A | Raman and infrared | 25.2 | O 85%, Co 15% |
| 109 | 470.1 | 14.09 | A | Raman and infrared | 16.5 | O 89%; stretches Co–O |
| 110 | 473.3 | 14.19 | A | Raman and infrared | 10.4 | O 92%; stretches Co–O |
| 111 | 476.2 | 14.28 | A | Raman and infrared | 14.4 | O 82%, Co 18%; stretches Co–O |
| 112 | 477.4 | 14.31 | A | Raman and infrared | 18.2 | O 59%, Co 41% |
| 113 | 480.1 | 14.39 | A | Raman and infrared | 13.1 | O 51%, Co 49% |
| 114 | 484.6 | 14.53 | A | Raman and infrared | 17.4 | O 89%; stretches Co–O |
| 115 | 486.3 | 14.58 | A | Raman and infrared | 19.5 | O 77%, Co 23%; stretches Co–O |
| 116 | 489.1 | 14.66 | A | Raman and infrared | 17.1 | O 84%, Co 16%; stretches Co–O |
| 117 | 494.3 | 14.82 | A | Raman and infrared | 19.0 | O 80%, Co 20%; stretches Co–O |
| 118 | 498.3 | 14.94 | A | Raman and infrared | 11.7 | O 86%; stretches Co–O |
| 119 | 500.4 | 15.00 | A | Raman and infrared | 14.7 | O 91%; stretches Co–O |
| 120 | 502.8 | 15.07 | A | Raman and infrared | 17.9 | O 88%; stretches Co–O |
| 121 | 507.4 | 15.21 | A | Raman and infrared | 11.5 | O 82%, Co 18%; stretches Co–O |
| 122 | 508.9 | 15.26 | A | Raman and infrared | 16.3 | O 88%; stretches Co–O |
| 123 | 512.0 | 15.35 | A | Raman and infrared | 19.6 | O 86%; stretches Co–O |
| 124 | 515.5 | 15.45 | A | Raman and infrared | 11.6 | O 90%; stretches Co–O |
| 125 | 516.2 | 15.48 | A | Raman and infrared | 24.8 | O 86%; stretches Co–O |
| 126 | 519.5 | 15.57 | A | Raman and infrared | 15.3 | O 87%; stretches Co–O |
| 127 | 523.2 | 15.68 | A | Raman and infrared | 21.0 | O 85%; stretches Co–O |
| 128 | 526.3 | 15.78 | A | Raman and infrared | 14.6 | O 89%; stretches Co–O |
| 129 | 529.5 | 15.87 | A | Raman and infrared | 12.5 | O 85%; stretches Co–O |
| 130 | 532.6 | 15.97 | A | Raman and infrared | 20.7 | O 86%; stretches Co–O |
| 131 | 533.9 | 16.01 | A | Raman and infrared | 23.9 | O 87%; stretches Co–O |
| 132 | 536.7 | 16.09 | A | Raman and infrared | 17.9 | O 87%; stretches Co–O |
| 133 | 538.3 | 16.14 | A | Raman and infrared | 26.5 | O 87%; stretches Co–O |
| 134 | 540.4 | 16.20 | A | Raman and infrared | 25.2 | O 88%; stretches Co–O |
| 135 | 541.7 | 16.24 | A | Raman and infrared | 18.0 | O 89%; stretches Co–O |
| 136 | 544.3 | 16.32 | A | Raman and infrared | 13.4 | O 87%; stretches Co–O |
| 137 | 546.5 | 16.38 | A | Raman and infrared | 11.0 | O 84%, Co 16%; stretches Co–O |
| 138 | 548.0 | 16.43 | A | Raman and infrared | 17.6 | O 85%, Co 15%; stretches Co–O |
| 139 | 548.2 | 16.44 | A | Raman and infrared | 11.6 | O 82%, Co 18%; stretches Co–O |
| 140 | 551.1 | 16.52 | A | Raman and infrared | 23.7 | O 85%; stretches Co–O |
| 141 | 554.4 | 16.62 | A | Raman and infrared | 10.6 | O 87%; stretches Co–O |
| 142 | 557.0 | 16.70 | A | Raman and infrared | 16.7 | O 84%, Co 16%; stretches Co–O |
| 143 | 557.1 | 16.70 | A | Raman and infrared | 12.2 | O 80%, Co 20%; stretches Co–O |
| 144 | 559.6 | 16.78 | A | Raman and infrared | 17.2 | O 86%; stretches Co–O |
| 145 | 560.3 | 16.80 | A | Raman and infrared | 16.9 | O 82%, Co 18%; stretches Co–O |
| 146 | 563.3 | 16.89 | A | Raman and infrared | 10.6 | O 78%, Co 22%; stretches Co–O |
| 147 | 563.8 | 16.90 | A | Raman and infrared | 18.8 | O 83%, Co 16%; stretches Co–O |
| 148 | 567.7 | 17.02 | A | Raman and infrared | 14.6 | O 82%, Co 18%; stretches Co–O |
| 149 | 574.5 | 17.22 | A | Raman and infrared | 15.9 | O 84%, Co 16%; stretches Co–O |
| 150 | 575.3 | 17.25 | A | Raman and infrared | 17.6 | O 80%, Co 20%; stretches Co–O |
| 151 | 577.0 | 17.30 | A | Raman and infrared | 18.5 | O 83%, Co 17%; stretches Co–O |
| 152 | 580.1 | 17.39 | A | Raman and infrared | 13.5 | O 87%; stretches Co–O |
| 153 | 582.2 | 17.45 | A | Raman and infrared | 5.7 | O 83%, Co 17%; stretches Co–O |
| 154 | 586.8 | 17.59 | A | Raman and infrared | 16.2 | O 82%, Co 18%; stretches Co–O |
| 155 | 589.1 | 17.66 | A | Raman and infrared | 17.1 | O 81%, Co 19%; stretches Co–O |
| 156 | 592.9 | 17.77 | A | Raman and infrared | 8.3 | O 86%; stretches Co–O |
| 157 | 594.6 | 17.83 | A | Raman and infrared | 16.3 | O 89%; stretches Co–O |
| 158 | 597.6 | 17.92 | A | Raman and infrared | 8.7 | O 89%; stretches Co–O |
| 159 | 598.4 | 17.94 | A | Raman and infrared | 11.1 | O 89%; stretches Co–O |
| 160 | 603.9 | 18.11 | A | Raman and infrared | 5.8 | O 91%; stretches Co–O |
| 161 | 611.9 | 18.34 | A | Raman and infrared | 14.0 | O 80%, Co 20%; stretches Co–O |
| 162 | 619.4 | 18.57 | A | Raman and infrared | 8.6 | O 87%; stretches Co–O |
| 163 | 623.6 | 18.69 | A | Raman and infrared | 13.1 | O 85%; stretches Co–O |
| 164 | 629.8 | 18.88 | A | Raman and infrared | 11.6 | O 95%; stretches Co–O |
| 165 | 633.2 | 18.98 | A | Raman and infrared | 7.6 | O 94%; stretches Co–O |
| 166 | 635.7 | 19.06 | A | Raman and infrared | 13.7 | O 95%; stretches Co–O |
| 167 | 639.9 | 19.18 | A | Raman and infrared | 5.2 | O 94%; stretches Co–O |
| 168 | 649.4 | 19.47 | A | Raman and infrared | 8.9 | O 88%; stretches Co–O |
| 169 | 656.7 | 19.69 | A | Raman and infrared | 10.9 | O 84%, Co 16%; stretches Co–O |
| 170 | 656.9 | 19.69 | A | Raman and infrared | 10.2 | O 87%; stretches Co–O |
| 171 | 659.0 | 19.75 | A | Raman and infrared | 14.5 | O 87%; stretches Co–O |
| 172 | 661.2 | 19.82 | A | Raman and infrared | 12.7 | O 88%; stretches Co–O |
| 173 | 667.9 | 20.02 | A | Raman and infrared | 11.6 | O 90%; stretches Co–O |
| 174 | 672.5 | 20.16 | A | Raman and infrared | 9.5 | O 93%; stretches Co–O |
| 175 | 675.0 | 20.24 | A | Raman and infrared | 10.3 | O 87%; stretches Co–O |
| 176 | 678.7 | 20.35 | A | Raman and infrared | 16.1 | O 87%; stretches Co–O |
| 177 | 680.0 | 20.39 | A | Raman and infrared | 18.8 | O 85%; stretches Co–O |
| 178 | 682.0 | 20.45 | A | Raman and infrared | 8.3 | O 86%; stretches Co–O |
| 179 | 682.9 | 20.47 | A | Raman and infrared | 15.7 | O 85%, Co 15%; stretches Co–O |
| 180 | 684.5 | 20.52 | A | Raman and infrared | 10.5 | O 85%; stretches Co–O |
| 181 | 689.4 | 20.67 | A | Raman and infrared | 14.7 | O 89%; stretches Co–O |
| 182 | 698.3 | 20.93 | A | Raman and infrared | 13.9 | O 89%; stretches Co–O |
| 183 | 712.3 | 21.35 | A | Raman and infrared | 15.4 | O 97%; stretches Co–O |
| 184 | 715.0 | 21.43 | A | Raman and infrared | 14.1 | O 95%; stretches Co–O |
| 185 | 720.4 | 21.60 | A | Raman and infrared | 12.9 | O 96%; stretches Co–O |
| 186 | 726.1 | 21.77 | A | Raman and infrared | 13.2 | O 94%; stretches Co–O |
| 187 | 734.4 | 22.02 | A | Raman and infrared | 15.1 | O 88%; stretches Co–O |
| 188 | 741.9 | 22.24 | A | Raman and infrared | 8.5 | O 91%; stretches Co–O |
| 189 | 797.2 | 23.90 | A | Raman and infrared | 2.3 | O 96%; stretches Co–O |

The eigenvectors of the lowest and highest modes follow, weighted by mass and of unit length, with one partner of any degenerate set:

| Atom | 35 cm⁻¹ (A) | 37 cm⁻¹ (A) | 47 cm⁻¹ (A) | 742 cm⁻¹ (A) | 797 cm⁻¹ (A) |
| --- | --- | --- | --- | --- | --- |
| O1 | 0.066 0.017 0.007 | 0.003 -0.083 -0.013 | -0.049 -0.021 0.001 | -0.003 0.002 0.003 | 0.000 0.000 0.000 |
| O2 | -0.036 -0.007 0.002 | -0.005 0.033 -0.004 | 0.033 0.006 0.001 | -0.001 0.007 0.071 | -0.003 0.017 -0.162 |
| O3 | 0.067 0.021 0.007 | -0.006 -0.093 -0.011 | -0.065 -0.013 -0.018 | -0.001 -0.004 0.004 | 0.000 0.000 0.000 |
| O4 | -0.062 -0.052 -0.004 | -0.022 -0.032 -0.016 | -0.029 0.017 0.015 | -0.010 0.009 -0.016 | -0.281 0.241 -0.004 |
| O5 | -0.068 -0.014 0.011 | -0.013 0.037 -0.020 | 0.033 0.007 0.002 | -0.001 0.043 0.043 | 0.002 -0.009 0.002 |
| O6 | 0.060 0.020 0.009 | 0.001 -0.100 -0.008 | -0.086 0.000 0.000 | -0.002 -0.002 0.009 | -0.004 -0.002 0.000 |
| O7 | -0.029 -0.011 -0.002 | -0.001 0.042 -0.003 | 0.044 0.002 0.001 | 0.000 0.004 0.280 | 0.002 0.002 -0.044 |
| O8 | 0.065 0.022 0.004 | 0.003 -0.103 -0.005 | -0.075 0.002 -0.004 | 0.002 0.000 0.002 | 0.000 0.000 0.001 |
| O9 | 0.063 0.004 0.015 | -0.015 -0.034 -0.027 | 0.018 -0.032 -0.034 | 0.002 0.000 0.004 | 0.000 0.000 0.001 |
| O10 | 0.201 0.022 -0.001 | 0.053 -0.011 0.015 | -0.026 0.020 -0.005 | 0.001 -0.023 -0.014 | 0.027 -0.798 -0.021 |
| O11 | 0.014 -0.027 0.000 | 0.022 0.092 -0.002 | 0.108 -0.025 0.002 | -0.001 -0.003 -0.302 | 0.000 0.000 0.000 |
| O12 | 0.043 0.020 -0.003 | -0.003 -0.085 -0.007 | -0.107 0.024 -0.003 | 0.015 0.007 0.020 | -0.006 -0.002 -0.003 |
| O13 | 0.009 0.014 0.002 | -0.011 -0.082 -0.030 | -0.103 0.027 0.001 | 0.000 0.008 -0.001 | 0.000 0.039 -0.030 |
| O14 | 0.021 -0.033 0.001 | 0.021 0.103 0.000 | 0.105 -0.029 0.002 | -0.009 -0.039 -0.070 | 0.000 0.001 0.001 |
| O15 | -0.020 -0.011 0.007 | 0.007 0.051 0.002 | 0.059 0.004 0.010 | -0.194 -0.103 0.105 | -0.003 -0.004 0.004 |
| O16 | 0.065 0.021 0.004 | -0.003 -0.098 -0.004 | -0.079 0.008 0.002 | 0.001 0.001 0.008 | 0.000 0.003 0.001 |
| O17 | 0.065 0.022 -0.001 | 0.007 -0.101 0.000 | -0.056 0.011 0.003 | 0.006 0.003 0.007 | 0.000 0.000 0.001 |
| O18 | -0.037 0.018 0.021 | -0.003 0.044 0.008 | 0.026 0.009 -0.008 | 0.054 -0.039 0.071 | 0.017 -0.012 0.025 |
| O19 | -0.035 -0.014 0.002 | -0.002 0.055 -0.012 | 0.052 -0.004 0.006 | 0.003 0.208 0.099 | 0.001 -0.003 -0.002 |
| O20 | 0.061 0.022 0.001 | 0.001 -0.096 -0.008 | -0.092 0.006 -0.014 | 0.002 0.000 0.009 | 0.003 -0.002 0.001 |
| O21 | 0.051 -0.016 0.005 | 0.006 0.044 -0.007 | 0.062 -0.043 -0.012 | -0.001 -0.003 0.010 | 0.000 0.000 0.000 |
| O22 | -0.048 0.065 0.015 | -0.016 0.000 -0.016 | -0.027 0.019 -0.013 | 0.010 0.008 -0.016 | 0.278 0.221 -0.006 |
| O23 | 0.014 -0.024 -0.003 | 0.021 0.085 0.003 | 0.106 -0.019 -0.002 | -0.007 -0.372 -0.175 | 0.000 0.005 0.002 |
| O24 | 0.032 0.018 0.003 | -0.005 -0.078 -0.006 | -0.102 0.023 -0.003 | 0.000 -0.001 0.043 | -0.002 0.002 0.038 |
| O25 | 0.041 0.018 0.012 | -0.004 -0.085 -0.003 | -0.105 0.021 0.000 | -0.015 0.008 0.020 | 0.005 -0.006 -0.005 |
| O26 | 0.007 -0.028 -0.006 | 0.016 0.087 -0.011 | 0.104 -0.025 -0.003 | 0.332 0.180 -0.154 | -0.005 -0.003 0.002 |
| O27 | 0.034 0.020 0.007 | -0.006 -0.085 -0.008 | -0.109 0.020 -0.008 | 0.000 -0.016 0.019 | 0.000 0.001 -0.002 |
| O28 | 0.004 -0.022 0.009 | 0.022 0.088 -0.006 | 0.100 -0.021 0.011 | -0.331 0.207 -0.188 | 0.005 -0.003 0.002 |
| O29 | 0.018 -0.028 0.000 | 0.021 0.094 -0.003 | 0.108 -0.026 0.003 | 0.006 -0.004 -0.035 | 0.000 0.000 0.000 |
| O30 | 0.030 -0.022 0.008 | 0.019 0.084 -0.020 | 0.100 -0.035 -0.003 | 0.019 0.013 -0.036 | 0.000 0.000 0.001 |
| O31 | 0.019 -0.015 0.017 | -0.010 -0.086 0.010 | -0.096 0.029 0.009 | -0.005 -0.004 0.000 | -0.048 -0.033 -0.044 |
| O32 | 0.021 0.016 0.005 | -0.007 -0.070 -0.006 | -0.096 0.025 -0.003 | 0.000 0.000 0.007 | -0.001 0.015 0.132 |
| O33 | 0.025 -0.033 -0.004 | 0.029 0.091 0.002 | 0.105 -0.025 0.003 | -0.018 0.020 -0.063 | 0.000 0.000 0.001 |
| O34 | 0.026 0.045 -0.005 | -0.005 -0.070 -0.001 | -0.100 0.025 -0.019 | 0.006 -0.005 -0.001 | 0.048 -0.037 -0.040 |
| O35 | 0.063 0.021 0.005 | 0.002 -0.099 -0.007 | -0.073 0.004 -0.005 | 0.000 0.000 0.011 | 0.000 0.000 0.003 |
| O36 | -0.019 -0.015 -0.009 | 0.002 0.049 -0.005 | 0.063 -0.004 -0.010 | 0.190 -0.110 0.111 | 0.002 0.001 0.002 |
| O37 | 0.061 -0.016 -0.007 | -0.015 0.036 0.014 | 0.035 -0.046 0.010 | 0.000 -0.002 0.011 | 0.000 0.000 0.000 |
| O38 | -0.037 -0.039 -0.029 | -0.007 0.027 -0.004 | 0.028 0.004 0.008 | -0.059 -0.036 0.074 | -0.024 -0.003 0.029 |
| Co1 | -0.076 -0.033 -0.010 | -0.007 0.077 -0.012 | 0.083 0.005 0.012 | 0.031 -0.013 -0.099 | -0.019 0.014 0.016 |
| Co2 | 0.126 0.041 0.007 | -0.001 -0.193 -0.005 | -0.143 0.005 -0.006 | 0.000 0.000 -0.005 | 0.000 0.000 0.000 |
| Co3 | 0.069 0.034 0.007 | -0.009 -0.156 0.000 | -0.200 0.047 -0.004 | 0.000 0.000 -0.012 | 0.001 -0.020 -0.006 |
| Co4 | 0.032 -0.051 0.002 | 0.045 0.173 -0.013 | 0.209 -0.051 0.005 | 0.004 -0.025 0.120 | 0.000 0.000 -0.001 |
| Co5 | -0.068 0.030 0.013 | -0.038 -0.121 -0.020 | -0.134 0.049 -0.006 | 0.000 -0.001 0.006 | -0.001 0.010 -0.037 |
| Co6 | 0.052 0.044 0.009 | -0.013 -0.151 -0.016 | -0.202 0.049 -0.012 | 0.001 0.001 -0.011 | 0.019 0.015 -0.005 |
| Co7 | 0.032 -0.055 0.000 | 0.040 0.179 0.001 | 0.207 -0.049 0.010 | 0.017 -0.001 0.134 | 0.000 0.000 -0.001 |
| Co8 | 0.010 -0.046 -0.004 | 0.036 0.165 -0.001 | 0.197 -0.039 0.005 | 0.002 -0.006 0.036 | 0.000 0.000 0.004 |
| Co9 | 0.051 0.022 0.009 | -0.014 -0.157 -0.013 | -0.201 0.047 0.001 | -0.001 0.001 -0.011 | -0.018 0.014 -0.006 |
| Co10 | 0.031 -0.051 -0.002 | 0.042 0.183 -0.006 | 0.207 -0.050 -0.001 | -0.015 0.030 0.123 | 0.000 0.000 -0.001 |
| Co11 | 0.116 0.041 0.007 | 0.000 -0.192 -0.008 | -0.177 0.016 -0.005 | 0.001 0.000 -0.009 | 0.000 0.000 -0.004 |
| Co12 | -0.037 -0.028 -0.001 | 0.010 0.108 -0.003 | 0.126 -0.008 0.005 | -0.001 0.003 -0.003 | 0.000 0.001 -0.001 |
| Co13 | 0.125 0.038 0.007 | 0.000 -0.181 -0.009 | -0.141 -0.007 -0.016 | 0.000 0.000 -0.004 | 0.000 0.000 0.000 |
| Co14 | -0.074 -0.009 0.009 | -0.008 0.083 -0.007 | 0.083 0.006 -0.005 | -0.032 -0.008 -0.100 | 0.019 0.013 0.017 |
| Co15 | -0.047 -0.023 -0.006 | 0.001 0.083 0.003 | 0.083 0.007 0.003 | 0.005 0.022 -0.104 | 0.002 -0.026 0.012 |
| Co16 | 0.099 0.039 0.008 | -0.004 -0.178 -0.010 | -0.193 0.026 -0.007 | 0.000 0.000 -0.014 | 0.000 0.001 -0.003 |
| Co17 | -0.089 0.001 0.004 | -0.022 0.030 -0.016 | 0.006 0.024 -0.001 | 0.000 0.004 -0.025 | -0.003 0.021 0.062 |
| Co18 | 0.114 -0.036 0.004 | 0.012 0.067 0.002 | 0.029 -0.043 -0.018 | 0.000 0.000 -0.003 | 0.000 0.000 0.000 |
| Co19 | 0.083 0.038 0.010 | -0.006 -0.168 -0.010 | -0.207 0.041 -0.007 | 0.000 -0.001 -0.009 | 0.000 0.001 0.000 |
| Co20 | -0.017 -0.036 -0.001 | 0.021 0.135 -0.007 | 0.161 -0.022 0.004 | -0.002 -0.001 0.000 | 0.000 0.000 0.001 |
| Co21 | 0.123 0.033 0.009 | 0.007 -0.164 -0.021 | -0.057 -0.012 -0.007 | 0.000 0.000 -0.006 | 0.000 0.000 0.000 |
| Co22 | 0.083 -0.049 0.015 | 0.033 0.149 -0.062 | 0.147 -0.077 0.003 | 0.000 0.000 0.001 | 0.000 0.000 0.000 |
| Co23 | -0.071 0.043 0.008 | -0.028 -0.023 -0.025 | -0.061 0.041 -0.003 | 0.000 0.004 0.001 | -0.010 0.159 0.012 |
| Co24 | 0.124 0.041 0.010 | 0.005 -0.192 -0.019 | -0.144 0.002 -0.003 | -0.001 0.000 -0.005 | 0.000 0.000 0.000 |
| Pb1 | 0.126 -0.126 -0.030 | 0.159 0.362 0.122 | 0.327 -0.087 0.016 | -0.001 0.001 0.007 | 0.000 0.000 0.000 |
| Pb2 | -0.787 0.112 -0.060 | -0.241 -0.028 0.087 | -0.104 0.099 0.032 | 0.000 0.002 0.001 | 0.001 -0.006 0.001 |

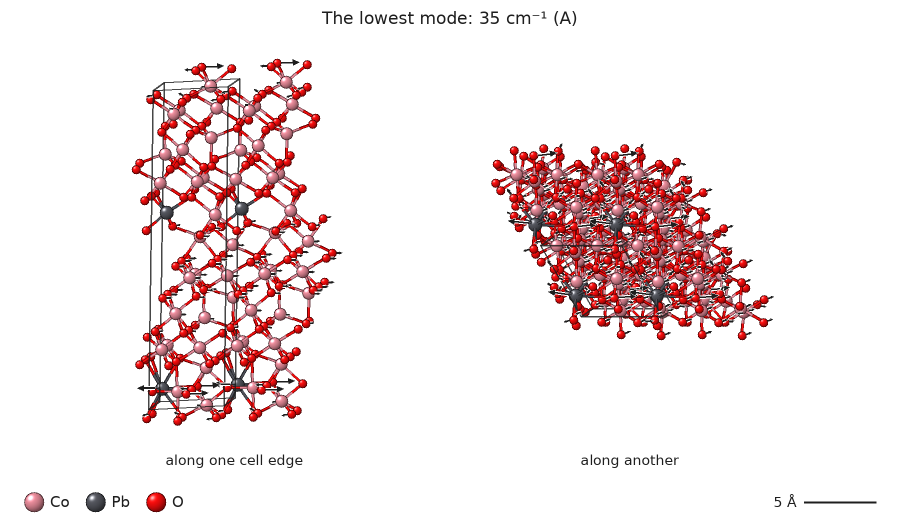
The lowest mode of polymorph S6 of Co12PbO19, at 35 cm⁻¹ (A). Its kinetic energy and motion: Pb 67%, Co 19%. The arrows give the atoms' displacements, much enlarged and seen along two edges of the cell. Those under 15% of the largest are left out.

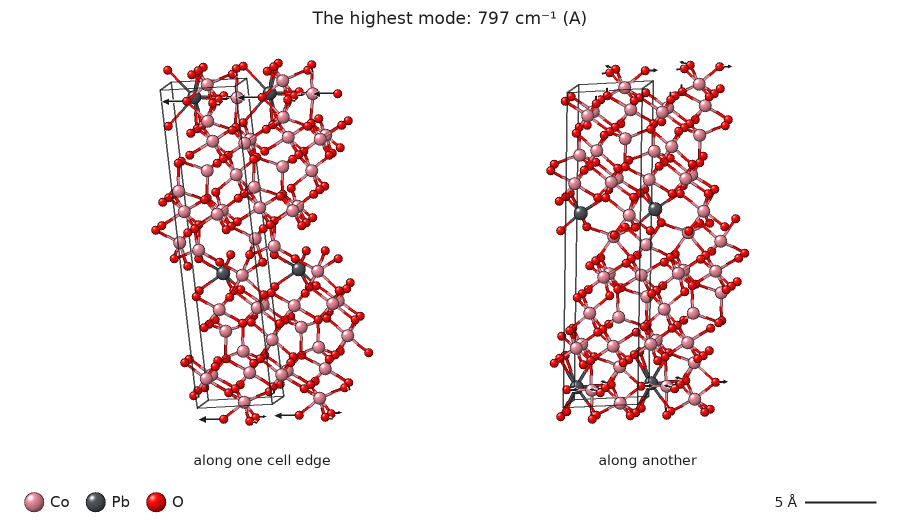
The highest mode of polymorph S6 of Co12PbO19, at 797 cm⁻¹ (A). Its kinetic energy and motion: O 96%; stretches Co–O. The arrows give the atoms' displacements, much enlarged and seen along two edges of the cell. Those under 15% of the largest are left out.

### Convergence and error bars

To test the settings, a mode was frozen in, by 0.03 Å for the atom that moves most, in both senses. The table has its normal coordinate Q in Å √amu, and the returned forces projected on it, in eV/(Å √amu). The frequency is 521.47 times the root of (F₋ − F₊)/2Q.

| Mode | k-mesh | Cutoff (eV) | Q | F₊ | F₋ | cm⁻¹ |
| --- | --- | --- | --- | --- | --- | --- |
| 35 cm⁻¹ (A) | 7×7×2 | 500 | 0.54193 | -0.002147 | 0.002821 | 35.30 |
| 35 cm⁻¹ (A) | 11×11×3 | 500 | 0.54193 | -0.002148 | 0.002819 | 35.30 |
| 35 cm⁻¹ (A) | 7×7×2 | 650 | 0.54193 | -0.002117 | 0.002838 | 35.26 |
| 797 cm⁻¹ (A) | 7×7×2 | 500 | 0.15029 | -0.341602 | 0.361534 | 797.58 |
| 797 cm⁻¹ (A) | 11×11×3 | 500 | 0.15029 | -0.341596 | 0.361543 | 797.58 |
| 797 cm⁻¹ (A) | 7×7×2 | 650 | 0.15029 | -0.341486 | 0.361049 | 797.24 |

So the mode at 35 cm⁻¹ (A) moves by 0.00 for the finer mesh, 0.04 for the higher cutoff, 0.56 for freezing the mode in place of single atoms and 1.50 for the noise in the force constants, which add in quadrature to ±1.7 cm⁻¹.

So the mode at 797 cm⁻¹ (A) moves by 0.00 for the finer mesh, 0.34 for the higher cutoff, 0.39 for freezing the mode in place of single atoms and 0.17 for the noise in the force constants, which add in quadrature to ±0.6 cm⁻¹.

The error bars are numerical, and rounded up. They leave out the functional's own error, which is usually the larger, and all effects of temperature.

### Against the learned potential

The search kept no frequencies for this cell, so they can't be compared.


```
Our DFT code, r²SCAN+rVV10+U with spin, the search for a lower electronic state: 64 atoms (P1 at rest), 4×4×1 k-points, 500 eV, 20.5 min on one NVIDIA H100 GPU
Our DFT code, r²SCAN+rVV10+U with spin, a relaxation of the cell and the atoms: 64 atoms (P1 at rest), 7×7×2 k-points, 500 eV, 22.6 min on one NVIDIA H100 GPU
Our DFT code, r²SCAN+rVV10+U with spin, the forces and stress at rest: 64 atoms (P1 at rest), 7×7×2 k-points, 500 eV, 20 s on one NVIDIA H100 GPU
Our DFT code, r²SCAN+rVV10+U with spin, the forces of a displaced cell: 64 atoms (P1 at rest), 7×7×2 k-points, 500 eV, 33 s (median of 384 runs) on one NVIDIA H100 GPU
Our DFT code, r²SCAN+rVV10+U with spin, the forces of a frozen mode: 64 atoms (P1 at rest), 7×7×2 k-points, 500 eV, 39 s (median of 4 runs) on one NVIDIA H100 GPU
Our DFT code, r²SCAN+rVV10+U with spin, the forces of a frozen mode: 64 atoms (P1 at rest), 11×11×3 k-points, 500 eV, 128 s (median of 4 runs) on one NVIDIA H100 GPU
Our DFT code, r²SCAN+rVV10+U with spin, the forces of a frozen mode: 64 atoms (P1 at rest), 7×7×2 k-points, 650 eV, 54 s (median of 4 runs) on one NVIDIA H100 GPU
```

### Limits

Only Γ was calculated, so these modes say nothing of distortions that enlarge the cell. They are harmonic, at 0 K.

## Isotope shifts of the vibrations: polymorph S6 of Co12PbO19

The modes are from r²SCAN+rVV10 with a Hubbard U of 6.73 eV on Co, in our DFT code. The log of the vibrations tells of how the relaxation changed the structure, the spins and the U.

Changing an isotope changes the masses and leaves the force constants alone, so the shifts show which atoms each line belongs to. The dynamical matrix was built again from the force constants that were calculated for the vibrations at Γ, with each of the elements below in turn given another mass, and modes were paired by the overlap of their eigenvectors. A star marks a pair whose squared overlap is under 0.7, where the new mass mixes neighbouring modes and the shift means little. The masses are physical constants.

| Element | Usual mass (amu) | Substituted mass (amu) |
| --- | --- | --- |
| O | 15.999 | 17.999 |

| cm⁻¹ | Symmetry | O's share (%), and shift with ¹⁸O (cm⁻¹) |
| --- | --- | --- |
| 34.7 | A | 14, -0.30 |
| 37.2 | A | 23, -0.51 |
| 47.5 | A | 26, -0.75 |
| 48.8 | A | 20, -0.61 |
| 57.8 | A | 31, -1.09 |
| 70.2 | A | 16, -0.70 |
| 80.4 | A | 16, -0.88 |
| 80.8 | A | 16, -0.71 |
| 86.4 | A | 17, -0.90 |
| 87.2 | A | 28, -1.47 |
| 100.2 | A | 20, -1.25 |
| 102.4 | A | 20, -1.21 |
| 109.5 | A | 24, -1.61 |
| 118.6 | A | 18, -1.27 |
| 132.3 | A | 18, -1.49 |
| 144.2 | A | 30, -3.04 |
| 149.1 | A | 50, -4.25 |
| 156.5 | A | 23, -2.23 |
| 161.0 | A | 37, -3.39 |
| 171.2 | A | 21, -2.27 |
| 180.4 | A | 25, -2.88 |
| 182.8 | A | 27, -3.23 |
| 186.2 | A | 19, -2.29 |
| 191.3 | A | 25, -4.18* |
| 192.5 | A | 33, -3.03* |
| 195.1 | A | 16, -1.88 |
| 196.7 | A | 20, -2.70 |
| 198.8 | A | 11, -1.57 |
| 200.9 | A | 17, -2.05 |
| 204.9 | A | 13, -1.45 |
| 207.4 | A | 40, -4.76 |
| 208.1 | A | 31, -3.92 |
| 210.1 | A | 26, -3.25 |
| 212.0 | A | 18, -2.31 |
| 214.7 | A | 19, -2.93 |
| 215.6 | A | 24, -2.97 |
| 217.8 | A | 19, -2.91* |
| 218.6 | A | 25, -2.82* |
| 224.6 | A | 23, -3.59 |
| 225.1 | A | 16, -2.11 |
| 232.5 | A | 18, -2.83 |
| 233.6 | A | 17, -2.54 |
| 235.2 | A | 21, -3.22 |
| 237.1 | A | 23, -3.39 |
| 238.5 | A | 21, -3.01 |
| 240.9 | A | 45, -6.09 |
| 244.3 | A | 36, -5.72 |
| 248.2 | A | 26, -3.97 |
| 250.6 | A | 34, -5.04 |
| 253.6 | A | 30, -5.10* |
| 255.6 | A | 42, -5.31* |
| 259.7 | A | 33, -5.68 |
| 264.0 | A | 33, -5.22 |
| 267.0 | A | 37, -5.03 |
| 271.1 | A | 37, -6.29 |
| 275.8 | A | 68, -11.14 |
| 277.5 | A | 27, -4.51 |
| 282.8 | A | 38, -5.88 |
| 296.3 | A | 38, -7.26 |
| 301.6 | A | 31, -6.49 |
| 307.1 | A | 46, -8.37 |
| 312.2 | A | 31, -4.99 |
| 313.3 | A | 54, -10.82* |
| 317.2 | A | 35, -6.38 |
| 325.8 | A | 49, -8.98 |
| 330.8 | A | 23, -4.45 |
| 332.7 | A | 61, -13.07 |
| 344.1 | A | 63, -13.20 |
| 348.3 | A | 32, -7.83 |
| 353.1 | A | 31, -7.08 |
| 359.0 | A | 38, -8.89 |
| 360.4 | A | 39, -7.28 |
| 364.1 | A | 23, -5.55* |
| 368.2 | A | 41, -12.53* |
| 372.5 | A | 30, -11.04* |
| 373.5 | A | 33, -6.57 |
| 374.5 | A | 43, -6.98* |
| 376.8 | A | 27, -4.49* |
| 379.7 | A | 62, -15.28* |
| 382.2 | A | 23, -5.10* |
| 384.0 | A | 27, -4.00* |
| 388.5 | A | 32, -3.70* |
| 389.7 | A | 39, -8.20* |
| 391.9 | A | 70, -18.62* |
| 394.6 | A | 66, -18.00* |
| 398.2 | A | 69, -14.30* |
| 404.4 | A | 37, -7.74* |
| 405.9 | A | 72, -16.92 |
| 409.0 | A | 57, -14.71* |
| 412.1 | A | 58, -13.25 |
| 414.6 | A | 54, -12.96 |
| 420.9 | A | 80, -18.51 |
| 423.4 | A | 73, -18.32 |
| 430.7 | A | 82, -20.77 |
| 433.9 | A | 83, -20.28 |
| 437.7 | A | 84, -20.84* |
| 438.6 | A | 72, -20.61* |
| 441.9 | A | 76, -22.29* |
| 442.9 | A | 87, -12.35* |
| 444.8 | A | 85, -22.69* |
| 448.1 | A | 87, -23.97* |
| 450.0 | A | 89, -22.69* |
| 450.7 | A | 92, -24.51* |
| 452.5 | A | 88, -23.62* |
| 453.7 | A | 87, -21.38* |
| 457.2 | A | 81, -18.72* |
| 459.5 | A | 86, -22.47 |
| 463.3 | A | 85, -21.66 |
| 470.1 | A | 89, -23.89 |
| 473.3 | A | 92, -24.77 |
| 476.2 | A | 82, -22.86 |
| 477.4 | A | 59, -15.68* |
| 480.1 | A | 51, -19.00* |
| 484.6 | A | 89, -24.71 |
| 486.3 | A | 77, -14.04* |
| 489.1 | A | 84, -24.32* |
| 494.3 | A | 80, -23.12* |
| 498.3 | A | 86, -24.01* |
| 500.4 | A | 91, -24.69* |
| 502.8 | A | 88, -24.61* |
| 507.4 | A | 82, -23.33 |
| 508.9 | A | 88, -25.90 |
| 512.0 | A | 86, -24.46 |
| 515.5 | A | 90, -26.50 |
| 516.2 | A | 86, -24.91 |
| 519.5 | A | 87, -25.72 |
| 523.2 | A | 85, -25.01 |
| 526.3 | A | 89, -26.36 |
| 529.5 | A | 85, -25.48 |
| 532.6 | A | 86, -25.92 |
| 533.9 | A | 87, -26.02 |
| 536.7 | A | 87, -26.41 |
| 538.3 | A | 87, -26.38 |
| 540.4 | A | 88, -27.25 |
| 541.7 | A | 89, -27.62 |
| 544.3 | A | 87, -26.67 |
| 546.5 | A | 84, -25.97 |
| 548.0 | A | 85, -26.16 |
| 548.2 | A | 82, -25.82 |
| 551.1 | A | 85, -26.57 |
| 554.4 | A | 87, -27.34 |
| 557.0 | A | 84, -26.77 |
| 557.1 | A | 80, -25.34* |
| 559.6 | A | 86, -27.06* |
| 560.3 | A | 82, -26.10* |
| 563.3 | A | 78, -22.98* |
| 563.8 | A | 83, -28.21* |
| 567.7 | A | 82, -26.40 |
| 574.5 | A | 84, -27.85 |
| 575.3 | A | 80, -27.90* |
| 577.0 | A | 83, -24.17* |
| 580.1 | A | 87, -28.60* |
| 582.2 | A | 83, -26.82 |
| 586.8 | A | 82, -27.63 |
| 589.1 | A | 81, -26.59* |
| 592.9 | A | 86, -29.04* |
| 594.6 | A | 89, -29.92* |
| 597.6 | A | 89, -29.89 |
| 598.4 | A | 89, -29.80 |
| 603.9 | A | 91, -31.00 |
| 611.9 | A | 80, -27.53 |
| 619.4 | A | 87, -31.11 |
| 623.6 | A | 85, -29.40 |
| 629.8 | A | 95, -33.92 |
| 633.2 | A | 94, -33.78 |
| 635.7 | A | 95, -34.29 |
| 639.9 | A | 94, -34.14 |
| 649.4 | A | 88, -32.23 |
| 656.7 | A | 84, -31.39* |
| 656.9 | A | 87, -32.80 |
| 659.0 | A | 87, -32.43 |
| 661.2 | A | 88, -33.14 |
| 667.9 | A | 90, -34.80 |
| 672.5 | A | 93, -36.08 |
| 675.0 | A | 87, -33.23 |
| 678.7 | A | 87, -33.30 |
| 680.0 | A | 85, -32.64 |
| 682.0 | A | 86, -33.16 |
| 682.9 | A | 85, -32.82 |
| 684.5 | A | 85, -33.00 |
| 689.4 | A | 89, -35.00 |
| 698.3 | A | 89, -35.88 |
| 712.3 | A | 97, -39.33 |
| 715.0 | A | 95, -38.43 |
| 720.4 | A | 96, -39.31 |
| 726.1 | A | 94, -38.50 |
| 734.4 | A | 88, -36.34 |
| 741.9 | A | 91, -38.25 |
| 797.2 | A | 96, -43.81 |

For a small change of mass, or a mode that the element dominates, and unless the mode mixes with a near one of its own symmetry, a shift is close to ω[√(1 − s(1 − m/m′)) − 1], where m and m′ are the two masses and s is the element's share of the kinetic energy. That is exact for a diatomic molecule, and for any mode to first order in the change of mass. For the mode at 797 cm⁻¹ (A) with ¹⁸O that is 797.2 × [√(1 − 0.964 × 0.1111) − 1] = -43.92 cm⁻¹, against -43.81 from the whole matrix. The shifts are harmonic, and leave out the change of volume and the disorder of a mixture of isotopes.

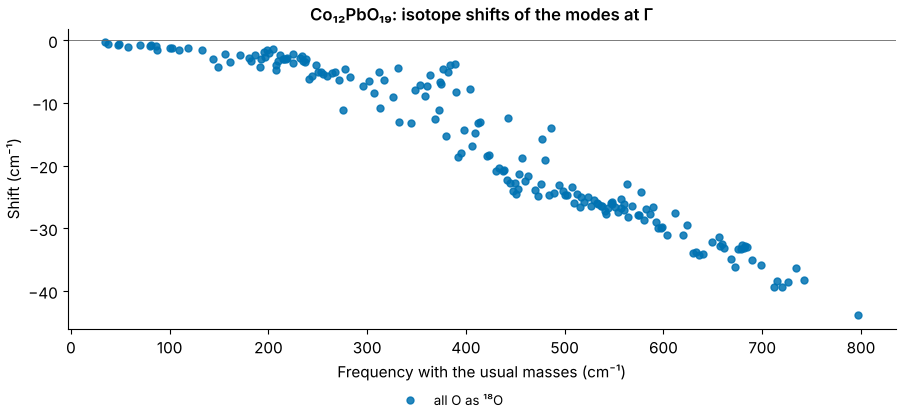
How far each real mode at Γ of polymorph S6 of Co12PbO19 moves when all atoms of one element are given another isotope's mass.

## Optical properties of Co12PbO19 in polymorph S6

It is one ordered structure, in space group P1.

#### Set-up

The cell has 64 atoms, and these vectors in Å, which fix the axes x, y and z and all fractional coordinates: a₁ = (5.6035, 0.0000, 0.0000); a₂ = (-2.8016, 4.8949, 0.0000); a₃ = (-0.0037, -2.2351, 21.9701). The ground state is that of r²SCAN+rVV10 in VASP, at 600 eV on a 5×5×1 mesh, with 668 valence electrons. A Hubbard U − J of 2.3 eV on the d shell of Co is added, as calculated in VASP for this composition, chosen within the range tried to match HSE06's moment, and the structure is kept as it was relaxed, without a U and with the relaxation's own spins. That relaxation ended with no gap. The spins were started in the lowest collinear order that a search with its own U found for this cell, but didn't keep to that. In μB, within spheres, the atoms that began with a moment ended with these: O +0.39; Co +0.44, +2.40, +2.37, +2.36, +0.27, +2.68, +2.36, +1.82, +0.07, +2.81. No other start was run here, so this need not be the lowest state.

```
       N       E                     dE             d eps       ncg     rms          rms(c)
DAV:   1     0.268867662753E+05    0.26887E+05   -0.24005E+05 26925   0.511E+03
DAV:   2     0.103448943372E+05   -0.16542E+05   -0.15330E+05 26115   0.213E+03
DAV:   3     0.247193040164E+04   -0.78730E+04   -0.74011E+04 32115   0.124E+03
DAV:   4     0.693437094088E+02   -0.24026E+04   -0.22141E+04 39915   0.966E+02
DAV:   5    -0.643538379532E+03   -0.71288E+03   -0.60842E+03 41340   0.665E+02
DAV:   6    -0.950867614182E+03   -0.30733E+03   -0.26889E+03 40395   0.427E+02    0.941E+01
DAV:   7    -0.679667181769E+03    0.27120E+03   -0.11856E+03 38430   0.439E+02    0.611E+01
DAV:   8    -0.722592260135E+03   -0.42925E+02   -0.38908E+02 41895   0.290E+02    0.821E+01
DAV:   9    -0.705602562650E+03    0.16990E+02   -0.20267E+02 39795   0.192E+02    0.479E+01
DAV:  10    -0.700530899960E+03    0.50717E+01   -0.45169E+01 39615   0.117E+02    0.248E+01
DAV:  11    -0.704637674643E+03   -0.41068E+01   -0.13326E+01 37800   0.656E+01    0.216E+01
DAV:  12    -0.708247633385E+03   -0.36100E+01   -0.54081E+00 36030   0.429E+01    0.178E+01
DAV:  13    -0.713936258668E+03   -0.56886E+01   -0.13627E+01 40380   0.536E+01    0.136E+01
DAV:  14    -0.714225230434E+03   -0.28897E+00   -0.41054E+00 38265   0.334E+01    0.917E+00
DAV:  15    -0.714742590482E+03   -0.51736E+00   -0.13347E+00 39630   0.274E+01    0.729E+00
DAV:  16    -0.715160327811E+03   -0.41774E+00   -0.17076E+00 40665   0.247E+01    0.413E+00
DAV:  17    -0.715337590882E+03   -0.17726E+00   -0.55204E-01 41640   0.116E+01    0.311E+00
DAV:  18    -0.715416288438E+03   -0.78698E-01   -0.21426E-01 41715   0.788E+00    0.217E+00
DAV:  19    -0.715440352160E+03   -0.24064E-01   -0.91793E-02 41205   0.713E+00    0.137E+00
DAV:  20    -0.715445808441E+03   -0.54563E-02   -0.52553E-02 40755   0.505E+00    0.943E-01
DAV:  21    -0.715452438835E+03   -0.66304E-02   -0.29451E-02 41445   0.327E+00    0.599E-01
DAV:  22    -0.715461335429E+03   -0.88966E-02   -0.20527E-02 39405   0.251E+00    0.414E-01
DAV:  23    -0.715465706736E+03   -0.43713E-02   -0.99339E-03 39315   0.153E+00    0.320E-01
DAV:  24    -0.715468053514E+03   -0.23468E-02   -0.34154E-03 40950   0.100E+00    0.237E-01
DAV:  25    -0.715470284805E+03   -0.22313E-02   -0.20594E-03 41670   0.809E-01    0.207E-01
DAV:  26    -0.715472364530E+03   -0.20797E-02   -0.19008E-03 40815   0.975E-01    0.167E-01
DAV:  27    -0.715474090796E+03   -0.17263E-02   -0.16178E-03 41085   0.837E-01    0.150E-01
DAV:  28    -0.715475954689E+03   -0.18639E-02   -0.14848E-03 38820   0.100E+00    0.128E-01
DAV:  29    -0.715477868410E+03   -0.19137E-02   -0.20627E-03 40785   0.114E+00    0.111E-01
DAV:  30    -0.715479416833E+03   -0.15484E-02   -0.15616E-03 41010   0.940E-01    0.104E-01
DAV:  31    -0.715480731194E+03   -0.13144E-02   -0.10341E-03 37665   0.867E-01    0.922E-02
DAV:  32    -0.715482324590E+03   -0.15934E-02   -0.17254E-03 39630   0.115E+00    0.854E-02
DAV:  33    -0.715483831102E+03   -0.15065E-02   -0.20066E-03 40110   0.119E+00    0.813E-02
DAV:  34    -0.715485052122E+03   -0.12210E-02   -0.15314E-03 40275   0.104E+00    0.777E-02
DAV:  35    -0.715486559901E+03   -0.15078E-02   -0.28476E-03 40230   0.161E+00    0.741E-02
DAV:  36    -0.715487825119E+03   -0.12652E-02   -0.33171E-03 41040   0.155E+00    0.683E-02
DAV:  37    -0.715488829037E+03   -0.10039E-02   -0.53586E-03 40365   0.229E+00    0.727E-02
DAV:  38    -0.715489504326E+03   -0.67529E-03   -0.18975E-03 41790   0.490E-01    0.522E-02
DAV:  39    -0.715489762390E+03   -0.25806E-03   -0.43202E-04 27765   0.534E-01    0.437E-02
DAV:  40    -0.715489987628E+03   -0.22524E-03   -0.17700E-03 37275   0.113E+00    0.444E-02
DAV:  41    -0.715490168536E+03   -0.18091E-03   -0.50784E-04 37320   0.222E-01    0.384E-02
DAV:  42    -0.715490196544E+03   -0.28009E-04   -0.44456E-05 18765   0.194E-01    0.372E-02
DAV:  43    -0.715490270188E+03   -0.73644E-04   -0.61084E-05 19755   0.336E-01    0.359E-02
DAV:  44    -0.715490366819E+03   -0.96631E-04   -0.80146E-05 19875   0.312E-01    0.356E-02
DAV:  45    -0.715490429342E+03   -0.62524E-04   -0.27738E-05 15885   0.140E-01    0.342E-02
DAV:  46    -0.715490625882E+03   -0.19654E-03   -0.45971E-04 29280   0.523E-01    0.362E-02
DAV:  47    -0.715490569953E+03    0.55929E-04   -0.36846E-05 16620   0.169E-01    0.347E-02
DAV:  48    -0.715490741637E+03   -0.17168E-03   -0.27496E-04 26835   0.380E-01    0.352E-02
DAV:  49    -0.715490837684E+03   -0.96047E-04   -0.13388E-04 23250   0.178E-01    0.351E-02
DAV:  50    -0.715490823505E+03    0.14179E-04   -0.92220E-05 14790   0.788E-02
   1 F= -.71549082E+03 E0= -.71546353E+03  d E =-.545827E-01  mag=    23.5937
```

Its density was then held while many empty bands were found on other meshes. ε₂ is the sum of the squared dipoles of all the vertical transitions at each energy, broadened by Gaussians of 0.2 eV, and ε₁ follows from it by the Kramers–Kronig relation. This treats electrons and holes as independent, so it has no excitons, no local fields and no transitions that need a phonon. These are the optical run's main settings.

```
ENCUT = 600
NBANDS = 523
ISMEAR = 0
SIGMA = 0.2
ISPIN = 2
LDAU = True
LDAUL = -1 2 -1
LDAUU = 0.0 2.3 0.0
METAGGA = R2SCAN
LUSE_VDW = True
BPARAM = 11.95
CPARAM = 0.0093
ICHARG = 11
LOPTICS = True
OMEGAMAX = 120
NEDOS = 12001
CSHIFT = 0.01
```

#### Convergence

Bands cross the Fermi level, so there is no gap, and the free electrons screen light with a plasma energy ωp, which their velocities at the Fermi level set. A run is complete up to its top band's lowest level, measured from the Fermi level, and VASP rounds the number of bands up to suit its processors.

On the 2×2×2 mesh VASP gives this tensor of ωp², in eV²:

```
 plasma frequency squared (from intraband transitions)
       0.000       0.000      -0.000
       0.000       0.000      -0.000
      -0.000      -0.000       0.000
```

On the 3×3×2 mesh VASP gives this tensor of ωp², in eV²:

```
 plasma frequency squared (from intraband transitions)
       0.410       0.002      -0.000
       0.002       0.295       0.001
      -0.000       0.001       0.006
```

On the 4×4×2 mesh VASP gives this tensor of ωp², in eV²:

```
 plasma frequency squared (from intraband transitions)
       0.253      -0.013       0.001
      -0.013       0.290       0.000
       0.001       0.000       0.006
```

| Mesh | Distinct points | Bands | Complete to (eV) | ωp² along x (eV²) | Along y | Along z |
| --- | --- | --- | --- | --- | --- | --- |
| 2×2×2 | 8 | 540 | 23.65 | 0.00 | 0.00 | 0.00 |
| 3×3×2 | 10 | 540 | 23.57 | 0.41 | 0.29 | 0.01 |
| 4×4×2 | 20 | 540 | 23.43 | 0.25 | 0.29 | 0.01 |

A metal's sums are rough, so the meshes are averaged. Symmetry cancels the velocity at every point of the 2×2×2 mesh, so its ωp² is left out of the mean, and it takes the others'. The free electrons add −ωp² / (ω (ω + iγ)) to the tensor, with an assumed damping γ of 0.1 eV. VASP's mean ωp² is 0.210 eV², whose root is 0.46 eV.

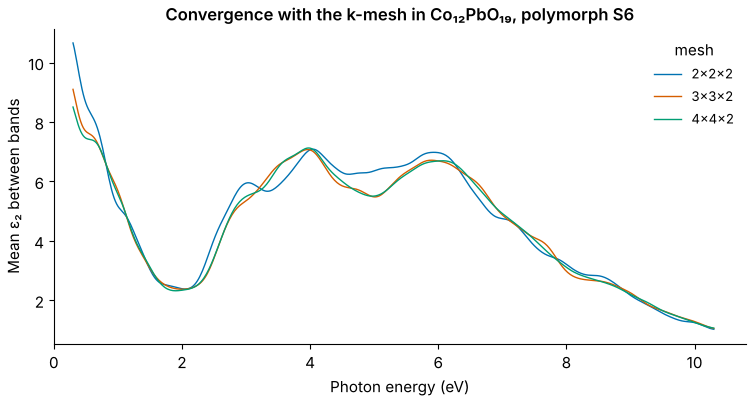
The mean ε₂ of transitions between bands on each k-mesh, as calculated, with no shift and no further smoothing.

#### The spectrum

 These are rows of VASP's imaginary part, every 0.1 eV and then every 0.5, on the 4×4×2 mesh, which has only the transitions between bands.

```
  frequency dependent IMAGINARY DIELECTRIC FUNCTION (independent particle, no local field effects) density-density
     E(ev)      X         Y         Z
    0.100000    7.458672    6.227230    4.303120
    0.200000   10.754187    8.631391    6.510780
    0.300000   10.140027    8.027327    7.355656
    0.400000    7.993246    6.991722    8.384215
    0.500000    5.915745    6.426356   10.031900
    0.600000    4.445859    5.873577   11.869881
    0.700000    3.626311    4.994201   12.956001
    0.800000    3.355751    4.137487   12.555069
    0.900000    3.460421    3.741699   11.033428
    1.000000    3.721590    3.713376    9.293468
    1.100000    3.909177    3.677979    7.574074
    1.200000    3.956370    3.554750    5.775342
    1.300000    3.946540    3.499404    4.230289
    1.400000    3.844745    3.452065    3.203595
    1.500000    3.558319    3.230937    2.570121
    1.600000    3.175565    2.912336    2.170384
    1.700000    2.860458    2.682640    1.932182
    1.800000    2.679190    2.566998    1.823731
    1.900000    2.606732    2.517523    1.838888
    2.000000    2.570196    2.497940    1.949170
    2.100000    2.523531    2.499818    2.104783
    2.200000    2.491841    2.563275    2.306131
    2.300000    2.568967    2.736876    2.586184
    2.400000    2.874451    3.060981    2.941556
    2.500000    3.431862    3.534742    3.352382
    2.600000    4.119771    4.087142    3.811875
    2.700000    4.748442    4.646069    4.288508
    2.800000    5.172297    5.146119    4.722624
    2.900000    5.394338    5.471990    5.092211
    3.000000    5.516408    5.550660    5.416715
    3.100000    5.582324    5.488522    5.696515
    3.200000    5.602396    5.503438    5.926471
    3.300000    5.689310    5.737295    6.131602
    3.400000    5.964995    6.156582    6.318641
    3.500000    6.370178    6.597967    6.437305
    3.600000    6.728500    6.926723    6.433258
    3.700000    6.967261    7.159949    6.345854
    3.800000    7.157149    7.384972    6.294386
    3.900000    7.341871    7.590461    6.308997
    4.000000    7.442569    7.665747    6.259205
    4.100000    7.363105    7.539071    6.020824
    4.200000    7.134841    7.269235    5.658101
    4.300000    6.886552    6.976264    5.348733
    4.400000    6.687165    6.709681    5.162176
    4.500000    6.513654    6.465414    5.034827
    4.600000    6.340464    6.261122    4.920374
    4.700000    6.159251    6.112945    4.841398
    4.800000    5.974208    5.994977    4.822695
    4.900000    5.832463    5.878564    4.859070
    5.000000    5.787100    5.799560    4.936887
    5.100000    5.836560    5.828538    5.053469
    5.200000    5.939634    5.985260    5.225720
    5.300000    6.056277    6.205755    5.459164
    5.400000    6.169908    6.393320    5.705594
    5.500000    6.290780    6.522925    5.907682
    5.600000    6.426178    6.647503    6.070929
    5.700000    6.543033    6.775531    6.239196
    5.800000    6.599721    6.829048    6.427446
    5.900000    6.626471    6.772956    6.600394
    6.000000    6.682784    6.676333    6.711522
    6.100000    6.747222    6.593402    6.745430
    6.200000    6.743137    6.499864    6.704073
    6.300000    6.629277    6.363459    6.576656
    6.400000    6.424729    6.190904    6.355804
    6.500000    6.172011    6.003258    6.086900
    6.600000    5.903650    5.805458    5.827108
    6.700000    5.642597    5.584710    5.571223
    6.800000    5.401401    5.347539    5.294359
    6.900000    5.193004    5.145158    5.006016
    7.000000    5.023828    5.012966    4.730480
    7.100000    4.880933    4.902906    4.478879
    7.200000    4.757954    4.754153    4.244424
    7.300000    4.653103    4.582461    4.007972
    7.400000    4.535122    4.420055    3.755352
    7.500000    4.363999    4.258894    3.505757
    7.600000    4.142706    4.079554    3.291892
    7.700000    3.910851    3.878928    3.116403
    7.800000    3.695833    3.677429    2.966809
    7.900000    3.490333    3.485718    2.843513
    8.000000    3.285037    3.293301    2.753234
    8.100000    3.105890    3.108401    2.699298
    8.200000    2.976394    2.951504    2.675056
    8.300000    2.877358    2.824581    2.665695
    8.400000    2.783100    2.723244    2.660029
    8.500000    2.688117    2.645175    2.645819
    8.600000    2.594182    2.575727    2.611851
    8.700000    2.499435    2.492738    2.562117
    8.800000    2.393194    2.380656    2.501933
    8.900000    2.270488    2.244856    2.424771
    9.000000    2.147024    2.116016    2.328688
    9.100000    2.040645    2.016402    2.220422
    9.200000    1.950147    1.932918    2.102405
    9.300000    1.857812    1.834035    1.972288
    9.400000    1.752852    1.710991    1.836605
    9.500000    1.647831    1.591469    1.716453
    9.600000    1.558236    1.499075    1.625635
    9.700000    1.478311    1.426787    1.550474
    9.800000    1.395902    1.362283    1.469484
    9.900000    1.313781    1.302555    1.379389
   10.000000    1.239593    1.241229    1.284404
   10.100000    1.173177    1.172165    1.191845
   10.200000    1.112350    1.106372    1.119890
   10.300000    1.059237    1.061154    1.073113
   10.500000    0.992737    1.019320    1.021027
   11.000000    0.897078    0.926427    0.986229
   11.500000    0.901566    0.937521    0.987704
   12.000000    1.039498    0.979711    1.081239
   12.500000    1.134184    1.117540    1.130054
   13.000000    1.161117    1.151946    1.208804
   13.500000    1.448887    1.442816    1.344233
   14.000000    1.629239    1.554142    1.617064
   14.500000    1.770185    1.701032    1.839144
   15.000000    1.878641    1.762196    1.853553
   15.500000    1.970691    1.903582    2.044816
   16.000000    2.010512    1.984070    2.007486
   16.500000    2.134160    2.106656    2.052315
   17.000000    2.144930    2.203200    2.097397
   17.500000    2.272342    2.350795    2.085599
   18.000000    2.509493    2.607877    2.154998
   18.500000    2.288407    2.361884    2.215876
   19.000000    2.118840    2.151103    2.114208
   19.500000    1.972142    2.009153    2.046281
   20.000000    1.878145    1.876883    2.056693
   20.500000    1.749327    1.754979    1.894983
   21.000000    1.780307    1.783972    1.805091
   21.500000    1.837808    1.885132    1.955940
   22.000000    1.880294    1.886396    1.880083
   22.500000    1.719529    1.726856    1.746794
   23.000000    1.504700    1.480778    1.494451
```

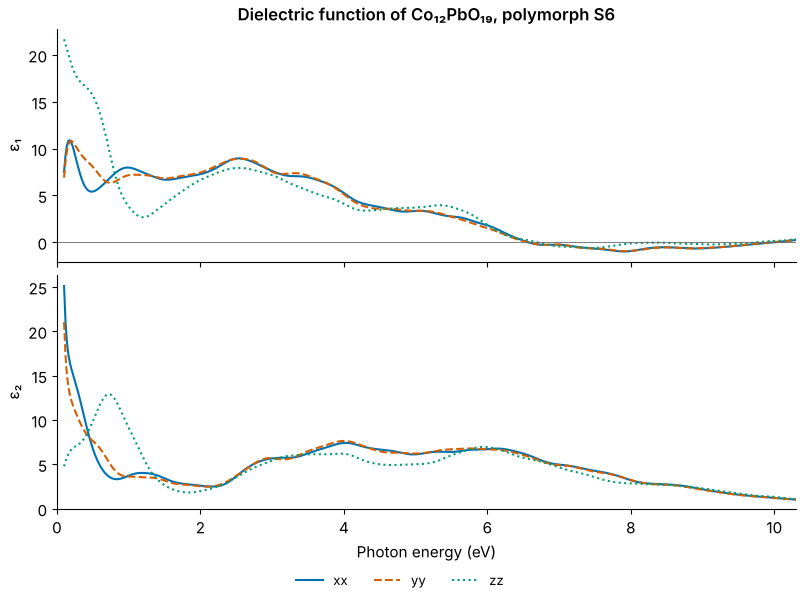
The real (top) and imaginary (bottom) diagonal parts of the dielectric tensor from independent transitions in r²SCAN+rVV10+U, with the free electrons' term. It is drawn from 0.1 eV, with the scales cut.

The table gives the tensor that results, in the axes above, each value as a mean over 0.02 eV. The complex index is n + ik = √ε, the absorption coefficient is α = 4πk/λ, and the reflectance face on is |(√ε − 1)/(√ε + 1)|². In the table n, k and α are those of the mean of the tensor's diagonal, and R is the mean over its three principal polarisations.

| Energy (eV) | ε₁ xx | ε₁ yy | ε₁ zz | ε₂ xx | ε₂ yy | ε₂ zz | n | k | α (1/µm) | R (%) |
| --- | --- | --- | --- | --- | --- | --- | --- | --- | --- | --- |
| 0.2 | 10.67 | 10.82 | 19.07 | 15.83 | 12.24 | 6.66 | 3.957 | 1.463 | 2.96 | 42.0 |
| 0.3 | 7.92 | 9.79 | 17.38 | 13.01 | 10.12 | 7.24 | 3.686 | 1.373 | 4.18 | 39.3 |
| 0.4 | 5.86 | 8.82 | 16.63 | 9.69 | 8.56 | 8.16 | 3.471 | 1.269 | 5.14 | 36.6 |
| 0.5 | 5.41 | 8.06 | 15.68 | 6.80 | 7.64 | 9.84 | 3.344 | 1.210 | 6.13 | 34.0 |
| 0.6 | 5.85 | 7.11 | 13.77 | 4.88 | 6.81 | 11.73 | 3.221 | 1.211 | 7.37 | 32.0 |
| 0.7 | 6.57 | 6.42 | 10.76 | 3.79 | 5.58 | 12.87 | 3.063 | 1.210 | 8.59 | 30.5 |
| 0.8 | 7.30 | 6.44 | 7.51 | 3.35 | 4.39 | 12.45 | 2.903 | 1.160 | 9.40 | 29.5 |
| 0.9 | 7.82 | 6.87 | 5.16 | 3.41 | 3.77 | 10.89 | 2.790 | 1.080 | 9.85 | 29.0 |
| 1.0 | 7.97 | 7.16 | 3.82 | 3.72 | 3.63 | 9.15 | 2.711 | 1.015 | 10.28 | 28.3 |
| 1.1 | 7.78 | 7.21 | 3.00 | 3.98 | 3.60 | 7.49 | 2.628 | 0.955 | 10.65 | 27.2 |
| 1.2 | 7.46 | 7.18 | 2.67 | 4.04 | 3.54 | 5.81 | 2.556 | 0.873 | 10.61 | 25.4 |
| 1.3 | 7.15 | 7.11 | 2.91 | 3.96 | 3.51 | 4.33 | 2.517 | 0.782 | 10.30 | 23.3 |
| 1.4 | 6.85 | 6.94 | 3.47 | 3.76 | 3.42 | 3.31 | 2.499 | 0.700 | 9.93 | 21.6 |
| 1.5 | 6.68 | 6.81 | 4.08 | 3.43 | 3.17 | 2.66 | 2.498 | 0.618 | 9.39 | 20.7 |
| 1.6 | 6.71 | 6.88 | 4.65 | 3.10 | 2.90 | 2.23 | 2.525 | 0.544 | 8.82 | 20.4 |
| 1.7 | 6.85 | 7.03 | 5.20 | 2.89 | 2.77 | 1.97 | 2.569 | 0.494 | 8.52 | 20.7 |
| 1.8 | 6.99 | 7.14 | 5.73 | 2.78 | 2.70 | 1.84 | 2.615 | 0.466 | 8.50 | 21.2 |
| 1.9 | 7.12 | 7.26 | 6.23 | 2.70 | 2.61 | 1.85 | 2.659 | 0.449 | 8.65 | 21.7 |
| 2.0 | 7.27 | 7.45 | 6.65 | 2.60 | 2.53 | 1.98 | 2.704 | 0.438 | 8.88 | 22.2 |
| 2.1 | 7.51 | 7.72 | 7.00 | 2.52 | 2.49 | 2.16 | 2.756 | 0.433 | 9.22 | 22.9 |
| 2.2 | 7.85 | 8.07 | 7.31 | 2.51 | 2.56 | 2.39 | 2.818 | 0.441 | 9.83 | 23.7 |
| 2.3 | 8.28 | 8.44 | 7.60 | 2.65 | 2.79 | 2.70 | 2.886 | 0.470 | 10.96 | 24.6 |
| 2.4 | 8.71 | 8.75 | 7.81 | 3.04 | 3.20 | 3.09 | 2.950 | 0.527 | 12.82 | 25.7 |
| 2.5 | 8.94 | 8.90 | 7.92 | 3.65 | 3.72 | 3.54 | 2.993 | 0.607 | 15.39 | 26.6 |
| 2.6 | 8.90 | 8.90 | 7.91 | 4.30 | 4.26 | 4.00 | 3.009 | 0.696 | 18.34 | 27.3 |
| 2.7 | 8.66 | 8.77 | 7.79 | 4.84 | 4.80 | 4.44 | 3.003 | 0.782 | 21.40 | 27.8 |
| 2.8 | 8.33 | 8.46 | 7.59 | 5.25 | 5.32 | 4.81 | 2.978 | 0.860 | 24.42 | 28.1 |
| 2.9 | 7.97 | 7.98 | 7.39 | 5.52 | 5.65 | 5.11 | 2.938 | 0.924 | 27.15 | 28.2 |
| 3.0 | 7.61 | 7.52 | 7.16 | 5.68 | 5.69 | 5.43 | 2.893 | 0.967 | 29.41 | 28.1 |
| 3.1 | 7.32 | 7.31 | 6.85 | 5.74 | 5.58 | 5.72 | 2.854 | 0.995 | 31.27 | 28.0 |
| 3.2 | 7.12 | 7.31 | 6.47 | 5.74 | 5.57 | 5.92 | 2.829 | 1.016 | 32.94 | 27.9 |
| 3.3 | 7.06 | 7.38 | 6.12 | 5.78 | 5.78 | 6.02 | 2.816 | 1.040 | 34.78 | 28.0 |
| 3.4 | 7.04 | 7.32 | 5.82 | 5.96 | 6.13 | 6.08 | 2.808 | 1.078 | 37.15 | 28.3 |
| 3.5 | 6.93 | 7.10 | 5.52 | 6.24 | 6.49 | 6.13 | 2.790 | 1.127 | 39.97 | 28.6 |
| 3.6 | 6.72 | 6.81 | 5.22 | 6.52 | 6.77 | 6.15 | 2.762 | 1.173 | 42.81 | 28.9 |
| 3.7 | 6.47 | 6.51 | 4.97 | 6.78 | 7.03 | 6.13 | 2.732 | 1.216 | 45.61 | 29.1 |
| 3.8 | 6.17 | 6.16 | 4.75 | 7.03 | 7.30 | 6.14 | 2.700 | 1.264 | 48.69 | 29.3 |
| 3.9 | 5.77 | 5.69 | 4.48 | 7.28 | 7.54 | 6.20 | 2.655 | 1.319 | 52.13 | 29.6 |
| 4.0 | 5.26 | 5.11 | 4.11 | 7.42 | 7.64 | 6.19 | 2.588 | 1.368 | 55.48 | 29.7 |
| 4.1 | 4.73 | 4.54 | 3.71 | 7.37 | 7.54 | 6.02 | 2.503 | 1.393 | 57.90 | 29.5 |
| 4.2 | 4.31 | 4.09 | 3.45 | 7.16 | 7.29 | 5.70 | 2.423 | 1.386 | 58.99 | 28.8 |
| 4.3 | 4.06 | 3.80 | 3.38 | 6.94 | 6.99 | 5.38 | 2.366 | 1.360 | 59.28 | 28.1 |
| 4.4 | 3.90 | 3.63 | 3.41 | 6.78 | 6.71 | 5.15 | 2.329 | 1.334 | 59.48 | 27.5 |
| 4.5 | 3.75 | 3.57 | 3.47 | 6.68 | 6.47 | 5.01 | 2.307 | 1.312 | 59.84 | 27.0 |
| 4.6 | 3.58 | 3.58 | 3.56 | 6.59 | 6.35 | 4.94 | 2.294 | 1.299 | 60.56 | 26.7 |
| 4.7 | 3.40 | 3.55 | 3.63 | 6.47 | 6.32 | 4.93 | 2.281 | 1.295 | 61.69 | 26.6 |
| 4.8 | 3.29 | 3.46 | 3.66 | 6.30 | 6.31 | 4.95 | 2.266 | 1.291 | 62.82 | 26.5 |
| 4.9 | 3.28 | 3.38 | 3.67 | 6.15 | 6.25 | 4.97 | 2.257 | 1.284 | 63.74 | 26.3 |
| 5.0 | 3.34 | 3.36 | 3.70 | 6.13 | 6.22 | 5.00 | 2.259 | 1.280 | 64.85 | 26.3 |
| 5.1 | 3.35 | 3.35 | 3.76 | 6.23 | 6.26 | 5.05 | 2.268 | 1.289 | 66.61 | 26.5 |
| 5.2 | 3.23 | 3.30 | 3.85 | 6.36 | 6.38 | 5.15 | 2.275 | 1.311 | 69.09 | 26.9 |
| 5.3 | 3.03 | 3.17 | 3.94 | 6.42 | 6.53 | 5.37 | 2.276 | 1.342 | 72.09 | 27.4 |
| 5.4 | 2.86 | 2.95 | 3.92 | 6.41 | 6.65 | 5.69 | 2.268 | 1.378 | 75.40 | 28.0 |
| 5.5 | 2.76 | 2.72 | 3.77 | 6.39 | 6.70 | 6.02 | 2.254 | 1.414 | 78.80 | 28.5 |
| 5.6 | 2.67 | 2.51 | 3.53 | 6.47 | 6.74 | 6.30 | 2.239 | 1.452 | 82.40 | 29.0 |
| 5.7 | 2.51 | 2.27 | 3.24 | 6.59 | 6.78 | 6.55 | 2.218 | 1.498 | 86.53 | 29.6 |
| 5.8 | 2.26 | 1.99 | 2.87 | 6.66 | 6.79 | 6.80 | 2.183 | 1.546 | 90.89 | 30.3 |
| 5.9 | 2.03 | 1.74 | 2.38 | 6.67 | 6.74 | 6.95 | 2.137 | 1.588 | 94.95 | 30.9 |
| 6.0 | 1.81 | 1.51 | 1.84 | 6.71 | 6.70 | 6.94 | 2.088 | 1.625 | 98.79 | 31.4 |
| 6.1 | 1.52 | 1.25 | 1.36 | 6.78 | 6.67 | 6.80 | 2.033 | 1.660 | 102.61 | 32.0 |
| 6.2 | 1.15 | 0.95 | 0.96 | 6.76 | 6.61 | 6.57 | 1.968 | 1.689 | 106.14 | 32.5 |
| 6.3 | 0.78 | 0.64 | 0.63 | 6.64 | 6.47 | 6.29 | 1.896 | 1.706 | 108.92 | 32.9 |
| 6.4 | 0.46 | 0.36 | 0.42 | 6.45 | 6.28 | 5.99 | 1.826 | 1.709 | 110.83 | 33.0 |
| 6.5 | 0.18 | 0.12 | 0.29 | 6.22 | 6.05 | 5.74 | 1.762 | 1.705 | 112.30 | 33.1 |
| 6.6 | -0.07 | -0.08 | 0.16 | 5.95 | 5.80 | 5.58 | 1.700 | 1.698 | 113.61 | 33.2 |
| 6.7 | -0.23 | -0.23 | -0.02 | 5.62 | 5.52 | 5.41 | 1.637 | 1.685 | 114.43 | 33.1 |
| 6.8 | -0.28 | -0.29 | -0.21 | 5.31 | 5.23 | 5.19 | 1.580 | 1.660 | 114.41 | 32.9 |
| 6.9 | -0.26 | -0.26 | -0.36 | 5.10 | 5.01 | 4.93 | 1.537 | 1.630 | 114.01 | 32.4 |
| 7.0 | -0.26 | -0.24 | -0.45 | 4.98 | 4.91 | 4.66 | 1.507 | 1.609 | 114.15 | 32.1 |
| 7.1 | -0.33 | -0.33 | -0.49 | 4.89 | 4.86 | 4.41 | 1.475 | 1.599 | 115.08 | 32.1 |
| 7.2 | -0.45 | -0.48 | -0.51 | 4.76 | 4.74 | 4.20 | 1.434 | 1.591 | 116.14 | 32.2 |
| 7.3 | -0.55 | -0.59 | -0.55 | 4.59 | 4.53 | 4.01 | 1.388 | 1.578 | 116.74 | 32.2 |
| 7.4 | -0.61 | -0.64 | -0.60 | 4.42 | 4.33 | 3.80 | 1.343 | 1.556 | 116.74 | 32.1 |
| 7.5 | -0.67 | -0.66 | -0.61 | 4.27 | 4.17 | 3.55 | 1.304 | 1.532 | 116.43 | 31.8 |
| 7.6 | -0.75 | -0.70 | -0.55 | 4.13 | 4.06 | 3.30 | 1.269 | 1.509 | 116.24 | 31.6 |
| 7.7 | -0.85 | -0.79 | -0.45 | 3.97 | 3.92 | 3.11 | 1.232 | 1.487 | 116.08 | 31.4 |
| 7.8 | -0.94 | -0.89 | -0.32 | 3.75 | 3.73 | 2.97 | 1.192 | 1.462 | 115.56 | 31.1 |
| 7.9 | -0.99 | -0.94 | -0.21 | 3.48 | 3.49 | 2.89 | 1.152 | 1.428 | 114.32 | 30.8 |
| 8.0 | -0.94 | -0.93 | -0.12 | 3.21 | 3.24 | 2.85 | 1.119 | 1.385 | 112.29 | 30.1 |
| 8.1 | -0.82 | -0.84 | -0.08 | 3.00 | 3.02 | 2.82 | 1.100 | 1.339 | 109.97 | 29.1 |
| 8.2 | -0.69 | -0.74 | -0.06 | 2.87 | 2.88 | 2.79 | 1.094 | 1.301 | 108.09 | 28.1 |
| 8.3 | -0.59 | -0.64 | -0.04 | 2.81 | 2.78 | 2.75 | 1.093 | 1.272 | 107.02 | 27.2 |
| 8.4 | -0.54 | -0.57 | -0.04 | 2.78 | 2.73 | 2.72 | 1.093 | 1.256 | 106.93 | 26.7 |
| 8.5 | -0.54 | -0.55 | -0.07 | 2.74 | 2.71 | 2.69 | 1.085 | 1.250 | 107.68 | 26.6 |
| 8.6 | -0.56 | -0.58 | -0.11 | 2.69 | 2.66 | 2.63 | 1.067 | 1.247 | 108.67 | 26.8 |
| 8.7 | -0.61 | -0.63 | -0.14 | 2.61 | 2.56 | 2.56 | 1.038 | 1.239 | 109.29 | 27.1 |
| 8.8 | -0.65 | -0.65 | -0.17 | 2.49 | 2.42 | 2.48 | 1.005 | 1.225 | 109.26 | 27.3 |
| 8.9 | -0.67 | -0.65 | -0.20 | 2.34 | 2.28 | 2.39 | 0.971 | 1.203 | 108.49 | 27.3 |
| 9.0 | -0.65 | -0.62 | -0.22 | 2.19 | 2.14 | 2.29 | 0.939 | 1.174 | 107.14 | 27.1 |
| 9.1 | -0.61 | -0.58 | -0.24 | 2.04 | 2.02 | 2.18 | 0.910 | 1.142 | 105.35 | 26.7 |
| 9.2 | -0.56 | -0.54 | -0.23 | 1.91 | 1.89 | 2.05 | 0.883 | 1.106 | 103.16 | 26.1 |
| 9.3 | -0.50 | -0.49 | -0.21 | 1.80 | 1.77 | 1.94 | 0.860 | 1.068 | 100.64 | 25.4 |
| 9.4 | -0.44 | -0.42 | -0.18 | 1.69 | 1.66 | 1.84 | 0.841 | 1.027 | 97.81 | 24.4 |
| 9.5 | -0.37 | -0.34 | -0.15 | 1.58 | 1.56 | 1.73 | 0.826 | 0.984 | 94.70 | 23.3 |
| 9.6 | -0.29 | -0.26 | -0.11 | 1.50 | 1.48 | 1.62 | 0.815 | 0.940 | 91.43 | 22.0 |
| 9.7 | -0.22 | -0.18 | -0.04 | 1.43 | 1.41 | 1.51 | 0.809 | 0.896 | 88.04 | 20.7 |
| 9.8 | -0.15 | -0.11 | 0.04 | 1.35 | 1.35 | 1.43 | 0.808 | 0.852 | 84.67 | 19.2 |
| 9.9 | -0.08 | -0.05 | 0.11 | 1.29 | 1.29 | 1.39 | 0.811 | 0.815 | 81.75 | 17.8 |
| 10.0 | -0.01 | 0.01 | 0.14 | 1.22 | 1.23 | 1.34 | 0.810 | 0.780 | 79.09 | 16.7 |
| 10.1 | 0.06 | 0.07 | 0.17 | 1.15 | 1.16 | 1.25 | 0.804 | 0.738 | 75.54 | 15.4 |
| 10.2 | 0.15 | 0.16 | 0.24 | 1.09 | 1.09 | 1.14 | 0.807 | 0.684 | 70.74 | 13.6 |
| 10.5 | 0.42 | 0.44 | 0.59 | 0.99 | 1.01 | 1.03 | 0.895 | 0.564 | 60.07 | 8.5 |
| 11.0 | 0.76 | 0.75 | 0.79 | 0.92 | 0.94 | 1.01 | 0.998 | 0.480 | 53.53 | 5.5 |
| 11.5 | 1.03 | 1.00 | 1.13 | 0.91 | 0.94 | 1.00 | 1.112 | 0.427 | 49.82 | 4.2 |
| 12.0 | 1.27 | 1.24 | 1.27 | 1.07 | 1.02 | 1.09 | 1.205 | 0.439 | 53.41 | 4.6 |
| 12.5 | 1.33 | 1.35 | 1.43 | 1.10 | 1.09 | 1.09 | 1.249 | 0.437 | 55.35 | 4.8 |
| 13.0 | 1.63 | 1.61 | 1.57 | 1.15 | 1.14 | 1.20 | 1.340 | 0.435 | 57.35 | 5.4 |
| 13.5 | 1.70 | 1.64 | 1.76 | 1.45 | 1.43 | 1.31 | 1.396 | 0.501 | 68.50 | 6.8 |
| 14.0 | 1.67 | 1.64 | 1.81 | 1.65 | 1.57 | 1.54 | 1.421 | 0.558 | 79.21 | 7.9 |
| 14.5 | 1.70 | 1.64 | 1.74 | 1.82 | 1.77 | 1.88 | 1.445 | 0.631 | 92.72 | 9.4 |
| 15.0 | 1.52 | 1.56 | 1.68 | 1.93 | 1.80 | 1.94 | 1.424 | 0.664 | 100.89 | 9.8 |
| 15.5 | 1.43 | 1.50 | 1.38 | 1.96 | 1.88 | 2.09 | 1.393 | 0.709 | 111.45 | 10.6 |
| 16.0 | 1.39 | 1.48 | 1.26 | 2.04 | 2.00 | 1.98 | 1.380 | 0.727 | 117.90 | 10.9 |
| 16.5 | 1.21 | 1.33 | 1.24 | 2.09 | 2.05 | 2.06 | 1.357 | 0.762 | 127.46 | 11.6 |
| 17.0 | 1.17 | 1.28 | 1.09 | 2.08 | 2.16 | 2.05 | 1.339 | 0.782 | 134.81 | 12.0 |
| 17.5 | 1.19 | 1.28 | 1.07 | 2.25 | 2.31 | 2.05 | 1.357 | 0.813 | 144.13 | 12.7 |
| 18.0 | 0.82 | 0.86 | 1.02 | 2.56 | 2.65 | 2.15 | 1.325 | 0.925 | 168.78 | 15.3 |
| 18.5 | 0.45 | 0.41 | 0.72 | 2.28 | 2.37 | 2.28 | 1.204 | 0.960 | 180.01 | 16.7 |
| 19.0 | 0.33 | 0.30 | 0.56 | 2.08 | 2.12 | 2.11 | 1.127 | 0.935 | 180.00 | 16.5 |
| 19.5 | 0.29 | 0.28 | 0.51 | 1.97 | 2.01 | 2.07 | 1.099 | 0.919 | 181.54 | 16.3 |
| 20.0 | 0.22 | 0.16 | 0.33 | 1.90 | 1.91 | 2.00 | 1.046 | 0.925 | 187.61 | 17.1 |
| 20.5 | 0.20 | 0.18 | 0.27 | 1.75 | 1.75 | 1.89 | 1.007 | 0.893 | 185.61 | 16.6 |
| 21.0 | 0.26 | 0.27 | 0.30 | 1.74 | 1.76 | 1.82 | 1.017 | 0.871 | 185.43 | 15.7 |
| 21.5 | 0.17 | 0.17 | 0.14 | 1.85 | 1.87 | 1.95 | 1.013 | 0.932 | 203.01 | 17.6 |
| 22.0 | -0.06 | -0.12 | -0.06 | 1.80 | 1.83 | 1.81 | 0.932 | 0.974 | 217.12 | 20.4 |
| 22.5 | -0.22 | -0.27 | -0.25 | 1.74 | 1.75 | 1.73 | 0.869 | 1.000 | 228.04 | 22.6 |
| 23.0 | -0.39 | -0.42 | -0.27 | 1.50 | 1.48 | 1.50 | 0.767 | 0.974 | 226.99 | 24.6 |

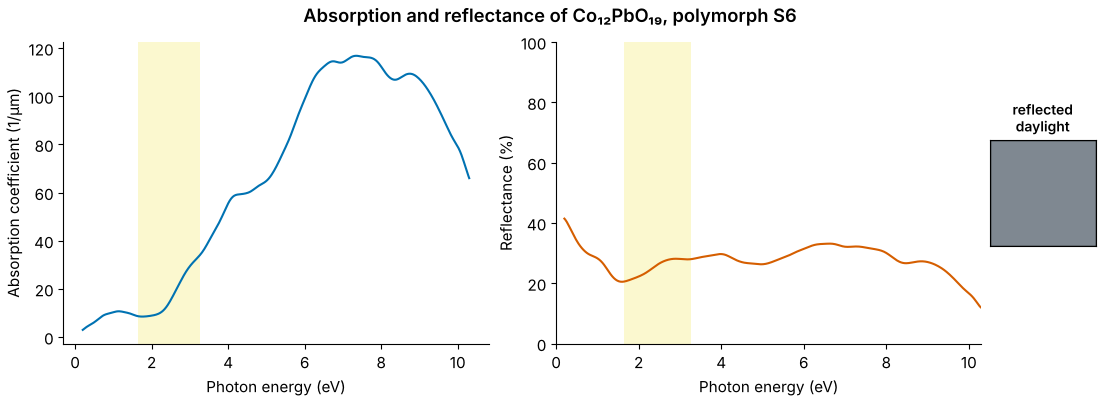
The absorption coefficient of the mean permittivity (left), and the reflectance face on as a mean over polarisations, smoothed by 0.05 eV (middle). Yellow marks the visible range. The square is the colour of reflected daylight.

Reflected daylight has the CIELAB coordinates L* 56, a* -1, b* -6, which is grey.

These are the most prominent peaks of the mean ε₂ between bands below 10 eV, after smoothing by 0.1 eV.

| Energy (eV) | ε₂ |
| --- | --- |
| 3.98 | 7.00 |
| 5.94 | 6.77 |

#### Energy loss and films

A fast electron loses energy in proportion to −Im(1/ε), which peaks at a plasmon, where ε₁ passes through zero. A peak at which ε₁ stays far from zero comes from transitions between bands, and the main plasmon can lie above the range shown. Local fields, which are left out, move such peaks.

A free-standing film of thickness d passes the share |(1 − r²) e^(iδ) / (1 − r² e^(2iδ))|² of the light, with r = (√ε − 1)/(√ε + 1) and δ = 2π √ε d/λ. The table gives it in %, for the mean permittivity.

| Wavelength (nm) | 5 nm | 20 nm | 50 nm |
| --- | --- | --- | --- |
| 193 | 44.0 | 8.6 | 0.3 |
| 248 | 53.2 | 17.1 | 2.9 |
| 355 | 59.4 | 21.8 | 8.6 |
| 405 | 65.0 | 25.9 | 12.8 |
| 486 | 75.4 | 34.7 | 21.3 |
| 589 | 86.2 | 51.5 | 29.3 |
| 656 | 88.0 | 56.7 | 31.8 |
| 1064 | 87.2 | 59.1 | 32.7 |
| 1550 | 87.4 | 59.8 | 32.9 |
| 2500 | 90.3 | 66.9 | 39.8 |

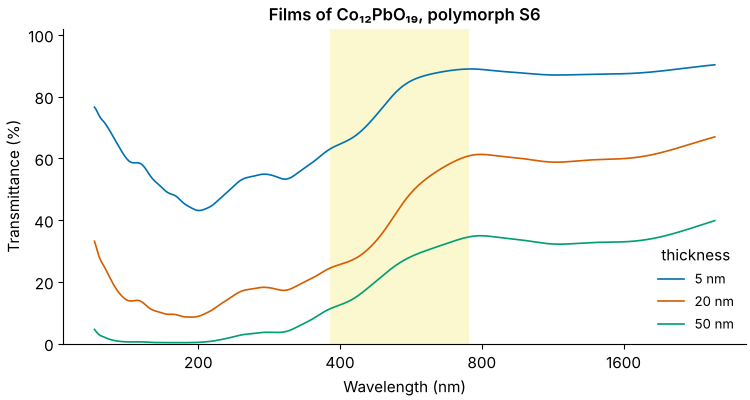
The transmittance of free-standing films of fine grains. Yellow marks the visible range.

#### Error bars

Each value was found again on each mesh alone. Its error bar is their standard deviation. The meshes are close to each other, and all have the same count along a₃, so that covers only part of the sampling's error, and not the smearing, the functional or the assumed damping.

|  | Value | 2×2×2 | 3×3×2 | 4×4×2 | ± |
| --- | --- | --- | --- | --- | --- |
| Plasma energy of the free electrons, as a root mean square (eV) | 0.46 | left out | 0.49 | 0.43 | 0.04 |
| Greatest principal plasma energy (eV) | 0.58 | left out | 0.64 | 0.54 | 0.07 |
| Reflectance at 193 nm (%) | 33.0 | 34.0 | 32.4 | 32.9 | 0.8 |
| Reflectance at 450 nm (%) | 28.0 | 28.4 | 27.7 | 27.9 | 0.4 |
| Reflectance at 589 nm (%) | 22.9 | 23.3 | 22.6 | 22.8 | 0.4 |
| Reflectance at 1550 nm (%) | 29.5 | 29.0 | 29.7 | 30.0 | 0.5 |

#### Limits

The filling is smeared by 0.2 eV, which lowers the plasma energy of a band not much wider than that. The error bars don't cover it.

Along an axis with only two k-points symmetry can cancel the velocity, so VASP's plasma energy along it is probably too low, and a value near zero isn't a result.

n, k, α, the loss function and the films use the plain mean of ε, which is rough wherever ε₁ has unlike signs along the axes.



Further known sources of error: the limited number of empty bands.

## Fermi surface and conduction of Co12PbO19 (S6)

The bands are VASP's, in r²SCAN, with a Hubbard U where the polymorph has one.

The values are those of state S6, which stands for the polymorph.

The cell, in Å, is the one relaxed in r²SCAN+rVV10, with 64 atoms. Tensors are in its Cartesian frame.

```
    5.6035     0.0000     0.0000
   -2.8016     4.8949     0.0000
   -0.0037    -2.2351    21.9701
```

The density was found in r²SCAN+U, in VASP 6.6.1 (patched build r9), with plane waves to 500 eV on a 7×7×2 mesh. An earlier run did not end in the time allowed, and is not counted in the time below. 8 atoms start with a moment (parallel, which needn't be the lowest order), and on the density's mesh the cell ends with 23.59 μB. The moments are kept fully ordered at every temperature. U − J is 2.3 eV on Co, as fixed by matching HSE06's moment in polymorph S2. The levels were then calculated on a 10×10×4 mesh, at 204 distinct points, and BoltzTraP2's Fourier series carried them to a 99×99×21 one. These are the levels of the 8 bands that come nearest to the Fermi level, in eV from VASP's value of it, at the 120 points where one is nearest.

| k | Band 346↑ | Band 347↑ | Band 319↓ | Band 320↓ | Band 321↓ | Band 322↓ | Band 323↓ | Band 324↓ |
| --- | --- | --- | --- | --- | --- | --- | --- | --- |
| (0.5, 0, 0) | 0.000 | 0.327 | −0.191 | −0.170 | −0.136 | −0.051 | 0.009 | 0.351 |
| (0.2, 0.4, 0) | 0.000 | 0.334 | −0.247 | −0.207 | −0.152 | −0.026 | 0.082 | 0.361 |
| (0.5, 0, 0.25) | 0.000 | 0.327 | −0.198 | −0.165 | −0.133 | −0.052 | 0.009 | 0.351 |
| (0.2, 0.4, 0.25) | 0.000 | 0.334 | −0.252 | −0.200 | −0.155 | −0.026 | 0.082 | 0.361 |
| (−0.2, −0.4, 0.25) | 0.000 | 0.334 | −0.252 | −0.200 | −0.155 | −0.026 | 0.082 | 0.361 |
| (0.5, 0, 0.5) | 0.000 | 0.327 | −0.202 | −0.163 | −0.129 | −0.052 | 0.009 | 0.351 |
| (0.2, 0.4, 0.5) | 0.000 | 0.334 | −0.256 | −0.193 | −0.159 | −0.026 | 0.082 | 0.361 |
| (0.4, 0, 0) | −0.058 | 0.299 | −0.217 | −0.182 | −0.152 | −0.065 | 0.001 | 0.313 |
| (0, 0.1, 0) | −0.347 | 0.090 | −0.309 | −0.295 | −0.249 | −0.187 | −0.001 | 0.077 |
| (0, 0.1, 0.25) | −0.347 | 0.090 | −0.309 | −0.294 | −0.249 | −0.188 | −0.001 | 0.077 |
| (0, −0.1, 0.25) | −0.347 | 0.090 | −0.309 | −0.294 | −0.249 | −0.188 | −0.001 | 0.077 |
| (0, 0.1, 0.5) | −0.348 | 0.090 | −0.309 | −0.293 | −0.249 | −0.188 | −0.001 | 0.077 |
| (0.4, 0, 0.25) | −0.059 | 0.299 | −0.228 | −0.182 | −0.152 | −0.064 | 0.002 | 0.313 |
| (0.5, 0.5, 0) | −0.003 | 0.333 | −0.200 | −0.165 | −0.136 | −0.062 | 0.060 | 0.344 |
| (0.5, 0.5, 0.25) | −0.003 | 0.333 | −0.199 | −0.163 | −0.135 | −0.063 | 0.060 | 0.344 |
| (0.5, 0.5, 0.5) | −0.003 | 0.333 | −0.198 | −0.161 | −0.133 | −0.063 | 0.061 | 0.344 |
| (0.5, 0.4, 0) | 0.004 | 0.328 | −0.207 | −0.159 | −0.137 | −0.073 | 0.036 | 0.339 |
| (−0.4, 0, 0.25) | −0.059 | 0.299 | −0.217 | −0.171 | −0.158 | −0.068 | 0.004 | 0.313 |
| (0.5, 0.4, 0.25) | 0.004 | 0.328 | −0.194 | −0.175 | −0.132 | −0.071 | 0.035 | 0.339 |
| (0.5, −0.4, 0.25) | 0.004 | 0.328 | −0.208 | −0.160 | −0.133 | −0.074 | 0.036 | 0.339 |
| (0.4, 0, 0.5) | −0.059 | 0.299 | −0.224 | −0.173 | −0.157 | −0.067 | 0.004 | 0.313 |
| (0.5, 0.4, 0.5) | 0.004 | 0.328 | −0.197 | −0.173 | −0.129 | −0.072 | 0.036 | 0.339 |
| (−0.2, 0.2, 0) | −0.299 | 0.157 | −0.326 | −0.240 | −0.206 | −0.155 | −0.006 | 0.141 |
| (0.5, 0.1, 0.25) | 0.006 | 0.323 | −0.209 | −0.160 | −0.130 | −0.064 | −0.007 | 0.345 |
| (−0.2, 0.2, 0.25) | −0.300 | 0.157 | −0.326 | −0.242 | −0.203 | −0.154 | −0.006 | 0.141 |
| (0.2, −0.2, 0.25) | −0.298 | 0.157 | −0.328 | −0.237 | −0.211 | −0.152 | −0.006 | 0.141 |
| (0.5, 0.1, 0.5) | 0.006 | 0.323 | −0.199 | −0.172 | −0.127 | −0.063 | −0.007 | 0.345 |
| (−0.2, 0.2, 0.5) | −0.299 | 0.157 | −0.327 | −0.240 | −0.208 | −0.151 | −0.006 | 0.141 |
| (0.5, 0.1, 0) | 0.007 | 0.323 | −0.208 | −0.154 | −0.138 | −0.063 | −0.007 | 0.345 |
| (0.5, −0.1, 0.25) | 0.007 | 0.323 | −0.197 | −0.169 | −0.132 | −0.062 | −0.007 | 0.345 |
| (−0.4, 0.3, 0) | −0.082 | 0.279 | −0.257 | −0.180 | −0.140 | −0.106 | −0.008 | 0.279 |
| (0.4, −0.3, 0.25) | −0.082 | 0.279 | −0.249 | −0.180 | −0.148 | −0.102 | −0.008 | 0.279 |
| (−0.4, 0.3, 0.5) | −0.082 | 0.279 | −0.249 | −0.188 | −0.146 | −0.096 | −0.008 | 0.279 |
| (0.4, 0.1, 0) | −0.009 | 0.322 | −0.211 | −0.170 | −0.141 | −0.043 | 0.019 | 0.345 |
| (0.4, 0.1, 0.25) | −0.009 | 0.322 | −0.216 | −0.171 | −0.139 | −0.044 | 0.019 | 0.345 |
| (−0.4, 0.3, 0.25) | −0.082 | 0.279 | −0.255 | −0.186 | −0.141 | −0.099 | −0.009 | 0.279 |
| (−0.4, −0.1, 0.25) | −0.009 | 0.322 | −0.198 | −0.184 | −0.136 | −0.045 | 0.020 | 0.345 |
| (0.4, 0.1, 0.5) | −0.009 | 0.322 | −0.205 | −0.182 | −0.134 | −0.046 | 0.021 | 0.345 |
| (0.4, 0.2, 0) | 0.038 | 0.336 | −0.198 | −0.169 | −0.121 | −0.055 | 0.010 | 0.365 |
| (0.4, 0.2, 0.25) | 0.037 | 0.336 | −0.197 | −0.176 | −0.118 | −0.056 | 0.010 | 0.365 |
| (−0.4, −0.2, 0.25) | 0.037 | 0.336 | −0.202 | −0.167 | −0.122 | −0.056 | 0.010 | 0.365 |
| (0.4, 0.2, 0.5) | 0.037 | 0.336 | −0.202 | −0.173 | −0.118 | −0.056 | 0.010 | 0.365 |
| (0.4, 0.3, 0) | 0.054 | 0.341 | −0.182 | −0.162 | −0.118 | −0.083 | 0.011 | 0.369 |
| (0.4, 0.3, 0.25) | 0.054 | 0.341 | −0.183 | −0.159 | −0.119 | −0.083 | 0.011 | 0.369 |
| (−0.4, −0.3, 0.25) | 0.054 | 0.341 | −0.182 | −0.161 | −0.118 | −0.083 | 0.011 | 0.369 |
| (0.4, 0.3, 0.5) | 0.054 | 0.341 | −0.183 | −0.158 | −0.119 | −0.083 | 0.011 | 0.369 |
| (0.1, 0.1, 0) | −0.305 | 0.135 | −0.304 | −0.264 | −0.230 | −0.150 | 0.012 | 0.122 |
| (0.4, 0.5, 0) | −0.012 | 0.327 | −0.213 | −0.172 | −0.144 | −0.054 | 0.062 | 0.339 |
| (0.1, 0.1, 0.25) | −0.305 | 0.135 | −0.304 | −0.263 | −0.231 | −0.150 | 0.012 | 0.122 |
| (0.4, 0.5, 0.25) | −0.012 | 0.327 | −0.203 | −0.182 | −0.139 | −0.055 | 0.063 | 0.339 |
| (−0.4, 0.5, 0.25) | −0.012 | 0.327 | −0.213 | −0.170 | −0.146 | −0.054 | 0.063 | 0.339 |
| (0.4, 0.5, 0.5) | −0.012 | 0.327 | −0.204 | −0.181 | −0.141 | −0.055 | 0.063 | 0.338 |
| (−0.1, −0.1, 0.25) | −0.306 | 0.135 | −0.303 | −0.262 | −0.230 | −0.153 | 0.013 | 0.122 |
| (0.1, 0.1, 0.5) | −0.305 | 0.135 | −0.303 | −0.262 | −0.231 | −0.152 | 0.013 | 0.122 |
| (0.5, 0.3, 0) | 0.015 | 0.319 | −0.199 | −0.177 | −0.124 | −0.091 | −0.016 | 0.333 |
| (0.5, 0.3, 0.25) | 0.015 | 0.319 | −0.210 | −0.173 | −0.123 | −0.089 | −0.016 | 0.333 |
| (0.5, −0.3, 0.25) | 0.015 | 0.319 | −0.201 | −0.179 | −0.126 | −0.089 | −0.016 | 0.333 |
| (0.3, 0, 0.5) | −0.198 | 0.232 | −0.287 | −0.203 | −0.175 | −0.102 | −0.015 | 0.230 |
| (0.5, 0.3, 0.5) | 0.015 | 0.319 | −0.213 | −0.174 | −0.125 | −0.087 | −0.016 | 0.333 |
| (0.5, 0.2, 0) | 0.016 | 0.317 | −0.196 | −0.179 | −0.125 | −0.082 | −0.035 | 0.335 |
| (−0.3, 0, 0.25) | −0.197 | 0.232 | −0.272 | −0.202 | −0.176 | −0.103 | −0.016 | 0.230 |
| (0.5, 0.2, 0.25) | 0.016 | 0.317 | −0.202 | −0.175 | −0.127 | −0.081 | −0.035 | 0.335 |
| (0.5, −0.2, 0.25) | 0.016 | 0.317 | −0.207 | −0.172 | −0.126 | −0.082 | −0.035 | 0.335 |
| (0.5, 0.2, 0.5) | 0.016 | 0.317 | −0.213 | −0.171 | −0.127 | −0.080 | −0.035 | 0.335 |
| (0.3, 0, 0.25) | −0.198 | 0.232 | −0.281 | −0.209 | −0.169 | −0.100 | −0.017 | 0.230 |
| (0.3, 0, 0) | −0.197 | 0.232 | −0.268 | −0.210 | −0.170 | −0.102 | −0.018 | 0.230 |
| (0, 0.5, 0.5) | −0.043 | 0.325 | −0.228 | −0.201 | −0.178 | −0.019 | 0.105 | 0.345 |
| (0, 0.5, 0.25) | −0.043 | 0.325 | −0.238 | −0.201 | −0.167 | −0.020 | 0.105 | 0.345 |
| (0, 0.5, 0) | −0.043 | 0.325 | −0.246 | −0.202 | −0.159 | −0.021 | 0.105 | 0.344 |
| (0.1, 0.4, 0.25) | −0.042 | 0.320 | −0.256 | −0.204 | −0.165 | −0.021 | 0.098 | 0.341 |
| (0.1, 0.4, 0.5) | −0.042 | 0.320 | −0.255 | −0.198 | −0.172 | −0.021 | 0.098 | 0.341 |
| (0.2, 0.3, 0.25) | −0.037 | 0.313 | −0.250 | −0.209 | −0.183 | −0.022 | 0.078 | 0.334 |
| (−0.1, −0.4, 0.25) | −0.042 | 0.320 | −0.259 | −0.203 | −0.163 | −0.022 | 0.098 | 0.341 |
| (−0.3, 0.3, 0) | −0.200 | 0.235 | −0.291 | −0.209 | −0.168 | −0.109 | 0.023 | 0.226 |
| (0.1, 0.4, 0) | −0.042 | 0.320 | −0.260 | −0.207 | −0.158 | −0.023 | 0.098 | 0.340 |
| (−0.3, 0.3, 0.25) | −0.201 | 0.235 | −0.302 | −0.208 | −0.170 | −0.106 | 0.023 | 0.226 |
| (0.1, 0.5, 0.5) | −0.043 | 0.321 | −0.256 | −0.197 | −0.173 | −0.023 | 0.100 | 0.340 |
| (0.2, 0.3, 0) | −0.037 | 0.313 | −0.248 | −0.220 | −0.172 | −0.024 | 0.078 | 0.335 |
| (−0.1, 0.5, 0.25) | −0.043 | 0.321 | −0.258 | −0.204 | −0.165 | −0.024 | 0.100 | 0.339 |
| (0.3, −0.3, 0.25) | −0.200 | 0.235 | −0.286 | −0.210 | −0.174 | −0.107 | 0.024 | 0.226 |
| (0.2, 0.3, 0.5) | −0.037 | 0.313 | −0.252 | −0.204 | −0.182 | −0.024 | 0.078 | 0.335 |
| (−0.3, 0.3, 0.5) | −0.201 | 0.235 | −0.295 | −0.209 | −0.175 | −0.105 | 0.024 | 0.226 |
| (0.3, 0.2, 0) | −0.025 | 0.313 | −0.234 | −0.201 | −0.176 | −0.028 | 0.047 | 0.336 |
| (0.1, 0.5, 0) | −0.042 | 0.321 | −0.258 | −0.208 | −0.158 | −0.025 | 0.100 | 0.339 |
| (0.3, 0.2, 0.25) | −0.025 | 0.313 | −0.229 | −0.202 | −0.178 | −0.028 | 0.047 | 0.336 |
| (0.1, 0.5, 0.25) | −0.042 | 0.321 | −0.255 | −0.203 | −0.164 | −0.025 | 0.100 | 0.340 |
| (−0.2, −0.3, 0.25) | −0.037 | 0.313 | −0.252 | −0.215 | −0.171 | −0.025 | 0.078 | 0.335 |
| (−0.3, −0.2, 0.25) | −0.025 | 0.313 | −0.231 | −0.210 | −0.169 | −0.030 | 0.048 | 0.336 |
| (0.3, 0.2, 0.5) | −0.025 | 0.313 | −0.224 | −0.212 | −0.170 | −0.030 | 0.048 | 0.336 |
| (0.2, 0.1, 0) | −0.257 | 0.203 | −0.265 | −0.249 | −0.209 | −0.097 | 0.026 | 0.198 |
| (0.2, 0.1, 0.25) | −0.257 | 0.203 | −0.274 | −0.248 | −0.209 | −0.096 | 0.026 | 0.198 |
| (−0.2, −0.1, 0.25) | −0.256 | 0.203 | −0.271 | −0.242 | −0.210 | −0.100 | 0.027 | 0.198 |
| (0.2, 0.1, 0.5) | −0.256 | 0.203 | −0.278 | −0.242 | −0.210 | −0.098 | 0.027 | 0.198 |
| (0.3, 0.5, 0) | −0.028 | 0.317 | −0.232 | −0.201 | −0.174 | −0.040 | 0.073 | 0.330 |
| (0.3, 0.5, 0.25) | −0.028 | 0.317 | −0.234 | −0.208 | −0.167 | −0.042 | 0.073 | 0.330 |
| (−0.3, 0.5, 0.25) | −0.028 | 0.317 | −0.228 | −0.200 | −0.177 | −0.040 | 0.073 | 0.330 |
| (0.3, 0.5, 0.5) | −0.028 | 0.317 | −0.228 | −0.209 | −0.170 | −0.041 | 0.073 | 0.330 |
| (0.3, 0.1, 0) | −0.120 | 0.273 | −0.236 | −0.219 | −0.185 | −0.051 | 0.030 | 0.283 |
| (0.3, 0.4, 0) | 0.030 | 0.340 | −0.197 | −0.192 | −0.157 | −0.046 | 0.058 | 0.367 |
| (0.3, 0.1, 0.25) | −0.121 | 0.274 | −0.248 | −0.210 | −0.189 | −0.050 | 0.030 | 0.283 |
| (0.3, 0.4, 0.25) | 0.030 | 0.340 | −0.206 | −0.186 | −0.155 | −0.046 | 0.058 | 0.367 |
| (−0.3, −0.4, 0.25) | 0.030 | 0.340 | −0.207 | −0.180 | −0.161 | −0.046 | 0.058 | 0.367 |
| (0.3, 0.4, 0.5) | 0.030 | 0.340 | −0.212 | −0.178 | −0.159 | −0.046 | 0.058 | 0.367 |
| (−0.1, 0.2, 0) | −0.306 | 0.136 | −0.298 | −0.274 | −0.234 | −0.153 | 0.031 | 0.121 |
| (0.3, 0.3, 0) | 0.031 | 0.338 | −0.197 | −0.191 | −0.160 | −0.040 | 0.049 | 0.369 |
| (−0.1, 0.2, 0.25) | −0.305 | 0.136 | −0.301 | −0.275 | −0.232 | −0.152 | 0.031 | 0.121 |
| (0.3, 0.3, 0.25) | 0.031 | 0.338 | −0.206 | −0.180 | −0.163 | −0.039 | 0.049 | 0.370 |
| (−0.2, 0.5, 0.25) | −0.038 | 0.314 | −0.247 | −0.210 | −0.180 | −0.031 | 0.088 | 0.331 |
| (−0.3, −0.3, 0.25) | 0.031 | 0.338 | −0.204 | −0.184 | −0.159 | −0.040 | 0.049 | 0.370 |
| (0.1, −0.2, 0.25) | −0.306 | 0.136 | −0.298 | −0.275 | −0.234 | −0.153 | 0.031 | 0.121 |
| (−0.1, 0.2, 0.5) | −0.306 | 0.136 | −0.301 | −0.276 | −0.231 | −0.153 | 0.031 | 0.121 |
| (0.3, 0.3, 0.5) | 0.031 | 0.338 | −0.209 | −0.177 | −0.163 | −0.040 | 0.049 | 0.370 |
| (−0.1, 0.1, 0) | −0.356 | 0.091 | −0.329 | −0.270 | −0.246 | −0.193 | −0.032 | 0.077 |
| (0.2, 0.5, 0) | −0.038 | 0.314 | −0.247 | −0.221 | −0.170 | −0.032 | 0.088 | 0.331 |
| (−0.1, 0.1, 0.25) | −0.356 | 0.091 | −0.329 | −0.270 | −0.245 | −0.194 | −0.032 | 0.077 |
| (0.1, −0.1, 0.25) | −0.356 | 0.091 | −0.326 | −0.272 | −0.248 | −0.192 | −0.032 | 0.077 |
| (−0.3, −0.1, 0.25) | −0.121 | 0.274 | −0.238 | −0.215 | −0.185 | −0.054 | 0.032 | 0.283 |
| (−0.1, 0.1, 0.5) | −0.356 | 0.091 | −0.327 | −0.271 | −0.247 | −0.192 | −0.032 | 0.077 |
| (0.2, 0.5, 0.5) | −0.038 | 0.314 | −0.253 | −0.203 | −0.181 | −0.032 | 0.088 | 0.331 |
| (0, 0.4, 0.25) | −0.084 | 0.297 | −0.257 | −0.200 | −0.178 | −0.033 | 0.103 | 0.309 |

For the density VASP printed:

```
       N       E                     dE             d eps       ncg     rms          rms(c)
DAV:   1     0.242468638544E+05    0.24247E+05   -0.22982E+05105270   0.413E+03
DAV:   2     0.849504889675E+04   -0.15752E+05   -0.14654E+05 98940   0.183E+03
DAV:   3     0.163415082578E+04   -0.68609E+04   -0.64835E+04125730   0.110E+03
DAV:   4    -0.244967580224E+03   -0.18791E+04   -0.17059E+04155850   0.821E+02
DAV:   5    -0.814892117635E+03   -0.56992E+03   -0.47829E+03160260   0.530E+02
DAV:   6    -0.102693490574E+04   -0.21204E+03   -0.19143E+03157155   0.324E+02    0.986E+01
DAV:   7    -0.704110390537E+03    0.32282E+03   -0.86772E+02147750   0.370E+02    0.661E+01
DAV:   8    -0.741997674526E+03   -0.37887E+02   -0.34187E+02159315   0.280E+02    0.804E+01
DAV:   9    -0.724010910424E+03    0.17987E+02   -0.18710E+02156195   0.179E+02    0.501E+01
DAV:  10    -0.717117712124E+03    0.68932E+01   -0.46030E+01146595   0.109E+02    0.255E+01
DAV:  11    -0.721309740889E+03   -0.41920E+01   -0.12936E+01145005   0.573E+01    0.231E+01
DAV:  12    -0.723977204257E+03   -0.26675E+01   -0.42290E+00134700   0.382E+01    0.200E+01
DAV:  13    -0.730371757316E+03   -0.63946E+01   -0.13832E+01153150   0.561E+01    0.216E+01
DAV:  14    -0.731123206764E+03   -0.75145E+00   -0.61202E+00155700   0.338E+01    0.102E+01
DAV:  15    -0.731934396432E+03   -0.81119E+00   -0.16680E+00152235   0.232E+01    0.781E+00
DAV:  16    -0.732441405499E+03   -0.50701E+00   -0.12105E+00155250   0.197E+01    0.495E+00
DAV:  17    -0.732841320904E+03   -0.39992E+00   -0.77076E-01159690   0.196E+01    0.284E+00
DAV:  18    -0.732946054240E+03   -0.10473E+00   -0.23465E-01154215   0.696E+00    0.196E+00
DAV:  19    -0.732991064961E+03   -0.45011E-01   -0.86340E-02147870   0.600E+00    0.151E+00
DAV:  20    -0.733008746046E+03   -0.17681E-01   -0.55183E-02157845   0.429E+00    0.825E-01
DAV:  21    -0.733021524518E+03   -0.12778E-01   -0.24158E-02152985   0.258E+00    0.618E-01
DAV:  22    -0.733027617549E+03   -0.60930E-02   -0.11252E-02155265   0.204E+00    0.376E-01
DAV:  23    -0.733031256257E+03   -0.36387E-02   -0.50715E-03147915   0.136E+00    0.298E-01
DAV:  24    -0.733033534307E+03   -0.22780E-02   -0.21183E-03128970   0.831E-01    0.253E-01
DAV:  25    -0.733037064893E+03   -0.35306E-02   -0.39846E-03126975   0.131E+00    0.215E-01
DAV:  26    -0.733039019268E+03   -0.19544E-02   -0.39095E-03139380   0.103E+00    0.163E-01
DAV:  27    -0.733040932238E+03   -0.19130E-02   -0.15256E-03 92310   0.945E-01    0.142E-01
DAV:  28    -0.733042261042E+03   -0.13288E-02   -0.11084E-03 89805   0.758E-01    0.121E-01
DAV:  29    -0.733043622386E+03   -0.13613E-02   -0.12617E-03 88110   0.864E-01    0.103E-01
DAV:  30    -0.733044830012E+03   -0.12076E-02   -0.14935E-03 91860   0.814E-01    0.904E-02
DAV:  31    -0.733045998183E+03   -0.11682E-02   -0.46550E-03113895   0.497E-01    0.938E-02
DAV:  32    -0.733045868743E+03    0.12944E-03   -0.50524E-04 60675   0.304E-01    0.943E-02
DAV:  33    -0.733046574929E+03   -0.70619E-03   -0.31729E-04 58620   0.544E-01    0.878E-02
DAV:  34    -0.733047766274E+03   -0.11913E-02   -0.14840E-03 88965   0.969E-01    0.916E-02
DAV:  35    -0.733047094027E+03    0.67225E-03   -0.24665E-04 57165   0.577E-01    0.919E-02
DAV:  36    -0.733048838671E+03   -0.17446E-02   -0.20372E-03 86265   0.166E+00    0.902E-02
DAV:  37    -0.733050029468E+03   -0.11908E-02   -0.24570E-03104940   0.113E+00    0.898E-02
DAV:  38    -0.733050708601E+03   -0.67913E-03   -0.93740E-04 70305   0.457E-01    0.738E-02
DAV:  39    -0.733051319374E+03   -0.61077E-03   -0.18307E-03 85605   0.515E-01    0.693E-02
DAV:  40    -0.733051989086E+03   -0.66971E-03   -0.21756E-03 96630   0.119E+00    0.769E-02
DAV:  41    -0.733052555925E+03   -0.56684E-03   -0.16326E-03 92640   0.953E-01    0.660E-02
DAV:  42    -0.733053256155E+03   -0.70023E-03   -0.41082E-03 91485   0.613E-01    0.541E-02
DAV:  43    -0.733053501512E+03   -0.24536E-03   -0.96246E-04 80430   0.627E-01    0.463E-02
DAV:  44    -0.733053788894E+03   -0.28738E-03   -0.19560E-03 80655   0.541E-01    0.418E-02
DAV:  45    -0.733053987862E+03   -0.19897E-03   -0.10085E-03 59865   0.338E-01    0.348E-02
DAV:  46    -0.733054234575E+03   -0.24671E-03   -0.15806E-03 69105   0.242E-01    0.327E-02
DAV:  47    -0.733054280443E+03   -0.45868E-04   -0.30533E-04 56070   0.157E-01    0.316E-02
DAV:  48    -0.733054286387E+03   -0.59438E-05   -0.73845E-05 45000   0.973E-02
   1 F= -.73305429E+03 E0= -.73302668E+03  d E =-.552149E-01  mag=    23.5906
```

### The Fermi surface

Counting the electrons on the fine mesh at 300 K puts the Fermi level −5 meV from VASP's. The sheets are:

| Band | Share of the zone filled | States per eV and cell | Speed (10⁶ m/s) | Width (eV) |
| --- | --- | --- | --- | --- |
| 346↑ | 0.787 | 3.24 | 0.088 | 0.44 |
| 347↑ | 0.003 | 0.0963 | 0.058 | 0.28 |
| 321↓ | 0.997 | 0.107 | 0.036 | 0.14 |
| 322↓ | 0.899 | 3.10 | 0.035 | 0.19 |
| 323↓ | 0.310 | 4.77 | 0.058 | 0.17 |
| 324↓ | 0.004 | 0.154 | 0.057 | 0.32 |

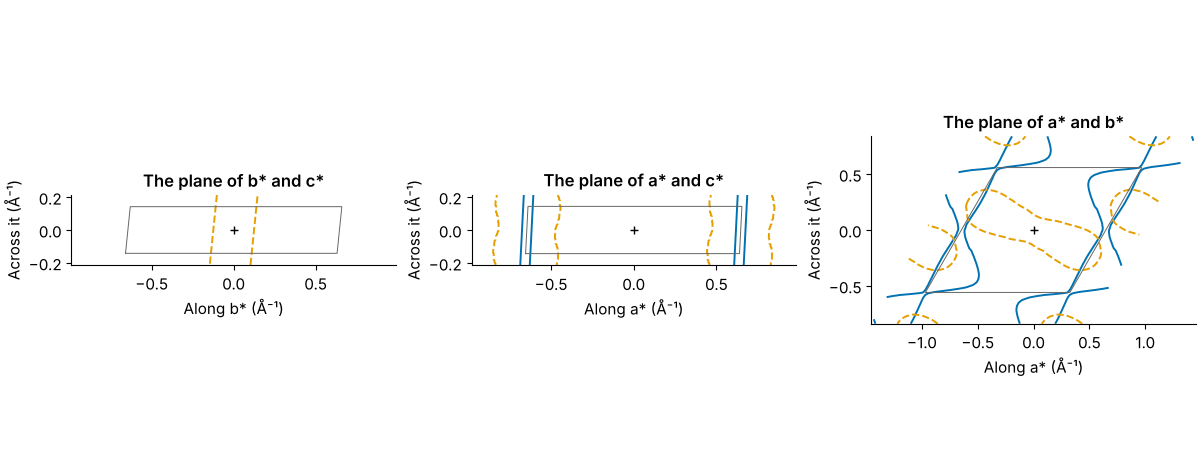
The Fermi surface of Co12PbO19 (S6), cut by three planes through Γ, which the cross marks. The grey outline is one cell of the reciprocal lattice, whose a*, b* and c* lie along the Cartesian directions (0.87, 0.50, 0.05), (0.00, 0.99, 0.10) and (0.00, 0.00, 1.00). Colours tell the bands apart. Dashed lines are those of spin ↓, the minority.

### Conduction

With one time τ between collisions, σ/τ = e² ∑ vv (−∂f/∂E) over a unit volume. At 300 K, in 10¹⁹ S/(m s), it is:

```
    0.568    -0.036     0.000
   -0.036     0.650     0.000
    0.000     0.000     0.002
```

Each principal value gives a plasma energy ħ√(σ/τε₀). With one free path λ instead, σ/λ is the same sum with each term over its speed. In 10¹⁴ S/m² it is:

```
    0.719    -0.048     0.000
   -0.048     0.953     0.000
    0.000     0.000     0.006
```

6 bands cross the Fermi level, with 0.18 states per eV and atom and a root mean square speed of 0.063×10⁶ m/s. The unscreened plasma energies along the principal axes are 0.031, 0.52 and 0.57 eV. The product of the resistivity and the free path is 180×10⁻¹⁶ Ω m², the inverse of the mean σ/λ, which is for grains side by side.

| T (K) | Fermi level (meV) | States per eV and atom | σ/τ (S/(m s)) | σ/τ on the coarser mesh | S (μV/K) | S on the coarser mesh |
| --- | --- | --- | --- | --- | --- | --- |
| 300 | −5 | 0.180 | 4.07×10¹⁸ | 3.93×10¹⁸ | +51.8 | +41.9 |
| 600 | +6 | 0.172 | 3.90×10¹⁸ | 3.72×10¹⁸ | +55.4 | +45.9 |
| 900 | +26 | 0.174 | 4.01×10¹⁸ | 3.80×10¹⁸ | +47.8 | +37.5 |

### Limits

With the bands that adjoin them, those at the Fermi level span at least 1.5 eV. A large cell folds its bands, so one band's width doesn't show that the electrons are localised. The crystal conducts over twenty times worse along (0.00, 0.00, 1.00) than across it, so band transport hardly applies that way. Spin–orbit coupling, which is strong on Pb, may split bands and reshape the sheets. A mesh twice as coarse, on the same density, changes the mean σ/τ by 3%, and a Fourier series smooths the places where bands cross. Spin–orbit coupling is left out. The time between collisions wasn't calculated, since that needs the coupling to phonons, so no resistivity is predicted. One time for all carriers often gives a metal's Seebeck coefficient the wrong sign.

## Molecular dynamics of Co12PbO19, polymorph S6

Classical molecular dynamics in a learned interatomic potential, by velocity Verlet with stochastic rescaling of the velocities and of the cell, which sample the constant-temperature, constant-pressure ensemble. It asks whether the structure survives heat, where it melts, and how its atoms move. The nuclei are classical, which overstates the heat capacity and the expansion of light or stiffly bound atoms near room temperature, and understates their motion. The potential has no explicit electrons or spins. The runs last tens of picoseconds in small boxes, so surviving them shows that nothing happens quickly, and says nothing of slow decomposition.

### The box

Relaxed again in the learned potential, the cell has 64 atoms, with a = 5.623, b = 5.659 and c = 22.194 Å, α = 95.0°, β = 90.0° and γ = 119.8°. Its volume is 9.527 Å³ per atom, 1.2% more than in r²SCAN+rVV10. This is the smallest cell with its shortest edges, and all directions below refer to it.

| Atom | Element | x | y | z |
| --- | --- | --- | --- | --- |
| 1 | O | 0.7686 | 0.0445 | 0.5582 |
| 2 | O | 0.3803 | 0.7606 | 0.0422 |
| 3 | O | 0.7628 | 0.5255 | 0.5588 |
| 4 | O | 0.5450 | 0.5265 | 0.9494 |
| 5 | O | 0.8898 | 0.7796 | 0.0421 |
| 6 | O | 0.5857 | 0.7275 | 0.6509 |
| 7 | O | 0.0681 | 0.1361 | 0.1317 |
| 8 | O | 0.2676 | 0.5352 | 0.5568 |
| 9 | O | 0.6591 | 0.7588 | 0.4525 |
| 10 | O | 0.5483 | 0.0967 | 0.9493 |
| 11 | O | 0.7602 | 0.5203 | 0.2533 |
| 12 | O | 0.0199 | 0.4855 | 0.7615 |
| 13 | O | 0.8476 | 0.6952 | 0.8567 |
| 14 | O | 0.9311 | 0.8622 | 0.3473 |
| 15 | O | 0.1058 | 0.6571 | 0.1372 |
| 16 | O | 0.1432 | 0.2863 | 0.6517 |
| 17 | O | 0.2759 | 0.0445 | 0.5582 |
| 18 | O | 0.8894 | 0.2518 | 0.0426 |
| 19 | O | 0.5499 | 0.0999 | 0.1375 |
| 20 | O | 0.1418 | 0.7275 | 0.6509 |
| 21 | O | 0.6433 | 0.2866 | 0.4429 |
| 22 | O | 0.9816 | 0.5265 | 0.9494 |
| 23 | O | 0.2790 | 0.5580 | 0.2474 |
| 24 | O | 0.9847 | 0.9695 | 0.7669 |
| 25 | O | 0.4656 | 0.4855 | 0.7615 |
| 26 | O | 0.7236 | 0.0009 | 0.2480 |
| 27 | O | 0.4641 | 0.9281 | 0.7612 |
| 28 | O | 0.2774 | 0.0009 | 0.2480 |
| 29 | O | 0.4466 | 0.8932 | 0.3432 |
| 30 | O | 0.4801 | 0.4152 | 0.3458 |
| 31 | O | 0.3198 | 0.1668 | 0.8561 |
| 32 | O | 0.3380 | 0.6760 | 0.8565 |
| 33 | O | 0.9351 | 0.4152 | 0.3458 |
| 34 | O | 0.8470 | 0.1668 | 0.8561 |
| 35 | O | 0.6205 | 0.2411 | 0.6454 |
| 36 | O | 0.5513 | 0.6571 | 0.1372 |
| 37 | O | 0.0996 | 0.7588 | 0.4525 |
| 38 | O | 0.3624 | 0.2518 | 0.0426 |
| 39 | Co | 0.2240 | 0.9478 | 0.0866 |
| 40 | Co | 0.4436 | 0.3895 | 0.5998 |
| 41 | Co | 0.1616 | 0.3232 | 0.8120 |
| 42 | Co | 0.6037 | 0.2074 | 0.2979 |
| 43 | Co | 0.6796 | 0.3593 | 0.8929 |
| 44 | Co | 0.6612 | 0.8225 | 0.8121 |
| 45 | Co | 0.1052 | 0.7096 | 0.2980 |
| 46 | Co | 0.0878 | 0.1757 | 0.2197 |
| 47 | Co | 0.1613 | 0.8225 | 0.8121 |
| 48 | Co | 0.6044 | 0.7096 | 0.2980 |
| 49 | Co | 0.9639 | 0.9278 | 0.6788 |
| 50 | Co | 0.7412 | 0.4824 | 0.1656 |
| 51 | Co | 0.9459 | 0.3895 | 0.5998 |
| 52 | Co | 0.7237 | 0.9478 | 0.0866 |
| 53 | Co | 0.2243 | 0.4486 | 0.0867 |
| 54 | Co | 0.3035 | 0.6071 | 0.7064 |
| 55 | Co | 0.7054 | 0.4108 | 0.0058 |
| 56 | Co | 0.4680 | 0.9360 | 0.4354 |
| 57 | Co | 0.6423 | 0.2846 | 0.7328 |
| 58 | Co | 0.4145 | 0.8291 | 0.1926 |
| 59 | Co | 0.9242 | 0.8484 | 0.5200 |
| 60 | Co | 0.7921 | 0.5842 | 0.3995 |
| 61 | Co | 0.3601 | 0.7202 | 0.9494 |
| 62 | Co | 0.4436 | 0.8873 | 0.5994 |
| 63 | Pb | 0.1363 | 0.2727 | 0.4167 |
| 64 | Pb | 0.0286 | 0.0573 | 0.9494 |

It was repeated 3×2×1 times, which gives 384 atoms and a box 9.8 Å wide at its narrowest. The time step was 2 fs, set by the lightest atom.

### Heating until it flows

Three independent runs began at 100 K and were heated at 20 K/ps at zero pressure, with the cell free to change size and shape. The first run's table has every element. Each row is a mean over 2 ps. An element's order is the projection of its 20 strongest Bragg amplitudes on those of the crystal at rest, Re Σ F(hkl) F₀(hkl)* / Σ |F₀(hkl)|². Vibration lowers it gently, and melting takes it to 0. Its move is the mean squared shift, in Å², of its atoms' mean positions since two rows before. The order counts as lost from where its mean over the atoms stays under 0.25, which sliding layers or turning groups can bring about too. The box flows from where every element's move stays over 1.5 Å².

| T (K) | Enthalpy (meV/atom) | V (Å³/atom) | O order | Co order | Pb order | Mean order | O move | Co move | Pb move |
| --- | --- | --- | --- | --- | --- | --- | --- | --- | --- |
| 120 | 0.0 | 9.564 | 0.99 | 0.98 | 0.99 | 0.99 | 0.00 | 0.00 | 0.00 |
| 160 | 11.0 | 9.567 | 0.98 | 0.98 | 0.99 | 0.98 | 0.00 | 0.00 | 0.00 |
| 200 | 21.0 | 9.583 | 0.98 | 0.98 | 0.99 | 0.98 | 0.00 | 0.00 | 0.00 |
| 240 | 32.5 | 9.603 | 0.98 | 0.98 | 0.99 | 0.98 | 0.00 | 0.00 | 0.00 |
| 280 | 41.6 | 9.614 | 0.98 | 0.98 | 0.99 | 0.98 | 0.00 | 0.00 | 0.00 |
| 320 | 54.2 | 9.622 | 0.97 | 0.97 | 0.99 | 0.97 | 0.00 | 0.00 | 0.00 |
| 360 | 64.1 | 9.630 | 0.97 | 0.97 | 0.98 | 0.97 | 0.00 | 0.00 | 0.00 |
| 400 | 73.7 | 9.643 | 0.96 | 0.96 | 0.97 | 0.96 | 0.00 | 0.00 | 0.01 |
| 440 | 85.1 | 9.664 | 0.96 | 0.96 | 0.97 | 0.96 | 0.00 | 0.00 | 0.00 |
| 480 | 92.5 | 9.659 | 0.96 | 0.96 | 0.97 | 0.96 | 0.00 | 0.01 | 0.02 |
| 520 | 104.9 | 9.675 | 0.95 | 0.95 | 0.96 | 0.95 | 0.00 | 0.01 | 0.01 |
| 560 | 113.1 | 9.696 | 0.95 | 0.94 | 0.96 | 0.95 | 0.00 | 0.01 | 0.01 |
| 600 | 125.7 | 9.696 | 0.95 | 0.95 | 0.96 | 0.95 | 0.00 | 0.02 | 0.02 |
| 640 | 140.8 | 9.696 | 0.95 | 0.95 | 0.96 | 0.95 | 0.00 | 0.01 | 0.01 |
| 680 | 149.0 | 9.703 | 0.94 | 0.93 | 0.96 | 0.94 | 0.00 | 0.01 | 0.01 |
| 720 | 153.3 | 9.721 | 0.94 | 0.94 | 0.96 | 0.94 | 0.00 | 0.01 | 0.01 |
| 760 | 169.8 | 9.725 | 0.93 | 0.93 | 0.95 | 0.93 | 0.00 | 0.01 | 0.01 |
| 800 | 180.6 | 9.740 | 0.94 | 0.93 | 0.95 | 0.93 | 0.00 | 0.00 | 0.00 |
| 840 | 190.6 | 9.746 | 0.93 | 0.92 | 0.94 | 0.93 | 0.00 | 0.01 | 0.01 |
| 880 | 203.6 | 9.795 | 0.93 | 0.92 | 0.95 | 0.92 | 0.00 | 0.00 | 0.00 |
| 920 | 218.1 | 9.798 | 0.92 | 0.92 | 0.95 | 0.92 | 0.00 | 0.01 | 0.00 |
| 960 | 235.7 | 9.826 | 0.91 | 0.92 | 0.95 | 0.91 | 0.00 | 0.02 | 0.01 |
| 1000 | 236.2 | 9.819 | 0.91 | 0.92 | 0.94 | 0.92 | 0.00 | 0.01 | 0.01 |
| 1040 | 245.4 | 9.833 | 0.92 | 0.92 | 0.95 | 0.92 | 0.00 | 0.01 | 0.01 |
| 1080 | 258.5 | 9.837 | 0.91 | 0.91 | 0.94 | 0.91 | 0.00 | 0.03 | 0.02 |
| 1120 | 268.5 | 9.889 | 0.90 | 0.90 | 0.93 | 0.90 | 0.00 | 0.00 | 0.01 |
| 1160 | 280.3 | 9.879 | 0.90 | 0.90 | 0.92 | 0.90 | 0.00 | 0.01 | 0.02 |
| 1200 | 297.4 | 9.906 | 0.88 | 0.90 | 0.91 | 0.89 | 0.00 | 0.01 | 0.01 |
| 1240 | 316.0 | 9.927 | 0.89 | 0.90 | 0.93 | 0.89 | 0.00 | 0.01 | 0.02 |
| 1280 | 321.7 | 9.951 | 0.87 | 0.87 | 0.91 | 0.87 | 0.00 | 0.01 | 0.03 |
| 1320 | 329.0 | 9.945 | 0.87 | 0.88 | 0.92 | 0.88 | 0.00 | 0.01 | 0.01 |
| 1360 | 341.1 | 9.969 | 0.88 | 0.87 | 0.91 | 0.88 | 0.00 | 0.00 | 0.02 |
| 1400 | 351.2 | 9.988 | 0.88 | 0.88 | 0.91 | 0.88 | 0.00 | 0.01 | 0.02 |
| 1440 | 377.9 | 10.043 | 0.87 | 0.87 | 0.92 | 0.87 | 0.00 | 0.00 | 0.01 |
| 1480 | 388.1 | 10.055 | 0.82 | 0.84 | 0.90 | 0.83 | 0.01 | 0.02 | 0.03 |
| 1520 | 409.1 | 10.154 | 0.84 | 0.85 | 0.89 | 0.84 | 0.00 | 0.01 | 0.02 |
| 1560 | 422.5 | 10.182 | 0.72 | 0.74 | 0.87 | 0.73 | 0.02 | 0.02 | 0.02 |
| 1600 | 428.7 | 10.220 | 0.65 | 0.67 | 0.87 | 0.66 | 0.08 | 0.08 | 0.08 |
| 1640 | 457.5 | 10.251 | 0.53 | 0.51 | 0.84 | 0.54 | 0.11 | 0.11 | 0.11 |
| 1680 | 463.8 | 10.254 | 0.54 | 0.52 | 0.83 | 0.54 | 0.04 | 0.05 | 0.05 |
| 1720 | 487.9 | 10.376 | 0.61 | 0.63 | 0.82 | 0.63 | 0.07 | 0.07 | 0.07 |
| 1760 | 519.7 | 10.484 | 0.61 | 0.65 | 0.85 | 0.63 | 0.08 | 0.09 | 0.08 |
| 1800 | 534.3 | 10.575 | 0.60 | 0.63 | 0.83 | 0.61 | 0.01 | 0.03 | 0.04 |
| 1840 | 534.6 | 10.530 | 0.62 | 0.64 | 0.77 | 0.63 | 0.01 | 0.05 | 0.11 |
| 1880 | 540.4 | 10.506 | 0.57 | 0.60 | 0.80 | 0.59 | 0.01 | 0.05 | 0.06 |
| 1920 | 562.8 | 10.522 | 0.57 | 0.58 | 0.79 | 0.58 | 0.01 | 0.05 | 0.07 |
| 1960 | 594.5 | 10.642 | 0.53 | 0.54 | 0.81 | 0.54 | 0.01 | 0.05 | 0.05 |
| 2000 | 615.0 | 10.718 | 0.59 | 0.62 | 0.78 | 0.61 | 0.01 | 0.05 | 0.04 |
| 2040 | 658.9 | 10.982 | 0.54 | 0.54 | 0.76 | 0.55 | 0.03 | 0.20 | 0.13 |
| 2080 | 657.3 | 10.943 | 0.53 | 0.55 | 0.72 | 0.54 | 0.01 | 0.49 | 0.07 |
| 2120 | 666.0 | 10.911 | 0.50 | 0.51 | 0.78 | 0.51 | 0.09 | 0.26 | 0.19 |
| 2160 | 694.2 | 11.149 | 0.40 | 0.40 | 0.73 | 0.41 | 0.33 | 0.38 | 0.46 |
| 2200 | 754.2 | 11.169 | 0.40 | 0.39 | 0.71 | 0.40 | 0.06 | 0.25 | 0.17 |
| 2240 | 818.0 | 11.671 | 0.29 | 0.30 | 0.63 | 0.31 | 0.66 | 1.09 | 0.96 |
| 2280 | 953.4 | 12.636 | 0.09 | 0.08 | 0.28 | 0.09 | 4.39 | 3.98 | 3.25 |
| 2320 | 1005.8 | 13.527 | 0.02 | 0.01 | 0.13 | 0.02 | 12.10 | 8.41 | 5.19 |
| 2360 | 1042.2 | 13.648 | -0.02 | 0.00 | 0.04 | -0.01 | 16.52 | 14.17 | 5.80 |
| 2400 | 1078.4 | 14.111 | 0.00 | 0.00 | 0.03 | 0.00 | 19.32 | 16.82 | 13.54 |
| 2440 | 1086.4 | 14.147 | 0.00 | -0.01 | 0.02 | 0.00 | 24.13 | 18.42 | 19.38 |
| 2480 | 1100.3 | 14.494 | 0.01 | -0.01 | -0.01 | 0.00 | 27.52 | 19.40 | 15.86 |

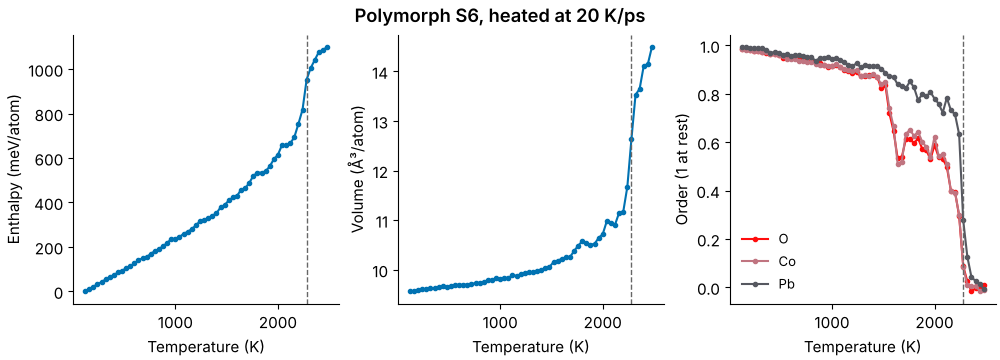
The enthalpy (from the first point), volume and each element's order as polymorph S6 is heated at 20 K/ps in the learned potential. The dashed line, at 2280 K, is where the order's mean over the atoms falls under 0.25 for good.

Heated at 20 K/ps, the crystal lost its order at about 2280 K and flowed from there. A perfect crystal with no surface superheats at this rate, so it would melt below where it flowed.

Another run, with the order's mean over the atoms, and the least move among the elements:

| T (K) | Enthalpy (meV/atom) | V (Å³/atom) | Mean order | Move |
| --- | --- | --- | --- | --- |
| 120 | 0.0 | 9.569 | 0.99 | 0.00 |
| 160 | 9.6 | 9.576 | 0.98 | 0.00 |
| 200 | 20.9 | 9.574 | 0.99 | 0.00 |
| 240 | 30.7 | 9.597 | 0.98 | 0.00 |
| 280 | 40.9 | 9.613 | 0.97 | 0.00 |
| 320 | 54.3 | 9.619 | 0.97 | 0.00 |
| 360 | 61.7 | 9.623 | 0.97 | 0.00 |
| 400 | 69.7 | 9.629 | 0.97 | 0.00 |
| 440 | 82.4 | 9.658 | 0.96 | 0.00 |
| 480 | 93.7 | 9.662 | 0.96 | 0.00 |
| 520 | 102.0 | 9.679 | 0.96 | 0.00 |
| 560 | 116.7 | 9.686 | 0.96 | 0.00 |
| 600 | 125.7 | 9.702 | 0.95 | 0.00 |
| 640 | 134.1 | 9.709 | 0.95 | 0.00 |
| 680 | 143.9 | 9.728 | 0.94 | 0.00 |
| 720 | 159.3 | 9.752 | 0.94 | 0.00 |
| 760 | 169.1 | 9.732 | 0.94 | 0.00 |
| 800 | 182.6 | 9.744 | 0.92 | 0.00 |
| 840 | 185.4 | 9.761 | 0.93 | 0.00 |
| 880 | 203.0 | 9.775 | 0.93 | 0.00 |
| 920 | 217.8 | 9.813 | 0.92 | 0.00 |
| 960 | 230.9 | 9.826 | 0.92 | 0.00 |
| 1000 | 230.7 | 9.813 | 0.92 | 0.00 |
| 1040 | 249.5 | 9.849 | 0.92 | 0.00 |
| 1080 | 255.0 | 9.844 | 0.91 | 0.00 |
| 1120 | 270.2 | 9.824 | 0.91 | 0.00 |
| 1160 | 281.5 | 9.839 | 0.91 | 0.00 |
| 1200 | 289.8 | 9.872 | 0.88 | 0.00 |
| 1240 | 318.9 | 9.950 | 0.87 | 0.00 |
| 1280 | 335.3 | 9.921 | 0.87 | 0.01 |
| 1320 | 333.5 | 10.000 | 0.88 | 0.00 |
| 1360 | 353.6 | 10.016 | 0.88 | 0.01 |
| 1400 | 353.9 | 10.027 | 0.88 | 0.00 |
| 1440 | 368.5 | 10.030 | 0.87 | 0.00 |
| 1480 | 377.5 | 10.081 | 0.86 | 0.00 |
| 1520 | 398.3 | 10.098 | 0.86 | 0.00 |
| 1560 | 427.1 | 10.172 | 0.80 | 0.03 |
| 1600 | 425.2 | 10.172 | 0.70 | 0.05 |
| 1640 | 466.1 | 10.295 | 0.75 | 0.01 |
| 1680 | 473.1 | 10.268 | 0.55 | 0.10 |
| 1720 | 466.3 | 10.294 | 0.50 | 0.20 |
| 1760 | 476.8 | 10.366 | 0.55 | 0.02 |
| 1800 | 516.7 | 10.467 | 0.49 | 0.04 |
| 1840 | 555.4 | 10.548 | 0.49 | 0.02 |
| 1880 | 549.0 | 10.540 | 0.48 | 0.03 |
| 1920 | 580.9 | 10.643 | 0.45 | 0.02 |
| 1960 | 620.9 | 10.767 | 0.50 | 0.05 |
| 2000 | 628.6 | 10.812 | 0.56 | 0.14 |
| 2040 | 676.3 | 11.072 | 0.56 | 0.09 |
| 2080 | 693.8 | 11.045 | 0.66 | 0.12 |
| 2120 | 700.1 | 11.162 | 0.62 | 0.08 |
| 2160 | 739.7 | 11.293 | 0.53 | 0.25 |
| 2200 | 766.0 | 11.317 | 0.46 | 0.44 |
| 2240 | 814.6 | 11.770 | 0.37 | 0.88 |
| 2280 | 942.9 | 12.565 | 0.20 | 2.22 |
| 2320 | 1023.5 | 13.515 | 0.01 | 9.17 |
| 2360 | 1039.4 | 13.880 | 0.01 | 13.04 |
| 2400 | 1053.1 | 14.112 | 0.01 | 8.11 |
| 2440 | 1068.8 | 14.493 | 0.00 | 9.57 |
| 2480 | 1103.9 | 14.756 | 0.01 | 13.78 |

Another run, with the order's mean over the atoms, and the least move among the elements:

| T (K) | Enthalpy (meV/atom) | V (Å³/atom) | Mean order | Move |
| --- | --- | --- | --- | --- |
| 120 | 0.0 | 9.565 | 0.99 | 0.00 |
| 160 | 7.8 | 9.580 | 0.98 | 0.00 |
| 200 | 19.2 | 9.596 | 0.98 | 0.00 |
| 240 | 29.2 | 9.601 | 0.98 | 0.00 |
| 280 | 40.1 | 9.598 | 0.98 | 0.00 |
| 320 | 51.0 | 9.620 | 0.97 | 0.00 |
| 360 | 60.1 | 9.624 | 0.97 | 0.00 |
| 400 | 69.9 | 9.638 | 0.97 | 0.00 |
| 440 | 82.4 | 9.638 | 0.96 | 0.00 |
| 480 | 94.9 | 9.665 | 0.96 | 0.00 |
| 520 | 106.3 | 9.680 | 0.95 | 0.00 |
| 560 | 112.8 | 9.669 | 0.95 | 0.00 |
| 600 | 118.4 | 9.674 | 0.95 | 0.00 |
| 640 | 128.6 | 9.701 | 0.95 | 0.00 |
| 680 | 143.5 | 9.706 | 0.94 | 0.00 |
| 720 | 158.2 | 9.741 | 0.93 | 0.00 |
| 760 | 169.9 | 9.738 | 0.94 | 0.00 |
| 800 | 178.4 | 9.742 | 0.93 | 0.00 |
| 840 | 190.9 | 9.753 | 0.92 | 0.00 |
| 880 | 205.5 | 9.766 | 0.93 | 0.00 |
| 920 | 211.5 | 9.790 | 0.93 | 0.00 |
| 960 | 222.4 | 9.820 | 0.91 | 0.00 |
| 1000 | 226.2 | 9.790 | 0.92 | 0.00 |
| 1040 | 245.1 | 9.845 | 0.92 | 0.00 |
| 1080 | 247.7 | 9.814 | 0.92 | 0.00 |
| 1120 | 259.4 | 9.846 | 0.92 | 0.00 |
| 1160 | 285.9 | 9.877 | 0.90 | 0.00 |
| 1200 | 297.6 | 9.915 | 0.91 | 0.00 |
| 1240 | 309.9 | 9.948 | 0.89 | 0.00 |
| 1280 | 315.3 | 9.961 | 0.90 | 0.00 |
| 1320 | 323.5 | 9.922 | 0.89 | 0.00 |
| 1360 | 343.1 | 9.997 | 0.88 | 0.00 |
| 1400 | 357.8 | 10.029 | 0.88 | 0.00 |
| 1440 | 386.0 | 10.052 | 0.86 | 0.00 |
| 1480 | 398.0 | 10.120 | 0.84 | 0.00 |
| 1520 | 396.4 | 10.098 | 0.81 | 0.01 |
| 1560 | 440.3 | 10.240 | 0.70 | 0.06 |
| 1600 | 432.1 | 10.216 | 0.61 | 0.07 |
| 1640 | 439.2 | 10.203 | 0.54 | 0.08 |
| 1680 | 478.5 | 10.339 | 0.51 | 0.09 |
| 1720 | 491.8 | 10.393 | 0.50 | 0.03 |
| 1760 | 499.8 | 10.349 | 0.51 | 0.03 |
| 1800 | 521.9 | 10.439 | 0.50 | 0.02 |
| 1840 | 557.1 | 10.598 | 0.47 | 0.03 |
| 1880 | 560.7 | 10.620 | 0.47 | 0.01 |
| 1920 | 594.9 | 10.734 | 0.45 | 0.02 |
| 1960 | 619.5 | 10.854 | 0.44 | 0.01 |
| 2000 | 619.8 | 10.817 | 0.42 | 0.02 |
| 2040 | 636.6 | 10.791 | 0.57 | 0.19 |
| 2080 | 668.3 | 10.979 | 0.55 | 0.40 |
| 2120 | 687.3 | 10.973 | 0.57 | 0.08 |
| 2160 | 684.1 | 10.929 | 0.57 | 0.02 |
| 2200 | 718.6 | 11.067 | 0.61 | 0.03 |
| 2240 | 735.6 | 11.175 | 0.54 | 0.03 |
| 2280 | 805.0 | 11.509 | 0.43 | 0.16 |
| 2320 | 916.7 | 12.555 | 0.20 | 1.71 |
| 2360 | 1007.4 | 13.729 | 0.01 | 4.13 |
| 2400 | 1050.1 | 14.220 | -0.01 | 12.22 |
| 2440 | 1064.2 | 14.374 | -0.01 | 16.28 |
| 2480 | 1088.6 | 14.121 | 0.01 | 14.76 |
| 2520 | 1099.6 | 14.403 | 0.00 | 16.77 |

Read in the same way, the runs give:

| Run | Order lost (K) | Flows (K) |
| --- | --- | --- |
| 1 | 2280 | 2280 |
| 2 | 2280 | 2280 |
| 3 | 2320 | 2320 |

Over 3 independent heating runs the order was lost at 2293 ± 20 K. That error is the runs' scatter, and leaves out the potential's own. It is the standard error of the mean, or half the step between rows if that is larger.

### The crystal beside its own melt

A second copy of the box was melted, and cooled to 1640 K. That melt and the crystal were each followed there for 8 ps at zero pressure. The enthalpy is from the crystal at rest. Errors are from five blocks, and are doubled, since blocks so short are correlated.

|  | Enthalpy (meV/atom) | V (Å³/atom) |
| --- | --- | --- |
| Crystal | 487.0 ± 4.1 | 10.286 ± 0.032 |
| Melt | 809.1 ± 9.1 | 12.896 ± 0.090 |

So the heat of melting at that temperature is 809.1 − 487.0 = 322 ± 10 meV per atom, and the volume changes by 12.896/10.286 − 1 = 25%. A melt that is thick at that temperature may not have had time to settle, which those errors leave out.

A surface takes away the barrier to melting, so such a melt was stacked on a slab of the crystal 19.6 Å thick, cut across the b axis where that leaves the least dipole. That gave 1152 atoms, 32.9 Å long, with two interfaces of 402 Å². Copies settled for 4 ps at each temperature and then ran for 40 ps at zero pressure. Melting takes up heat and freezing gives it out, so the enthalpy shows which side grows. The table has it in meV per atom, from the mean of each run's first three values.

| Time (ps) | 1300 K | 1460 K | 1620 K | 1790 K | 1950 K | 2110 K |
| --- | --- | --- | --- | --- | --- | --- |
| 1 | 3.2 | 10.1 | 3.1 | -4.6 | -35.7 | -13.9 |
| 3 | 3.5 | -4.7 | -3.0 | 4.1 | -2.9 | 8.1 |
| 5 | -6.7 | -5.4 | -0.1 | 0.5 | 38.6 | 5.9 |
| 7 | -22.8 | -10.0 | -2.7 | -6.7 | 60.8 | -3.2 |
| 9 | -13.6 | -14.5 | -5.6 | 0.6 | 72.3 | -1.0 |
| 11 | -16.1 | -12.6 | 2.3 | 17.1 | 69.1 | -10.4 |
| 13 | -15.6 | -21.7 | -0.5 | 25.9 | 75.8 | -9.6 |
| 15 | -26.3 | -19.1 | -3.7 | 25.8 | 74.7 | -1.3 |
| 17 | -37.2 | -25.6 | 1.7 | 36.6 | 66.1 | -0.9 |
| 19 | -41.8 | -35.9 | -13.1 | 40.0 | 68.9 | 1.4 |
| 21 | -41.1 | -35.4 | -11.9 | 49.1 | 65.7 | 8.4 |
| 23 | -47.3 | -45.7 | -9.1 | 58.3 | 76.6 | -2.1 |
| 25 | -48.0 | -45.2 | -15.2 | 78.3 | 87.4 | 5.5 |
| 27 | -52.9 | -47.1 | -6.2 | 89.8 | 82.2 | -8.2 |
| 29 | -60.0 | -46.3 | -1.9 | 91.6 | 61.7 | -3.5 |
| 31 | -54.6 | -45.2 | -0.6 | 96.5 | 62.8 | -10.6 |
| 33 | -52.3 | -50.0 | -11.4 | 128.2 | 71.7 | -13.6 |
| 35 | -56.5 | -49.0 | -1.1 | 134.0 | 73.0 | 11.4 |
| 37 | -51.8 | -44.2 | -14.8 | 141.1 | 68.7 | -13.0 |
| 39 | -52.7 | -45.6 | -22.4 | 153.3 | 72.4 | 2.5 |

The mean of the last three values, over the heat of melting of 322 meV per atom, is the run's rise, which is about the share of the box that melted between those times. It misses what melted sooner, so it can be small in a hot run whose slab has gone. Its error is from the scatter between successive values, taken 1.6 times since they are correlated. The table also gives the share of each element's atoms in the slab that ended within 1.5 Å of where they began, and the share of the melt's atoms within 0.7 Å of the crystal's lattice, carried on beyond its faces, at the start and at the end. A run melts if its rise is over 6% and over twice its error. If instead no element kept 30% of its places, its slab counts as gone, by melting while it settled, provided that a colder run melted. Otherwise it has only left its places, as sliding would do too. It grows if half the melt ends on the lattice, or if the enthalpy fell by 6% and the share on the lattice rose by 10 points, since a cold melt also gives out heat by relaxing.

| T (K) | Rise (%) | O kept (%) | Co kept (%) | Pb kept (%) | Melt on the lattice (%) | Verdict |
| --- | --- | --- | --- | --- | --- | --- |
| 1300 | -17 ± 2 | 98 | 100 | 100 | 19 to 46 | grows |
| 1460 | -14 ± 1 | 96 | 97 | 96 | 15 to 28 | grows |
| 1620 | -4 ± 2 | 92 | 92 | 88 | 10 to 14 | steady |
| 1790 | 44 ± 2 | 2 | 3 | 0 | 11 to 6 | melts |
| 1950 | 22 ± 4 | 0 | 1 | 0 | 9 to 7 | melts |
| 2110 | 0 ± 3 | 0 | 0 | 0 | 7 to 7 | slab gone |

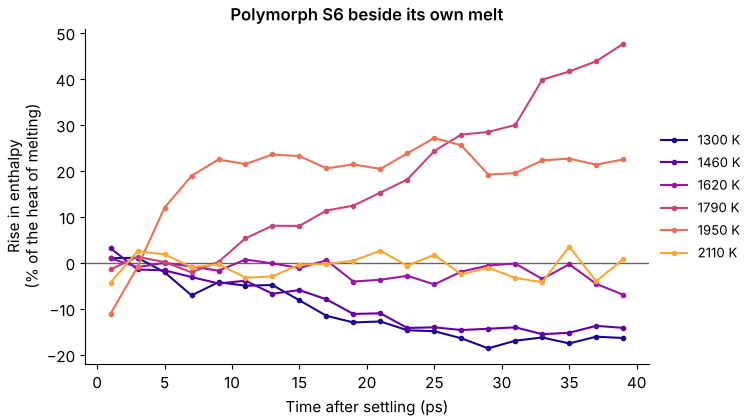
The enthalpy of a box of polymorph S6 and its melt against time, at 6 temperatures, from each run's start and as a share of the heat of melting. A rising line is melting, and a falling one is growth or a relaxing melt. A level line is a slab that neither melts nor grows, or one that has already gone. At 2110 K the slab had gone, but any rise from the run's start to its end is too small or too uncertain to show by itself that it melted.

Beside its own melt it grew at 1460 K and melted from 1790 K, so the potential's melting point lies between the two. A complex crystal grows far more slowly than it melts, and a slab this thin can melt a little below the bulk. This is melting to a liquid of the same composition, and a real sample may first split into other compounds, which takes longer than any of these runs.

### Runs at fixed temperatures

Independent runs began from the crystal at rest. Each settled for 10 ps and was measured for 20 ps at zero pressure, and then ran for 20 ps in its mean cell with a weak thermostat, so that the vibrations are undisturbed. The temperatures were chosen from the runs above. The enthalpy is measured from the crystal at rest, and errors are from five blocks.

| T set (K) | T found (K) | Enthalpy (meV/atom) | V (Å³/atom) | a (Å) | b (Å) | c (Å) | α (°) | β (°) | γ (°) |
| --- | --- | --- | --- | --- | --- | --- | --- | --- | --- |
| 300 | 302 | 78.9 ± 0.5 | 9.618 ± 0.003 | 5.639 ± 0.002 | 5.669 ± 0.003 | 22.325 ± 0.012 | 95.13 ± 0.04 | 90.07 ± 0.04 | 119.85 ± 0.02 |
| 650 | 644 | 167.9 ± 0.9 | 9.699 ± 0.006 | 5.644 ± 0.001 | 5.660 ± 0.001 | 22.526 ± 0.012 | 95.40 ± 0.02 | 90.00 ± 0.04 | 119.79 ± 0.03 |
| 975 | 968 | 258.6 ± 1.4 | 9.802 ± 0.004 | 5.663 ± 0.002 | 5.689 ± 0.003 | 22.581 ± 0.010 | 95.31 ± 0.05 | 90.02 ± 0.07 | 119.84 ± 0.05 |
| 1300 | 1301 | 359.0 ± 3.8 | 9.953 ± 0.009 | 5.684 ± 0.004 | 5.709 ± 0.004 | 22.782 ± 0.021 | 95.38 ± 0.12 | 90.05 ± 0.16 | 119.90 ± 0.09 |
| 1650 | 1642 | 487.4 ± 3.9 | 10.282 ± 0.014 | 5.752 ± 0.004 | 5.734 ± 0.003 | 23.320 ± 0.016 | 97.36 ± 0.22 | 91.07 ± 0.52 | 119.87 ± 0.06 |

A run that is still changing shows a drift. These are successive tenths of each measured stretch, as the enthalpy in meV per atom and V in Å³ per atom.

| Tenth | 300 K | 650 K | 975 K | 1300 K | 1650 K |
| --- | --- | --- | --- | --- | --- |
| 1 | 77.8, 9.624 | 170.1, 9.707 | 263.1, 9.803 | 353.6, 9.928 | 493.4, 10.287 |
| 2 | 78.5, 9.600 | 168.4, 9.721 | 262.1, 9.800 | 356.0, 9.955 | 497.8, 10.282 |
| 3 | 77.4, 9.623 | 166.9, 9.701 | 261.8, 9.787 | 368.8, 9.966 | 481.5, 10.307 |
| 4 | 77.8, 9.619 | 171.4, 9.706 | 256.8, 9.796 | 378.8, 10.002 | 472.1, 10.274 |
| 5 | 79.1, 9.628 | 170.2, 9.684 | 260.5, 9.807 | 358.3, 9.945 | 470.9, 10.194 |
| 6 | 79.6, 9.632 | 169.5, 9.675 | 253.4, 9.812 | 346.8, 9.925 | 487.4, 10.272 |
| 7 | 76.8, 9.607 | 163.4, 9.704 | 251.2, 9.794 | 349.9, 9.936 | 497.0, 10.300 |
| 8 | 80.8, 9.619 | 167.8, 9.702 | 257.9, 9.799 | 360.7, 9.981 | 492.1, 10.272 |
| 9 | 79.2, 9.610 | 165.7, 9.706 | 260.1, 9.813 | 355.6, 9.939 | 489.7, 10.338 |
| 10 | 82.2, 9.619 | 165.8, 9.687 | 259.3, 9.811 | 362.0, 9.951 | 492.1, 10.295 |

Straight lines were put through the runs at 300, 650, 975, 1300 and 1650 K. They take the two coldest runs, and further ones for as long as the framework stands, no element diffuses and the relaxed frame stays within 3 meV per atom of the coldest's (below). A line's slope is Σ (T − T̄) y / Σ (T − T̄)², where T is the temperature found and Σ (T − T̄)² = 1113639 K². With y = ln V, the volume's expansion is 53.216/1113639 = 48 ± 8 × 10⁻⁶/K. The same for a, b and c gives 14 ± 3, 9 ± 2 and 30 ± 6 × 10⁻⁶/K. With y the enthalpy in meV, the heat capacity is 336502/1113639 = 0.3022 meV/K per atom, or 3.51 ± 0.15 k. The errors are from the blocks' errors, or from the points' scatter about the line where that is larger. These are means over that range with classical nuclei, and a classical harmonic crystal has exactly 3 k.

### Whether it survives

The last frame of each run was relaxed at 0 K, cell and all. A crystal that only vibrated returns to its starting energy, one that gathered defects ends above it, and an end below it is a lower structure or distortion that this box can hold. The framework counts as standing if the order's mean over the atoms is over 0.2 and some element's is over 0.3.

| T (K) | O order | Co order | Pb order | Mean order | Relaxed energy (meV/atom) | Relaxed V (Å³/atom) | Atoms off their sites |
| --- | --- | --- | --- | --- | --- | --- | --- |
| 300 | 0.97 | 0.97 | 0.98 | 0.97 | -0.8 | 9.538 | 1 Co |
| 650 | 0.94 | 0.93 | 0.96 | 0.94 | -3.0 | 9.514 | 5 Co |
| 975 | 0.92 | 0.92 | 0.94 | 0.92 | -1.9 | 9.519 | 3 Co |
| 1300 | 0.88 | 0.88 | 0.92 | 0.88 | -2.3 | 9.526 | 4 Co |
| 1650 | 0.54 | 0.51 | 0.84 | 0.54 | -2.4 | 9.518 | 42 O, 17 Co, 2 Pb |

The framework stood for 50 ps at 300, 650, 975, 1300 and 1650 K. That from 650 K ended 3.0 meV per atom below the starting structure, with 5 atoms more than 0.7 Å from any starting site of their element, and 300, 975, 1300 and 1650 K gave a lower state too. No element's own diffusion was resolved while the framework stood.

### Thermal motion

The atoms' paths were followed over the last 40 ps of each run.

The mean squared displacement of O, in Å²:

| Time (ps) | 300 K | 650 K | 975 K | 1300 K | 1650 K |
| --- | --- | --- | --- | --- | --- |
| 0.05 | 0.020 | 0.044 | 0.073 | 0.110 | 0.171 |
| 0.10 | 0.028 | 0.061 | 0.098 | 0.140 | 0.211 |
| 0.15 | 0.027 | 0.055 | 0.088 | 0.126 | 0.205 |
| 0.25 | 0.023 | 0.052 | 0.084 | 0.124 | 0.207 |
| 0.45 | 0.025 | 0.056 | 0.086 | 0.124 | 0.211 |
| 0.75 | 0.022 | 0.046 | 0.076 | 0.114 | 0.203 |
| 1.35 | 0.023 | 0.049 | 0.080 | 0.121 | 0.214 |
| 2.30 | 0.024 | 0.050 | 0.084 | 0.119 | 0.216 |
| 4.00 | 0.022 | 0.049 | 0.080 | 0.122 | 0.229 |
| 6.00 | 0.023 | 0.051 | 0.083 | 0.120 | 0.236 |
| 8.00 | 0.023 | 0.052 | 0.083 | 0.121 | 0.239 |
| 10.00 | 0.023 | 0.051 | 0.081 | 0.117 | 0.235 |
| 12.00 | 0.024 | 0.050 | 0.083 | 0.120 | 0.229 |
| 14.00 | 0.023 | 0.052 | 0.083 | 0.120 | 0.253 |
| 16.00 | 0.024 | 0.051 | 0.087 | 0.125 | 0.252 |

The mean squared displacement of Co, in Å²:

| Time (ps) | 300 K | 650 K | 975 K | 1300 K | 1650 K |
| --- | --- | --- | --- | --- | --- |
| 0.05 | 0.016 | 0.034 | 0.055 | 0.076 | 0.105 |
| 0.10 | 0.021 | 0.045 | 0.074 | 0.109 | 0.174 |
| 0.15 | 0.019 | 0.041 | 0.068 | 0.101 | 0.176 |
| 0.25 | 0.017 | 0.041 | 0.065 | 0.097 | 0.179 |
| 0.45 | 0.018 | 0.043 | 0.069 | 0.102 | 0.188 |
| 0.75 | 0.016 | 0.035 | 0.064 | 0.095 | 0.182 |
| 1.35 | 0.017 | 0.038 | 0.069 | 0.106 | 0.197 |
| 2.30 | 0.018 | 0.041 | 0.077 | 0.108 | 0.200 |
| 4.00 | 0.017 | 0.042 | 0.076 | 0.111 | 0.206 |
| 6.00 | 0.018 | 0.046 | 0.075 | 0.111 | 0.217 |
| 8.00 | 0.019 | 0.050 | 0.079 | 0.115 | 0.220 |
| 10.00 | 0.020 | 0.049 | 0.074 | 0.111 | 0.222 |
| 12.00 | 0.021 | 0.049 | 0.079 | 0.107 | 0.213 |
| 14.00 | 0.021 | 0.052 | 0.078 | 0.115 | 0.236 |
| 16.00 | 0.023 | 0.049 | 0.078 | 0.115 | 0.227 |

The mean squared displacement of Pb, in Å²:

| Time (ps) | 300 K | 650 K | 975 K | 1300 K | 1650 K |
| --- | --- | --- | --- | --- | --- |
| 0.05 | 0.009 | 0.020 | 0.028 | 0.037 | 0.050 |
| 0.10 | 0.034 | 0.071 | 0.100 | 0.133 | 0.176 |
| 0.15 | 0.064 | 0.136 | 0.189 | 0.254 | 0.341 |
| 0.25 | 0.108 | 0.225 | 0.311 | 0.430 | 0.622 |
| 0.45 | 0.059 | 0.115 | 0.161 | 0.252 | 0.509 |
| 0.75 | 0.065 | 0.142 | 0.211 | 0.296 | 0.366 |
| 1.35 | 0.054 | 0.127 | 0.203 | 0.310 | 0.444 |
| 2.30 | 0.066 | 0.124 | 0.179 | 0.251 | 0.431 |
| 4.00 | 0.065 | 0.123 | 0.208 | 0.278 | 0.432 |
| 6.00 | 0.060 | 0.130 | 0.194 | 0.261 | 0.456 |
| 8.00 | 0.066 | 0.138 | 0.183 | 0.276 | 0.450 |
| 10.00 | 0.065 | 0.141 | 0.210 | 0.272 | 0.471 |
| 12.00 | 0.064 | 0.136 | 0.189 | 0.265 | 0.467 |
| 14.00 | 0.072 | 0.157 | 0.212 | 0.277 | 0.522 |
| 16.00 | 0.066 | 0.134 | 0.196 | 0.304 | 0.439 |

U is the variance of an atom's position along one direction, for the atoms that kept to one site, with their mean position over each picosecond within 1 Å of it, and B = 8π²U is the thermal factor that diffraction would measure. Their errors are from the scatter among copies of one site, and from how far the run was off its temperature, and are doubled, since the copies don't move independently. The counts and the furthest move compare an atom's mean position in the last picosecond with that in the first, so they leave out vibration and fast turning. D is a sixth of the slope of the mean squared displacement, between a tenth and four tenths of the run. It is resolved if it's over three times its error, from resampling the atoms, and ten atoms went beyond 2 Å, or if it's over twice its error and five went beyond 6 Å. The element then diffuses if two went beyond 6 Å, and otherwise D is an upper limit. Short of that, it changes place if any atom went beyond 2 Å, and strays if over a quarter of its atoms didn't keep to one site. Otherwise it vibrates, off its site if half its atoms ended over 0.5 Å from any.

| T (K) | Element | Atoms | Kept one site | Median from a site (Å) | U (Å²) | B (Å²) | Over 2 Å | Over 6 Å | Furthest (Å) | D (cm²/s) | Verdict |
| --- | --- | --- | --- | --- | --- | --- | --- | --- | --- | --- | --- |
| 300 | O | 228 | 228 | 0.02 | 0.0039 ± 0.0001 | 0.31 ± 0.01 | 0 | 0 | 0.1 | not resolved | vibrates |
| 300 | Co | 144 | 143 | 0.02 | 0.0028 ± 0.0001 | 0.22 ± 0.01 | 0 | 0 | 1.1 | not resolved | vibrates |
| 300 | Pb | 12 | 12 | 0.03 | 0.0113 ± 0.0010 | 0.89 ± 0.08 | 0 | 0 | 0.3 | not resolved | vibrates |
| 650 | O | 228 | 228 | 0.04 | 0.0085 ± 0.0002 | 0.67 ± 0.01 | 0 | 0 | 0.2 | not resolved | vibrates |
| 650 | Co | 144 | 138 | 0.04 | 0.0061 ± 0.0001 | 0.48 ± 0.01 | 0 | 0 | 1.1 | not resolved | vibrates |
| 650 | Pb | 12 | 12 | 0.05 | 0.0226 ± 0.0020 | 1.78 ± 0.16 | 0 | 0 | 0.3 | not resolved | vibrates |
| 975 | O | 228 | 228 | 0.05 | 0.0136 ± 0.0002 | 1.07 ± 0.02 | 0 | 0 | 0.2 | not resolved | vibrates |
| 975 | Co | 144 | 138 | 0.04 | 0.0097 ± 0.0001 | 0.76 ± 0.01 | 0 | 0 | 1.0 | not resolved | vibrates |
| 975 | Pb | 12 | 12 | 0.08 | 0.0322 ± 0.0018 | 2.54 ± 0.14 | 0 | 0 | 0.4 | not resolved | vibrates |
| 1300 | O | 228 | 228 | 0.08 | 0.0200 ± 0.0001 | 1.58 ± 0.01 | 0 | 0 | 0.2 | not resolved | vibrates |
| 1300 | Co | 144 | 138 | 0.07 | 0.0145 ± 0.0001 | 1.14 ± 0.01 | 0 | 0 | 1.1 | not resolved | vibrates |
| 1300 | Pb | 12 | 12 | 0.09 | 0.0457 ± 0.0024 | 3.61 ± 0.19 | 0 | 0 | 0.2 | not resolved | vibrates |
| 1650 | O | 228 | 216 | 0.40 | 0.0380 ± 0.0004 | 3.00 ± 0.03 | 0 | 0 | 0.9 | not resolved | vibrates |
| 1650 | Co | 144 | 136 | 0.38 | 0.0317 ± 0.0004 | 2.50 ± 0.03 | 0 | 0 | 1.0 | not resolved | vibrates |
| 1650 | Pb | 12 | 12 | 0.32 | 0.0757 ± 0.0030 | 5.98 ± 0.23 | 0 | 0 | 0.7 | not resolved | vibrates |

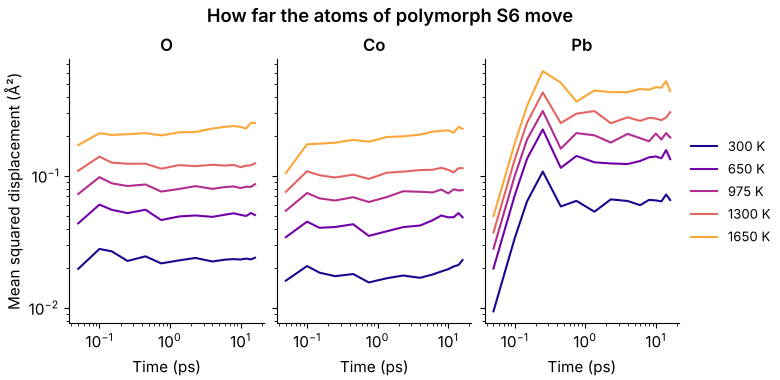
Each element's mean squared displacement against time in polymorph S6, with no defects put in. A level line is bounded motion, such as vibration or a group's turning, and one that keeps rising is hopping, diffusion or the sliding of layers or chains.

### Radial distributions

g(r) is the density of one element's atoms at a distance r from another's, over their mean density. It was gathered in the mean cell in steps of 0.05 Å, and is printed in steps of 0.1 Å from the first that isn't empty.

At 300 K:

| r (Å) | O–O | O–Co | O–Pb | Co–Co | Co–Pb | Pb–Pb |
| --- | --- | --- | --- | --- | --- | --- |
| 1.65 | 0 | 0.03 | 0 | 0 | 0 | 0 |
| 1.75 | 0 | 0.68 | 0 | 0 | 0 | 0 |
| 1.85 | 0 | 9.35 | 0 | 0 | 0 | 0 |
| 1.95 | 0 | 8.57 | 0 | 0 | 0 | 0 |
| 2.05 | 0 | 0.84 | 0 | 0 | 0 | 0 |
| 2.15 | 0 | 0.13 | 0.01 | 0 | 0 | 0 |
| 2.25 | 0 | 0.02 | 0.50 | 0 | 0 | 0 |
| 2.35 | 0.14 | 0 | 1.48 | 0 | 0 | 0 |
| 2.45 | 1.61 | 0 | 2.13 | 0.10 | 0 | 0 |
| 2.55 | 3.20 | 0 | 2.90 | 0.17 | 0 | 0 |
| 2.65 | 2.45 | 0 | 2.93 | 0.06 | 0 | 0 |
| 2.75 | 3.48 | 0 | 2.57 | 2.19 | 0 | 0 |
| 2.85 | 3.76 | 0.02 | 2.25 | 5.41 | 0 | 0 |
| 2.95 | 1.50 | 0.05 | 1.78 | 0.84 | 0.02 | 0 |
| 3.05 | 1.00 | 0.13 | 1.23 | 0.04 | 0.38 | 0 |
| 3.15 | 1.26 | 0.34 | 0.69 | 0.23 | 1.64 | 0 |
| 3.25 | 0.50 | 1.38 | 0.39 | 2.80 | 3.39 | 0 |
| 3.35 | 0.09 | 2.27 | 0.22 | 6.17 | 4.59 | 0 |
| 3.45 | 0.02 | 2.46 | 0.18 | 3.25 | 4.86 | 0 |
| 3.55 | 0.02 | 2.20 | 0.42 | 1.36 | 3.14 | 0 |
| 3.65 | 0.24 | 0.75 | 0.89 | 0.31 | 1.32 | 0 |
| 3.75 | 1.33 | 0.26 | 1.12 | 0.08 | 0.99 | 0 |
| 3.85 | 1.14 | 0.12 | 1.28 | 0.03 | 1.50 | 0 |
| 3.95 | 0.44 | 0.07 | 1.05 | 0.01 | 1.08 | 0 |
| 4.05 | 0.41 | 0.17 | 0.85 | 0.01 | 0.54 | 0 |
| 4.15 | 0.63 | 0.70 | 0.74 | 0.02 | 0.51 | 0 |
| 4.25 | 0.61 | 1.48 | 0.62 | 0.06 | 0.67 | 0 |
| 4.35 | 0.26 | 2.41 | 0.70 | 0.09 | 0.74 | 0 |
| 4.45 | 0.19 | 2.87 | 0.88 | 0.07 | 0.53 | 0 |
| 4.55 | 0.49 | 1.85 | 0.88 | 0.04 | 0.27 | 0 |
| 4.65 | 1.27 | 1.88 | 1.04 | 0.03 | 0.18 | 0 |
| 4.75 | 2.11 | 0.70 | 1.55 | 0.24 | 0.16 | 0 |

At 650 K:

| r (Å) | O–O | O–Co | O–Pb | Co–Co | Co–Pb | Pb–Pb |
| --- | --- | --- | --- | --- | --- | --- |
| 1.65 | 0 | 0.07 | 0 | 0 | 0 | 0 |
| 1.75 | 0 | 1.35 | 0 | 0 | 0 | 0 |
| 1.85 | 0 | 8.19 | 0 | 0 | 0 | 0 |
| 1.95 | 0 | 7.84 | 0 | 0 | 0 | 0 |
| 2.05 | 0 | 1.88 | 0.01 | 0 | 0 | 0 |
| 2.15 | 0 | 0.32 | 0.13 | 0 | 0 | 0 |
| 2.25 | 0.03 | 0.07 | 0.80 | 0 | 0 | 0 |
| 2.35 | 0.33 | 0.02 | 1.55 | 0.01 | 0 | 0 |
| 2.45 | 1.64 | 0 | 1.99 | 0.08 | 0 | 0 |
| 2.55 | 2.72 | 0 | 2.58 | 0.15 | 0 | 0 |
| 2.65 | 2.74 | 0.01 | 2.71 | 0.29 | 0 | 0 |
| 2.75 | 3.20 | 0.02 | 2.54 | 2.49 | 0 | 0 |
| 2.85 | 3.31 | 0.03 | 2.19 | 4.29 | 0.01 | 0 |
| 2.95 | 1.98 | 0.08 | 1.66 | 1.60 | 0.16 | 0 |
| 3.05 | 1.23 | 0.16 | 1.12 | 0.28 | 0.62 | 0 |
| 3.15 | 1.04 | 0.48 | 0.85 | 0.73 | 1.45 | 0 |
| 3.25 | 0.60 | 1.32 | 0.57 | 2.77 | 2.50 | 0 |
| 3.35 | 0.19 | 1.96 | 0.35 | 4.56 | 3.59 | 0 |
| 3.45 | 0.04 | 2.20 | 0.29 | 3.33 | 4.18 | 0 |
| 3.55 | 0.05 | 1.92 | 0.45 | 1.61 | 3.47 | 0 |
| 3.65 | 0.36 | 1.04 | 0.71 | 0.57 | 2.35 | 0 |
| 3.75 | 1.08 | 0.39 | 1.03 | 0.21 | 1.64 | 0 |
| 3.85 | 1.09 | 0.19 | 1.15 | 0.10 | 1.35 | 0 |
| 3.95 | 0.56 | 0.16 | 1.07 | 0.05 | 1.04 | 0 |
| 4.05 | 0.43 | 0.32 | 0.92 | 0.04 | 0.73 | 0 |
| 4.15 | 0.54 | 0.78 | 0.81 | 0.03 | 0.65 | 0 |
| 4.25 | 0.56 | 1.40 | 0.71 | 0.05 | 0.65 | 0 |
| 4.35 | 0.38 | 2.28 | 0.81 | 0.09 | 0.63 | 0 |
| 4.45 | 0.30 | 2.61 | 0.87 | 0.13 | 0.54 | 0 |
| 4.55 | 0.57 | 2.11 | 1.02 | 0.09 | 0.33 | 0 |
| 4.65 | 1.21 | 1.63 | 1.16 | 0.09 | 0.24 | 0 |
| 4.75 | 2.01 | 0.90 | 1.57 | 0.45 | 0.13 | 0 |

At 975 K:

| r (Å) | O–O | O–Co | O–Pb | Co–Co | Co–Pb | Pb–Pb |
| --- | --- | --- | --- | --- | --- | --- |
| 1.65 | 0 | 0.13 | 0 | 0 | 0 | 0 |
| 1.75 | 0 | 1.93 | 0 | 0 | 0 | 0 |
| 1.85 | 0 | 7.30 | 0 | 0 | 0 | 0 |
| 1.95 | 0 | 6.94 | 0 | 0 | 0 | 0 |
| 2.05 | 0 | 2.65 | 0.02 | 0 | 0 | 0 |
| 2.15 | 0 | 0.61 | 0.21 | 0 | 0 | 0 |
| 2.25 | 0.07 | 0.15 | 0.75 | 0 | 0 | 0 |
| 2.35 | 0.48 | 0.05 | 1.55 | 0.01 | 0 | 0 |
| 2.45 | 1.53 | 0.01 | 2.21 | 0.07 | 0 | 0 |
| 2.55 | 2.48 | 0.01 | 2.36 | 0.17 | 0 | 0 |
| 2.65 | 2.83 | 0.01 | 2.66 | 0.49 | 0 | 0 |
| 2.75 | 3.11 | 0.02 | 2.27 | 2.33 | 0 | 0 |
| 2.85 | 2.96 | 0.04 | 2.08 | 3.56 | 0.06 | 0 |
| 2.95 | 2.20 | 0.09 | 1.67 | 2.01 | 0.19 | 0 |
| 3.05 | 1.44 | 0.21 | 1.24 | 0.65 | 0.71 | 0 |
| 3.15 | 1.01 | 0.56 | 0.94 | 0.98 | 1.44 | 0 |
| 3.25 | 0.63 | 1.21 | 0.59 | 2.58 | 2.50 | 0 |
| 3.35 | 0.27 | 1.81 | 0.45 | 3.90 | 3.43 | 0 |
| 3.45 | 0.10 | 2.01 | 0.40 | 3.21 | 3.69 | 0 |
| 3.55 | 0.11 | 1.83 | 0.49 | 1.85 | 3.17 | 0 |
| 3.65 | 0.41 | 1.17 | 0.76 | 0.84 | 2.62 | 0 |
| 3.75 | 0.89 | 0.57 | 0.91 | 0.33 | 1.72 | 0 |
| 3.85 | 0.98 | 0.27 | 0.99 | 0.14 | 1.41 | 0 |
| 3.95 | 0.67 | 0.21 | 1.01 | 0.08 | 1.12 | 0 |
| 4.05 | 0.50 | 0.37 | 0.94 | 0.04 | 0.94 | 0 |
| 4.15 | 0.50 | 0.76 | 0.82 | 0.04 | 0.76 | 0 |
| 4.25 | 0.52 | 1.35 | 0.79 | 0.05 | 0.65 | 0 |
| 4.35 | 0.43 | 2.07 | 0.84 | 0.09 | 0.61 | 0 |
| 4.45 | 0.41 | 2.41 | 0.89 | 0.10 | 0.51 | 0 |
| 4.55 | 0.63 | 2.15 | 1.01 | 0.09 | 0.35 | 0 |
| 4.65 | 1.19 | 1.67 | 1.14 | 0.15 | 0.22 | 0 |
| 4.75 | 1.86 | 1.04 | 1.46 | 0.51 | 0.20 | 0 |
| 4.85 | 2.30 | 0.55 | 1.68 | 1.29 | 0.13 | 0.07 |

At 1300 K:

| r (Å) | O–O | O–Co | O–Pb | Co–Co | Co–Pb | Pb–Pb |
| --- | --- | --- | --- | --- | --- | --- |
| 1.65 | 0 | 0.25 | 0 | 0 | 0 | 0 |
| 1.75 | 0 | 2.44 | 0 | 0 | 0 | 0 |
| 1.85 | 0 | 6.45 | 0 | 0 | 0 | 0 |
| 1.95 | 0 | 6.28 | 0 | 0 | 0 | 0 |
| 2.05 | 0 | 3.01 | 0.08 | 0 | 0 | 0 |
| 2.15 | 0.02 | 0.98 | 0.32 | 0 | 0 | 0 |
| 2.25 | 0.11 | 0.29 | 0.94 | 0 | 0 | 0 |
| 2.35 | 0.53 | 0.11 | 1.45 | 0.01 | 0 | 0 |
| 2.45 | 1.47 | 0.04 | 2.02 | 0.05 | 0 | 0 |
| 2.55 | 2.32 | 0.03 | 2.19 | 0.17 | 0 | 0 |
| 2.65 | 2.75 | 0.02 | 2.50 | 0.70 | 0.01 | 0 |
| 2.75 | 3.01 | 0.03 | 2.19 | 2.06 | 0.02 | 0 |
| 2.85 | 2.89 | 0.06 | 2.06 | 3.10 | 0.13 | 0 |
| 2.95 | 2.22 | 0.12 | 1.54 | 2.15 | 0.38 | 0 |
| 3.05 | 1.55 | 0.28 | 1.33 | 1.10 | 0.76 | 0 |
| 3.15 | 1.08 | 0.61 | 1.04 | 1.26 | 1.53 | 0 |
| 3.25 | 0.67 | 1.11 | 0.75 | 2.31 | 2.43 | 0 |
| 3.35 | 0.37 | 1.64 | 0.56 | 3.29 | 3.12 | 0 |
| 3.45 | 0.18 | 1.85 | 0.45 | 3.02 | 3.32 | 0 |
| 3.55 | 0.19 | 1.70 | 0.63 | 2.09 | 2.95 | 0 |
| 3.65 | 0.43 | 1.26 | 0.63 | 1.07 | 2.53 | 0 |
| 3.75 | 0.77 | 0.72 | 0.76 | 0.55 | 1.93 | 0 |
| 3.85 | 0.86 | 0.40 | 0.98 | 0.24 | 1.45 | 0 |
| 3.95 | 0.72 | 0.31 | 0.94 | 0.11 | 1.23 | 0 |
| 4.05 | 0.55 | 0.42 | 0.87 | 0.06 | 0.99 | 0 |
| 4.15 | 0.50 | 0.77 | 0.87 | 0.05 | 0.91 | 0 |
| 4.25 | 0.48 | 1.28 | 0.79 | 0.05 | 0.67 | 0 |
| 4.35 | 0.46 | 1.86 | 0.84 | 0.06 | 0.62 | 0 |
| 4.45 | 0.51 | 2.22 | 0.91 | 0.07 | 0.51 | 0 |
| 4.55 | 0.72 | 2.07 | 1.03 | 0.09 | 0.41 | 0 |
| 4.65 | 1.16 | 1.69 | 1.17 | 0.20 | 0.28 | 0.08 |
| 4.75 | 1.69 | 1.18 | 1.43 | 0.55 | 0.23 | 0.04 |
| 4.85 | 2.07 | 0.76 | 1.60 | 1.12 | 0.20 | 0.11 |

At 1650 K:

| r (Å) | O–O | O–Co | O–Pb | Co–Co | Co–Pb | Pb–Pb |
| --- | --- | --- | --- | --- | --- | --- |
| 1.55 | 0 | 0.01 | 0 | 0 | 0 | 0 |
| 1.65 | 0 | 0.41 | 0 | 0 | 0 | 0 |
| 1.75 | 0 | 2.71 | 0 | 0 | 0 | 0 |
| 1.85 | 0 | 5.71 | 0 | 0 | 0 | 0 |
| 1.95 | 0 | 5.50 | 0.02 | 0 | 0 | 0 |
| 2.05 | 0 | 3.22 | 0.10 | 0 | 0 | 0 |
| 2.15 | 0.02 | 1.44 | 0.42 | 0 | 0 | 0 |
| 2.25 | 0.16 | 0.57 | 1.03 | 0 | 0 | 0 |
| 2.35 | 0.55 | 0.28 | 1.59 | 0.01 | 0 | 0 |
| 2.45 | 1.32 | 0.13 | 1.82 | 0.04 | 0 | 0 |
| 2.55 | 2.13 | 0.09 | 2.06 | 0.19 | 0 | 0 |
| 2.65 | 2.60 | 0.07 | 2.02 | 0.73 | 0.01 | 0 |
| 2.75 | 2.81 | 0.07 | 1.90 | 1.77 | 0.05 | 0 |
| 2.85 | 2.67 | 0.09 | 1.72 | 2.63 | 0.17 | 0 |
| 2.95 | 2.32 | 0.16 | 1.59 | 2.31 | 0.37 | 0 |
| 3.05 | 1.80 | 0.31 | 1.30 | 1.59 | 0.78 | 0 |
| 3.15 | 1.25 | 0.60 | 1.12 | 1.50 | 1.54 | 0 |
| 3.25 | 0.84 | 1.01 | 1.00 | 2.14 | 1.99 | 0 |
| 3.35 | 0.51 | 1.42 | 0.84 | 2.73 | 2.59 | 0 |
| 3.45 | 0.32 | 1.58 | 0.72 | 2.74 | 2.76 | 0 |
| 3.55 | 0.27 | 1.57 | 0.63 | 2.14 | 2.68 | 0 |
| 3.65 | 0.44 | 1.27 | 0.65 | 1.37 | 2.43 | 0 |
| 3.75 | 0.66 | 0.88 | 0.66 | 0.83 | 2.15 | 0 |
| 3.85 | 0.76 | 0.60 | 0.80 | 0.46 | 1.91 | 0 |
| 3.95 | 0.69 | 0.46 | 0.88 | 0.26 | 1.71 | 0 |
| 4.05 | 0.56 | 0.53 | 0.87 | 0.14 | 1.23 | 0 |
| 4.15 | 0.49 | 0.78 | 0.86 | 0.09 | 1.00 | 0 |
| 4.25 | 0.50 | 1.19 | 0.87 | 0.07 | 0.83 | 0 |
| 4.35 | 0.51 | 1.65 | 0.98 | 0.06 | 0.67 | 0 |
| 4.45 | 0.58 | 1.97 | 0.98 | 0.07 | 0.49 | 0 |
| 4.55 | 0.78 | 1.96 | 0.96 | 0.11 | 0.42 | 0 |
| 4.65 | 1.10 | 1.69 | 1.19 | 0.22 | 0.36 | 0 |
| 4.75 | 1.49 | 1.32 | 1.24 | 0.54 | 0.27 | 0.08 |
| 4.85 | 1.79 | 0.99 | 1.39 | 0.92 | 0.26 | 0.30 |

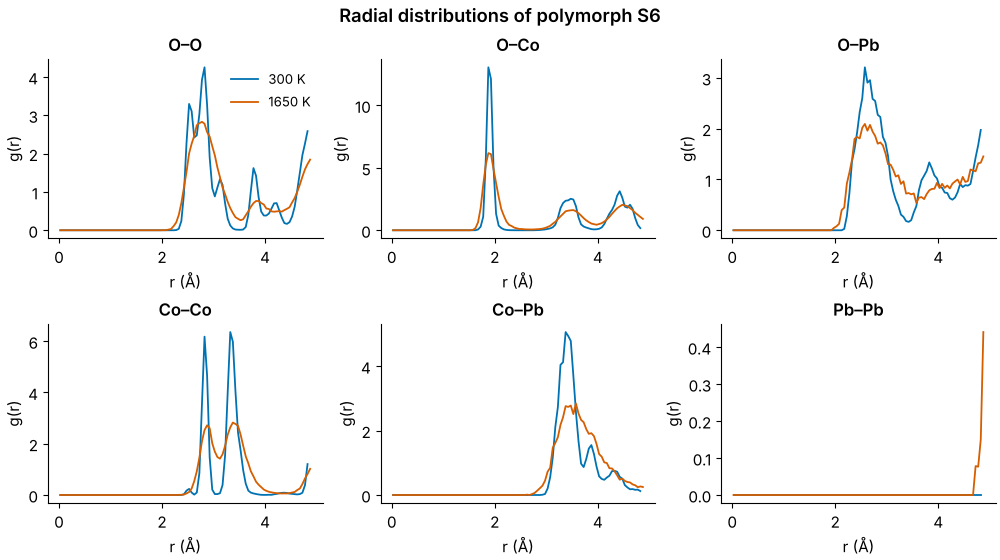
The radial distribution of each pair of elements in polymorph S6, at 300 and 1650 K.

The number of neighbours is the integral of 4πr²ρ g(r) out to the minimum after the first peak, on the finer steps. A peak under 0.8 doesn't count, and a pair is left out unless g(r), smoothed, then falls to under 1 and under 0.6 of the peak within the range gathered.

| T (K) | Pair | Peak (Å) | Height | Minimum (Å) | Of the second round the first | Of the first round the second |
| --- | --- | --- | --- | --- | --- | --- |
| 300 | O–O | 2.83 | 4.3 | 3.50 | 11.37 | 11.37 |
| 650 | O–O | 2.83 | 3.5 | 3.50 | 11.36 | 11.36 |
| 975 | O–O | 2.78 | 3.2 | 3.50 | 11.36 | 11.36 |
| 1300 | O–O | 2.78 | 3.0 | 3.50 | 11.31 | 11.31 |
| 1650 | O–O | 2.78 | 2.8 | 3.55 | 11.34 | 11.34 |
| 300 | O–Co | 1.88 | 13.0 | 2.55 | 3.48 | 5.51 |
| 650 | O–Co | 1.88 | 10.1 | 2.55 | 3.50 | 5.54 |
| 975 | O–Co | 1.88 | 8.2 | 2.55 | 3.49 | 5.53 |
| 1300 | O–Co | 1.88 | 7.1 | 2.65 | 3.50 | 5.53 |
| 1650 | O–Co | 1.88 | 6.2 | 2.70 | 3.50 | 5.54 |
| 300 | O–Pb | 2.58 | 3.2 | 3.45 | 0.58 | 11.02 |
| 650 | O–Pb | 2.68 | 2.8 | 3.45 | 0.58 | 11.00 |
| 975 | O–Pb | 2.68 | 2.7 | 3.45 | 0.58 | 10.95 |
| 1300 | O–Pb | 2.68 | 2.6 | 3.45 | 0.57 | 10.86 |
| 1650 | O–Pb | 2.58 | 2.1 | 3.65 | 0.62 | 11.69 |
| 300 | Co–Co | 2.83 | 6.2 | 3.10 | 3.44 | 3.44 |
| 650 | Co–Co | 2.83 | 4.6 | 3.10 | 3.58 | 3.58 |
| 975 | Co–Co | 2.83 | 3.7 | 3.10 | 3.61 | 3.61 |

### Vibrational spectra

Each element's spectrum is the power of the Fourier transform of its velocities, in overlapping windows of 4 ps, with the frequencies corrected for the time step. For comparison the 1152 harmonic modes of the same box were found at 0 K by finite displacements, up to 27.9 THz, and 1 of them is imaginary, down to 0.89i THz. Those are counted as real here. The difference between the two is from expansion and anharmonic motion.

The spectrum of O in 1/THz, smoothed by a Gaussian of σ = 0.30 THz, up to 31.8 THz and without the empty rows:

| THz | Harmonic | 300 K | 650 K | 975 K | 1300 K | 1650 K |
| --- | --- | --- | --- | --- | --- | --- |
| 0.25 | 0.001 | 0.000 | 0.000 | 0.000 | 0.000 | 0.000 |
| 0.75 | 0.001 | 0.000 | 0.001 | 0.000 | 0.001 | 0.001 |
| 1.25 | 0.004 | 0.002 | 0.003 | 0.002 | 0.002 | 0.003 |
| 1.75 | 0.006 | 0.003 | 0.003 | 0.002 | 0.003 | 0.005 |
| 2.25 | 0.006 | 0.004 | 0.004 | 0.004 | 0.006 | 0.009 |
| 2.75 | 0.009 | 0.007 | 0.009 | 0.009 | 0.010 | 0.013 |
| 3.25 | 0.010 | 0.012 | 0.014 | 0.012 | 0.013 | 0.016 |
| 3.75 | 0.013 | 0.019 | 0.015 | 0.015 | 0.016 | 0.020 |
| 4.25 | 0.016 | 0.019 | 0.015 | 0.016 | 0.019 | 0.024 |
| 4.75 | 0.018 | 0.017 | 0.019 | 0.020 | 0.023 | 0.027 |
| 5.25 | 0.024 | 0.021 | 0.023 | 0.024 | 0.027 | 0.029 |
| 5.75 | 0.023 | 0.023 | 0.025 | 0.026 | 0.028 | 0.033 |
| 6.25 | 0.025 | 0.024 | 0.026 | 0.028 | 0.030 | 0.036 |
| 6.75 | 0.023 | 0.025 | 0.029 | 0.028 | 0.031 | 0.038 |
| 7.25 | 0.023 | 0.025 | 0.028 | 0.030 | 0.033 | 0.039 |
| 7.75 | 0.028 | 0.028 | 0.030 | 0.031 | 0.033 | 0.041 |
| 8.25 | 0.027 | 0.031 | 0.030 | 0.029 | 0.033 | 0.042 |
| 8.75 | 0.026 | 0.027 | 0.024 | 0.028 | 0.033 | 0.045 |
| 9.25 | 0.024 | 0.024 | 0.023 | 0.027 | 0.034 | 0.047 |
| 9.75 | 0.020 | 0.025 | 0.024 | 0.028 | 0.036 | 0.047 |
| 10.25 | 0.021 | 0.025 | 0.024 | 0.029 | 0.037 | 0.047 |
| 10.75 | 0.021 | 0.022 | 0.025 | 0.032 | 0.035 | 0.050 |
| 11.25 | 0.020 | 0.023 | 0.029 | 0.032 | 0.035 | 0.054 |
| 11.75 | 0.018 | 0.030 | 0.029 | 0.029 | 0.039 | 0.062 |
| 12.25 | 0.033 | 0.033 | 0.025 | 0.030 | 0.048 | 0.075 |
| 12.75 | 0.036 | 0.023 | 0.023 | 0.041 | 0.062 | 0.088 |
| 13.25 | 0.015 | 0.020 | 0.036 | 0.063 | 0.082 | 0.099 |
| 13.75 | 0.022 | 0.034 | 0.061 | 0.084 | 0.102 | 0.108 |
| 14.25 | 0.033 | 0.061 | 0.088 | 0.111 | 0.116 | 0.110 |
| 14.75 | 0.068 | 0.109 | 0.127 | 0.128 | 0.119 | 0.106 |
| 15.25 | 0.134 | 0.147 | 0.148 | 0.129 | 0.113 | 0.097 |
| 15.75 | 0.160 | 0.142 | 0.129 | 0.117 | 0.110 | 0.088 |
| 16.25 | 0.136 | 0.122 | 0.108 | 0.117 | 0.104 | 0.080 |
| 16.75 | 0.106 | 0.107 | 0.123 | 0.113 | 0.093 | 0.071 |
| 17.25 | 0.105 | 0.126 | 0.117 | 0.093 | 0.086 | 0.063 |
| 17.75 | 0.132 | 0.113 | 0.093 | 0.082 | 0.082 | 0.053 |
| 18.25 | 0.110 | 0.083 | 0.083 | 0.087 | 0.075 | 0.042 |
| 18.75 | 0.078 | 0.078 | 0.092 | 0.084 | 0.058 | 0.031 |
| 19.25 | 0.083 | 0.096 | 0.089 | 0.068 | 0.041 | 0.023 |
| 19.75 | 0.099 | 0.090 | 0.071 | 0.047 | 0.028 | 0.018 |
| 20.25 | 0.084 | 0.075 | 0.047 | 0.027 | 0.018 | 0.014 |
| 20.75 | 0.070 | 0.046 | 0.023 | 0.014 | 0.013 | 0.011 |
| 21.25 | 0.042 | 0.019 | 0.010 | 0.010 | 0.010 | 0.010 |
| 21.75 | 0.012 | 0.006 | 0.007 | 0.008 | 0.008 | 0.009 |
| 22.25 | 0.002 | 0.005 | 0.006 | 0.006 | 0.007 | 0.008 |
| 22.75 | 0.000 | 0.005 | 0.005 | 0.005 | 0.007 | 0.007 |
| 23.25 | 0.005 | 0.004 | 0.004 | 0.005 | 0.006 | 0.006 |
| 23.75 | 0.013 | 0.003 | 0.003 | 0.004 | 0.005 | 0.006 |
| 24.25 | 0.006 | 0.002 | 0.003 | 0.004 | 0.005 | 0.005 |
| 24.75 | 0.004 | 0.001 | 0.002 | 0.004 | 0.004 | 0.004 |
| 25.25 | 0.002 | 0.001 | 0.002 | 0.003 | 0.004 | 0.004 |
| 25.75 | 0.000 | 0.001 | 0.002 | 0.003 | 0.004 | 0.004 |
| 26.25 | 0.000 | 0.001 | 0.002 | 0.003 | 0.003 | 0.003 |
| 26.75 | 0.000 | 0.001 | 0.002 | 0.003 | 0.003 | 0.003 |
| 27.25 | 0.000 | 0.001 | 0.001 | 0.002 | 0.003 | 0.003 |
| 27.75 | 0.002 | 0.001 | 0.001 | 0.002 | 0.003 | 0.003 |
| 28.25 | 0.001 | 0.001 | 0.001 | 0.002 | 0.002 | 0.002 |
| 28.75 | 0.000 | 0.001 | 0.001 | 0.002 | 0.002 | 0.002 |
| 29.25 | 0.000 | 0.001 | 0.001 | 0.002 | 0.002 | 0.002 |
| 29.75 | 0.000 | 0.001 | 0.001 | 0.002 | 0.002 | 0.002 |
| 30.25 | 0.000 | 0.001 | 0.001 | 0.001 | 0.002 | 0.001 |
| 30.75 | 0.000 | 0.001 | 0.001 | 0.001 | 0.001 | 0.001 |
| 31.25 | 0.000 | 0.001 | 0.001 | 0.001 | 0.001 | 0.001 |
| 31.75 | 0.000 | 0.000 | 0.001 | 0.001 | 0.001 | 0.001 |

The spectrum of Co in 1/THz, smoothed by a Gaussian of σ = 0.30 THz, up to 31.8 THz and without the empty rows:

| THz | Harmonic | 300 K | 650 K | 975 K | 1300 K | 1650 K |
| --- | --- | --- | --- | --- | --- | --- |
| 0.25 | 0.004 | 0.000 | 0.000 | 0.000 | 0.001 | 0.002 |
| 0.75 | 0.001 | 0.001 | 0.002 | 0.002 | 0.003 | 0.006 |
| 1.25 | 0.007 | 0.005 | 0.010 | 0.006 | 0.009 | 0.013 |
| 1.75 | 0.010 | 0.009 | 0.011 | 0.009 | 0.012 | 0.021 |
| 2.25 | 0.014 | 0.013 | 0.013 | 0.016 | 0.022 | 0.037 |
| 2.75 | 0.029 | 0.024 | 0.032 | 0.030 | 0.037 | 0.053 |
| 3.25 | 0.036 | 0.038 | 0.047 | 0.044 | 0.051 | 0.068 |
| 3.75 | 0.048 | 0.059 | 0.054 | 0.056 | 0.069 | 0.084 |
| 4.25 | 0.059 | 0.068 | 0.058 | 0.070 | 0.082 | 0.102 |
| 4.75 | 0.067 | 0.077 | 0.084 | 0.092 | 0.100 | 0.117 |
| 5.25 | 0.086 | 0.091 | 0.103 | 0.106 | 0.115 | 0.127 |
| 5.75 | 0.103 | 0.106 | 0.110 | 0.113 | 0.120 | 0.131 |
| 6.25 | 0.124 | 0.117 | 0.115 | 0.114 | 0.118 | 0.122 |
| 6.75 | 0.109 | 0.108 | 0.109 | 0.103 | 0.113 | 0.114 |
| 7.25 | 0.092 | 0.096 | 0.107 | 0.109 | 0.111 | 0.101 |
| 7.75 | 0.104 | 0.103 | 0.111 | 0.109 | 0.101 | 0.094 |
| 8.25 | 0.100 | 0.105 | 0.104 | 0.096 | 0.092 | 0.090 |
| 8.75 | 0.085 | 0.084 | 0.079 | 0.087 | 0.088 | 0.086 |
| 9.25 | 0.074 | 0.067 | 0.075 | 0.084 | 0.089 | 0.080 |
| 9.75 | 0.066 | 0.080 | 0.080 | 0.086 | 0.086 | 0.068 |
| 10.25 | 0.082 | 0.089 | 0.082 | 0.085 | 0.075 | 0.054 |
| 10.75 | 0.082 | 0.079 | 0.075 | 0.074 | 0.058 | 0.044 |
| 11.25 | 0.076 | 0.070 | 0.063 | 0.060 | 0.046 | 0.036 |
| 11.75 | 0.060 | 0.060 | 0.050 | 0.045 | 0.037 | 0.031 |
| 12.25 | 0.052 | 0.049 | 0.037 | 0.033 | 0.030 | 0.028 |
| 12.75 | 0.046 | 0.034 | 0.024 | 0.027 | 0.026 | 0.027 |
| 13.25 | 0.023 | 0.020 | 0.022 | 0.025 | 0.025 | 0.027 |
| 13.75 | 0.021 | 0.018 | 0.023 | 0.024 | 0.025 | 0.028 |
| 14.25 | 0.013 | 0.018 | 0.023 | 0.026 | 0.027 | 0.029 |
| 14.75 | 0.018 | 0.024 | 0.028 | 0.030 | 0.028 | 0.028 |
| 15.25 | 0.028 | 0.031 | 0.034 | 0.032 | 0.029 | 0.025 |
| 15.75 | 0.034 | 0.033 | 0.032 | 0.032 | 0.030 | 0.021 |
| 16.25 | 0.033 | 0.031 | 0.030 | 0.033 | 0.028 | 0.018 |
| 16.75 | 0.028 | 0.030 | 0.035 | 0.031 | 0.022 | 0.014 |
| 17.25 | 0.029 | 0.037 | 0.034 | 0.023 | 0.017 | 0.012 |
| 17.75 | 0.041 | 0.034 | 0.025 | 0.017 | 0.014 | 0.010 |
| 18.25 | 0.034 | 0.022 | 0.017 | 0.014 | 0.013 | 0.008 |
| 18.75 | 0.021 | 0.015 | 0.014 | 0.013 | 0.010 | 0.006 |
| 19.25 | 0.014 | 0.014 | 0.013 | 0.010 | 0.006 | 0.004 |
| 19.75 | 0.014 | 0.014 | 0.010 | 0.006 | 0.004 | 0.004 |
| 20.25 | 0.013 | 0.011 | 0.005 | 0.004 | 0.003 | 0.003 |
| 20.75 | 0.009 | 0.005 | 0.003 | 0.002 | 0.003 | 0.003 |
| 21.25 | 0.004 | 0.002 | 0.002 | 0.002 | 0.002 | 0.002 |
| 21.75 | 0.001 | 0.001 | 0.001 | 0.002 | 0.002 | 0.002 |
| 22.25 | 0.000 | 0.001 | 0.001 | 0.001 | 0.002 | 0.002 |
| 22.75 | 0.000 | 0.001 | 0.001 | 0.001 | 0.002 | 0.002 |
| 23.25 | 0.001 | 0.001 | 0.001 | 0.001 | 0.001 | 0.002 |
| 23.75 | 0.002 | 0.001 | 0.001 | 0.001 | 0.001 | 0.001 |
| 24.25 | 0.001 | 0.000 | 0.001 | 0.001 | 0.001 | 0.001 |
| 24.75 | 0.000 | 0.000 | 0.001 | 0.001 | 0.001 | 0.001 |
| 25.25 | 0.000 | 0.000 | 0.001 | 0.001 | 0.001 | 0.001 |
| 25.75 | 0.000 | 0.000 | 0.000 | 0.001 | 0.001 | 0.001 |
| 26.25 | 0.000 | 0.000 | 0.000 | 0.001 | 0.001 | 0.001 |
| 26.75 | 0.000 | 0.000 | 0.000 | 0.001 | 0.001 | 0.001 |
| 27.25 | 0.000 | 0.000 | 0.000 | 0.001 | 0.001 | 0.001 |
| 27.75 | 0.000 | 0.000 | 0.000 | 0.001 | 0.001 | 0.001 |
| 28.25 | 0.000 | 0.000 | 0.000 | 0.001 | 0.001 | 0.001 |
| 28.75 | 0.000 | 0.000 | 0.000 | 0.001 | 0.001 | 0.001 |
| 29.25 | 0.000 | 0.000 | 0.000 | 0.001 | 0.001 | 0.001 |
| 29.75 | 0.000 | 0.000 | 0.000 | 0.001 | 0.001 | 0.001 |

The spectrum of Pb in 1/THz, smoothed by a Gaussian of σ = 0.30 THz, up to 31.8 THz and without the empty rows:

| THz | Harmonic | 300 K | 650 K | 975 K | 1300 K | 1650 K |
| --- | --- | --- | --- | --- | --- | --- |
| 0.25 | 0.016 | 0.003 | 0.003 | 0.004 | 0.009 | 0.012 |
| 0.75 | 0.051 | 0.047 | 0.063 | 0.050 | 0.076 | 0.120 |
| 1.25 | 0.359 | 0.340 | 0.386 | 0.303 | 0.362 | 0.534 |
| 1.75 | 0.631 | 0.786 | 0.744 | 0.733 | 0.776 | 0.755 |
| 2.25 | 0.578 | 0.557 | 0.544 | 0.607 | 0.492 | 0.333 |
| 2.75 | 0.185 | 0.143 | 0.134 | 0.160 | 0.127 | 0.094 |
| 3.25 | 0.059 | 0.037 | 0.042 | 0.044 | 0.044 | 0.040 |
| 3.75 | 0.028 | 0.021 | 0.019 | 0.022 | 0.026 | 0.024 |
| 4.25 | 0.018 | 0.014 | 0.011 | 0.014 | 0.017 | 0.016 |
| 4.75 | 0.013 | 0.008 | 0.009 | 0.011 | 0.011 | 0.011 |
| 5.25 | 0.010 | 0.006 | 0.007 | 0.008 | 0.009 | 0.010 |
| 5.75 | 0.007 | 0.006 | 0.005 | 0.007 | 0.008 | 0.008 |
| 6.25 | 0.006 | 0.006 | 0.005 | 0.006 | 0.007 | 0.007 |
| 6.75 | 0.004 | 0.004 | 0.004 | 0.004 | 0.006 | 0.006 |
| 7.25 | 0.003 | 0.003 | 0.003 | 0.004 | 0.006 | 0.005 |
| 7.75 | 0.003 | 0.003 | 0.004 | 0.004 | 0.005 | 0.004 |
| 8.25 | 0.004 | 0.004 | 0.004 | 0.004 | 0.003 | 0.003 |
| 8.75 | 0.003 | 0.002 | 0.002 | 0.003 | 0.003 | 0.003 |
| 9.25 | 0.001 | 0.001 | 0.002 | 0.002 | 0.002 | 0.002 |
| 9.75 | 0.001 | 0.001 | 0.001 | 0.002 | 0.002 | 0.002 |
| 10.25 | 0.001 | 0.001 | 0.001 | 0.001 | 0.002 | 0.001 |
| 10.75 | 0.001 | 0.001 | 0.001 | 0.001 | 0.001 | 0.001 |
| 11.25 | 0.001 | 0.001 | 0.001 | 0.001 | 0.001 | 0.001 |
| 11.75 | 0.000 | 0.001 | 0.001 | 0.001 | 0.001 | 0.001 |
| 12.25 | 0.001 | 0.001 | 0.001 | 0.001 | 0.001 | 0.001 |
| 12.75 | 0.001 | 0.001 | 0.000 | 0.000 | 0.001 | 0.001 |

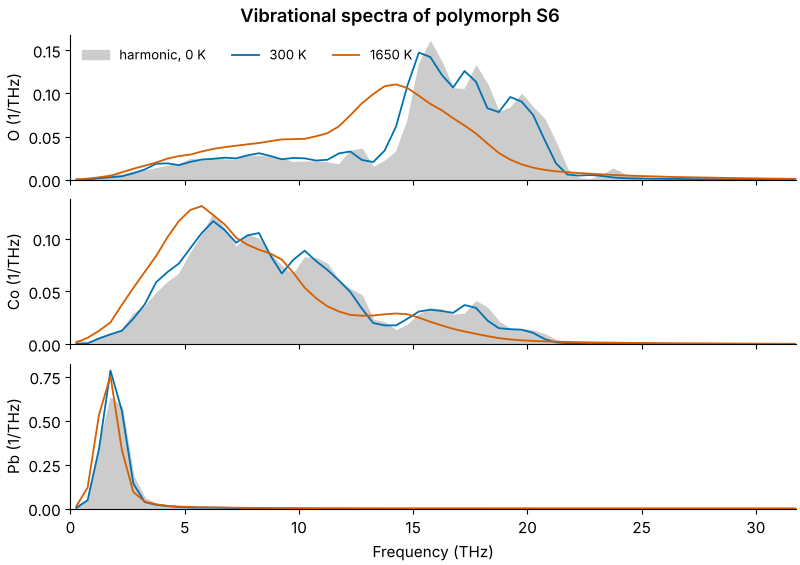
Each element's vibrational spectrum in polymorph S6, from its velocities at 300 and 1650 K, over the harmonic spectrum of the same box at 0 K (grey). Each curve has an area of 1.

Each element's mean frequency is the first moment of its spectrum before smoothing, from 0.2 THz to a quarter above the highest harmonic mode. Broad tails count in it, so it can rise while the peaks fall. The table has it in THz, with the error from the scatter between parts of the run, and its change from the harmonic one.

| Element | Harmonic | 300 K | 650 K | 975 K | 1300 K | 1650 K |
| --- | --- | --- | --- | --- | --- | --- |
| O | 15.33 | 15.06 ± 0.04 (−1.8%) | 14.82 ± 0.03 (−3.3%) | 14.51 ± 0.05 (−5.4%) | 14.02 ± 0.04 (−8.5%) | 13.08 ± 0.02 (−14.7%) |
| Co | 9.45 | 9.31 ± 0.03 (−1.4%) | 9.10 ± 0.03 (−3.7%) | 8.97 ± 0.04 (−5.1%) | 8.57 ± 0.02 (−9.3%) | 7.97 ± 0.02 (−15.6%) |
| Pb | 2.10 | 2.06 ± 0.02 (−1.9%) | 2.04 ± 0.03 (−3.0%) | 2.13 ± 0.01 (+1.3%) | 2.08 ± 0.04 (−0.8%) | 1.95 ± 0.02 (−7.3%) |

